# Simulated properties of KTl2Zn12Ag6Au3F36, polymorph F1-3 (part 1 of 4)

The nominal charges in KTl2Zn12Ag6Au3F36 are K +1, Tl +1, Zn +2, Ag +1, Au +1 and F -1. A structure search gave the polymorphs and their orderings their names. “The learned potential” is the interatomic potential of that search. PET-MAD and PET-OMat are open learned potentials, and are named wherever they're used. Our DFT code, like VASP, is a plane-wave DFT code. These logs supplement a report on the compound, whose other calculations supply the inputs that aren't derived here.

F1-3, an ordered state, as relaxed in r²SCAN+rVV10 with no U, in fractional coordinates:
P1; a 7.419, b 9.109, c 12.890, α 102.4, β 92.4, γ 113.5
K 0.502 0.083 0.502
Tl 0.341 0.927 0.999
Tl 0.991 0.573 0.999
Zn 0.274 0.581 0.754
Zn 0.061 0.918 0.249
Zn 0.770 0.582 0.750
Zn 0.563 0.916 0.250
Zn 0.938 0.248 0.753
Zn 0.728 0.582 0.244
Zn 0.438 0.250 0.753
Zn 0.231 0.584 0.250
Zn 0.605 0.917 0.755
Zn 0.400 0.253 0.247
Zn 0.103 0.916 0.751
Zn 0.900 0.250 0.251
Ag 0.161 0.741 0.501
Ag 0.682 0.249 0.014
Ag 0.330 0.412 0.996
Ag 0.842 0.427 0.500
Ag 0.006 0.086 0.002
Ag 0.668 0.751 0.001
Au 0.338 0.419 0.500
Au 0.002 0.084 0.501
Au 0.666 0.747 0.500
F 0.600 0.366 0.647
F 0.713 0.038 0.142
F 0.994 0.877 0.093
F 0.193 0.535 0.595
F 0.567 0.678 0.737
F 0.766 0.821 0.264
F 0.486 0.305 0.407
F 0.343 0.625 0.910
F 0.623 0.463 0.859
F 0.737 0.136 0.354
F 0.023 0.678 0.229
F 0.980 0.489 0.771
F 0.264 0.029 0.648
F 0.382 0.703 0.142
F 0.662 0.519 0.087
F 0.871 0.216 0.593
F 0.231 0.340 0.736
F 0.437 0.492 0.267
F 0.132 0.953 0.408
F 0.985 0.284 0.910
F 0.289 0.129 0.860
F 0.399 0.801 0.354
F 0.694 0.344 0.229
F 0.642 0.153 0.765
F 0.934 0.696 0.646
F 0.044 0.369 0.142
F 0.348 0.215 0.091
F 0.518 0.860 0.594
F 0.896 0.007 0.731
F 0.108 0.160 0.268
F 0.809 0.631 0.405
F 0.672 0.980 0.913
F 0.952 0.797 0.858
F 0.069 0.471 0.355
F 0.357 0.013 0.234
F 0.310 0.820 0.771
K has 8 F at 2.61–2.65 Å; Tl has 10 F at 2.62–3.11 Å; Zn has 6 F at 1.96–2.08 Å; Ag has 7 or 8 F at 2.35–2.86 Å (uncounted ones from 2.82); Au has 2 F at 2.05 Å.
By those neighbours, no two K share an anion; the Tl polyhedra share faces with one another and form isolated groups; the Zn polyhedra share corners and edges with one another and form sheets; the Ag polyhedra share corners, edges and faces with one another and form isolated groups and sheets; no two Au share an anion. All the bonds between cations and anions together form a three-dimensional network.

A calculation below may use another cell or other axes, or relax the structure again.

## Charges and bonding of KTl2Zn12Ag6Au3F36 in polymorph F1-3

It is one ordered structure, in space group P1.

Bader's analysis divides space at the surfaces across which the electron density has no gradient, so that each nucleus has a basin. The basins were found in the density of all electrons, rebuilt from the projector-augmented waves, with the weights of Yu and Trinkle in critic2. The smooth valence density was then added up in them, since a grid can't resolve the cusps at the nuclei.

The cell has 60 atoms, and these vectors in Å, which fix the axes x, y and z and all fractional coordinates: a₁ = (7.4184, -0.0154, 0.0307); a₂ = (-3.6203, 8.3584, -0.0128); a₃ = (-0.5888, -3.2428, 12.4614). The density is that of r²SCAN+rVV10 in VASP at 600 eV, on a 3×2×2 mesh of k-points, and is tabulated on a grid of 128×160×216 points.

```
       N       E                     dE             d eps       ncg     rms          rms(c)
DAV:   1    -0.703032151481E+03   -0.70303E+03   -0.14893E+01  9632   0.246E+01    0.711E+00
DAV:   2    -0.702583758926E+03    0.44839E+00   -0.22442E+00  9128   0.252E+01    0.487E+00
DAV:   3    -0.702559782467E+03    0.23976E-01   -0.56921E-01  9680   0.136E+01    0.253E+00
DAV:   4    -0.702556213488E+03    0.35690E-02   -0.12530E-01  8880   0.788E+00    0.544E-01
DAV:   5    -0.702554829954E+03    0.13835E-02   -0.19673E-02  8920   0.330E+00    0.105E-01
DAV:   6    -0.702555711183E+03   -0.88123E-03   -0.82639E-03  9184   0.623E-01    0.797E-02
DAV:   7    -0.702555919858E+03   -0.20867E-03   -0.15506E-03  6736   0.568E-01    0.522E-02
DAV:   8    -0.702555953912E+03   -0.34054E-04   -0.37976E-04  6064   0.563E-01    0.167E-02
DAV:   9    -0.702555964498E+03   -0.10587E-04   -0.24851E-04  6072   0.185E-01    0.126E-02
DAV:  10    -0.702555960839E+03    0.36595E-05   -0.28113E-05  4040   0.852E-02
   1 F= -.70255596E+03 E0= -.70255596E+03  d E =-.986645-106
```

This is critic2's table, with the atoms in order of atomic number. Volumes are in bohr³, each of 0.14818 Å³. The last column has the valence electrons in each basin, and the columns cp, ncp and mult, which label the sites, aren't used. Nor are Pop and Lap, the sums of the whole density and its Laplacian, which the cusps spoil.

```
* Integrated atomic properties
# Integrable properties 1 to 4
# Id   cp   ncp   Name  Z   mult     Volume            Pop             Lap          electrons
  1    1    1      F    9   --   8.45369950E+01  9.76805375E+00 -2.67636806E-01  7.77018181E+00
  2    2    2      F    9   --   8.27188513E+01  9.76528156E+00 -1.94384332E-02  7.77343399E+00
  3    3    3      F    9   --   7.99799475E+01  9.79417127E+00 -3.43117844E-01  7.75761383E+00
  4    4    4      F    9   --   7.61516185E+01  9.64678608E+00 -4.21604284E+00  7.67593809E+00
  5    5    5      F    9   --   8.36121089E+01  9.75919612E+00 -1.87456131E+00  7.76858921E+00
  6    6    6      F    9   --   8.38271031E+01  9.78958017E+00  5.43061728E+00  7.76856821E+00
  7    7    7      F    9   --   7.94916281E+01  9.72377340E+00 -5.44393977E-01  7.68325575E+00
  8    8    8      F    9   --   7.94510105E+01  9.74850846E+00  6.30687099E-01  7.75759326E+00
  9    9    9      F    9   --   8.44918794E+01  9.75098036E+00  3.69100447E-03  7.77254926E+00
  10   10   10     F    9   --   8.46301224E+01  9.73265940E+00 -1.08420590E-01  7.76946499E+00
  11   11   11     F    9   --   8.08781092E+01  9.74697562E+00  2.16203720E+00  7.77220763E+00
  12   12   12     F    9   --   8.08514897E+01  9.74593107E+00  6.40684672E-01  7.77278365E+00
  13   13   13     F    9   --   8.44212218E+01  9.79444035E+00 -4.29977379E-01  7.76950162E+00
  14   14   14     F    9   --   8.52217759E+01  9.75685833E+00  2.09017494E-01  7.77571982E+00
  15   15   15     F    9   --   7.87705905E+01  9.74357364E+00 -1.64109314E+00  7.75186965E+00
  16   16   16     F    9   --   7.94421317E+01  9.67278470E+00  1.15479421E+00  7.68269490E+00
  17   17   17     F    9   --   8.35275847E+01  9.76090062E+00  1.45414030E+01  7.76827900E+00
  18   18   18     F    9   --   8.33398873E+01  9.77221322E+00 -6.28454925E+00  7.76767086E+00
  19   19   19     F    9   --   7.97100012E+01  9.68192796E+00  8.07607783E-01  7.68246587E+00
  20   20   20     F    9   --   7.85019958E+01  9.72183291E+00  9.46267137E-01  7.75143693E+00
  21   21   21     F    9   --   8.49423746E+01  9.77912198E+00  2.07401329E-01  7.77384274E+00
  22   22   22     F    9   --   8.44929938E+01  9.75875632E+00 -5.47688440E-02  7.76962264E+00
  23   23   23     F    9   --   7.91313982E+01  9.76026337E+00  2.17997987E+00  7.76763368E+00
  24   24   24     F    9   --   8.32040741E+01  9.76366066E+00  7.42886169E-01  7.76890818E+00
  25   25   25     F    9   --   8.13588964E+01  9.72411224E+00 -5.03282219E-01  7.76104474E+00
  26   26   26     F    9   --   8.27292389E+01  9.76208089E+00  2.08297898E+00  7.77116810E+00
  27   27   27     F    9   --   7.83380943E+01  9.71887390E+00  4.76968627E-01  7.75155988E+00
  28   28   28     F    9   --   7.97169878E+01  9.65179857E+00  1.28734884E+00  7.68313099E+00
  29   29   29     F    9   --   8.39956456E+01  9.78080146E+00 -8.95455246E-01  7.76856592E+00
  30   30   30     F    9   --   8.40162655E+01  9.79594238E+00  2.51518260E+00  7.76908783E+00
  31   31   31     F    9   --   7.62879881E+01  9.64486409E+00 -1.22244532E+00  7.67661589E+00
  32   32   32     F    9   --   7.91351733E+01  9.76140714E+00  1.86731813E-02  7.75080529E+00
  33   33   33     F    9   --   8.44570386E+01  9.75863408E+00 -1.59725725E+00  7.77464957E+00
  34   34   34     F    9   --   8.14962868E+01  9.74601949E+00  3.59248269E-01  7.76086393E+00
  35   35   35     F    9   --   8.26247162E+01  9.74404825E+00 -4.19397363E-01  7.77402236E+00
  36   36   36     F    9   --   8.08066406E+01  9.74287311E+00  6.40115153E+00  7.77293535E+00
  37   37   37     K    19  --   1.08242246E+02  1.79868086E+01 -2.33428588E+00  8.12127610E+00
  38   38   38     Zn   30  --   5.71675452E+01  3.20698428E+01 -1.52414038E+01  1.04966569E+01
  39   39   39     Zn   30  --   5.73972419E+01  2.88644842E+01 -5.95859765E+00  1.04967406E+01
  40   40   40     Zn   30  --   5.79883584E+01  2.80137305E+01 -5.41786182E-03  1.05079339E+01
  41   41   41     Zn   30  --   5.84726464E+01  2.83715756E+01  3.18365367E-01  1.05090181E+01
  42   42   42     Zn   30  --   5.73507684E+01  2.79315644E+01 -1.82027701E+00  1.04970632E+01
  43   43   43     Zn   30  --   5.72274018E+01  2.94503538E+01 -6.11019920E+00  1.04965796E+01
  44   44   44     Zn   30  --   5.84427768E+01  2.86677040E+01  5.75388102E-01  1.05069850E+01
  45   45   45     Zn   30  --   5.81383185E+01  2.77417884E+01  4.54770248E-01  1.05066948E+01
  46   46   46     Zn   30  --   5.74216710E+01  2.77340590E+01 -9.64974730E-01  1.04960230E+01
  47   47   47     Zn   30  --   5.72625797E+01  2.74522573E+01 -5.15130055E-01  1.04978550E+01
  48   48   48     Zn   30  --   5.80688819E+01  2.79211201E+01  5.19860507E-01  1.05078772E+01
  49   49   49     Zn   30  --   5.77981245E+01  2.87871098E+01  5.61581117E-01  1.05077950E+01
  50   50   50     Ag   47  --   1.17179643E+02  4.48170635E+01  5.66803093E+00  1.81939620E+01
  51   51   51     Ag   47  --   1.21805735E+02  4.54133297E+01  8.58321399E-03  1.82427787E+01
  52   52   52     Ag   47  --   1.16627785E+02  4.61185686E+01  5.44977424E-01  1.82215170E+01
  53   53   53     Ag   47  --   1.17115039E+02  4.52117803E+01  1.70007459E+00  1.81945597E+01
  54   54   54     Ag   47  --   1.15450850E+02  4.47259600E+01  5.00214918E-01  1.82254644E+01
  55   55   55     Ag   47  --   1.17871842E+02  4.47521040E+01  1.37961058E+00  1.82240417E+01
  56   56   56     Au   79  --   1.53111557E+02  8.83384873E+01 -6.43938501E+00  1.84067865E+01
  57   57   57     Au   79  --   1.55461178E+02  7.72841936E+01  4.45374302E+00  1.84100480E+01
  58   58   58     Au   79  --   1.53539315E+02  7.71428000E+01 -3.20816262E-01  1.84060809E+01
  59   59   59     Tl   81  --   1.50798827E+02  7.59332310E+01  8.39642874E-02  1.41203030E+01
  60   60   60     Tl   81  --   1.50805748E+02  7.91312810E+01  5.64534738E-01  1.41196868E+01
------------------------------------------------------------------------------------------------
  Sum                            5.21103594E+03  1.38063088E+03 -3.19814175E-11  6.06000003E+02
```

critic2 took 17.6 s, reading the grids included, with 16 threads (AMD EPYC).

The basins hold 606.000 of the cell's 606 valence electrons, and fill 772.20 of its 772.20 Å³. An atom's charge is the valence count that the calculation gives it, less the electrons N in its basin. Its radius is that of a sphere of the basin's volume.

| Site | Atoms | Fractional position | Valence | N | Charge (e) | Volume (Å³) | Radius (Å) |
| --- | --- | --- | --- | --- | --- | --- | --- |
| K | 1 | 0.502 0.083 0.502 | 9 | 8.121 | +0.879 | 16.04 | 1.56 |
| Tl1 | 1 | 0.341 0.927 0.999 | 15 | 14.120 | +0.880 | 22.35 | 1.75 |
| Tl2 | 1 | 0.991 0.573 0.999 | 15 | 14.120 | +0.880 | 22.35 | 1.75 |
| Zn1 | 1 | 0.274 0.581 0.754 | 12 | 10.497 | +1.503 | 8.47 | 1.26 |
| Zn2 | 1 | 0.061 0.918 0.249 | 12 | 10.497 | +1.503 | 8.51 | 1.27 |
| Zn3 | 1 | 0.770 0.582 0.750 | 12 | 10.508 | +1.492 | 8.59 | 1.27 |
| Zn4 | 1 | 0.563 0.916 0.250 | 12 | 10.509 | +1.491 | 8.66 | 1.27 |
| Zn5 | 1 | 0.938 0.248 0.753 | 12 | 10.497 | +1.503 | 8.50 | 1.27 |
| Zn6 | 1 | 0.728 0.582 0.244 | 12 | 10.497 | +1.503 | 8.48 | 1.27 |
| Zn7 | 1 | 0.438 0.250 0.753 | 12 | 10.507 | +1.493 | 8.66 | 1.27 |
| Zn8 | 1 | 0.231 0.584 0.250 | 12 | 10.507 | +1.493 | 8.62 | 1.27 |
| Zn9 | 1 | 0.605 0.917 0.755 | 12 | 10.496 | +1.504 | 8.51 | 1.27 |
| Zn10 | 1 | 0.400 0.253 0.247 | 12 | 10.498 | +1.502 | 8.49 | 1.27 |
| Zn11 | 1 | 0.103 0.916 0.751 | 12 | 10.508 | +1.492 | 8.60 | 1.27 |
| Zn12 | 1 | 0.900 0.250 0.251 | 12 | 10.508 | +1.492 | 8.56 | 1.27 |
| Ag1 | 1 | 0.161 0.741 0.501 | 19 | 18.194 | +0.806 | 17.36 | 1.61 |
| Ag2 | 1 | 0.682 0.249 0.014 | 19 | 18.243 | +0.757 | 18.05 | 1.63 |
| Ag3 | 1 | 0.330 0.412 0.996 | 19 | 18.221 | +0.779 | 17.28 | 1.60 |
| Ag4 | 1 | 0.842 0.426 0.500 | 19 | 18.195 | +0.805 | 17.35 | 1.61 |
| Ag5 | 1 | 0.006 0.086 0.002 | 19 | 18.226 | +0.774 | 17.11 | 1.60 |
| Ag6 | 1 | 0.668 0.751 0.001 | 19 | 18.224 | +0.776 | 17.47 | 1.61 |
| Au1 | 1 | 0.338 0.419 0.500 | 19 | 18.407 | +0.593 | 22.69 | 1.76 |
| Au2 | 1 | 0.002 0.084 0.501 | 19 | 18.410 | +0.590 | 23.04 | 1.77 |
| Au3 | 1 | 0.666 0.747 0.500 | 19 | 18.406 | +0.594 | 22.75 | 1.76 |
| F1 | 1 | 0.600 0.366 0.647 | 7 | 7.770 | -0.770 | 12.53 | 1.44 |
| F2 | 1 | 0.713 0.038 0.142 | 7 | 7.773 | -0.773 | 12.26 | 1.43 |
| F3 | 1 | 0.994 0.877 0.093 | 7 | 7.758 | -0.758 | 11.85 | 1.41 |
| F4 | 1 | 0.193 0.535 0.595 | 7 | 7.676 | -0.676 | 11.28 | 1.39 |
| F5 | 1 | 0.567 0.678 0.737 | 7 | 7.769 | -0.769 | 12.39 | 1.44 |
| F6 | 1 | 0.766 0.821 0.264 | 7 | 7.769 | -0.769 | 12.42 | 1.44 |
| F7 | 1 | 0.486 0.305 0.407 | 7 | 7.683 | -0.683 | 11.78 | 1.41 |
| F8 | 1 | 0.343 0.625 0.910 | 7 | 7.758 | -0.758 | 11.77 | 1.41 |
| F9 | 1 | 0.623 0.463 0.859 | 7 | 7.772 | -0.772 | 12.52 | 1.44 |
| F10 | 1 | 0.737 0.136 0.354 | 7 | 7.769 | -0.769 | 12.54 | 1.44 |
| F11 | 1 | 0.023 0.678 0.229 | 7 | 7.772 | -0.772 | 11.98 | 1.42 |
| F12 | 1 | 0.980 0.489 0.771 | 7 | 7.773 | -0.773 | 11.98 | 1.42 |
| F13 | 1 | 0.264 0.029 0.648 | 7 | 7.769 | -0.769 | 12.51 | 1.44 |
| F14 | 1 | 0.382 0.703 0.142 | 7 | 7.776 | -0.776 | 12.63 | 1.44 |
| F15 | 1 | 0.662 0.519 0.087 | 7 | 7.752 | -0.752 | 11.67 | 1.41 |
| F16 | 1 | 0.871 0.216 0.593 | 7 | 7.683 | -0.683 | 11.77 | 1.41 |
| F17 | 1 | 0.231 0.340 0.736 | 7 | 7.768 | -0.768 | 12.38 | 1.43 |
| F18 | 1 | 0.437 0.492 0.267 | 7 | 7.768 | -0.768 | 12.35 | 1.43 |
| F19 | 1 | 0.132 0.953 0.408 | 7 | 7.683 | -0.683 | 11.81 | 1.41 |
| F20 | 1 | 0.985 0.284 0.910 | 7 | 7.751 | -0.751 | 11.63 | 1.41 |
| F21 | 1 | 0.289 0.129 0.860 | 7 | 7.774 | -0.774 | 12.59 | 1.44 |
| F22 | 1 | 0.399 0.801 0.354 | 7 | 7.770 | -0.770 | 12.52 | 1.44 |
| F23 | 1 | 0.694 0.344 0.229 | 7 | 7.768 | -0.768 | 11.73 | 1.41 |
| F24 | 1 | 0.642 0.153 0.765 | 7 | 7.769 | -0.769 | 12.33 | 1.43 |
| F25 | 1 | 0.934 0.696 0.646 | 7 | 7.761 | -0.761 | 12.06 | 1.42 |
| F26 | 1 | 0.044 0.369 0.142 | 7 | 7.771 | -0.771 | 12.26 | 1.43 |
| F27 | 1 | 0.348 0.215 0.091 | 7 | 7.752 | -0.752 | 11.61 | 1.40 |
| F28 | 1 | 0.518 0.860 0.594 | 7 | 7.683 | -0.683 | 11.81 | 1.41 |
| F29 | 1 | 0.896 0.007 0.731 | 7 | 7.769 | -0.769 | 12.45 | 1.44 |
| F30 | 1 | 0.108 0.160 0.268 | 7 | 7.769 | -0.769 | 12.45 | 1.44 |
| F31 | 1 | 0.809 0.631 0.405 | 7 | 7.677 | -0.677 | 11.30 | 1.39 |
| F32 | 1 | 0.672 0.980 0.913 | 7 | 7.751 | -0.751 | 11.73 | 1.41 |
| F33 | 1 | 0.952 0.797 0.858 | 7 | 7.775 | -0.775 | 12.52 | 1.44 |
| F34 | 1 | 0.069 0.471 0.355 | 7 | 7.761 | -0.761 | 12.08 | 1.42 |
| F35 | 1 | 0.357 0.013 0.234 | 7 | 7.774 | -0.774 | 12.24 | 1.43 |
| F36 | 1 | 0.310 0.820 0.771 | 7 | 7.773 | -0.773 | 11.97 | 1.42 |

For an error bar the charges were found again in r²SCAN with lighter settings: 500 eV, a 2×2×1 mesh, a grid of 108×128×180 points and no rVV10.

```
* Integrated atomic properties
# Integrable properties 1 to 4
# Id   cp   ncp   Name  Z   mult     Volume            Pop             Lap          electrons
  1    1    1      F    9   --   8.44153104E+01  9.74508695E+00  4.64217058E-01  7.77002643E+00
  2    2    2      F    9   --   8.24907655E+01  9.75742420E+00  5.14127195E-02  7.77207741E+00
  3    3    3      F    9   --   7.98295940E+01  9.72540493E+00  3.29712472E+00  7.75819296E+00
  4    4    4      F    9   --   7.60655856E+01  9.67676125E+00  8.96831067E-01  7.67682622E+00
  5    5    5      F    9   --   8.37659300E+01  9.72365477E+00  3.72004402E+00  7.77054246E+00
  6    6    6      F    9   --   8.39956052E+01  9.72164250E+00  4.11478148E+00  7.77062839E+00
  7    7    7      F    9   --   7.94316243E+01  9.65317112E+00  2.93930547E-01  7.68426379E+00
  8    8    8      F    9   --   7.93052003E+01  9.83826201E+00  2.73659885E+00  7.75815603E+00
  9    9    9      F    9   --   8.43889018E+01  9.72176724E+00 -5.57839132E-02  7.77214027E+00
  10   10   10     F    9   --   8.44745475E+01  9.71099072E+00  1.61887066E-01  7.76900410E+00
  11   11   11     F    9   --   8.07686164E+01  9.74781067E+00 -1.26750887E+00  7.77233851E+00
  12   12   12     F    9   --   8.07376004E+01  9.78771681E+00  1.72277191E+00  7.77287169E+00
  13   13   13     F    9   --   8.42724837E+01  9.70230550E+00 -7.64773284E-01  7.76913625E+00
  14   14   14     F    9   --   8.50585560E+01  9.74438863E+00  4.72588179E-01  7.77491657E+00
  15   15   15     F    9   --   7.85975243E+01  9.68366063E+00  3.07246086E+00  7.75198474E+00
  16   16   16     F    9   --   7.94302292E+01  9.65104346E+00  3.84541829E-01  7.68379850E+00
  17   17   17     F    9   --   8.36582710E+01  9.71224291E+00  8.10998052E-01  7.77024359E+00
  18   18   18     F    9   --   8.34323548E+01  9.94004645E+00  2.35991459E+00  7.76927552E+00
  19   19   19     F    9   --   7.97113210E+01  9.65506584E+00 -3.77786559E+00  7.68346541E+00
  20   20   20     F    9   --   7.83368701E+01  9.71753537E+00 -9.54296832E-01  7.75149233E+00
  21   21   21     F    9   --   8.47878619E+01  9.74492390E+00 -6.03607885E-01  7.77321862E+00
  22   22   22     F    9   --   8.43687856E+01  9.73634169E+00  3.28086445E-01  7.76947352E+00
  23   23   23     F    9   --   7.90192928E+01  9.94186440E+00  1.25874804E+00  7.76752240E+00
  24   24   24     F    9   --   8.32687157E+01  9.70912389E+00  7.85260945E-01  7.77044488E+00
  25   25   25     F    9   --   8.12254216E+01  9.88707613E+00  4.18017257E-01  7.76083893E+00
  26   26   26     F    9   --   8.25527579E+01  9.71790021E+00 -1.37980396E+00  7.77012517E+00
  27   27   27     F    9   --   7.81818848E+01  9.68473230E+00 -4.80093913E-01  7.75155527E+00
  28   28   28     F    9   --   7.96686982E+01  9.96407612E+00  5.39031316E-01  7.68424029E+00
  29   29   29     F    9   --   8.40919119E+01  9.77374347E+00  3.12109229E+00  7.77028431E+00
  30   30   30     F    9   --   8.41520692E+01  9.71349549E+00  4.95945238E+00  7.77117352E+00
  31   31   31     F    9   --   7.62122541E+01  9.65583622E+00  1.99052471E+00  7.67753194E+00
  32   32   32     F    9   --   7.89718881E+01  9.68241620E+00  1.97646830E+00  7.75089022E+00
  33   33   33     F    9   --   8.42994412E+01  9.76289636E+00 -2.31808858E-01  7.77388555E+00
  34   34   34     F    9   --   8.13754859E+01  9.75507993E+00  3.98668351E-01  7.76064097E+00
  35   35   35     F    9   --   8.24950265E+01  9.77540053E+00 -4.83257074E-01  7.77422195E+00
  36   36   36     F    9   --   8.06988538E+01  9.77355109E+00 -3.53567177E+00  7.77301819E+00
  37   37   37     K    19  --   1.08413616E+02  1.76058382E+01 -3.12721427E+00  8.12269686E+00
  38   38   38     Zn   30  --   5.72157951E+01  2.71095330E+01 -1.04235144E+00  1.04944206E+01
  39   39   39     Zn   30  --   5.74324250E+01  2.73859099E+01 -1.88468454E+00  1.04942440E+01
  40   40   40     Zn   30  --   5.80662726E+01  2.76052857E+01 -6.87525106E-01  1.05056482E+01
  41   41   41     Zn   30  --   5.85333199E+01  2.80673044E+01 -1.54737596E+00  1.05066188E+01
  42   42   42     Zn   30  --   5.73925803E+01  2.70861225E+01 -1.02921814E+00  1.04946477E+01
  43   43   43     Zn   30  --   5.72716913E+01  2.75578953E+01 -1.99851008E+00  1.04943413E+01
  44   44   44     Zn   30  --   5.85014324E+01  2.72299654E+01 -4.91261985E-01  1.05044771E+01
  45   45   45     Zn   30  --   5.82260928E+01  3.18972275E+01  2.54324748E+00  1.05044504E+01
  46   46   46     Zn   30  --   5.74729917E+01  2.78051011E+01 -2.82517051E+00  1.04938031E+01
  47   47   47     Zn   30  --   5.73324795E+01  2.71631972E+01 -1.05943492E+00  1.04958191E+01
  48   48   48     Zn   30  --   5.81635702E+01  3.11119145E+01  5.10373249E+00  1.05057115E+01
  49   49   49     Zn   30  --   5.78850074E+01  2.96334997E+01 -4.83847252E-01  1.05055134E+01
  50   50   50     Ag   47  --   1.17509581E+02  4.48899795E+01  2.69390275E+00  1.81971539E+01
  51   51   51     Ag   47  --   1.22055854E+02  4.46250500E+01  6.52415228E-01  1.82467381E+01
  52   52   52     Ag   47  --   1.16825531E+02  4.45865758E+01 -1.07378262E+00  1.82220821E+01
  53   53   53     Ag   47  --   1.17436632E+02  4.49747952E+01 -4.62447208E+00  1.81976464E+01
  54   54   54     Ag   47  --   1.15695054E+02  4.44806419E+01 -1.79972545E+00  1.82263654E+01
  55   55   55     Ag   47  --   1.18077531E+02  5.00129366E+01 -9.83306478E-01  1.82253093E+01
  56   56   56     Au   79  --   1.52946511E+02  7.49272219E+01  8.02588737E-01  1.84044455E+01
  57   57   57     Au   79  --   1.55212205E+02  7.85058976E+01 -4.56603247E+00  1.84075004E+01
  58   58   58     Au   79  --   1.53377375E+02  7.79250072E+01 -6.20565979E+00  1.84038304E+01
  59   59   59     Tl   81  --   1.51223834E+02  8.02099276E+01 -8.53548734E-01  1.41233295E+01
  60   60   60     Tl   81  --   1.51231322E+02  7.72457951E+01 -2.31374588E+00  1.41227637E+01
------------------------------------------------------------------------------------------------
  Sum                            5.21103594E+03  1.37053706E+03 -3.87765375E-11  6.06000004E+02
```

critic2 took 8.2 s, reading the grids included, with 16 threads (AMD EPYC).

Then they were found with those settings in the hybrid HSE06.

```
       N       E                     dE             d eps       ncg     rms          rms(c)
DAV:   1    -0.255961282132E+03   -0.25596E+03   -0.48928E+00  4680   0.565E+01    0.922E+00
DAV:   2    -0.256152391172E+03   -0.19111E+00   -0.18228E+00  4376   0.606E+00    0.720E+00
DAV:   3    -0.256153820695E+03   -0.14295E-02   -0.11268E-01  4704   0.278E+00    0.539E+00
DAV:   4    -0.256150809748E+03    0.30109E-02   -0.18309E-02  3832   0.152E+00    0.388E+00
DAV:   5    -0.256149660578E+03    0.11492E-02   -0.28200E-03  1568   0.604E-01    0.282E+00
DAV:   6    -0.256149261635E+03    0.39894E-03   -0.20795E-03  1640   0.277E-01    0.219E+00
DAV:   7    -0.256149146332E+03    0.11530E-03   -0.13661E-03  1504   0.206E-01    0.157E+00
DAV:   8    -0.256149106999E+03    0.39334E-04   -0.84208E-04  1472   0.213E-01    0.128E+00
DAV:   9    -0.256149127294E+03   -0.20295E-04   -0.74227E-04  1448   0.165E-01    0.964E-01
DAV:  10    -0.256149151170E+03   -0.23876E-04   -0.46098E-04  1424   0.208E-01    0.745E-01
DAV:  11    -0.256149183589E+03   -0.32419E-04   -0.40241E-04  1416   0.140E-01    0.589E-01
DAV:  12    -0.256149212902E+03   -0.29313E-04   -0.30126E-04  1400   0.177E-01    0.446E-01
DAV:  13    -0.256149237126E+03   -0.24224E-04   -0.22744E-04  1376   0.123E-01    0.349E-01
DAV:  14    -0.256149258954E+03   -0.21828E-04   -0.19358E-04  1376   0.127E-01
   1 F= -.25614926E+03 E0= -.25614926E+03  d E =-.609715-105
```

```
* Integrated atomic properties
# Integrable properties 1 to 4
# Id   cp   ncp   Name  Z   mult     Volume            Pop             Lap          electrons
  1    1    1      F    9   --   8.49090704E+01  9.75734424E+00  4.44387956E-01  7.78204539E+00
  2    2    2      F    9   --   8.30557109E+01  9.77143134E+00  9.88037877E-02  7.78588547E+00
  3    3    3      F    9   --   8.02772218E+01  9.74202543E+00  3.35501388E+00  7.77444134E+00
  4    4    4      F    9   --   7.65335099E+01  9.69307394E+00  8.75937487E-01  7.69280950E+00
  5    5    5      F    9   --   8.43026562E+01  9.73374045E+00  4.06320809E+00  7.78051806E+00
  6    6    6      F    9   --   8.45412232E+01  9.73175609E+00  4.51174031E+00  7.78063458E+00
  7    7    7      F    9   --   7.98712230E+01  9.66879966E+00 -2.89226309E-02  7.69951654E+00
  8    8    8      F    9   --   7.97481436E+01  9.85479258E+00  2.52629353E+00  7.77435551E+00
  9    9    9      F    9   --   8.49789930E+01  9.73558764E+00  2.17565208E-02  7.78575379E+00
  10   10   10     F    9   --   8.49734129E+01  9.72314063E+00  1.62741217E-01  7.78091388E+00
  11   11   11     F    9   --   8.11722540E+01  9.75873853E+00 -7.66300396E-01  7.78299602E+00
  12   12   12     F    9   --   8.11407287E+01  9.79870113E+00  1.79596036E+00  7.78358741E+00
  13   13   13     F    9   --   8.47641745E+01  9.71453649E+00 -6.90716218E-01  7.78110487E+00
  14   14   14     F    9   --   8.56221992E+01  9.75861579E+00  7.10859494E-01  7.78891652E+00
  15   15   15     F    9   --   7.90648971E+01  9.70003527E+00  2.87307488E+00  7.76799924E+00
  16   16   16     F    9   --   7.98637888E+01  9.66664097E+00 -1.01303605E-01  7.69900531E+00
  17   17   17     F    9   --   8.42031337E+01  9.72243543E+00  1.32175024E+00  7.78031038E+00
  18   18   18     F    9   --   8.39634712E+01  9.95010888E+00  2.32968035E+00  7.77933379E+00
  19   19   19     F    9   --   8.01487243E+01  9.67060206E+00 -3.85663146E+00  7.69862584E+00
  20   20   20     F    9   --   7.87897395E+01  9.73386594E+00 -8.68142334E-01  7.76746888E+00
  21   21   21     F    9   --   8.53964722E+01  9.75877512E+00 -3.08038700E-01  7.78689528E+00
  22   22   22     F    9   --   8.48534451E+01  9.74847375E+00  2.71101712E-01  7.78136905E+00
  23   23   23     F    9   --   7.94193799E+01  9.95229561E+00  1.53602269E+00  7.77779482E+00
  24   24   24     F    9   --   8.36468202E+01  9.71866273E+00  8.74757243E-01  7.77970342E+00
  25   25   25     F    9   --   8.17661571E+01  9.90024099E+00  4.17820336E-01  7.77386280E+00
  26   26   26     F    9   --   8.31272253E+01  9.73194827E+00 -1.23802270E+00  7.78397486E+00
  27   27   27     F    9   --   7.86315249E+01  9.70098005E+00 -3.84854412E-01  7.76742765E+00
  28   28   28     F    9   --   8.01133170E+01  9.97973911E+00 -2.30005841E-01  7.69965691E+00
  29   29   29     F    9   --   8.46401920E+01  9.78404742E+00  3.36338111E+00  7.78048345E+00
  30   30   30     F    9   --   8.47055970E+01  9.72370221E+00  4.47128841E+00  7.78128510E+00
  31   31   31     F    9   --   7.66824147E+01  9.67234567E+00  1.95876181E+00  7.69369366E+00
  32   32   32     F    9   --   7.94448958E+01  9.69892500E+00  1.61289650E+00  7.76703269E+00
  33   33   33     F    9   --   8.48564370E+01  9.77730612E+00 -2.37254088E-01  7.78807445E+00
  34   34   34     F    9   --   8.19201698E+01  9.76830331E+00  3.80024497E-01  7.77368188E+00
  35   35   35     F    9   --   8.28697882E+01  9.78589342E+00 -3.41935131E-01  7.78444521E+00
  36   36   36     F    9   --   8.11048516E+01  9.78455644E+00 -3.31917977E+00  7.78375533E+00
  37   37   37     K    19  --   1.08507510E+02  1.75996382E+01 -2.53901889E+00  8.11664425E+00
  38   38   38     Zn   30  --   5.64744174E+01  2.70915333E+01 -1.13123886E+00  1.04767206E+01
  39   39   39     Zn   30  --   5.66794215E+01  2.73677328E+01 -1.92765671E+00  1.04764134E+01
  40   40   40     Zn   30  --   5.73110301E+01  2.75863620E+01 -6.92535406E-01  1.04870501E+01
  41   41   41     Zn   30  --   5.77457465E+01  2.80480997E+01 -1.50843479E+00  1.04877412E+01
  42   42   42     Zn   30  --   5.66460299E+01  2.70679699E+01 -1.12599616E+00  1.04768301E+01
  43   43   43     Zn   30  --   5.65297880E+01  2.75395374E+01 -2.10691140E+00  1.04762850E+01
  44   44   44     Zn   30  --   5.77206793E+01  2.72110393E+01 -4.90919017E-01  1.04858178E+01
  45   45   45     Zn   30  --   5.74600184E+01  3.18779795E+01  2.14870962E+00  1.04855833E+01
  46   46   46     Zn   30  --   5.67234514E+01  2.77867322E+01 -2.93552013E+00  1.04758261E+01
  47   47   47     Zn   30  --   5.65911554E+01  2.71449824E+01 -1.16471105E+00  1.04779906E+01
  48   48   48     Zn   30  --   5.74003460E+01  3.10927726E+01  4.96258080E+00  1.04869327E+01
  49   49   49     Zn   30  --   5.71416129E+01  2.96146563E+01 -6.88379216E-01  1.04870000E+01
  50   50   50     Ag   47  --   1.16731390E+02  4.48708726E+01  2.86575769E+00  1.81781970E+01
  51   51   51     Ag   47  --   1.21275711E+02  4.46064080E+01  5.74619355E-01  1.82284936E+01
  52   52   52     Ag   47  --   1.16078248E+02  4.45689173E+01 -8.26399029E-01  1.82046033E+01
  53   53   53     Ag   47  --   1.16663867E+02  4.49557037E+01 -3.61624781E+00  1.81787177E+01
  54   54   54     Ag   47  --   1.14975706E+02  4.44630458E+01 -1.55143204E+00  1.82089619E+01
  55   55   55     Ag   47  --   1.17305264E+02  4.99950294E+01 -1.34536872E+00  1.82076724E+01
  56   56   56     Au   79  --   1.52044597E+02  7.49014598E+01  2.62102953E-01  1.83792948E+01
  57   57   57     Au   79  --   1.54260752E+02  7.84795684E+01 -3.66338302E+00  1.83821560E+01
  58   58   58     Au   79  --   1.52482276E+02  7.78992418E+01 -7.07671422E+00  1.83789221E+01
  59   59   59     Tl   81  --   1.50586045E+02  8.01795260E+01 -1.47992706E+00  1.40936018E+01
  60   60   60     Tl   81  --   1.50597918E+02  7.72155463E+01 -2.54893200E+00  1.40931889E+01
------------------------------------------------------------------------------------------------
  Sum                            5.21103594E+03  1.37053652E+03 -4.39124292E-11  6.06000004E+02
```

The error bar is the root of the sum of the squares of the two changes in each element's mean. It covers the settings and the choice between these two functionals, and not the choice of how to divide space.

| Element | First run (e) | Lighter settings (e) | HSE06 (e) | ± |
| --- | --- | --- | --- | --- |
| K | +0.879 | +0.877 | +0.883 | 0.006 |
| Tl | +0.880 | +0.877 | +0.907 | 0.030 |
| Zn | +1.498 | +1.500 | +1.518 | 0.018 |
| Ag | +0.783 | +0.781 | +0.799 | 0.018 |
| Au | +0.592 | +0.595 | +0.620 | 0.025 |
| F | -0.752 | -0.753 | -0.766 | 0.013 |

Hirshfeld's rule divides space otherwise. It shares the density at each point among the atoms in proportion to their free, neutral densities, and usually gives smaller charges. Here it was applied to the smooth valence density of the first run.

```
* Integrated atomic properties
# Integrable properties 1 to 4
# Id   cp   ncp   Name  Z   mult     Volume            Pop             Lap          electrons
  1    1    1      F    9   --   5.94572379E+01  9.26028711E+00 -1.98313299E+00  7.26090753E+00
  2    2    2      F    9   --   5.80158174E+01  9.24782011E+00 -2.02117268E+00  7.25443821E+00
  3    3    3      F    9   --   5.68335722E+01  9.29878171E+00 -1.98450764E+00  7.26079420E+00
  4    4    4      F    9   --   5.59484841E+01  9.17265246E+00 -1.92920970E+00  7.19997667E+00
  5    5    5      F    9   --   5.70920284E+01  9.20978499E+00 -2.13208822E+00  7.21683794E+00
  6    6    6      F    9   --   5.70834096E+01  9.23777929E+00 -2.14423206E+00  7.21443438E+00
  7    7    7      F    9   --   5.82630456E+01  9.25643113E+00 -1.91144147E+00  7.21412054E+00
  8    8    8      F    9   --   5.65674741E+01  9.25243660E+00 -1.98311865E+00  7.26006919E+00
  9    9    9      F    9   --   5.89677797E+01  9.23563077E+00 -2.00616920E+00  7.25558916E+00
  10   10   10     F    9   --   5.95327341E+01  9.22465339E+00 -1.97959618E+00  7.25992244E+00
  11   11   11     F    9   --   5.53920772E+01  9.19259429E+00 -2.17899458E+00  7.21546019E+00
  12   12   12     F    9   --   5.53222929E+01  9.19073237E+00 -2.18157090E+00  7.21521232E+00
  13   13   13     F    9   --   5.94931745E+01  9.28749757E+00 -1.98074832E+00  7.26103525E+00
  14   14   14     F    9   --   5.93257288E+01  9.23885727E+00 -2.01638401E+00  7.25612800E+00
  15   15   15     F    9   --   5.62732133E+01  9.25145987E+00 -1.96386869E+00  7.25841704E+00
  16   16   16     F    9   --   5.82170405E+01  9.20512630E+00 -1.91293874E+00  7.21323601E+00
  17   17   17     F    9   --   5.69658693E+01  9.20927097E+00 -2.14267029E+00  7.21432236E+00
  18   18   18     F    9   --   5.71015254E+01  9.22448570E+00 -2.12744971E+00  7.21760586E+00
  19   19   19     F    9   --   5.83428480E+01  9.21323079E+00 -1.91374310E+00  7.21195748E+00
  20   20   20     F    9   --   5.61261100E+01  9.22935739E+00 -1.97095618E+00  7.25755876E+00
  21   21   21     F    9   --   5.90119175E+01  9.26201164E+00 -2.01219425E+00  7.25518175E+00
  22   22   22     F    9   --   5.94412475E+01  9.25031098E+00 -1.98486379E+00  7.25966447E+00
  23   23   23     F    9   --   5.45972106E+01  9.20823875E+00 -2.16340252E+00  7.21340653E+00
  24   24   24     F    9   --   5.64768718E+01  9.20731971E+00 -2.17015566E+00  7.21029367E+00
  25   25   25     F    9   --   5.73192481E+01  9.21161166E+00 -2.00403425E+00  7.24700337E+00
  26   26   26     F    9   --   5.80069313E+01  9.24467256E+00 -2.02007740E+00  7.25224647E+00
  27   27   27     F    9   --   5.60955665E+01  9.22676837E+00 -1.96816578E+00  7.25804501E+00
  28   28   28     F    9   --   5.84712493E+01  9.18718020E+00 -1.90312473E+00  7.21673851E+00
  29   29   29     F    9   --   5.72888141E+01  9.23097280E+00 -2.13896232E+00  7.21642646E+00
  30   30   30     F    9   --   5.71662063E+01  9.24444350E+00 -2.14598315E+00  7.21526726E+00
  31   31   31     F    9   --   5.61056963E+01  9.17290270E+00 -1.92734372E+00  7.20285903E+00
  32   32   32     F    9   --   5.64672696E+01  9.27019973E+00 -1.96655321E+00  7.25825731E+00
  33   33   33     F    9   --   5.89307007E+01  9.24018611E+00 -2.02263813E+00  7.25458782E+00
  34   34   34     F    9   --   5.74183360E+01  9.23405727E+00 -2.00106467E+00  7.24735627E+00
  35   35   35     F    9   --   5.59276485E+01  9.18291377E+00 -2.20394560E+00  7.21058072E+00
  36   36   36     F    9   --   5.53282709E+01  9.18817033E+00 -2.18081208E+00  7.21586528E+00
  37   37   37     K    19  --   1.52593702E+02  1.87324511E+01  3.40975722E+00  8.86043163E+00
  38   38   38     Zn   30  --   1.05248542E+02  3.31450702E+01  4.04106546E+00  1.15768046E+01
  39   39   39     Zn   30  --   1.05922586E+02  2.99333533E+01  4.02233081E+00  1.15707014E+01
  40   40   40     Zn   30  --   1.05816736E+02  2.90839770E+01  3.98157564E+00  1.15830498E+01
  41   41   41     Zn   30  --   1.07102383E+02  2.94316214E+01  3.92893354E+00  1.15742905E+01
  42   42   42     Zn   30  --   1.05582608E+02  2.90009082E+01  4.03721848E+00  1.15715366E+01
  43   43   43     Zn   30  --   1.05030763E+02  3.05250477E+01  4.06493052E+00  1.15762481E+01
  44   44   44     Zn   30  --   1.07821672E+02  2.97309431E+01  3.96109243E+00  1.15756750E+01
  45   45   45     Zn   30  --   1.06202003E+02  2.88104116E+01  3.98398212E+00  1.15801743E+01
  46   46   46     Zn   30  --   1.06046526E+02  2.88040216E+01  4.04576699E+00  1.15711099E+01
  47   47   47     Zn   30  --   1.05245801E+02  2.85232347E+01  4.04444768E+00  1.15739733E+01
  48   48   48     Zn   30  --   1.05974817E+02  2.89899928E+01  3.97774599E+00  1.15815989E+01
  49   49   49     Zn   30  --   1.05271719E+02  2.98603780E+01  4.00139184E+00  1.15862389E+01
  50   50   50     Ag   47  --   1.45531897E+02  4.52980505E+01  2.06291697E+00  1.86744781E+01
  51   51   51     Ag   47  --   1.44559182E+02  4.58229869E+01  1.64473858E+00  1.86477090E+01
  52   52   52     Ag   47  --   1.42104686E+02  4.66003195E+01  2.02714481E+00  1.87020344E+01
  53   53   53     Ag   47  --   1.45315684E+02  4.56925100E+01  2.06155680E+00  1.86748059E+01
  54   54   54     Ag   47  --   1.40256358E+02  4.52051680E+01  2.01341216E+00  1.87033763E+01
  55   55   55     Ag   47  --   1.42944633E+02  4.52197895E+01  1.94019355E+00  1.86898857E+01
  56   56   56     Au   79  --   1.65220459E+02  8.86919897E+01  1.53011740E+00  1.87632642E+01
  57   57   57     Au   79  --   1.67119552E+02  7.76252460E+01  1.49340915E+00  1.87545552E+01
  58   58   58     Au   79  --   1.65679774E+02  7.74973066E+01  1.55070471E+00  1.87635692E+01
  59   59   59     Tl   81  --   1.82004035E+02  7.65030984E+01  2.72483734E+00  1.46961642E+01
  60   60   60     Tl   81  --   1.82065179E+02  7.97021784E+01  2.72804437E+00  1.46965242E+01
------------------------------------------------------------------------------------------------
  Sum                            5.21103594E+03  1.38063088E+03 -9.85802995E-10  6.06000003E+02
```

critic2 took 39.1 s, reading the grids included, with 16 threads (AMD EPYC).

| Element | Valence | Mean N | Hirshfeld charge (e) | Bader charge (e) |
| --- | --- | --- | --- | --- |
| K | 9 | 8.860 | +0.140 | +0.879 |
| Tl | 15 | 14.696 | +0.304 | +0.880 |
| Zn | 12 | 11.577 | +0.423 | +1.498 |
| Ag | 19 | 18.682 | +0.318 | +0.783 |
| Au | 19 | 18.760 | +0.239 | +0.592 |
| F | 7 | 7.235 | -0.235 | -0.752 |

The nominal charges are oxidation states that were assumed with the composition, and not calculated, so they need not be this structure's. Against them the mean Bader charges are K +0.88 for +1 (88%), Tl +0.88 for +1 (88%), Zn +1.50 for +2 (75%), Ag +0.78 for +1 (78%), Au +0.59 for +1 (59%) and F -0.75 for -1 (75%).

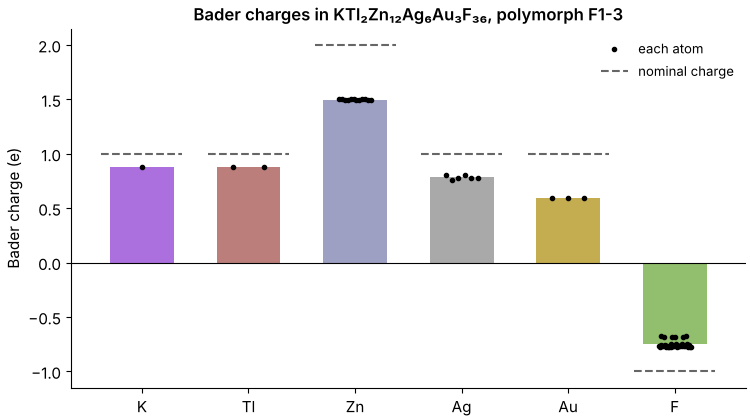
The Bader charge of each atom (dots) and each element's mean (bars), with the assumed nominal charges (dashed).

Neighbours are pairs with no third atom in the sphere that they span, and within 1.2 times either atom's nearest distance, with each distance scaled by the two covalent radii. A contact with under a fifth of the density of the densest one between the same elements is left out, as is one whose line dips twice. Along each pair's straight line the density of all electrons was interpolated, and its least value found. That lies close to the bond critical point of an unbent bond. It is low where closed shells touch, and higher where electrons are shared. Its place divides the distance into two radii.

| Pair | Distance (Å) | In the cell | Least density (e/Å³) | First radius (Å) | Second radius (Å) |
| --- | --- | --- | --- | --- | --- |
| Au2–F16 | 2.048 | 1 | 0.673 | 1.09 | 0.96 |
| Au2–F19 | 2.049 | 1 | 0.672 | 1.09 | 0.96 |
| Au3–F28 | 2.050 | 1 | 0.670 | 1.09 | 0.96 |
| Au1–F4 | 2.053 | 1 | 0.663 | 1.09 | 0.96 |
| Au1–F7 | 2.053 | 1 | 0.666 | 1.09 | 0.96 |
| Au3–F31 | 2.054 | 1 | 0.662 | 1.09 | 0.97 |
| Zn1–F8 | 1.964 | 1 | 0.536 | 0.96 | 1.00 |
| Zn2–F3 | 1.964 | 1 | 0.536 | 0.96 | 1.00 |
| Zn10–F27 | 1.965 | 1 | 0.535 | 0.96 | 1.00 |
| Zn5–F20 | 1.972 | 1 | 0.526 | 0.97 | 1.01 |
| Zn6–F15 | 1.972 | 1 | 0.526 | 0.97 | 1.01 |
| Zn9–F32 | 1.977 | 1 | 0.520 | 0.97 | 1.01 |
| Zn11–F13 | 1.994 | 1 | 0.499 | 0.98 | 1.02 |
| Zn12–F10 | 1.999 | 1 | 0.493 | 0.98 | 1.02 |
| Zn3–F1 | 2.000 | 1 | 0.491 | 0.98 | 1.02 |
| Zn8–F22 | 2.009 | 1 | 0.481 | 0.98 | 1.02 |
| Zn1–F4 | 2.020 | 1 | 0.460 | 0.99 | 1.03 |
| Zn2–F19 | 2.023 | 1 | 0.457 | 0.99 | 1.03 |
| Zn3–F25 | 2.024 | 1 | 0.461 | 0.99 | 1.03 |
| Zn8–F34 | 2.025 | 1 | 0.461 | 0.99 | 1.03 |
| Zn10–F7 | 2.025 | 1 | 0.455 | 0.99 | 1.03 |
| Zn12–F34 | 2.025 | 1 | 0.460 | 0.99 | 1.03 |
| Zn4–F14 | 2.028 | 1 | 0.460 | 0.99 | 1.03 |
| Zn7–F9 | 2.028 | 1 | 0.460 | 0.99 | 1.03 |
| Zn4–F10 | 2.029 | 1 | 0.458 | 0.99 | 1.03 |
| Zn11–F25 | 2.030 | 1 | 0.455 | 0.99 | 1.04 |
| Zn4–F22 | 2.031 | 1 | 0.456 | 1.00 | 1.04 |
| Zn5–F16 | 2.032 | 1 | 0.447 | 1.00 | 1.04 |
| Zn6–F31 | 2.033 | 1 | 0.445 | 1.00 | 1.04 |
| Zn11–F33 | 2.033 | 1 | 0.455 | 1.00 | 1.04 |
| Zn4–F6 | 2.035 | 1 | 0.439 | 1.00 | 1.04 |
| Zn6–F18 | 2.035 | 1 | 0.446 | 1.00 | 1.04 |
| Zn7–F17 | 2.035 | 1 | 0.440 | 1.00 | 1.04 |
| Zn9–F24 | 2.035 | 1 | 0.446 | 1.00 | 1.04 |
| Zn7–F21 | 2.036 | 1 | 0.451 | 1.00 | 1.04 |
| Zn1–F5 | 2.037 | 1 | 0.443 | 1.00 | 1.04 |
| Zn3–F33 | 2.037 | 1 | 0.451 | 1.00 | 1.04 |
| Zn5–F24 | 2.037 | 1 | 0.444 | 1.00 | 1.04 |
| Zn6–F6 | 2.037 | 1 | 0.444 | 1.00 | 1.04 |
| Zn9–F5 | 2.037 | 1 | 0.444 | 1.00 | 1.04 |
| Zn12–F30 | 2.037 | 1 | 0.438 | 1.00 | 1.04 |
| Zn3–F5 | 2.039 | 1 | 0.434 | 1.00 | 1.04 |
| Zn5–F17 | 2.039 | 1 | 0.442 | 1.00 | 1.04 |
| Zn8–F18 | 2.039 | 1 | 0.435 | 1.00 | 1.04 |
| Zn8–F14 | 2.039 | 1 | 0.447 | 1.00 | 1.04 |
| Zn12–F26 | 2.039 | 1 | 0.448 | 1.00 | 1.04 |
| Zn9–F29 | 2.040 | 1 | 0.441 | 1.00 | 1.04 |
| Zn9–F28 | 2.040 | 1 | 0.439 | 1.00 | 1.04 |
| Zn10–F18 | 2.040 | 1 | 0.441 | 1.00 | 1.04 |
| Zn2–F6 | 2.041 | 1 | 0.439 | 1.00 | 1.04 |
| Zn3–F9 | 2.041 | 1 | 0.446 | 1.00 | 1.04 |
| Zn5–F29 | 2.041 | 1 | 0.440 | 1.00 | 1.04 |
| Zn10–F30 | 2.041 | 1 | 0.440 | 1.00 | 1.04 |
| Zn7–F13 | 2.042 | 1 | 0.444 | 1.00 | 1.04 |
| Zn1–F17 | 2.043 | 1 | 0.438 | 1.00 | 1.04 |
| Zn7–F24 | 2.043 | 1 | 0.430 | 1.00 | 1.04 |
| Zn12–F2 | 2.043 | 1 | 0.443 | 1.00 | 1.04 |
| Zn11–F29 | 2.044 | 1 | 0.430 | 1.00 | 1.04 |
| Zn2–F30 | 2.045 | 1 | 0.435 | 1.00 | 1.04 |
| Zn7–F1 | 2.045 | 1 | 0.440 | 1.00 | 1.04 |
| Zn10–F35 | 2.045 | 1 | 0.436 | 1.00 | 1.04 |
| Zn4–F2 | 2.046 | 1 | 0.440 | 1.00 | 1.04 |
| Zn6–F11 | 2.046 | 1 | 0.434 | 1.00 | 1.04 |
| Zn8–F26 | 2.046 | 1 | 0.439 | 1.00 | 1.04 |
| Zn11–F21 | 2.046 | 1 | 0.440 | 1.00 | 1.04 |
| Zn1–F12 | 2.047 | 1 | 0.434 | 1.00 | 1.04 |
| Zn1–F36 | 2.048 | 1 | 0.433 | 1.00 | 1.04 |
| Zn2–F11 | 2.049 | 1 | 0.432 | 1.00 | 1.04 |
| Zn6–F23 | 2.049 | 1 | 0.431 | 1.00 | 1.04 |
| Zn10–F23 | 2.049 | 1 | 0.431 | 1.00 | 1.04 |
| Zn2–F35 | 2.050 | 1 | 0.431 | 1.00 | 1.05 |
| Zn5–F12 | 2.050 | 1 | 0.431 | 1.00 | 1.05 |
| Zn9–F36 | 2.050 | 1 | 0.431 | 1.00 | 1.05 |
| Zn12–F23 | 2.063 | 1 | 0.409 | 1.01 | 1.05 |
| Zn4–F35 | 2.071 | 1 | 0.402 | 1.01 | 1.06 |
| Zn8–F11 | 2.075 | 1 | 0.399 | 1.02 | 1.06 |
| Zn3–F12 | 2.081 | 1 | 0.393 | 1.02 | 1.06 |
| Zn11–F36 | 2.083 | 1 | 0.391 | 1.02 | 1.06 |
| Au1–Au3 | 3.004 | 1 | 0.221 | 1.50 | 1.50 |
| Au1–Au2 | 3.076 | 1 | 0.194 | 1.54 | 1.54 |
| Au2–Au3 | 3.086 | 1 | 0.190 | 1.54 | 1.54 |
| Ag6–F8 | 2.347 | 1 | 0.291 | 1.24 | 1.10 |
| Ag6–F3 | 2.350 | 1 | 0.289 | 1.25 | 1.10 |
| Ag3–F15 | 2.394 | 1 | 0.261 | 1.27 | 1.13 |
| Ag5–F32 | 2.400 | 1 | 0.259 | 1.27 | 1.13 |
| Ag3–F8 | 2.411 | 1 | 0.254 | 1.28 | 1.13 |
| Ag5–F3 | 2.412 | 1 | 0.254 | 1.28 | 1.13 |
| Ag5–F20 | 2.414 | 1 | 0.251 | 1.28 | 1.13 |
| Ag3–F27 | 2.420 | 1 | 0.247 | 1.28 | 1.14 |
| Ag5–F27 | 2.434 | 1 | 0.243 | 1.29 | 1.14 |
| Ag3–F20 | 2.442 | 1 | 0.239 | 1.29 | 1.15 |
| Ag2–F32 | 2.491 | 1 | 0.212 | 1.32 | 1.17 |
| Ag2–F15 | 2.503 | 1 | 0.207 | 1.33 | 1.18 |
| Ag4–F31 | 2.520 | 1 | 0.195 | 1.34 | 1.18 |
| Ag1–F4 | 2.521 | 1 | 0.195 | 1.34 | 1.18 |
| Ag4–F4 | 2.532 | 1 | 0.190 | 1.34 | 1.19 |
| Ag1–F31 | 2.537 | 1 | 0.188 | 1.34 | 1.19 |
| Ag1–F25 | 2.554 | 1 | 0.182 | 1.35 | 1.20 |
| Ag4–F34 | 2.562 | 1 | 0.179 | 1.36 | 1.20 |
| Ag6–F15 | 2.563 | 1 | 0.183 | 1.36 | 1.20 |
| Ag4–F25 | 2.564 | 1 | 0.179 | 1.36 | 1.21 |
| Ag6–F32 | 2.572 | 1 | 0.180 | 1.36 | 1.21 |
| Ag1–F34 | 2.576 | 1 | 0.174 | 1.37 | 1.21 |
| Ag2–F20 | 2.613 | 1 | 0.163 | 1.38 | 1.23 |
| Ag2–F27 | 2.635 | 1 | 0.156 | 1.40 | 1.24 |
| Ag3–F21 | 2.684 | 1 | 0.139 | 1.42 | 1.26 |
| Ag2–F23 | 2.699 | 1 | 0.131 | 1.43 | 1.27 |
| Ag5–F26 | 2.711 | 1 | 0.132 | 1.44 | 1.27 |
| Ag6–F2 | 2.734 | 1 | 0.124 | 1.45 | 1.28 |
| Ag6–F9 | 2.742 | 1 | 0.122 | 1.45 | 1.29 |
| Ag5–F33 | 2.747 | 1 | 0.122 | 1.46 | 1.29 |
| Tl2–F20 | 2.618 | 1 | 0.199 | 1.41 | 1.20 |
| Tl1–F27 | 2.619 | 1 | 0.199 | 1.41 | 1.20 |
| Tl1–F32 | 2.641 | 1 | 0.190 | 1.43 | 1.21 |
| Tl2–F15 | 2.642 | 1 | 0.189 | 1.43 | 1.22 |
| Tl1–Tl2 | 3.235 | 1 | 0.132 | 1.62 | 1.62 |
| Ag1–Ag4 | 2.898 | 1 | 0.160 | 1.45 | 1.45 |
| Ag3–Ag5 | 3.005 | 1 | 0.127 | 1.50 | 1.50 |
| Ag5–Ag6 | 3.075 | 1 | 0.109 | 1.54 | 1.54 |
| Ag3–Ag6 | 3.089 | 1 | 0.106 | 1.54 | 1.54 |
| Ag2–Ag5 | 3.286 | 1 | 0.073 | 1.64 | 1.64 |
| K–F28 | 2.608 | 1 | 0.126 | 1.36 | 1.25 |
| K–F7 | 2.612 | 1 | 0.125 | 1.36 | 1.25 |
| K–F16 | 2.617 | 1 | 0.123 | 1.36 | 1.26 |
| K–F13 | 2.622 | 1 | 0.122 | 1.36 | 1.26 |
| K–F19 | 2.629 | 1 | 0.120 | 1.37 | 1.26 |
| K–F10 | 2.630 | 1 | 0.120 | 1.37 | 1.26 |
| K–F1 | 2.644 | 1 | 0.116 | 1.37 | 1.27 |
| K–F22 | 2.652 | 1 | 0.114 | 1.38 | 1.27 |
| K–F24 | 3.352 | 1 | 0.026 | 1.71 | 1.64 |
| Tl1–Ag2 | 2.974 | 1 | 0.174 | 1.55 | 1.43 |
| Tl2–Ag2 | 2.976 | 1 | 0.174 | 1.55 | 1.43 |
| Tl1–Ag5 | 3.340 | 1 | 0.082 | 1.74 | 1.60 |
| Tl2–Ag6 | 3.378 | 1 | 0.076 | 1.76 | 1.62 |
| Tl2–Ag3 | 3.381 | 1 | 0.076 | 1.76 | 1.62 |
| Tl1–Ag6 | 3.405 | 1 | 0.072 | 1.77 | 1.63 |
| K–Ag1 | 3.129 | 1 | 0.069 | 1.50 | 1.63 |
| K–Ag4 | 3.140 | 1 | 0.067 | 1.51 | 1.63 |
| Zn12–Ag2 | 3.394 | 1 | 0.058 | 1.66 | 1.73 |

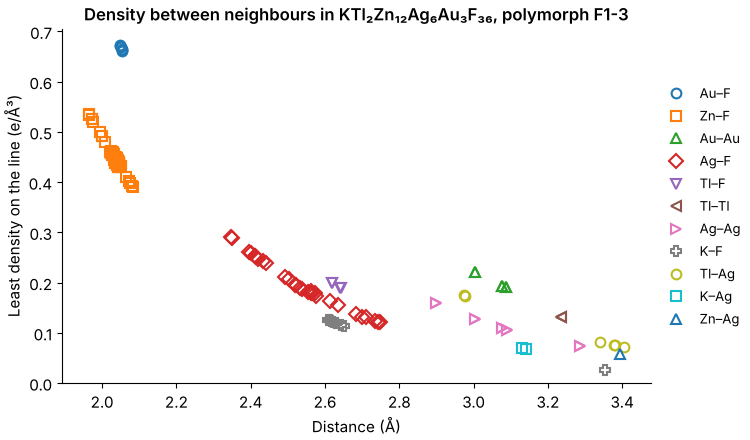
The least electron density on the straight line between each pair of neighbours, against their distance.

This is the density in e/Å³ along the densest contact of each pair of elements, against the share of the way from the first atom to the second.

| Share | Au–F, 2.05 Å | Zn–F, 1.96 Å | Au–Au, 3.00 Å | Ag–F, 2.35 Å | Tl–F, 2.62 Å | Tl–Tl, 3.24 Å | Ag–Ag, 2.90 Å | K–F, 2.61 Å | Tl–Ag, 2.97 Å | K–Ag, 3.13 Å | Zn–Ag, 3.39 Å |
| --- | --- | --- | --- | --- | --- | --- | --- | --- | --- | --- | --- |
| 0.15 | 73.6 | 43.4 | 16.7 | 20.5 | 26.8 | 14.8 | 14.7 | 5.15 | 18.6 | 4.11 | 7.22 |
| 0.20 | 22.9 | 20.4 | 6.96 | 13.1 | 11.8 | 5.5 | 7.17 | 3.62 | 7.62 | 2.59 | 1.75 |
| 0.25 | 11.6 | 8.56 | 2.96 | 7 | 5.29 | 2.06 | 2.94 | 2.33 | 3.03 | 1.3 | 0.551 |
| 0.30 | 6.12 | 3.63 | 1.33 | 3.35 | 2.37 | 0.869 | 1.23 | 1.29 | 1.3 | 0.597 | 0.231 |
| 0.35 | 3.17 | 1.67 | 0.663 | 1.59 | 1.13 | 0.421 | 0.559 | 0.674 | 0.633 | 0.267 | 0.121 |
| 0.40 | 1.69 | 0.89 | 0.374 | 0.793 | 0.591 | 0.234 | 0.293 | 0.347 | 0.35 | 0.128 | 0.079 |
| 0.45 | 0.994 | 0.598 | 0.255 | 0.442 | 0.339 | 0.154 | 0.188 | 0.19 | 0.223 | 0.0772 | 0.0613 |
| 0.50 | 0.718 | 0.537 | 0.221 | 0.309 | 0.227 | 0.132 | 0.16 | 0.131 | 0.177 | 0.0704 | 0.058 |
| 0.55 | 0.682 | 0.626 | 0.255 | 0.3 | 0.2 | 0.154 | 0.188 | 0.137 | 0.188 | 0.0976 | 0.0712 |
| 0.60 | 0.838 | 0.878 | 0.374 | 0.396 | 0.247 | 0.234 | 0.292 | 0.207 | 0.27 | 0.173 | 0.115 |
| 0.65 | 1.23 | 1.37 | 0.663 | 0.638 | 0.396 | 0.422 | 0.559 | 0.372 | 0.496 | 0.352 | 0.226 |
| 0.70 | 1.96 | 2.23 | 1.33 | 1.16 | 0.741 | 0.869 | 1.23 | 0.736 | 1.08 | 0.813 | 0.527 |
| 0.75 | 3.26 | 3.72 | 2.96 | 2.17 | 1.51 | 2.06 | 2.94 | 1.53 | 2.61 | 2.05 | 1.39 |
| 0.80 | 5.47 | 6.13 | 6.96 | 4.13 | 3.11 | 5.5 | 7.17 | 3.18 | 6.54 | 5.43 | 3.95 |
| 0.85 | 8.72 | 9.54 | 16.7 | 7.54 | 6.3 | 14.8 | 14.7 | 6.46 | 14.1 | 12.8 | 10.7 |

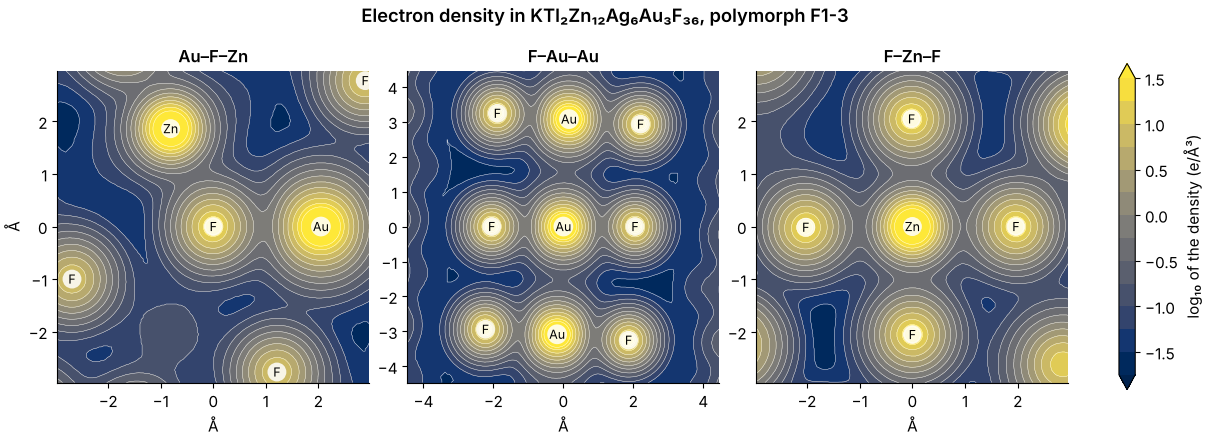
The density of all electrons in planes through Au–F–Zn, F–Au–Au and F–Zn–F, with contours a quarter of a decade apart. Atoms within 0.35 Å of a plane are labelled.

The electron localisation function, ELF, is near 1 where electrons pair, 0.5 in a uniform gas, and near 0 between closed shells. It was found from the smooth valence orbitals on a grid of 48×56×80 points, so it is only qualitative near a nucleus, and means nothing inside the cores. These are its values along the same lines.

| Share | Au–F | Zn–F | Au–Au | Ag–F | Tl–F | Tl–Tl | Ag–Ag | K–F | Tl–Ag | K–Ag | Zn–Ag |
| --- | --- | --- | --- | --- | --- | --- | --- | --- | --- | --- | --- |
| 0.25 | 0.60 | 0.03 | 0.52 | 0.62 | 0.16 | 0.28 | 0.53 | 0.87 | 0.22 | 0.86 | 0.15 |
| 0.30 | 0.53 | 0.08 | 0.44 | 0.55 | 0.26 | 0.40 | 0.40 | 0.86 | 0.36 | 0.78 | 0.10 |
| 0.35 | 0.42 | 0.13 | 0.36 | 0.42 | 0.36 | 0.38 | 0.27 | 0.78 | 0.40 | 0.51 | 0.06 |
| 0.40 | 0.28 | 0.14 | 0.28 | 0.26 | 0.36 | 0.28 | 0.17 | 0.49 | 0.33 | 0.13 | 0.04 |
| 0.45 | 0.17 | 0.12 | 0.20 | 0.12 | 0.24 | 0.17 | 0.10 | 0.14 | 0.21 | 0.03 | 0.03 |
| 0.50 | 0.12 | 0.15 | 0.16 | 0.07 | 0.11 | 0.12 | 0.07 | 0.03 | 0.12 | 0.02 | 0.03 |
| 0.55 | 0.19 | 0.29 | 0.20 | 0.09 | 0.07 | 0.17 | 0.10 | 0.05 | 0.10 | 0.06 | 0.04 |
| 0.60 | 0.42 | 0.56 | 0.28 | 0.26 | 0.15 | 0.28 | 0.17 | 0.21 | 0.15 | 0.13 | 0.08 |
| 0.65 | 0.68 | 0.77 | 0.36 | 0.57 | 0.41 | 0.38 | 0.27 | 0.55 | 0.24 | 0.22 | 0.16 |
| 0.70 | 0.80 | 0.82 | 0.44 | 0.77 | 0.70 | 0.40 | 0.40 | 0.77 | 0.38 | 0.34 | 0.29 |
| 0.75 | 0.80 | 0.82 | 0.52 | 0.83 | 0.82 | 0.28 | 0.53 | 0.85 | 0.52 | 0.49 | 0.44 |

| Pair | Mean ELF where the density is least |
| --- | --- |
| Au–F | 0.14 |
| Zn–F | 0.11 |
| Au–Au | 0.15 |
| Ag–F | 0.05 |
| Tl–F | 0.07 |
| Tl–Tl | 0.12 |
| Ag–Ag | 0.05 |
| K–F | 0.03 |
| Tl–Ag | 0.06 |
| K–Ag | 0.02 |
| Zn–Ag | 0.03 |

Its maxima above 0.6 that lie over 0.45 Å from every nucleus mark bonding pairs, lone pairs, or the closed outer shell of an anion or a cation. One this close to a heavy atom can lie inside its core. In a void with almost no density the function is unreliable. Those over 0.5 Å beyond the nearest atom's covalent radius aren't listed. This is the highest beside each site.

| Nearest site | ELF | Fractional position | Distance (Å) | Next nearest | Its distance (Å) |
| --- | --- | --- | --- | --- | --- |
| K | 0.88 | 0.542 0.089 0.550 | 0.66 | F28 | 2.22 |
| F19 | 0.86 | 0.208 0.000 0.412 | 0.55 | Zn2 | 2.17 |
| F16 | 0.86 | 0.792 0.179 0.588 | 0.54 | K | 2.12 |
| F28 | 0.86 | 0.521 0.911 0.575 | 0.56 | K | 2.05 |
| F7 | 0.86 | 0.458 0.250 0.425 | 0.57 | K | 2.09 |
| F31 | 0.86 | 0.771 0.571 0.412 | 0.53 | Ag4 | 2.11 |
| F4 | 0.86 | 0.125 0.482 0.588 | 0.53 | Ag4 | 2.15 |
| F29 | 0.85 | 0.875 0.982 0.688 | 0.55 | Zn9 | 2.13 |
| F30 | 0.85 | 0.125 0.179 0.312 | 0.55 | Zn10 | 2.14 |
| F18 | 0.85 | 0.458 0.518 0.312 | 0.57 | Zn6 | 2.13 |
| F9 | 0.85 | 0.667 0.446 0.888 | 0.56 | Zn7 | 2.26 |
| F1 | 0.85 | 0.542 0.375 0.625 | 0.55 | Zn7 | 2.20 |
| F14 | 0.85 | 0.333 0.714 0.112 | 0.56 | Zn4 | 2.30 |
| F10 | 0.85 | 0.792 0.125 0.375 | 0.53 | Zn12 | 2.15 |
| F22 | 0.85 | 0.354 0.839 0.362 | 0.57 | Zn4 | 2.18 |
| F33 | 0.85 | 0.000 0.786 0.888 | 0.57 | Zn3 | 2.30 |
| F13 | 0.85 | 0.208 0.036 0.625 | 0.52 | Zn11 | 2.14 |
| F34 | 0.85 | 0.125 0.464 0.375 | 0.51 | Zn8 | 2.14 |
| F2 | 0.85 | 0.750 0.000 0.125 | 0.54 | Zn4 | 2.22 |
| F25 | 0.85 | 0.875 0.714 0.638 | 0.54 | Zn3 | 2.06 |
| F11 | 0.85 | 0.021 0.661 0.188 | 0.52 | Zn8 | 2.14 |
| F21 | 0.85 | 0.333 0.107 0.888 | 0.58 | Zn11 | 2.26 |
| F12 | 0.85 | 0.000 0.518 0.812 | 0.52 | Zn1 | 2.10 |
| F36 | 0.85 | 0.312 0.839 0.812 | 0.52 | Zn11 | 2.13 |
| F26 | 0.85 | 0.000 0.393 0.125 | 0.53 | Zn8 | 2.18 |
| F35 | 0.85 | 0.354 0.000 0.188 | 0.58 | Zn10 | 2.15 |
| F23 | 0.85 | 0.688 0.321 0.188 | 0.52 | Zn12 | 2.13 |
| F6 | 0.85 | 0.771 0.839 0.312 | 0.61 | Zn4 | 2.13 |
| F5 | 0.85 | 0.583 0.696 0.700 | 0.54 | Zn9 | 1.92 |
| F8 | 0.85 | 0.312 0.661 0.938 | 0.55 | Zn1 | 2.29 |
| F24 | 0.85 | 0.646 0.179 0.812 | 0.60 | Zn7 | 2.07 |
| F17 | 0.85 | 0.188 0.304 0.700 | 0.52 | Zn5 | 1.91 |
| F3 | 0.85 | 0.000 0.821 0.075 | 0.53 | Zn2 | 2.18 |
| F32 | 0.85 | 0.625 0.946 0.938 | 0.53 | Tl1 | 2.23 |
| F15 | 0.85 | 0.708 0.554 0.062 | 0.53 | Ag6 | 2.22 |
| F20 | 0.84 | 0.979 0.339 0.925 | 0.52 | Tl2 | 2.10 |
| F27 | 0.84 | 0.354 0.161 0.075 | 0.51 | Tl1 | 2.11 |
| Au3 | 0.65 | 0.688 0.804 0.525 | 0.50 | F28 | 1.75 |
| Au1 | 0.65 | 0.312 0.357 0.475 | 0.54 | F7 | 1.75 |
| Au2 | 0.65 | 0.021 0.143 0.525 | 0.52 | F16 | 1.69 |
| Ag5 | 0.63 | 0.083 0.107 0.012 | 0.53 | F27 | 1.93 |
| Ag3 | 0.63 | 0.250 0.393 0.988 | 0.55 | F20 | 1.92 |
| Ag2 | 0.63 | 0.750 0.268 0.000 | 0.52 | F20 | 2.11 |
| Ag6 | 0.63 | 0.667 0.696 0.012 | 0.54 | F15 | 2.03 |
| Ag4 | 0.63 | 0.771 0.393 0.475 | 0.54 | F7 | 2.02 |
| Ag1 | 0.63 | 0.229 0.768 0.525 | 0.52 | F28 | 2.05 |

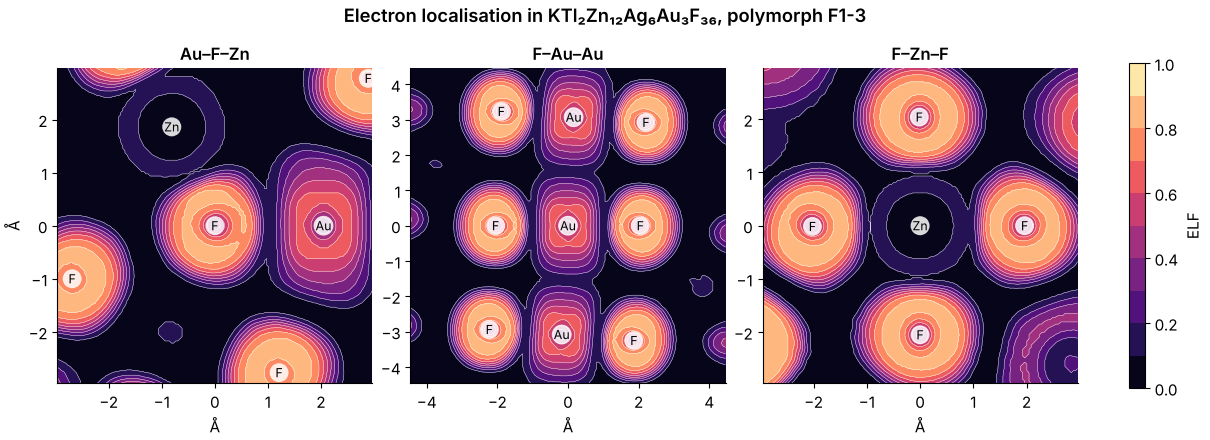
The electron localisation function of the valence electrons in planes through Au–F–Zn, F–Au–Au and F–Zn–F. Atoms within 0.35 Å of a plane are labelled, and values inside their cores mean nothing. Any specks or ragged edges where the density is low are numerical noise.

VASP averages an electron's electrostatic energy in the smooth density over a small sphere round each nucleus. Between atoms of one element, a lower energy tends to bind the core electrons more tightly. It isn't a core level, which also feels exchange and correlation, and the true shape of the atom's own shells inside its sphere. So calculated core levels can split by more or less. These are VASP's values in eV, with the atoms in order of atomic number.

```
 average (electrostatic) potential at core
       1-118.8887       2-118.9674       3-118.8073       4-119.7525       5-119.4694
       6-119.5057       7-119.6570       8-118.8006       9-118.8963      10-118.9313
      11-119.4460      12-119.4417      13-118.8815      14-118.9217      15-118.8308
      16-119.6431      17-119.4908      18-119.4630      19-119.6718      20-118.8342
      21-118.9327      22-118.9090      23-119.4617      24-119.3998      25-119.0445
      26-119.0338      27-118.8222      28-119.5850      29-119.4533      30-119.5208
      31-119.7057      32-118.8395      33-118.9744      34-119.0577      35-119.4793
      36-119.4257      37 -81.6617      38 -69.4025      39 -69.4283      40 -69.3174
      41 -69.3838      42 -69.4039      43 -69.4237      44 -69.3188      45 -69.3496
      46 -69.3921      47 -69.4193      48 -69.3246      49 -69.3267      50 -94.4948
      51 -95.1236      52 -94.2299      53 -94.5056      54 -94.2962      55 -94.3756
      56 -95.2437      57 -95.2459      58 -95.2353      59 -54.9666      60 -54.9582
```

| Site | Energy at the core (eV) | Below the element's mean (eV) | Madelung potential of the Bader charges (V) | Of the nominal charges (V) |
| --- | --- | --- | --- | --- |
| K | -81.662 | 0.00 | -8.84 | -10.90 |
| Tl1 | -54.967 | 0.00 | -7.49 | -9.37 |
| Tl2 | -54.958 | 0.00 | -7.52 | -9.41 |
| Zn1 | -69.403 | +0.03 | -16.24 | -21.61 |
| Zn2 | -69.428 | +0.05 | -16.14 | -21.43 |
| Zn3 | -69.317 | -0.06 | -15.96 | -21.02 |
| Zn4 | -69.384 | +0.01 | -15.83 | -20.84 |
| Zn5 | -69.404 | +0.03 | -16.25 | -21.56 |
| Zn6 | -69.424 | +0.05 | -16.24 | -21.56 |
| Zn7 | -69.319 | -0.06 | -16.02 | -21.04 |
| Zn8 | -69.350 | -0.02 | -15.92 | -20.95 |
| Zn9 | -69.392 | +0.02 | -16.28 | -21.60 |
| Zn10 | -69.419 | +0.05 | -16.18 | -21.46 |
| Zn11 | -69.325 | -0.05 | -15.96 | -21.00 |
| Zn12 | -69.327 | -0.05 | -15.93 | -20.90 |
| Ag1 | -94.495 | -0.01 | -8.62 | -11.25 |
| Ag2 | -95.124 | +0.62 | -7.28 | -10.05 |
| Ag3 | -94.230 | -0.27 | -8.40 | -11.19 |
| Ag4 | -94.506 | 0.00 | -8.59 | -11.21 |
| Ag5 | -94.296 | -0.21 | -8.28 | -11.06 |
| Ag6 | -94.376 | -0.13 | -8.18 | -11.00 |
| Au1 | -95.244 | 0.00 | -6.53 | -9.74 |
| Au2 | -95.246 | 0.00 | -6.52 | -9.78 |
| Au3 | -95.235 | -0.01 | -6.58 | -9.80 |
| F1 | -118.889 | -0.33 | +8.83 | +11.72 |
| F2 | -118.967 | -0.25 | +8.95 | +11.65 |
| F3 | -118.807 | -0.41 | +8.28 | +10.45 |
| F4 | -119.752 | +0.53 | +6.88 | +10.27 |
| F5 | -119.469 | +0.25 | +9.82 | +13.23 |
| F6 | -119.506 | +0.28 | +9.89 | +13.34 |
| F7 | -119.657 | +0.44 | +7.04 | +10.36 |
| F8 | -118.801 | -0.42 | +8.22 | +10.34 |
| F9 | -118.896 | -0.32 | +8.80 | +11.43 |
| F10 | -118.931 | -0.29 | +8.92 | +11.87 |
| F11 | -119.446 | +0.23 | +9.62 | +12.41 |
| F12 | -119.442 | +0.22 | +9.58 | +12.33 |
| F13 | -118.882 | -0.34 | +8.82 | +11.71 |
| F14 | -118.922 | -0.30 | +9.04 | +11.62 |
| F15 | -118.831 | -0.39 | +7.95 | +10.19 |
| F16 | -119.643 | +0.42 | +6.95 | +10.23 |
| F17 | -119.491 | +0.27 | +9.84 | +13.26 |
| F18 | -119.463 | +0.24 | +9.80 | +13.25 |
| F19 | -119.672 | +0.45 | +7.01 | +10.31 |
| F20 | -118.834 | -0.39 | +8.03 | +10.31 |
| F21 | -118.933 | -0.29 | +8.87 | +11.52 |
| F22 | -118.909 | -0.31 | +8.86 | +11.74 |
| F23 | -119.462 | +0.24 | +9.48 | +12.42 |
| F24 | -119.400 | +0.18 | +9.47 | +12.37 |
| F25 | -119.044 | -0.18 | +8.77 | +11.78 |
| F26 | -119.034 | -0.19 | +8.98 | +11.71 |
| F27 | -118.822 | -0.40 | +8.03 | +10.32 |
| F28 | -119.585 | +0.36 | +6.93 | +10.20 |
| F29 | -119.453 | +0.23 | +9.79 | +13.24 |
| F30 | -119.521 | +0.30 | +9.95 | +13.46 |
| F31 | -119.706 | +0.48 | +6.84 | +10.22 |
| F32 | -118.840 | -0.38 | +7.95 | +10.22 |
| F33 | -118.974 | -0.25 | +9.03 | +11.61 |
| F34 | -119.058 | -0.16 | +8.80 | +11.85 |
| F35 | -119.479 | +0.26 | +9.74 | +12.57 |
| F36 | -119.426 | +0.20 | +9.56 | +12.31 |

The Madelung potentials are Ewald sums over point charges at the other nuclei. A higher one binds electrons more tightly, but it leaves out the atom's own charge and the shapes of its neighbours, so it need not follow small shifts. Their energy, E = ½ Σ qV, is -4.98 eV per atom with the Bader charges and -8.77 with the nominal ones.

## Elastic constants of KTl2Zn12Ag6Au3F36, polymorph F1-3

The elastic tensor says how hard the crystal is to deform in each way, and so whether it is mechanically stable, how stiff a polycrystal or a film of it would be, and how fast sound travels in it. It is found here by straining the cell a little, relaxing the atoms and reading the stress.

### The set-up

The calculations are in VASP, with the projector augmented-wave method, plane waves up to 600 eV and r²SCAN+rVV10. The cell has 60 atoms, and its k-mesh is 3×3×2, centred on Γ. There is no spin polarisation or spin–orbit coupling. Every distorted cell keeps that mesh and the same Fourier grids, of which the finer is 150×192×270, so that the errors of the grids cancel between cells. VASP calculates one fixed geometry at a time, which is called a point, and a quasi-Newton optimiser outside it moves the atoms between points, with a first guess at the curvatures that it corrects as it goes. The first point of a run starts from rough orbitals in PBE.

These settings move the minimum a little, so the cell was relaxed again, from where an earlier relaxation had ended, and then the atoms alone. The points' volumes were 772.20, 772.24, 771.96, 770.25, 771.76, 771.86, 771.81, 771.82, 771.82, 771.82, 771.82, 771.82, 771.82, 771.82, 771.82, 771.82, 771.82, 771.82 and 771.82 Å³. A soft crystal's stress depends strongly on where its atoms sit, so the limit on forces is 3 meV/Å, or 6 after eight points. A relaxation that never meets its limits ends by calculating its best geometry again. VASP's input for the last of these points was:

```
ENCUT = 600
PREC = Normal
LASPH = True
GGA_COMPAT = False
LMAXMIX = 6
LREAL = False
ISIF = 2
ALGO = Normal
EDIFF = 3e-06
NELM = 100
NELMIN = 14
NBANDS = 357
ISMEAR = 0
SIGMA = 0.03
NGXF = 150
NGYF = 192
NGZF = 270
NGX = 48
NGY = 60
NGZ = 80
AMIX = 0.4
AMIX_MAG = 0.6
BMIX_MAG = 0.3
AMIN = 0.1
METAGGA = R2SCAN
LUSE_VDW = True
IVDW_NL = 2
BPARAM = 11.95
CPARAM = 0.0093
```

The run was last resumed at point 13, which starts the electrons afresh. There they settled in these cycles, whose columns are the step, the energy in eV, its change, the change of the band energy, the number of evaluations, and the residuals of the orbitals and of the density:

```
DAV:   1    -0.703083925598E+03   -0.70308E+03   -0.15935E+01 11880   0.309E+01    0.736E+00
DAV:   2    -0.702580158551E+03    0.50377E+00   -0.26172E+00 10952   0.290E+01    0.477E+00
DAV:   3    -0.702575272428E+03    0.48861E-02   -0.53893E-01 12552   0.111E+01    0.253E+00
DAV:   4    -0.702569376817E+03    0.58956E-02   -0.96345E-02 11760   0.645E+00    0.412E-01
DAV:   5    -0.702568712689E+03    0.66413E-03   -0.15283E-02 11024   0.272E+00    0.104E-01
DAV:   6    -0.702569490825E+03   -0.77814E-03   -0.66145E-03 10952   0.542E-01    0.954E-02
DAV:   7    -0.702569574328E+03   -0.83503E-04   -0.72569E-04 11936   0.348E-01    0.632E-02
DAV:   8    -0.702569595892E+03   -0.21564E-04   -0.15873E-04 10272   0.340E-01    0.208E-02
DAV:   9    -0.702569621335E+03   -0.25443E-04   -0.13582E-04  8904   0.142E-01    0.852E-03
DAV:  10    -0.702569618008E+03    0.33266E-05   -0.21953E-05  7256   0.782E-02    0.441E-03
DAV:  11    -0.702569602598E+03    0.15410E-04   -0.31769E-06  4840   0.394E-02    0.203E-03
DAV:  12    -0.702569584033E+03    0.18565E-04   -0.25503E-06  4784   0.196E-02    0.128E-03
DAV:  13    -0.702569581342E+03    0.26911E-05   -0.32953E-06  4568   0.221E-02    0.167E-03
DAV:  14    -0.702569578937E+03    0.24049E-05   -0.97500E-07  4520   0.136E-02
```

For each point the next listing has VASP's last cycle, its energy in eV and its stress, and then the largest force. The stress is in kbar, in the order xx, yy, zz, xy, yz, zx, and is positive in compression. Below, stresses are multiplied by −0.1, to be in GPa and positive in tension, and are put in the order xx, yy, zz, yz, xz, xy.

```
point 1
DAV:  14    -0.702562814851E+03    0.26741E-05   -0.13067E-06  4488   0.139E-02
   1 F= -.70256281E+03 E0= -.70256281E+03  d E =-.526055E-25
  in kB      -4.27885    -4.38386    -4.48089    -0.00513     0.08815     0.19908
  largest force 37.1 meV/Å
point 2
DAV:  12    -0.702567237026E+03   -0.62058E-06   -0.47992E-06  5144   0.267E-02
   1 F= -.70256724E+03 E0= -.70256724E+03  d E =-.556339-110
  in kB      -4.39359    -4.38525    -4.46465    -0.03749     0.12731    -0.05557
  largest force 17.9 meV/Å
point 3
DAV:  12    -0.702568557749E+03   -0.29184E-05   -0.25141E-06  4344   0.234E-02
   1 F= -.70256856E+03 E0= -.70256856E+03  d E =-.181203-106
  in kB      -4.23698    -4.19819    -4.22329    -0.02293     0.09533    -0.00415
  largest force 21.0 meV/Å
point 4
DAV:  13    -0.702548164337E+03    0.13345E-05   -0.14698E-05  6448   0.435E-02
   1 F= -.70254816E+03 E0= -.70254816E+03  d E =-.911180-114
  in kB      -2.03971    -2.20157    -2.09910    -0.13777     0.01219     0.19026
  largest force 101.2 meV/Å
point 5
DAV:  13    -0.702567885131E+03   -0.27914E-05   -0.51619E-06  4928   0.364E-02
   1 F= -.70256789E+03 E0= -.70256789E+03  d E =-.940154-108
  in kB      -4.13316    -4.07457    -3.91570     0.05823     0.02030     0.13416
  largest force 30.9 meV/Å
point 6
DAV:  13    -0.702568821503E+03   -0.29902E-05   -0.13384E-06  4152   0.974E-03
   1 F= -.70256882E+03 E0= -.70256882E+03  d E =-.620846-106
  in kB      -4.30427    -4.31739    -4.26501     0.00720     0.01520     0.07244
  largest force 24.6 meV/Å
point 7
DAV:  13    -0.702569294459E+03   -0.16874E-06   -0.12877E-06  4184   0.147E-02
   1 F= -.70256929E+03 E0= -.70256929E+03  d E =-.175222-104
  in kB      -4.22534    -4.25433    -4.30023    -0.04116    -0.01030    -0.01932
  largest force 23.2 meV/Å
point 8
DAV:  12    -0.702569364265E+03   -0.13297E-05   -0.13505E-06  4080   0.147E-02
   1 F= -.70256936E+03 E0= -.70256936E+03  d E =-.254530-104
  in kB      -4.15849    -4.15875    -4.16547     0.00167    -0.01558     0.00053
  largest force 8.8 meV/Å
point 9
DAV:   5    -0.702569365780E+03   -0.10365E-06   -0.80201E-07  3912   0.558E-03
   1 F= -.70256937E+03 E0= -.70256937E+03  d E =-.320493-104
  in kB      -4.19907    -4.19912    -4.20552     0.00214    -0.01529     0.00147
  largest force 6.3 meV/Å
point 10
DAV:  12    -0.702569470315E+03   -0.96043E-08   -0.30587E-06  4200   0.179E-02
   1 F= -.70256947E+03 E0= -.70256947E+03  d E =-.287893-104
  in kB      -4.50752    -4.49071    -4.46313    -0.00573    -0.07568    -0.03755
  largest force 17.4 meV/Å
point 11
DAV:   9    -0.702569569986E+03   -0.28209E-05   -0.16248E-05  6640   0.268E-02
   1 F= -.70256957E+03 E0= -.70256957E+03  d E =-.537701-104
  in kB      -3.95857    -3.92742    -3.89455    -0.00478    -0.07918    -0.06340
  largest force 9.1 meV/Å
point 12
DAV:  12    -0.702569331689E+03   -0.22495E-05   -0.16097E-06  4272   0.193E-02
   1 F= -.70256933E+03 E0= -.70256933E+03  d E =-.623471-104
  in kB      -4.05845    -4.04408    -3.92482    -0.02087    -0.09839    -0.11864
  largest force 19.7 meV/Å
point 13
DAV:  14    -0.702569578937E+03    0.24049E-05   -0.97500E-07  4520   0.136E-02
   1 F= -.70256958E+03 E0= -.70256958E+03  d E =-.109319E-25
  in kB      -4.03459    -3.99991    -3.97184    -0.00275    -0.08069    -0.06340
  largest force 4.4 meV/Å
point 14
DAV:  14    -0.702569613763E+03   -0.22497E-06   -0.93711E-07  4080   0.986E-03
   1 F= -.70256961E+03 E0= -.70256961E+03  d E =-.209744E-15
  in kB      -4.16725    -4.12767    -4.07169    -0.00433    -0.09219    -0.04281
  largest force 5.2 meV/Å
point 15
DAV:  14    -0.702569606749E+03   -0.20253E-06   -0.66392E-07  4024   0.701E-03
   1 F= -.70256961E+03 E0= -.70256961E+03  d E =-.916068-125
  in kB      -4.11926    -4.08428    -4.00876    -0.00587    -0.09200    -0.05858
  largest force 10.1 meV/Å
point 16
DAV:  14    -0.702569617069E+03   -0.14105E-06   -0.75357E-07  3944   0.526E-03
   1 F= -.70256962E+03 E0= -.70256962E+03  d E =-.211854-109
  in kB      -4.11791    -4.10144    -4.01166    -0.00972    -0.09879    -0.08903
  largest force 6.5 meV/Å
point 17
DAV:  14    -0.702569632466E+03   -0.28597E-06   -0.72627E-07  4056   0.805E-03
   1 F= -.70256963E+03 E0= -.70256963E+03  d E =-.176794-103
  in kB      -4.10920    -4.11542    -4.00076    -0.01831    -0.07410    -0.09511
  largest force 7.2 meV/Å
point 18
DAV:  14    -0.702569621891E+03   -0.51543E-07   -0.74329E-07  4032   0.729E-03
   1 F= -.70256962E+03 E0= -.70256962E+03  d E =-.156708-103
  in kB      -4.17080    -4.14532    -4.08322    -0.01034    -0.08027    -0.07721
  largest force 4.2 meV/Å
point 19
DAV:  14    -0.702569622894E+03   -0.11089E-07   -0.15957E-08  3840   0.111E-03
   1 F= -.70256962E+03 E0= -.70256962E+03  d E =-.175253-103
  in kB      -4.16946    -4.14449    -4.08173    -0.01073    -0.08038    -0.07719
  largest force 2.3 meV/Å
```

The last point's cell, and its atoms' positions in Å and forces in eV/Å, follow. The atoms are in the order 36 F, 1 K, 12 Zn, 6 Ag, 3 Au and 2 Tl.

```
  volume of cell :      771.82
      direct lattice vectors                 reciprocal lattice vectors
     7.416200400 -0.002860600  0.013466400     0.134825385  0.058666790  0.020476587
    -3.639802100  8.352933800  0.034083200    -0.000009357  0.119589654  0.030556930
    -0.506397900 -3.179919900 12.444993200    -0.000145865 -0.000391003  0.080247756

 POSITION                                       TOTAL-FORCE (eV/Angst)
 -----------------------------------------------------------------------------------
      2.77166      0.97599      8.06770        -0.000053      0.000257      0.000303
      5.08990     -0.07421      1.77757        -0.000316      0.000028     -0.000076
      4.14604      7.05314      1.20106        -0.000020      0.000018     -0.000073
     -0.81905      2.56346      7.42292        -0.000214     -0.000195      0.000079
      1.35776      3.28481      9.19816         0.000029     -0.000044     -0.000032
      2.56932      6.05621      3.33584         0.000148      0.000132     -0.000019
      2.29068      1.26703      5.07598        -0.000151      0.000129     -0.000002
     -0.21093      2.29535     11.34751        -0.000233     -0.000092      0.000104
      2.49442      1.07244     10.71602         0.000077      0.000084      0.000249
      4.81380      0.03953      4.42362         0.000189     -0.000120     -0.000004
     -2.40015      4.97049      2.87876         0.000034     -0.000037     -0.000413
      5.08014      1.59200      9.62355        -0.000117     -0.000041      0.000361
      1.50636     -1.84167      8.05535        -0.000162      0.000567      0.000031
      0.21438      5.48377      1.79948        -0.000021     -0.000118     -0.000284
      2.95575      4.12332      1.11688         0.000115     -0.000087     -0.000035
      5.37350     -0.10652      7.40917         0.000046     -0.000154      0.000048
      0.08802      0.46551      9.19775        -0.000181     -0.000123      0.000069
      1.32416      3.28914      3.33832         0.000079     -0.000023     -0.000169
     -2.69388      6.68197      5.10987        -0.000244      0.000100     -0.000035
      5.75918     -0.54927     11.36743         0.000060      0.000052     -0.000118
      1.21056     -1.71318     10.70762        -0.000402     -0.000170     -0.000035
     -0.12083      5.58916      4.44592         0.000036      0.000049     -0.000210
      3.79870      2.18683      2.87167        -0.000039      0.000082      0.000695
      3.79592     -1.19569      9.51878        -0.000025     -0.000106      0.000202
      4.05565      3.73058      8.06233        -0.000448     -0.000336      0.000068
     -1.04817      2.68195      1.78332         0.000205      0.000198      0.000035
      1.80187      1.52373      1.12828         0.000474      0.000277     -0.000407
      0.41223      5.27890      7.43017        -0.000382     -0.000182     -0.000030
      6.23946     -2.29426      9.12260        -0.000132      0.000261     -0.000215
      0.09334      0.51703      3.33187         0.000079     -0.000207      0.000118
      3.50838      3.98757      5.06895        -0.000128      0.000340     -0.000059
      0.96323      5.23026     11.39683         0.000201     -0.000301     -0.000177
      3.71120      3.87545     10.71071         0.000181      0.000337     -0.000160
     -1.36035      2.82935      4.43994         0.000140     -0.000040     -0.000216
      2.49677     -0.59598      2.92503         0.000036      0.000061     -0.000557
     -1.08982      4.36055      9.62390        -0.000220      0.000055      0.000048
      3.16423     -0.89959      6.25371        -0.000057     -0.000046      0.000093
     -0.47424      2.41855      9.40648        -0.000086      0.000033      0.000622
     -3.00261      6.91317      3.12700        -0.000499     -0.000446     -0.000313
      3.20158      2.43456      9.36601         0.000669      0.000652      0.001977
      0.73141      6.90604      3.14994        -0.000541     -0.001993     -0.000913
      5.64873     -0.36261      9.40672        -0.000188      0.000233      0.000536
      3.16009      4.12410      3.07222        -0.000608     -0.000189     -0.000631
      1.94242     -0.35227      9.38385         0.000714      0.000747      0.000561
     -0.52201      4.12765      3.12890         0.000643     -0.001038      0.000078
      0.76289      5.21756      9.43607         0.000152     -0.000063      0.000746
      1.93287      1.36255      3.08387        -0.001311     -0.000598     -0.001112
     -2.96637      5.22403      9.36545         0.000001      0.001242     -0.001097
      5.65532      1.33279      3.14752         0.000231     -0.000287     -0.001720
     -1.75705      4.60019      6.25470         0.000151      0.000434      0.000610
      4.13511      2.03503      0.19008         0.001078      0.000177      0.001957
      0.45075      0.25621     12.39822        -0.000427      0.000476      0.000322
      4.44242      1.96226      6.25188        -0.000054      0.000451     -0.000330
     -0.26782      0.71379      0.03865         0.000914     -0.000332     -0.001812
      2.21655      6.26858      0.04804         0.000336      0.000141      0.000291
      0.72617      1.90876      6.23924        -0.000038     -0.000390      0.000489
     -0.54713     -0.88870      6.23959        -0.000202      0.000146      0.000145
      1.96883      4.64311      6.25867        -0.000068      0.000018      0.000041
     -1.34131      4.55272     12.46103         0.000258     -0.000076      0.000023
      4.73833      1.61111     12.46664         0.000288      0.000056      0.000355
 -----------------------------------------------------------------------------------
    total drift:                               -0.013964      0.004835      0.003523
```

This is the unstrained structure of polymorph F1-3. Reduced by its symmetry, with the conventional cell in Å and degrees and one atom of each site, it is:

```
P1; a 7.416, b 9.112, c 12.855, α 102.0, β 92.2, γ 113.6
K 0.502 0.083 0.502
Tl 0.341 0.925 0.998
Tl 0.989 0.574 0.999
Zn 0.271 0.577 0.754
Zn 0.065 0.922 0.249
Zn 0.766 0.577 0.750
Zn 0.568 0.922 0.250
Zn 0.933 0.244 0.754
Zn 0.731 0.587 0.244
Zn 0.433 0.245 0.753
Zn 0.236 0.589 0.250
Zn 0.602 0.912 0.755
Zn 0.404 0.257 0.247
Zn 0.098 0.911 0.750
Zn 0.905 0.256 0.251
Ag 0.161 0.741 0.500
Ag 0.681 0.249 0.014
Ag 0.330 0.409 0.995
Ag 0.842 0.426 0.500
Ag 0.007 0.087 0.003
Ag 0.668 0.751 0.001
Au 0.338 0.419 0.500
Au 0.002 0.084 0.501
Au 0.666 0.746 0.500
F 0.596 0.363 0.647
F 0.718 0.045 0.142
F 0.997 0.880 0.093
F 0.192 0.533 0.595
F 0.564 0.674 0.737
F 0.770 0.826 0.265
F 0.487 0.307 0.407
F 0.339 0.621 0.910
F 0.619 0.456 0.859
F 0.742 0.140 0.354
F 0.027 0.682 0.229
F 0.975 0.484 0.771
F 0.260 0.026 0.647
F 0.387 0.711 0.142
F 0.663 0.527 0.088
F 0.870 0.214 0.594
F 0.228 0.337 0.738
F 0.440 0.495 0.266
F 0.133 0.955 0.408
F 0.977 0.282 0.912
F 0.282 0.122 0.860
F 0.403 0.804 0.355
F 0.699 0.349 0.229
F 0.637 0.148 0.764
F 0.931 0.692 0.645
F 0.053 0.375 0.142
F 0.355 0.217 0.090
F 0.517 0.858 0.594
F 0.893 0.004 0.732
F 0.111 0.164 0.267
F 0.811 0.632 0.405
F 0.670 0.974 0.912
F 0.947 0.791 0.857
F 0.073 0.474 0.355
F 0.362 0.018 0.235
F 0.306 0.816 0.771
K has 8 F at 2.61–2.64 Å; Tl has 10 F at 2.62–3.06 Å; Zn has 6 F at 1.96–2.08 Å; Ag has 7 or 8 F at 2.37–2.86 Å; Au has 2 F at 2.05 Å.
```

Tensors and directions refer to the frame that has x along a. In it the conventional cell's vectors, in Å, are:

```
a = 7.4162 -0.0029 0.0135
b = -3.6398 8.3529 0.0341
c = -0.5064 -3.1799 12.4450
```

### The strained cells

Hooke's law in Voigt's notation is σ = C ε, where the indices 1 to 6 stand for xx, yy, zz, yz, xz and xy, and a shear is the engineering strain, twice the tensor's entry. The symmetry of this cell leaves 21 independent constants. Each strain gives six stresses, and 6 strains fix them all. Each is taken with both signs, and half the difference of the two stresses is used, which cancels the stress at rest and the term of second order. In each run the first point has the atoms carried along by the strain, and the later ones relax them at a fixed cell. The last geometry is calculated again, from its own orbitals, since the stress settles later than the energy. The forces' change between such repeats is their noise, and can take them a little over the limit.

Strain 1 is ε₁ = 1%.

```
point 1
DAV:  15    -0.702530527783E+03    0.11167E-05   -0.61103E-07  4400   0.677E-03
   1 F= -.70253053E+03 E0= -.70253053E+03  d E =-.157007-125
  in kB     -19.35059   -12.47565   -10.97767     0.74679    -0.40564     0.79650
  largest force 110.5 meV/Å
point 2
DAV:  14    -0.702536610241E+03   -0.12172E-05   -0.23480E-06  4624   0.116E-02
   1 F= -.70253661E+03 E0= -.70253661E+03  d E =-.349110E-80
  in kB     -16.74961   -11.63404    -9.55511     0.47058    -0.01755    -0.66314
  largest force 14.1 meV/Å
point 3
DAV:  12    -0.702535800760E+03   -0.27667E-05   -0.17872E-05  6632   0.295E-02
   1 F= -.70253580E+03 E0= -.70253580E+03  d E =-.804080E-76
  in kB     -16.18863   -11.31975    -8.87736     0.45727    -0.02236    -0.82557
  largest force 29.6 meV/Å
point 4
DAV:  12    -0.702536773096E+03    0.24464E-05   -0.11155E-05  5896   0.333E-02
   1 F= -.70253677E+03 E0= -.70253677E+03  d E =-.174943E-76
  in kB     -16.85869   -11.70134    -9.53436     0.52808    -0.06156    -0.61394
  largest force 21.0 meV/Å
point 5
DAV:  14    -0.702536783329E+03   -0.21099E-06   -0.77293E-07  4048   0.847E-03
   1 F= -.70253678E+03 E0= -.70253678E+03  d E =-.415260E-76
  in kB     -16.87283   -11.66395    -9.55259     0.55207    -0.07213    -0.56676
  largest force 5.9 meV/Å
point 6
DAV:  14    -0.702536742126E+03   -0.40937E-06   -0.90513E-07  3992   0.626E-03
   1 F= -.70253674E+03 E0= -.70253674E+03  d E =-.219602E-75
  in kB     -16.97938   -11.71584    -9.63592     0.53806    -0.05743    -0.48023
  largest force 10.7 meV/Å
point 7
DAV:  14    -0.702536780841E+03   -0.16976E-06   -0.61552E-07  3944   0.652E-03
   1 F= -.70253678E+03 E0= -.70253678E+03  d E =-.969525E-75
  in kB     -16.90973   -11.67422    -9.58337     0.53276    -0.06762    -0.52644
  largest force 4.3 meV/Å
point 8
DAV:  14    -0.702536786900E+03   -0.90207E-07   -0.67137E-07  3888   0.508E-03
   1 F= -.70253679E+03 E0= -.70253679E+03  d E =-.122153E-74
  in kB     -16.88527   -11.66376    -9.57601     0.53823    -0.05334    -0.53345
  largest force 8.3 meV/Å
point 9
DAV:  14    -0.702536798625E+03   -0.10943E-07   -0.62490E-07  3840   0.546E-03
   1 F= -.70253680E+03 E0= -.70253680E+03  d E =-.172847E-74
  in kB     -16.89638   -11.66206    -9.57484     0.53519    -0.05933    -0.52718
  largest force 3.1 meV/Å
point 10
DAV:  14    -0.702536798653E+03   -0.11642E-09   -0.19870E-08  3840   0.111E-03
   1 F= -.70253680E+03 E0= -.70253680E+03  d E =-.232490E-74
  in kB     -16.93723   -11.70275    -9.61542     0.53518    -0.05929    -0.52713
  largest force 1.9 meV/Å
```

The last point's cell, positions and forces are:

```
  volume of cell :      779.54
      direct lattice vectors                 reciprocal lattice vectors
     7.490362400 -0.002860600  0.013466400     0.133490481  0.058666790  0.020476587
    -3.676200100  8.352933800  0.034083200    -0.000009264  0.119589654  0.030556930
    -0.511461900 -3.179919900 12.444993200    -0.000144421 -0.000391003  0.080247756

 POSITION                                       TOTAL-FORCE (eV/Angst)
 -----------------------------------------------------------------------------------
      2.79801      0.97738      8.06793         0.000038      0.000275     -0.000411
      5.13458     -0.06918      1.78448        -0.000437     -0.000229      0.000037
      4.18637      7.05946      1.19212        -0.000364     -0.000130     -0.000185
     -0.82144      2.55745      7.41914        -0.000159     -0.000185     -0.000108
      1.36809      3.27989      9.21126         0.000050     -0.000044      0.000084
      2.59799      6.06466      3.32017        -0.000002     -0.000202     -0.000113
      2.30473      1.27626      5.07934        -0.000287     -0.000232      0.000274
     -0.21712      2.28984     11.35247         0.000136     -0.000039     -0.000091
      2.52261      1.07313     10.71015        -0.000241     -0.000717      0.000265
      4.85958      0.03767      4.42654         0.000271      0.000050      0.000126
     -2.42675      4.97100      2.88464         0.000087      0.000220      0.000165
      5.13471      1.59247      9.61436        -0.000146     -0.000092     -0.000354
      1.52109     -1.84300      8.05421        -0.000250     -0.000000     -0.000367
      0.21159      5.48621      1.80270         0.000370      0.000277     -0.000173
      2.99732      4.12341      1.11446         0.000527     -0.000241      0.000054
      5.43292     -0.11578      7.40354         0.000133     -0.000290     -0.000105
      0.08821      0.45865      9.20626         0.000008     -0.000076     -0.000411
      1.34035      3.29779      3.32507         0.000384      0.000146      0.000234
     -2.72619      6.69021      5.11008        -0.000236     -0.000095      0.000047
      5.82207     -0.54991     11.36964         0.000648     -0.000045     -0.000410
      1.22439     -1.71630     10.69921         0.000210      0.000028      0.000201
     -0.12057      5.58882      4.44321         0.000011     -0.000105      0.000206
      3.83287      2.18498      2.88202        -0.000180      0.000013      0.000534
      3.83804     -1.19352      9.50842         0.000077      0.000079     -0.000035
      4.09338      3.72959      8.06027        -0.000377     -0.000123     -0.000214
     -1.06850      2.68044      1.79265        -0.000351      0.000257     -0.000046
      1.81927      1.52609      1.12688         0.000548     -0.000108     -0.000184
      0.42341      5.27127      7.42576         0.000083     -0.000075     -0.000246
      6.29716     -2.30125      9.13397         0.000210     -0.000050      0.000398
      0.09437      0.52243      3.32260        -0.000037     -0.000020      0.000245
      3.53712      3.99406      5.07319        -0.000318      0.000142      0.000318
      0.96475      5.22682     11.40155        -0.000309      0.000870      0.000022
      3.75392      3.87388     10.70376         0.000158      0.000385      0.000192
     -1.37324      2.83264      4.44272         0.000120     -0.000000      0.000137
      2.51816     -0.59474      2.92996         0.000300      0.000121     -0.000081
     -1.09871      4.36009      9.61487        -0.000397     -0.000171      0.000435
      3.19445     -0.89953      6.25378        -0.000160      0.000098     -0.000155
     -0.47782      2.41501      9.40799         0.000837     -0.000453      0.000746
     -3.03040      6.91602      3.12087         0.000051      0.000135     -0.000525
      3.23210      2.43520      9.36493         0.000102     -0.000367      0.000995
      0.73793      6.90539      3.14989        -0.000065     -0.000068      0.000333
      5.70592     -0.36452      9.40636        -0.000006     -0.000093      0.000155
      3.19317      4.12807      3.07299         0.000155     -0.000003     -0.000400
      1.96501     -0.35315      9.38285        -0.000145     -0.000235      0.000329
     -0.52646      4.12742      3.12802        -0.000213     -0.000046     -0.000869
      0.76725      5.21617      9.43650        -0.000477      0.000036      0.000542
      1.94883      1.36620      3.08421        -0.001717      0.000047     -0.000905
     -2.99960      5.22469      9.36119         0.000152     -0.000296     -0.000354
      5.71106      1.33081      3.15902        -0.000111     -0.000187      0.000296
     -1.77679      4.59934      6.25520        -0.000440     -0.000033     -0.000253
      4.20362      2.02092      0.23221         0.001413      0.000915      0.000206
      0.46950      0.25516     12.39411        -0.000367      0.000620      0.000518
      4.48772      1.96497      6.25486        -0.000340     -0.000678     -0.000050
     -0.27097      0.71488      0.02942         0.000767      0.000820      0.000263
      2.23157      6.26761      0.05443         0.000786     -0.000238     -0.000515
      0.73266      1.91012      6.23982        -0.000183      0.000017     -0.000088
     -0.55217     -0.88928      6.23724        -0.000072      0.000104     -0.000616
      1.98797      4.64254      6.25826        -0.000327      0.000116      0.000130
     -1.35960      4.55833     12.45234         0.000060      0.000004     -0.000229
      4.78065      1.60903     12.45930         0.000020      0.000194      0.000009
 -----------------------------------------------------------------------------------
    total drift:                               -0.007842     -0.003117      0.025551
```

Strain 1 reversed is ε₁ = −1%.

```
point 1
DAV:  13    -0.702531775903E+03    0.14614E-05   -0.39062E-06  4680   0.241E-02
   1 F= -.70253178E+03 E0= -.70253178E+03  d E =-.672128E-30
  in kB      12.47556     4.94816     3.47958    -0.78879     0.26597    -1.03305
  largest force 119.8 meV/Å
point 2
DAV:  14    -0.702537763053E+03   -0.56693E-06   -0.14782E-06  4272   0.170E-02
   1 F= -.70253776E+03 E0= -.70253776E+03  d E =-.273773E-30
  in kB       9.34492     3.81588     1.88153    -0.56500    -0.12663     0.59381
  largest force 14.3 meV/Å
point 3
DAV:  13    -0.702537741548E+03   -0.29215E-05   -0.11472E-05  6288   0.322E-02
   1 F= -.70253774E+03 E0= -.70253774E+03  d E =-.299120E-19
  in kB       9.38118     3.96340     1.85739    -0.60427    -0.06482     0.60765
  largest force 27.8 meV/Å
point 4
DAV:  12    -0.702537931953E+03   -0.25688E-05   -0.17997E-06  4456   0.187E-02
   1 F= -.70253793E+03 E0= -.70253793E+03  d E =-.226366E-12
  in kB       9.52112     3.95054     1.96226    -0.64049    -0.06626     0.48700
  largest force 10.6 meV/Å
point 5
DAV:  14    -0.702537887717E+03   -0.97460E-06   -0.13227E-06  4056   0.111E-02
   1 F= -.70253789E+03 E0= -.70253789E+03  d E =-.388585E-12
  in kB       9.47922     3.87592     1.94181    -0.61234    -0.04202     0.45919
  largest force 15.2 meV/Å
point 6
DAV:  14    -0.702537938302E+03   -0.67661E-06   -0.12418E-06  4080   0.107E-02
   1 F= -.70253794E+03 E0= -.70253794E+03  d E =-.236773E-12
  in kB       9.44627     3.87121     1.85578    -0.61856    -0.06241     0.51370
  largest force 15.3 meV/Å
point 7
DAV:  14    -0.702537961518E+03   -0.31687E-06   -0.97871E-07  4040   0.787E-03
   1 F= -.70253796E+03 E0= -.70253796E+03  d E =-.567128E-12
  in kB       9.46894     3.87439     1.87802    -0.63442    -0.04878     0.45875
  largest force 6.4 meV/Å
point 8
DAV:  14    -0.702537965912E+03   -0.14542E-06   -0.77810E-07  3960   0.528E-03
   1 F= -.70253797E+03 E0= -.70253797E+03  d E =-.375152E-12
  in kB       9.48926     3.88578     1.91998    -0.62831    -0.05864     0.47808
  largest force 10.3 meV/Å
point 9
DAV:  14    -0.702537969736E+03   -0.21778E-06   -0.74974E-07  3904   0.591E-03
   1 F= -.70253797E+03 E0= -.70253797E+03  d E =-.395835E-12
  in kB       9.48573     3.88573     1.89874    -0.62532    -0.05334     0.48814
  largest force 8.0 meV/Å
point 10
DAV:  14    -0.702537974139E+03   -0.11659E-06   -0.47625E-07  3848   0.710E-03
   1 F= -.70253797E+03 E0= -.70253797E+03  d E =-.578972E-12
  in kB       9.48158     3.88092     1.88991    -0.63190    -0.05853     0.46228
  largest force 4.6 meV/Å
point 11
DAV:  14    -0.702537974920E+03   -0.52038E-07   -0.21283E-08  3840   0.168E-03
   1 F= -.70253797E+03 E0= -.70253797E+03  d E =-.628967E-12
  in kB       9.46474     3.86429     1.87301    -0.63166    -0.05864     0.46200
  largest force 3.5 meV/Å
```

The last point's cell, positions and forces are:

```
  volume of cell :      764.10
      direct lattice vectors                 reciprocal lattice vectors
     7.342038400 -0.002860600  0.013466400     0.136187258  0.058666790  0.020476587
    -3.603404100  8.352933800  0.034083200    -0.000009452  0.119589654  0.030556930
    -0.501333900 -3.179919900 12.444993200    -0.000147339 -0.000391003  0.080247756

 POSITION                                       TOTAL-FORCE (eV/Angst)
 -----------------------------------------------------------------------------------
      2.74292      0.97351      8.06803         0.000158     -0.000263      0.000312
      5.04909     -0.07672      1.77164         0.000169      0.000273      0.000148
      4.10806      7.04898      1.21041        -0.000176      0.000104     -0.000339
     -0.81814      2.56761      7.42646         0.000136      0.000465     -0.000183
      1.34379      3.28894      9.18208         0.000080      0.000027     -0.000642
      2.54532      6.04863      3.35197        -0.000161      0.000223      0.000324
      2.27588      1.25671      5.07215        -0.000000      0.000654      0.000086
     -0.20630      2.30188     11.34226        -0.000321     -0.000662     -0.000116
      2.46273      1.07033     10.72213        -0.000104      0.000197     -0.000180
      4.76942      0.04174      4.42212        -0.000285      0.000483     -0.000356
     -2.36933      4.97110      2.87126        -0.000103      0.000124      0.000294
      5.02224      1.59040      9.63419         0.000211      0.000397      0.000537
      1.48834     -1.84129      8.05563         0.000423     -0.000527      0.000049
      0.22162      5.48264      1.79580         0.000155     -0.000152      0.000139
      2.91484      4.12574      1.12044         0.000042      0.000159      0.000087
      5.31316     -0.09725      7.41441        -0.000227      0.000100      0.000057
      0.08380      0.47216      9.18997         0.000095     -0.000236     -0.000556
      1.31225      3.28025      3.35343        -0.000007      0.000223     -0.000198
     -2.66141      6.67283      5.11014        -0.000224      0.000592      0.000198
      5.69255     -0.54970     11.36537        -0.000126     -0.000362      0.000217
      1.18989     -1.71115     10.71375        -0.000208     -0.000391     -0.000202
     -0.11798      5.59181      4.44707         0.000017      0.000409     -0.000109
      3.76808      2.19009      2.86188        -0.000235     -0.000022     -0.000792
      3.74962     -1.20091      9.52808         0.000184      0.000149      0.001598
      4.01389      3.72956      8.06453         0.000116     -0.000468      0.000254
     -1.02404      2.68289      1.77654         0.000575      0.000166      0.000153
      1.78730      1.52479      1.12900         0.000031     -0.000326     -0.000050
      0.39907      5.28449      7.43305         0.000091      0.000394     -0.000454
      6.17656     -2.28665      9.10796         0.000238     -0.000021     -0.000205
      0.09589      0.51088      3.34351        -0.000038      0.000254      0.000196
      3.48025      3.98156      5.06454        -0.000080      0.000063      0.000220
      0.96305      5.23024     11.39035         0.000076     -0.000941      0.000136
      3.66465      3.87668     10.71706        -0.000248     -0.000001     -0.000212
     -1.34477      2.82844      4.43802        -0.000443      0.000042     -0.000002
      2.47970     -0.59535      2.91725        -0.000249     -0.000066      0.000168
     -1.08512      4.36006      9.63238         0.000187      0.000151      0.000408
      3.13360     -0.90030      6.25377        -0.000018      0.000109      0.000180
     -0.47421      2.42175      9.40513         0.000140      0.000023     -0.000091
     -2.96862      6.91078      3.13320        -0.000003     -0.000056      0.000203
      3.16638      2.43291      9.36859         0.000158     -0.000291      0.000177
      0.73075      6.90761      3.14934        -0.000145      0.000349      0.000057
      5.58593     -0.36096      9.40723         0.000061     -0.000015      0.000238
      3.13109      4.12160      3.07139         0.000025     -0.000176      0.000116
      1.91680     -0.35215      9.38426        -0.000128     -0.000552     -0.000262
     -0.51126      4.12865      3.12987        -0.000145      0.000254      0.000529
      0.75469      5.21670      9.43451         0.000120      0.000190     -0.000155
      1.92012      1.35935      3.08236        -0.000187     -0.000026      0.000111
     -2.94038      5.22308      9.36762         0.000108     -0.000383     -0.000324
      5.60375      1.33441      3.14044        -0.000002      0.000869     -0.000266
     -1.73788      4.60031      6.25516        -0.000454      0.000617      0.000548
      4.07623      2.04747      0.15936        -0.001980     -0.002756     -0.000894
      0.43281      0.25879     12.40008         0.001021     -0.000662      0.000025
      4.39530      1.96015      6.24971         0.000584      0.000557     -0.000021
     -0.26053      0.71206      0.04213         0.000123     -0.001096     -0.000768
      2.19861      6.27101      0.04765         0.000597     -0.000662     -0.000644
      0.71856      1.90551      6.23853         0.000121      0.000873      0.000208
     -0.54262     -0.88888      6.24217        -0.000063      0.000699     -0.000193
      1.94868      4.64249      6.25807         0.000102      0.000492      0.000100
     -1.32299      4.55103     12.46590         0.000065      0.000268      0.000115
      4.69493      1.61501     12.47404         0.000153      0.000165      0.000023
 -----------------------------------------------------------------------------------
    total drift:                               -0.002935      0.005739     -0.003451
```

Strain 2 is ε₂ = 1%.

```
point 1
DAV:  10    -0.702530062991E+03   -0.22163E-07   -0.26735E-05  6800   0.894E-02
   1 F= -.70253006E+03 E0= -.70253006E+03  d E =-.883549E-16
  in kB     -12.35494   -19.20311   -10.81400    -0.74054    -0.30836     0.18922
  largest force 64.5 meV/Å
point 2
DAV:  13    -0.702535464044E+03   -0.26870E-05   -0.47715E-06  4472   0.223E-02
   1 F= -.70253546E+03 E0= -.70253546E+03  d E =-.274243-108
  in kB     -11.87692   -17.62330    -9.17192    -0.76596     0.13340    -0.38824
  largest force 9.9 meV/Å
point 3
DAV:  13    -0.702535177536E+03   -0.83196E-06   -0.15004E-06  4184   0.118E-02
   1 F= -.70253518E+03 E0= -.70253518E+03  d E =-.489066-101
  in kB     -11.72941   -17.47455    -9.12560    -0.70879     0.09383    -0.26559
  largest force 9.1 meV/Å
point 4
DAV:  12    -0.702535467072E+03   -0.25718E-05   -0.10986E-06  4176   0.129E-02
   1 F= -.70253547E+03 E0= -.70253547E+03  d E =-.673180-100
  in kB     -11.75490   -17.55379    -9.12140    -0.74724     0.09666    -0.33561
  largest force 6.2 meV/Å
point 5
DAV:  14    -0.702535278767E+03   -0.68474E-06   -0.99317E-07  4080   0.605E-03
   1 F= -.70253528E+03 E0= -.70253528E+03  d E =-.298431E-99
  in kB     -11.76435   -17.56189    -9.16352    -0.74529     0.09138    -0.25603
  largest force 9.8 meV/Å
point 6
DAV:  14    -0.702535479647E+03   -0.46710E-06   -0.12167E-06  3960   0.867E-03
   1 F= -.70253548E+03 E0= -.70253548E+03  d E =-.326985E-98
  in kB     -11.75115   -17.51490    -9.11070    -0.75005     0.10907    -0.31621
  largest force 13.5 meV/Å
point 7
DAV:  14    -0.702535427018E+03   -0.13814E-06   -0.67635E-07  3848   0.724E-03
   1 F= -.70253543E+03 E0= -.70253543E+03  d E =-.101608E-97
  in kB     -11.73193   -17.44857    -9.06442    -0.75200     0.12310    -0.29864
  largest force 8.9 meV/Å
point 8
DAV:  14    -0.702535442386E+03   -0.19475E-06   -0.85059E-07  3840   0.756E-03
   1 F= -.70253544E+03 E0= -.70253544E+03  d E =-.233612E-97
  in kB     -11.71920   -17.47895    -9.08859    -0.75787     0.11163    -0.29461
  largest force 5.8 meV/Å
point 9
DAV:  14    -0.702535447601E+03   -0.16713E-06   -0.85245E-07  4080   0.893E-03
   1 F= -.70253545E+03 E0= -.70253545E+03  d E =-.996592E-97
  in kB     -11.69364   -17.42589    -9.01208    -0.75626     0.10648    -0.38696
  largest force 7.4 meV/Å
point 10
DAV:  14    -0.702535491147E+03   -0.54462E-06   -0.82309E-07  3992   0.690E-03
   1 F= -.70253549E+03 E0= -.70253549E+03  d E =-.801626E-97
  in kB     -11.74140   -17.52218    -9.12452    -0.76397     0.10225    -0.34301
  largest force 4.1 meV/Å
point 11
DAV:  14    -0.702535494539E+03   -0.47556E-07   -0.53895E-08  3840   0.166E-03
   1 F= -.70253549E+03 E0= -.70253549E+03  d E =-.121337E-96
  in kB     -11.74108   -17.52116    -9.12382    -0.76365     0.10213    -0.34288
  largest force 2.4 meV/Å
```

The last point's cell, positions and forces are:

```
  volume of cell :      779.54
      direct lattice vectors                 reciprocal lattice vectors
     7.416200400 -0.002889200  0.013466400     0.134825385  0.058085931  0.020476587
    -3.639802100  8.436463100  0.034083200    -0.000009357  0.118405599  0.030556930
    -0.506397900 -3.211719100 12.444993200    -0.000145865 -0.000387132  0.080247756

 POSITION                                       TOTAL-FORCE (eV/Angst)
 -----------------------------------------------------------------------------------
      2.77332      0.98614      8.07221         0.000595     -0.000156      0.000652
      5.08520     -0.07094      1.78446        -0.000814     -0.000299      0.000501
      4.14025      7.12142      1.19374        -0.000870      0.000363     -0.000411
     -0.81415      2.59191      7.42396        -0.000343      0.000329     -0.000418
      1.35847      3.32659      9.20552        -0.000014      0.000226      0.000452
      2.56786      6.10883      3.32459        -0.000249     -0.000563     -0.000358
      2.28763      1.27850      5.07600        -0.000523     -0.000581      0.000630
     -0.20529      2.32075     11.35265         0.000736      0.000316     -0.000404
      2.49684      1.08316     10.70753         0.000405     -0.000382     -0.000563
      4.81350      0.03651      4.41774        -0.000037      0.000345     -0.001609
     -2.40552      5.02320      2.88163        -0.000922      0.001723     -0.000599
      5.08533      1.60461      9.61979         0.000914     -0.001266      0.000021
      1.50507     -1.85926      8.06206         0.000576     -0.000330      0.001332
      0.20964      5.53986      1.80755        -0.000183      0.000127      0.000966
      2.95445      4.15618      1.11454        -0.000196     -0.000469     -0.000490
      5.38100     -0.10349      7.40903         0.000642      0.000084     -0.000106
      0.08955      0.47673      9.20939         0.001133      0.000890     -0.000096
      1.32237      3.31402      3.32991        -0.000075      0.000053     -0.000420
     -2.70211      6.74634      5.10641        -0.000308     -0.000028     -0.000137
      5.75894     -0.54894     11.37228         0.000314     -0.000398      0.000519
      1.21233     -1.73288     10.70134         0.000259      0.000288      0.000211
     -0.12340      5.64535      4.44162        -0.000547     -0.000289     -0.000782
      3.79451      2.21154      2.87826        -0.000370      0.001331     -0.000340
      3.80017     -1.20962      9.51118         0.001755     -0.000718      0.000370
      4.05715      3.76791      8.06470         0.000428     -0.000146      0.001094
     -1.05361      2.70962      1.79271        -0.001431      0.000381      0.000163
      1.80539      1.53360      1.12363        -0.000793      0.000387      0.000093
      0.41292      5.33435      7.42899         0.000288     -0.000362     -0.000053
      6.23925     -2.30935      9.13061         0.000893      0.000407      0.000440
      0.09233      0.51533      3.32042         0.000060      0.000343     -0.000323
      3.50298      4.02406      5.06986        -0.000058      0.000302      0.000012
      0.96663      5.29024     11.39892         0.000045      0.000166      0.000457
      3.71517      3.91221     10.70068         0.000592     -0.000287     -0.000984
     -1.36236      2.85821      4.43747        -0.000741     -0.000581     -0.000961
      2.49177     -0.59842      2.92832        -0.001041      0.001248     -0.000334
     -1.08525      4.40050      9.62098         0.001330     -0.001102      0.000286
      3.16274     -0.90788      6.25385         0.000336     -0.000360      0.000094
     -0.47048      2.44399      9.40999        -0.000151     -0.000080     -0.000561
     -3.00545      6.98015      3.12075        -0.000369     -0.002076     -0.000245
      3.20262      2.45801      9.36427        -0.000183     -0.000569     -0.000481
      0.72970      6.97502      3.14851        -0.000608      0.000377      0.000704
      5.65135     -0.36422      9.40862         0.000846      0.000852     -0.000419
      3.15736      4.16270      3.07085         0.000135      0.000794      0.000671
      1.94452     -0.35730      9.38549         0.000116     -0.001063      0.000526
     -0.52374      4.17011      3.13079        -0.001441      0.000133     -0.001862
      0.76363      5.27393      9.43704         0.000259     -0.000337     -0.000030
      1.93001      1.37462      3.08188         0.000221      0.001314      0.001053
     -2.96614      5.27534      9.36353         0.001080     -0.000388     -0.000632
      5.65360      1.34622      3.15281        -0.001686     -0.000265      0.000933
     -1.75874      4.64489      6.25331        -0.000143     -0.000343      0.000145
      4.14853      2.05034      0.20890         0.000781      0.000087      0.001374
      0.45453      0.25524     12.39381         0.000267      0.001120     -0.000963
      4.44272      1.98479      6.25539        -0.000301      0.000345     -0.000905
     -0.26584      0.72354      0.03789         0.000617     -0.000509      0.000181
      2.21633      6.33062      0.04830        -0.001418     -0.000914      0.001138
      0.72795      1.93031      6.24017         0.000313      0.000204     -0.000320
     -0.54710     -0.89653      6.23798        -0.000230      0.000159     -0.000025
      1.96537      4.68678      6.25833        -0.000098      0.000323      0.000093
     -1.34136      4.60062     12.45740         0.000040     -0.000297      0.000628
      4.73792      1.62571     12.46486         0.000167      0.000141      0.000090
 -----------------------------------------------------------------------------------
    total drift:                               -0.007737     -0.004277      0.004758
```

Strain 2 reversed is ε₂ = −1%.

```
point 1
DAV:  14    -0.702532420795E+03    0.26783E-05   -0.97294E-07  4520   0.146E-02
   1 F= -.70253242E+03 E0= -.70253242E+03  d E =-.579254E-17
  in kB       4.78620    12.26838     3.34650     0.72971     0.22862    -0.36718
  largest force 66.7 meV/Å
point 2
DAV:  14    -0.702537057555E+03    0.21188E-07   -0.21245E-06  4192   0.114E-02
   1 F= -.70253706E+03 E0= -.70253706E+03  d E =-.100676-118
  in kB       4.09142    10.06801     1.54027     0.76853    -0.32015     0.26563
  largest force 10.2 meV/Å
point 3
DAV:  11    -0.702537125418E+03   -0.29585E-05   -0.23413E-06  4256   0.156E-02
   1 F= -.70253713E+03 E0= -.70253713E+03  d E =-.828927-114
  in kB       3.83742     9.71966     1.23312     0.73407    -0.28389     0.17460
  largest force 11.4 meV/Å
point 4
DAV:  10    -0.702537109799E+03   -0.23189E-05   -0.11642E-05  6704   0.231E-02
   1 F= -.70253711E+03 E0= -.70253711E+03  d E =-.262236-113
  in kB       4.21337    10.07416     1.65028     0.72026    -0.30656     0.20208
  largest force 6.0 meV/Å
point 5
DAV:  14    -0.702537105899E+03   -0.96654E-07   -0.63769E-07  3912   0.838E-03
   1 F= -.70253711E+03 E0= -.70253711E+03  d E =-.431119-113
  in kB       3.68758     9.57493     1.10490     0.74095    -0.32263     0.24222
  largest force 8.5 meV/Å
point 6
DAV:  14    -0.702536863118E+03   -0.46739E-06   -0.90518E-07  4080   0.105E-02
   1 F= -.70253686E+03 E0= -.70253686E+03  d E =-.115858-113
  in kB       3.80725     9.74227     1.17370     0.78338    -0.36017     0.30869
  largest force 16.6 meV/Å
point 7
DAV:  14    -0.702537110106E+03   -0.32286E-06   -0.14796E-06  4080   0.110E-02
   1 F= -.70253711E+03 E0= -.70253711E+03  d E =-.151096-112
  in kB       3.97575     9.85348     1.36581     0.74329    -0.32585     0.24146
  largest force 6.4 meV/Å
point 8
DAV:  14    -0.702537125334E+03   -0.25969E-06   -0.10075E-06  3960   0.663E-03
   1 F= -.70253713E+03 E0= -.70253713E+03  d E =-.350859-112
  in kB       3.92405     9.77459     1.32304     0.74148    -0.32228     0.21800
  largest force 11.4 meV/Å
point 9
DAV:  14    -0.702537133018E+03   -0.44709E-06   -0.11483E-06  3848   0.843E-03
   1 F= -.70253713E+03 E0= -.70253713E+03  d E =-.460388-112
  in kB       3.92679     9.79954     1.32310     0.74149    -0.30633     0.22842
  largest force 12.1 meV/Å
point 10
DAV:  14    -0.702537129904E+03   -0.29053E-06   -0.60672E-07  3896   0.802E-03
   1 F= -.70253713E+03 E0= -.70253713E+03  d E =-.446856-112
  in kB       3.92307     9.79981     1.32611     0.73722    -0.32906     0.22550
  largest force 6.8 meV/Å
point 11
DAV:  14    -0.702537149919E+03   -0.27947E-06   -0.68118E-07  3992   0.581E-03
   1 F= -.70253715E+03 E0= -.70253715E+03  d E =-.746287-112
  in kB       3.92728     9.80807     1.35142     0.74977    -0.30561     0.22024
  largest force 4.6 meV/Å
point 12
DAV:  14    -0.702537155845E+03    0.95674E-06   -0.12826E-06  4552   0.117E-02
   1 F= -.70253716E+03 E0= -.70253716E+03  d E =-.720470E-20
  in kB       3.91522     9.79809     1.33926     0.75117    -0.30561     0.22017
  largest force 2.3 meV/Å
point 13
DAV:  14    -0.702537153678E+03    0.96159E-07   -0.65029E-08  4080   0.191E-03
   1 F= -.70253715E+03 E0= -.70253715E+03  d E =-.997451E-12
  in kB       3.91122     9.79181     1.33435     0.75001    -0.30558     0.21999
  largest force 2.1 meV/Å
```

The last point's cell, positions and forces are:

```
  volume of cell :      764.10
      direct lattice vectors                 reciprocal lattice vectors
     7.416200400 -0.002832000  0.013466400     0.134825385  0.059259384  0.020476587
    -3.639802100  8.269404500  0.034083200    -0.000009357  0.120797630  0.030556930
    -0.506397900 -3.148120700 12.444993200    -0.000145865 -0.000394952  0.080247756

 POSITION                                       TOTAL-FORCE (eV/Angst)
 -----------------------------------------------------------------------------------
      2.76875      0.96777      8.06296         0.000006     -0.000959     -0.000362
      5.09597     -0.07804      1.77033         0.000022     -0.000004     -0.000120
      4.15192      6.98503      1.20827         0.000018     -0.000287      0.000147
     -0.82445      2.53386      7.42211        -0.000051      0.000306      0.000265
      1.35585      3.24378      9.19056         0.000204     -0.000127     -0.000244
      2.57217      6.00369      3.34687        -0.000249      0.000222     -0.000671
      2.29430      1.25653      5.07538        -0.000575     -0.000290      0.000114
     -0.21722      2.27122     11.34193         0.000008      0.000016     -0.000089
      2.49004      1.06347     10.72542        -0.000321      0.000186      0.000125
      4.81388      0.04003      4.43000         0.000734     -0.000047      0.000467
     -2.39356      4.91497      2.87477        -0.000068     -0.000228      0.000628
      5.07383      1.58185      9.62822         0.000093      0.000462     -0.000763
      1.50556     -1.82224      8.04755         0.000304      0.000195     -0.000439
      0.22014      5.42552      1.79049        -0.000062      0.000086      0.000065
      2.95856      4.08918      1.12032         0.000085     -0.000455      0.000284
      5.36519     -0.10951      7.40888         0.000134     -0.000062     -0.000127
      0.08479      0.45436      9.18556        -0.000093     -0.000185     -0.000137
      1.32678      3.26383      3.34713        -0.000449      0.000359     -0.000171
     -2.68551      6.61833      5.11264        -0.000443     -0.000233     -0.000500
      5.75960     -0.54801     11.36154         0.000159      0.000131     -0.000025
      1.20551     -1.69257     10.71276        -0.000401     -0.000180      0.000226
     -0.11819      5.53224      4.45011         0.000202      0.000229      0.000284
      3.80448      2.15950      2.86588        -0.000022     -0.000408      0.002093
      3.78968     -1.17939      9.52413        -0.000246      0.000432      0.001413
      4.05210      3.69346      8.05959        -0.000036     -0.000059     -0.000506
     -1.04135      2.65093      1.77499         0.000181      0.000477      0.000035
      1.79894      1.51389      1.13362         0.000548     -0.000160      0.000200
      0.40992      5.22239      7.43067        -0.000246      0.000434     -0.000042
      6.23725     -2.27864      9.11312         0.000490     -0.000178     -0.000224
      0.09615      0.51715      3.34569        -0.000235      0.000099     -0.000528
      3.51415      3.95224      5.06778        -0.000770     -0.000039      0.000304
      0.95936      5.17150     11.39362         0.000448      0.000082     -0.000124
      3.70590      3.84082     10.72083        -0.000069     -0.000419     -0.000281
     -1.35775      2.79962      4.44350         0.000293     -0.000002      0.000251
      2.50339     -0.59579      2.91926         0.000011     -0.000465      0.000878
     -1.09636      4.32284      9.62613        -0.000110      0.000009     -0.000337
      3.16497     -0.89087      6.25373         0.000082     -0.000076      0.000232
     -0.47852      2.39433      9.40288         0.000873      0.000297      0.000810
     -2.99725      6.84384      3.13226         0.000201     -0.000360     -0.000129
      3.19927      2.41149      9.36935        -0.000074      0.000276     -0.001397
      0.73424      6.83506      3.15024        -0.000016      0.000003      0.000063
      5.64412     -0.35945      9.40427        -0.000534      0.000166      0.000300
      3.16358      4.08417      3.07397        -0.000445      0.000589     -0.000070
      1.93882     -0.34543      9.38259         0.000439      0.000190      0.000084
     -0.51935      4.08399      3.12722         0.000619      0.000386      0.000491
      0.75992      5.16325      9.43443         0.000087      0.000547      0.000129
      1.93630      1.34887      3.08570        -0.000691      0.000204     -0.000570
     -2.96884      5.17413      9.36561        -0.000293     -0.000023     -0.000418
      5.65955      1.31617      3.14519        -0.000116     -0.000054     -0.000475
     -1.75557      4.55576      6.25708        -0.000281      0.000455     -0.000378
      4.13364      2.01625      0.18765        -0.000045     -0.000241     -0.001209
      0.44631      0.25848     12.40551         0.000623     -0.000101     -0.000134
      4.44117      1.94079      6.24946        -0.000744     -0.000125     -0.000517
     -0.26510      0.70258      0.03108         0.000858      0.000309      0.000872
      2.21648      6.20683      0.04823         0.000305     -0.000863      0.000596
      0.72449      1.88708      6.23832        -0.000038     -0.000003      0.000050
     -0.54756     -0.88044      6.24055        -0.000165     -0.000146      0.000067
      1.97147      4.59900      6.25866        -0.000153     -0.000202     -0.000323
     -1.34166      4.50761     12.46160         0.000014     -0.000106     -0.000052
      4.73814      1.59762     12.46720         0.000001     -0.000062     -0.000111
 -----------------------------------------------------------------------------------
    total drift:                               -0.007788      0.007296      0.007184
```

Strain 3 is ε₃ = 1%.

```
point 1
DAV:  13    -0.702528963531E+03    0.23294E-05   -0.28123E-06  4560   0.153E-02
   1 F= -.70252896E+03 E0= -.70252896E+03  d E =-.136296-126
  in kB     -11.09951   -11.04299   -19.93733     0.00596    -0.43062     0.72599
  largest force 107.9 meV/Å
point 2
DAV:  15    -0.702543935206E+03   -0.45287E-06   -0.17551E-06  4272   0.144E-02
   1 F= -.70254394E+03 E0= -.70254394E+03  d E =-.431387E-88
  in kB      -9.75890    -9.14331   -14.61871     0.33025    -0.17155     0.07377
  largest force 22.2 meV/Å
point 3
DAV:  13    -0.702543709059E+03   -0.66859E-06   -0.10217E-06  4208   0.158E-02
   1 F= -.70254371E+03 E0= -.70254371E+03  d E =-.684051E-83
  in kB      -9.76929    -9.12467   -14.57999     0.39355    -0.19679     0.17384
  largest force 17.7 meV/Å
point 4
DAV:  12    -0.702544277488E+03   -0.26771E-05   -0.20674E-06  4168   0.147E-02
   1 F= -.70254428E+03 E0= -.70254428E+03  d E =-.923981E-82
  in kB      -9.76103    -9.14400   -14.58744     0.34279    -0.19043     0.10955
  largest force 5.0 meV/Å
point 5
DAV:  14    -0.702543719051E+03   -0.80807E-06   -0.20008E-06  4080   0.897E-03
   1 F= -.70254372E+03 E0= -.70254372E+03  d E =-.234345E-81
  in kB      -9.82031    -9.20452   -14.62057     0.38721    -0.20872     0.23633
  largest force 14.9 meV/Å
point 6
DAV:  14    -0.702544265973E+03   -0.32168E-06   -0.13430E-06  4080   0.852E-03
   1 F= -.70254427E+03 E0= -.70254427E+03  d E =-.155767E-80
  in kB      -9.69175    -9.07653   -14.51499     0.35698    -0.19943     0.14393
  largest force 2.7 meV/Å
point 7
DAV:  14    -0.702544264012E+03   -0.25112E-06   -0.42523E-07  3848   0.626E-03
   1 F= -.70254426E+03 E0= -.70254426E+03  d E =-.273092E-80
  in kB      -9.76036    -9.15843   -14.57243     0.35509    -0.19914     0.15367
  largest force 12.6 meV/Å
point 8
DAV:  14    -0.702544260785E+03    0.25869E-05   -0.97055E-07  4520   0.125E-02
   1 F= -.70254426E+03 E0= -.70254426E+03  d E =-.281178-104
  in kB      -9.74877    -9.13014   -14.57058     0.35850    -0.19974     0.14437
  largest force 6.4 meV/Å
point 9
DAV:  14    -0.702544386890E+03   -0.71959E-06   -0.10384E-06  4080   0.104E-02
   1 F= -.70254439E+03 E0= -.70254439E+03  d E =-.147351E-92
  in kB      -9.66183    -9.05239   -14.40096     0.34132    -0.21077     0.11914
  largest force 12.6 meV/Å
point 10
DAV:  14    -0.702544314486E+03   -0.47626E-06   -0.10769E-06  4032   0.109E-02
   1 F= -.70254431E+03 E0= -.70254431E+03  d E =-.355388E-86
  in kB      -9.71842    -9.10266   -14.51790     0.35113    -0.19460     0.13455
  largest force 8.2 meV/Å
point 11
DAV:  14    -0.702544299044E+03   -0.28890E-06   -0.62531E-07  3968   0.674E-03
   1 F= -.70254430E+03 E0= -.70254430E+03  d E =-.112030E-80
  in kB      -9.71107    -9.11659   -14.51171     0.34486    -0.17384     0.11770
  largest force 7.8 meV/Å
point 12
DAV:  14    -0.702544355044E+03   -0.54178E-06   -0.47161E-07  4016   0.580E-03
   1 F= -.70254436E+03 E0= -.70254436E+03  d E =-.179923E-80
  in kB      -9.77108    -9.17813   -14.55836     0.33864    -0.19127     0.10551
  largest force 7.2 meV/Å
point 13
DAV:  14    -0.702544260784E+03    0.25878E-05   -0.97055E-07  4520   0.125E-02
   1 F= -.70254426E+03 E0= -.70254426E+03  d E =-.281176-104
  in kB      -9.74877    -9.13014   -14.57058     0.35850    -0.19974     0.14438
  largest force 6.4 meV/Å
point 14
DAV:  14    -0.702544387192E+03   -0.73174E-06   -0.10669E-06  4080   0.106E-02
   1 F= -.70254439E+03 E0= -.70254439E+03  d E =-.144348E-92
  in kB      -9.65505    -9.04551   -14.39298     0.34117    -0.21102     0.11961
  largest force 13.8 meV/Å
point 15
DAV:  14    -0.702544313848E+03   -0.37842E-06   -0.10822E-06  4040   0.104E-02
   1 F= -.70254431E+03 E0= -.70254431E+03  d E =-.334819E-86
  in kB      -9.69071    -9.07458   -14.48938     0.35135    -0.19441     0.13338
  largest force 7.2 meV/Å
point 16
DAV:  14    -0.702544297456E+03   -0.34976E-06   -0.66247E-07  4008   0.704E-03
   1 F= -.70254430E+03 E0= -.70254430E+03  d E =-.119235E-80
  in kB      -9.70416    -9.11105   -14.50579     0.34426    -0.16956     0.12082
  largest force 5.1 meV/Å
point 17
DAV:  14    -0.702544299716E+03   -0.38286E-07   -0.45414E-08  3840   0.168E-03
   1 F= -.70254430E+03 E0= -.70254430E+03  d E =-.419332E-80
  in kB      -9.73673    -9.14273   -14.53802     0.34495    -0.16957     0.12098
  largest force 5.1 meV/Å
```

The last point's cell, positions and forces are:

```
  volume of cell :      779.54
      direct lattice vectors                 reciprocal lattice vectors
     7.416200400 -0.002860600  0.013601100     0.134825385  0.058666790  0.020273848
    -3.639802100  8.352933800  0.034424000    -0.000009357  0.119589654  0.030254386
    -0.506397900 -3.179919900 12.569443100    -0.000145866 -0.000391003  0.079453224

 POSITION                                       TOTAL-FORCE (eV/Angst)
 -----------------------------------------------------------------------------------
      2.77720      0.97696      8.15503         0.000350     -0.000614      0.000341
      5.07908     -0.06452      1.80595        -0.000055      0.000212      0.000963
      4.13716      7.05855      1.21918        -0.001375     -0.000491     -0.000392
     -0.80915      2.55935      7.50660        -0.000730      0.000222      0.000151
      1.36089      3.28342      9.29329         0.000295      0.000410      0.000238
      2.56356      6.06161      3.36445        -0.001105      0.000129     -0.001361
      2.27696      1.27113      5.11847        -0.000673     -0.000379     -0.000535
     -0.20856      2.29343     11.45379        -0.000993     -0.000174      0.000136
      2.49967      1.06813     10.81211        -0.000188      0.001001     -0.000794
      4.80550      0.03798      4.46175        -0.000779     -0.001025      0.000290
     -2.40812      4.97522      2.90596        -0.001047     -0.000080     -0.001164
      5.08676      1.58815      9.72084         0.000408     -0.000072     -0.000467
      1.51117     -1.84489      8.14013         0.000848      0.000425     -0.000002
      0.20754      5.48792      1.82484        -0.001008      0.000272     -0.000580
      2.95926      4.12527      1.14009         0.001532     -0.002274     -0.000151
      5.38543     -0.11193      7.49110         0.000279     -0.000006      0.000191
      0.09438      0.46436      9.29241         0.000824      0.000013     -0.000131
      1.31840      3.29197      3.36581        -0.001188     -0.000043     -0.000879
     -2.70513      6.68901      5.15035        -0.000030     -0.000144     -0.001159
      5.76936     -0.54600     11.47443         0.002436      0.000511     -0.000120
      1.21379     -1.71638     10.79969         0.001377     -0.000351     -0.000437
     -0.12862      5.58925      4.47956        -0.000901      0.000273     -0.000951
      3.79087      2.19052      2.90927        -0.000942      0.000093      0.003662
      3.80585     -1.19866      9.60137         0.000914      0.000508      0.001813
      4.06110      3.72522      8.14947         0.000430      0.000702     -0.000476
     -1.06313      2.67912      1.81208         0.000100     -0.000597      0.000420
      1.79804      1.52338      1.14799         0.001299      0.000106     -0.000639
      0.42230      5.27267      7.51020        -0.000813      0.000557      0.000785
      6.24314     -2.29721      9.21824         0.000380      0.000286      0.000442
      0.08801      0.51930      3.36442        -0.000256     -0.000766     -0.000315
      3.49821      3.99270      5.11269        -0.000761      0.000340     -0.000496
      0.96285      5.22721     11.50266         0.000676     -0.000438      0.000210
      3.71901      3.87352     10.80674         0.000317      0.000046     -0.000453
     -1.36700      2.83539      4.47843         0.000188      0.001149      0.000086
      2.48867     -0.59131      2.94976        -0.001118     -0.000278     -0.001402
     -1.08397      4.35776      9.71950         0.000751      0.000242     -0.000342
      3.16447     -0.90029      6.31626         0.000202     -0.000022      0.000082
     -0.46975      2.41623      9.50286         0.000687     -0.000555      0.000088
     -3.00739      6.91662      3.15428        -0.002036     -0.000322      0.001328
      3.20561      2.43212      9.46242         0.001554      0.000885     -0.000810
      0.72130      6.90811      3.18063        -0.001884     -0.000958     -0.000097
      5.65679     -0.36491      9.50339        -0.000904     -0.000023     -0.000665
      3.15393      4.12953      3.10470        -0.002147     -0.000206      0.000766
      1.95143     -0.35628      9.47186         0.002006      0.000525      0.000184
     -0.53045      4.13008      3.15390        -0.000065      0.000046      0.000419
      0.76651      5.21553      9.53070         0.001581      0.000544     -0.000733
      1.92654      1.36578      3.11287        -0.002424     -0.000562     -0.000722
     -2.96158      5.22099      9.45322         0.000827      0.000736     -0.000134
      5.64984      1.33321      3.19223         0.000587      0.000788      0.000752
     -1.75674      4.59518      6.31277         0.000313     -0.000295      0.000739
      4.17559      2.01706      0.25503         0.003652     -0.001985      0.002949
      0.47823      0.25037     12.50002        -0.001446      0.000185     -0.000419
      4.43980      1.96831      6.32159         0.000058     -0.000528      0.000589
     -0.26794      0.71434      0.03145        -0.002431      0.000823      0.001241
      2.20403      6.26975      0.06405        -0.000321      0.001213     -0.000497
      0.72409      1.90908      6.30196         0.000778      0.000348     -0.000469
     -0.54712     -0.88829      6.30065         0.000255      0.000588      0.000119
      1.96860      4.64210      6.32106         0.001201     -0.000624     -0.001033
     -1.35078      4.56312     12.56953         0.000392     -0.000111     -0.000073
      4.73289      1.60901     12.58131         0.000122     -0.000252     -0.000088
 -----------------------------------------------------------------------------------
    total drift:                               -0.010443      0.007513     -0.000245
```

Strain 3 reversed is ε₃ = −1%.

```
point 1
DAV:  14    -0.702530614894E+03    0.75620E-06   -0.11493E-06  4560   0.117E-02
   1 F= -.70253061E+03 E0= -.70253061E+03  d E =-.854924E-15
  in kB       3.17801     3.21388    12.94876    -0.00048     0.27478    -0.89525
  largest force 124.5 meV/Å
point 2
DAV:  13    -0.702542192813E+03    0.20212E-05   -0.41863E-06  5240   0.224E-02
   1 F= -.70254219E+03 E0= -.70254219E+03  d E =-.274336E-12
  in kB       1.96799     1.35755     7.50962    -0.38844     0.00324    -0.23042
  largest force 16.1 meV/Å
point 3
DAV:  13    -0.702542303654E+03    0.17021E-05   -0.14920E-06  4184   0.151E-02
   1 F= -.70254230E+03 E0= -.70254230E+03  d E =-.163861E-11
  in kB       1.65798     0.98676     6.91854    -0.46221     0.09543    -0.36012
  largest force 15.8 meV/Å
point 4
DAV:   9    -0.702542528306E+03   -0.13723E-05   -0.27155E-05  8952   0.607E-02
   1 F= -.70254253E+03 E0= -.70254253E+03  d E =-.378401E-11
  in kB       1.87374     1.17624     7.03939    -0.46009     0.12369    -0.35064
  largest force 18.6 meV/Å
point 5
DAV:  14    -0.702542471726E+03   -0.29559E-06   -0.17821E-06  4288   0.129E-02
   1 F= -.70254247E+03 E0= -.70254247E+03  d E =-.565888E-11
  in kB       1.97151     1.20435     7.11309    -0.42414     0.12993    -0.25340
  largest force 24.3 meV/Å
point 6
DAV:  14    -0.702542647147E+03   -0.29491E-06   -0.94686E-07  4032   0.668E-03
   1 F= -.70254265E+03 E0= -.70254265E+03  d E =-.609656E-11
  in kB       1.93431     1.20606     7.16539    -0.42544     0.10748    -0.23726
  largest force 6.7 meV/Å
point 7
DAV:  14    -0.702542660290E+03   -0.22301E-06   -0.13286E-06  4016   0.673E-03
   1 F= -.70254266E+03 E0= -.70254266E+03  d E =-.799891E-11
  in kB       1.92437     1.21426     7.08498    -0.44182     0.11999    -0.22213
  largest force 8.8 meV/Å
point 8
DAV:  14    -0.702542676192E+03   -0.38660E-06   -0.11188E-06  3952   0.844E-03
   1 F= -.70254268E+03 E0= -.70254268E+03  d E =-.810755E-11
  in kB       1.91298     1.19074     7.07041    -0.44245     0.10417    -0.22428
  largest force 9.4 meV/Å
point 9
DAV:  14    -0.702542701233E+03   -0.29232E-06   -0.13008E-06  3968   0.697E-03
   1 F= -.70254270E+03 E0= -.70254270E+03  d E =-.124320E-10
  in kB       1.93348     1.17946     7.09224    -0.42877     0.12683    -0.25112
  largest force 13.0 meV/Å
point 10
DAV:  14    -0.702542714560E+03   -0.14636E-06   -0.57670E-07  3960   0.624E-03
   1 F= -.70254271E+03 E0= -.70254271E+03  d E =-.122281E-10
  in kB       1.89332     1.17189     7.06177    -0.43863     0.11501    -0.24750
  largest force 6.3 meV/Å
point 11
DAV:  14    -0.702542729791E+03   -0.63010E-07   -0.61628E-07  3960   0.498E-03
   1 F= -.70254273E+03 E0= -.70254273E+03  d E =-.105083E-10
  in kB       1.87807     1.16156     7.01418    -0.43797     0.11914    -0.21961
  largest force 6.9 meV/Å
point 12
DAV:  14    -0.702542766421E+03   -0.25242E-06   -0.88359E-07  3864   0.725E-03
   1 F= -.70254277E+03 E0= -.70254277E+03  d E =-.120504E-10
  in kB       1.89958     1.17573     7.03519    -0.43085     0.11281    -0.23175
  largest force 8.0 meV/Å
point 13
DAV:  14    -0.702542712402E+03    0.46501E-06   -0.13386E-06  4512   0.147E-02
   1 F= -.70254271E+03 E0= -.70254271E+03  d E =-.520561E-28
  in kB       1.96800     1.25066     7.14314    -0.43651     0.11477    -0.24737
  largest force 6.1 meV/Å
point 14
DAV:  14    -0.702542800667E+03   -0.45021E-06   -0.10864E-06  4080   0.109E-02
   1 F= -.70254280E+03 E0= -.70254280E+03  d E =-.369957E-16
  in kB       1.89945     1.18414     7.01588    -0.42237     0.11330    -0.21151
  largest force 7.8 meV/Å
point 15
DAV:  15    -0.702542371030E+03   -0.58232E-06   -0.28075E-06  5024   0.132E-02
   1 F= -.70254237E+03 E0= -.70254237E+03  d E =-.145234E-12
  in kB       1.80714     1.12245     6.77927    -0.38257     0.11453    -0.16033
  largest force 18.9 meV/Å
point 16
DAV:  14    -0.702542825996E+03    0.27854E-06   -0.18781E-05  6592   0.246E-02
   1 F= -.70254283E+03 E0= -.70254283E+03  d E =-.180158-130
  in kB       1.67486     0.97339     6.75297    -0.41109     0.11772    -0.21835
  largest force 17.0 meV/Å
point 17
DAV:  14    -0.702542740152E+03   -0.45243E-06   -0.62788E-06  5136   0.145E-02
   1 F= -.70254274E+03 E0= -.70254274E+03  d E =-.240954-129
  in kB       1.87634     1.19183     6.92111    -0.39823     0.13377    -0.23476
  largest force 21.2 meV/Å
point 18
DAV:  14    -0.702542815783E+03   -0.15592E-06   -0.15580E-06  4048   0.833E-03
   1 F= -.70254282E+03 E0= -.70254282E+03  d E =-.115728-129
  in kB       1.86186     1.17165     6.92832    -0.40630     0.12473    -0.22650
  largest force 7.3 meV/Å
point 19
DAV:  14    -0.702542770616E+03   -0.64001E-06   -0.12326E-06  3960   0.753E-03
   1 F= -.70254277E+03 E0= -.70254277E+03  d E =-.318194-129
  in kB       1.82246     1.13306     6.87019    -0.39936     0.15033    -0.22394
  largest force 8.3 meV/Å
point 20
DAV:  14    -0.702542713730E+03   -0.24967E-05   -0.80209E-06  5872   0.201E-02
   1 F= -.70254271E+03 E0= -.70254271E+03  d E =-.236316-130
  in kB       1.93198     1.20999     7.09925    -0.43901     0.11584    -0.24896
  largest force 14.2 meV/Å
point 21
DAV:  14    -0.702542715012E+03   -0.10084E-07   -0.38556E-08  3840   0.108E-03
   1 F= -.70254272E+03 E0= -.70254272E+03  d E =-.271424-130
  in kB       1.89388     1.17255     7.06302    -0.43873     0.11477    -0.24763
  largest force 6.3 meV/Å
```

The last point's cell, positions and forces are:

```
  volume of cell :      764.10
      direct lattice vectors                 reciprocal lattice vectors
     7.416200400 -0.002860600  0.013331700     0.134825385  0.058666790  0.020683421
    -3.639802100  8.352933800  0.033742400    -0.000009357  0.119589654  0.030865585
    -0.506397900 -3.179919900 12.320543300    -0.000145865 -0.000391003  0.081058339

 POSITION                                       TOTAL-FORCE (eV/Angst)
 -----------------------------------------------------------------------------------
      2.75653      0.97016      7.98083        -0.000199     -0.000121      0.000015
      5.11074     -0.07476      1.75144        -0.000104     -0.000810     -0.000155
      4.16168      7.05285      1.18413         0.000629      0.000449     -0.000026
     -0.83507      2.56104      7.33696         0.000120      0.000275      0.000116
      1.34378      3.28041      9.10066         0.000213     -0.000337      0.000196
      2.58996      6.06134      3.30924         0.001098     -0.000150      0.000537
      2.30766      1.26655      5.03643         0.000091      0.000802      0.000002
     -0.21863      2.29451     11.23972         0.000446     -0.000139      0.000236
      2.47875      1.06555     10.61969         0.000405     -0.000265      0.000125
      4.82849      0.04844      4.38896         0.000259     -0.000087     -0.000036
     -2.37878      4.97316      2.85310         0.000720     -0.000521      0.000284
      5.06382      1.58944      9.52661         0.000060     -0.000081      0.000289
      1.49187     -1.84701      7.96584        -0.000024     -0.000198     -0.000122
      0.23320      5.48844      1.77441        -0.000028     -0.000952      0.000405
      2.95343      4.13188      1.09762         0.000372      0.000552     -0.000386
      5.35787     -0.10627      7.32670        -0.000278     -0.000258      0.000068
      0.07128      0.46134      9.10270        -0.001165     -0.000453     -0.000179
      1.34310      3.29381      3.31332         0.000572     -0.000287     -0.000084
     -2.67974      6.67814      5.07117         0.000204      0.001488      0.000494
      5.74193     -0.55882     11.26155        -0.000779      0.000552      0.000233
      1.19022     -1.71655     10.60745        -0.000195      0.000096     -0.000433
     -0.10187      5.59616      4.40983         0.000223     -0.000284      0.000034
      3.81778      2.19167      2.83401        -0.000190     -0.000052      0.000672
      3.77472     -1.19919      9.43132        -0.001150     -0.000542      0.001416
      4.03739      3.72502      7.97623        -0.000251     -0.000439     -0.000090
     -1.02250      2.68892      1.75799         0.000773      0.000292     -0.000163
      1.81406      1.53030      1.10858         0.000463      0.000747     -0.000123
      0.39392      5.27724      7.34632        -0.000094      0.000227      0.000144
      6.22096     -2.29766      9.02271        -0.000309     -0.000220      0.000245
      0.11053      0.52197      3.30146         0.000206     -0.000392     -0.000593
      3.52172      3.98728      5.02725         0.000326      0.000965      0.000249
      0.96200      5.22496     11.28804         0.000460      0.000038     -0.000265
      3.69323      3.87141     10.61509        -0.000530     -0.000549     -0.000274
     -1.34534      2.83206      4.40196        -0.000387     -0.001043     -0.000125
      2.51926     -0.59162      2.90201         0.001064     -0.000211     -0.000095
     -1.11016      4.35752      9.52535        -0.000273     -0.000256      0.000015
      3.16391     -0.90034      6.19075        -0.000299      0.000043      0.000047
     -0.48879      2.41575      9.30853         0.000402      0.000147     -0.000165
     -2.97934      6.91869      3.10009         0.000789     -0.001013      0.000383
      3.18444      2.42920      9.27556         0.000627     -0.000061      0.000596
      0.75800      6.90992      3.12110        -0.000450     -0.000999      0.000085
      5.63067     -0.36675      9.31108        -0.001432     -0.000740     -0.000743
      3.18009      4.12979      3.04109         0.000375     -0.000258      0.000317
      1.92170     -0.35469      9.28834         0.000971      0.000380      0.000023
     -0.49880      4.13062      3.10248        -0.000539     -0.000696      0.000017
      0.74324      5.21222      9.33972        -0.000045     -0.000869     -0.000198
      1.95184      1.36801      3.05583         0.000290     -0.000132     -0.000267
     -2.99006      5.22061      9.27127        -0.000873     -0.001149     -0.000886
      5.67098      1.33722      3.10922        -0.000380     -0.000566     -0.000541
     -1.75916      4.60330      6.19533         0.000745      0.000042      0.000906
      4.10719      2.04710      0.14420        -0.003759      0.003889     -0.003194
      0.43042      0.26085     12.28828         0.000915     -0.000334      0.000011
      4.44113      1.95678      6.18604         0.001449      0.001062      0.000673
     -0.26181      0.71112      0.03843        -0.000998     -0.000003      0.000852
      2.22286      6.26943      0.04240        -0.001502      0.001769      0.000107
      0.72609      1.90609      6.17647         0.000456      0.000501      0.000011
     -0.54863     -0.89073      6.17847         0.000547      0.001243     -0.000602
      1.96636      4.64220      6.19564         0.000537      0.000486     -0.000010
     -1.33450      4.54634     12.34598        -0.000015     -0.000549     -0.000014
      4.74276      1.61189     12.35032        -0.000557     -0.000024     -0.000034
 -----------------------------------------------------------------------------------
    total drift:                                0.018443      0.009724      0.000267
```

Strain 4 is ε₄ = 1.5%.

```
point 1
DAV:  13    -0.702554137978E+03   -0.13854E-05   -0.33585E-06  4560   0.218E-02
   1 F= -.70255414E+03 E0= -.70255414E+03  d E =-.183179E-29
  in kB      -4.54773    -4.33904    -4.42653     0.30370    -4.12494     0.55508
  largest force 63.1 meV/Å
point 2
DAV:  14    -0.702563699222E+03   -0.25380E-06   -0.53854E-06  4632   0.487E-02
   1 F= -.70256370E+03 E0= -.70256370E+03  d E =-.425070E-12
  in kB      -4.44568    -4.13182    -4.55814    -0.27697    -1.51131     0.59148
  largest force 23.2 meV/Å
point 3
DAV:  12    -0.702563099330E+03    0.40141E-06   -0.20542E-06  4320   0.251E-02
   1 F= -.70256310E+03 E0= -.70256310E+03  d E =-.308921-116
  in kB      -4.05402    -3.80247    -4.17150    -0.25992    -1.60283     0.74731
  largest force 24.1 meV/Å
point 4
DAV:  13    -0.702563856175E+03   -0.93934E-06   -0.16613E-06  4128   0.135E-02
   1 F= -.70256386E+03 E0= -.70256386E+03  d E =-.850957-107
  in kB      -4.09659    -3.77775    -4.16317    -0.23426    -1.57189     0.72282
  largest force 11.2 meV/Å
point 5
DAV:  14    -0.702563777924E+03   -0.34683E-06   -0.55011E-07  4016   0.831E-03
   1 F= -.70256378E+03 E0= -.70256378E+03  d E =-.413255-106
  in kB      -4.06286    -3.71679    -4.12341    -0.23213    -1.45498     0.80433
  largest force 12.9 meV/Å
point 6
DAV:  14    -0.702563872521E+03   -0.13682E-06   -0.60377E-07  3912   0.578E-03
   1 F= -.70256387E+03 E0= -.70256387E+03  d E =-.311394-105
  in kB      -4.04028    -3.71127    -4.12590    -0.23268    -1.49035     0.77439
  largest force 3.9 meV/Å
point 7
DAV:  14    -0.702563883189E+03   -0.29027E-06   -0.50238E-07  3952   0.621E-03
   1 F= -.70256388E+03 E0= -.70256388E+03  d E =-.783290-105
  in kB      -4.04457    -3.70495    -4.15823    -0.23103    -1.47220     0.78114
  largest force 4.6 meV/Å
point 8
DAV:  14    -0.702563865208E+03   -0.38995E-06   -0.51069E-07  3944   0.720E-03
   1 F= -.70256387E+03 E0= -.70256387E+03  d E =-.122162-104
  in kB      -4.14848    -3.78311    -4.27712    -0.22803    -1.44213     0.78504
  largest force 12.1 meV/Å
point 9
DAV:  14    -0.702563909021E+03   -0.14190E-06   -0.42481E-07  3888   0.560E-03
   1 F= -.70256391E+03 E0= -.70256391E+03  d E =-.177107-104
  in kB      -4.08818    -3.73399    -4.19464    -0.23981    -1.40907     0.79146
  largest force 3.7 meV/Å
point 10
DAV:  14    -0.702563909319E+03   -0.14959E-07   -0.24670E-08  3840   0.148E-03
   1 F= -.70256391E+03 E0= -.70256391E+03  d E =-.228772-104
  in kB      -4.05355    -3.69995    -4.16022    -0.23990    -1.40934     0.79116
  largest force 2.8 meV/Å
```

The last point's cell, positions and forces are:

```
  volume of cell :      771.77
      direct lattice vectors                 reciprocal lattice vectors
     7.416200400 -0.002759600  0.013444900     0.134825385  0.058516507  0.020037713
    -3.639802100  8.353189400  0.096730200    -0.000009357  0.119367192  0.029661676
    -0.506397900 -3.086582500 12.421143800    -0.000145865 -0.000992917  0.080255203

 POSITION                                       TOTAL-FORCE (eV/Angst)
 -----------------------------------------------------------------------------------
      2.77721      1.04475      8.07180        -0.000678     -0.000926     -0.000140
      5.08915     -0.03066      1.77278        -0.000050     -0.000219      0.000095
      4.15726      7.07450      1.25517         0.000865      0.001243      0.000187
     -0.81203      2.62393      7.44012         0.000024     -0.000435      0.000198
      1.35948      3.34478      9.22436        -0.000019     -0.000726      0.000165
      2.57118      6.08631      3.38273         0.000336      0.000548      0.000386
      2.28398      1.30320      5.08520        -0.000376     -0.000081      0.000077
     -0.21999      2.36664     11.36715         0.000173     -0.000669      0.000038
      2.49774      1.12058     10.72385         0.000730     -0.000271     -0.000197
      4.81597      0.06097      4.41940         0.000518      0.001437     -0.000225
     -2.39917      4.99894      2.92265         0.000178      0.000277     -0.000567
      5.07874      1.65540      9.62922        -0.000003     -0.000373     -0.000013
      1.50341     -1.76689      8.04467        -0.000622     -0.000991      0.000118
      0.21527      5.52497      1.84559        -0.000299      0.000095      0.000128
      2.94187      4.16364      1.15266        -0.001087      0.001231     -0.000450
      5.37610     -0.04403      7.40337         0.000043     -0.000196      0.000018
      0.08333      0.53112      9.21247        -0.000358     -0.000667      0.000682
      1.32362      3.31397      3.35848        -0.000157      0.000286     -0.000201
     -2.69836      6.71635      5.16764        -0.000073     -0.000073     -0.000224
      5.72820     -0.47475     11.36939        -0.001983      0.000429      0.000086
      1.19971     -1.65477     10.69503        -0.000084      0.000268      0.000729
     -0.12548      5.61414      4.49279         0.000746      0.000913     -0.000124
      3.80102      2.22114      2.89242         0.000078      0.000729     -0.000650
      3.79171     -1.13781      9.50190        -0.000373     -0.000405     -0.000650
      4.05896      3.80320      8.09010        -0.000331     -0.000779     -0.000084
     -1.03687      2.72010      1.80516         0.000490      0.000318     -0.000725
      1.83024      1.54123      1.13149         0.001033     -0.000007      0.000129
      0.41767      5.33528      7.46843        -0.000015     -0.000649     -0.000264
      6.23859     -2.22415      9.10819         0.000151     -0.000509      0.000069
      0.09610      0.54405      3.32517         0.000180      0.000788     -0.000765
      3.50181      4.02130      5.10223        -0.000219     -0.000096     -0.000394
      0.97529      5.28588     11.42962         0.001020     -0.000293     -0.000194
      3.71012      3.92934     10.73780         0.000080     -0.000615      0.000170
     -1.36335      2.85053      4.46160         0.000218      0.000756     -0.000182
      2.49970     -0.56623      2.92870         0.000262      0.000427      0.000411
     -1.09023      4.42520      9.65345         0.000172     -0.000426      0.000536
      3.16455     -0.85227      6.24680        -0.000109      0.000069     -0.000234
     -0.47611      2.48453      9.42516        -0.000765     -0.000704     -0.000157
     -2.99811      6.94040      3.18230        -0.000142      0.000120     -0.000440
      3.20268      2.49643      9.38317        -0.000576      0.000386     -0.000004
      0.73570      6.93664      3.20261        -0.000469      0.000141      0.000161
      5.64102     -0.29785      9.40412         0.000892      0.000011      0.000276
      3.15949      4.15409      3.10475         0.000672     -0.000228     -0.000337
      1.93973     -0.28750      9.37939        -0.000994     -0.000633      0.000064
     -0.51912      4.15839      3.16366        -0.000794     -0.000440      0.000855
      0.76492      5.27802      9.47251        -0.000243      0.000247     -0.000015
      1.93656      1.39044      3.09123         0.000511      0.000989     -0.000067
     -2.96894      5.28882      9.40416         0.000695      0.000378      0.000573
      5.65738      1.36337      3.15578         0.000068      0.000847      0.000091
     -1.75632      4.64568      6.28608         0.001341     -0.000580     -0.001188
      4.12879      2.03869      0.19658        -0.001300     -0.000282      0.002293
      0.44505      0.34275     12.39863         0.001432     -0.000378     -0.002225
      4.44051      2.01157      6.26978        -0.000396      0.000458      0.000719
     -0.26478      0.71913      0.04693         0.000086     -0.000148     -0.000039
      2.22049      6.27048      0.09025        -0.001388      0.000673      0.002279
      0.72590      1.95557      6.25220         0.000186     -0.000540     -0.000150
     -0.54800     -0.84004      6.23428         0.000461     -0.000299     -0.000819
      1.96837      4.68973      6.29400         0.000056     -0.000703      0.000235
     -1.33296      4.64271     12.49628        -0.000594      0.000310     -0.000282
      4.73360      1.70643     12.48253         0.000803     -0.000035      0.000240
 -----------------------------------------------------------------------------------
    total drift:                                0.005345     -0.005945     -0.005432
```

Strain 4 reversed is ε₄ = −1.5%.

```
point 1
DAV:  13    -0.702555372461E+03    0.10289E-05   -0.80814E-06  5520   0.201E-02
   1 F= -.70255537E+03 E0= -.70255537E+03  d E =-.318356-125
  in kB      -3.55957    -3.54123    -3.37111    -0.34845     3.98390    -0.73521
  largest force 63.4 meV/Å
point 2
DAV:  14    -0.702564937139E+03   -0.49341E-06   -0.43513E-06  4312   0.243E-02
   1 F= -.70256494E+03 E0= -.70256494E+03  d E =-.524874-130
  in kB      -4.32859    -4.57249    -3.99388     0.18373     1.34055    -0.74681
  largest force 16.9 meV/Å
point 3
DAV:  12    -0.702565241217E+03   -0.16462E-05   -0.15288E-06  4296   0.172E-02
   1 F= -.70256524E+03 E0= -.70256524E+03  d E =-.436427-126
  in kB      -3.91066    -4.20631    -3.51963     0.13965     1.19756    -0.94384
  largest force 14.2 meV/Å
point 4
DAV:  12    -0.702565304606E+03   -0.11440E-05   -0.99577E-07  4128   0.150E-02
   1 F= -.70256530E+03 E0= -.70256530E+03  d E =-.457953-124
  in kB      -3.94050    -4.24797    -3.61252     0.12660     1.21708    -0.96528
  largest force 5.9 meV/Å
point 5
DAV:  14    -0.702565128841E+03   -0.69151E-06   -0.12423E-06  4160   0.100E-02
   1 F= -.70256513E+03 E0= -.70256513E+03  d E =-.448249-124
  in kB      -4.00871    -4.26516    -3.74185     0.15361     1.26768    -0.93030
  largest force 14.4 meV/Å
point 6
DAV:  14    -0.702565284746E+03   -0.53813E-06   -0.87530E-07  4064   0.103E-02
   1 F= -.70256528E+03 E0= -.70256528E+03  d E =-.301701-124
  in kB      -4.01585    -4.28567    -3.70770     0.14340     1.23623    -0.93109
  largest force 11.9 meV/Å
point 7
DAV:  14    -0.702564536954E+03    0.12184E-05   -0.38951E-06  5264   0.165E-02
   1 F= -.70256454E+03 E0= -.70256454E+03  d E =-.192664-125
  in kB      -3.94641    -4.33680    -3.46199     0.13134     1.22374    -0.87022
  largest force 36.3 meV/Å
point 8
DAV:  14    -0.702565326877E+03   -0.13117E-05   -0.62288E-06  5392   0.177E-02
   1 F= -.70256533E+03 E0= -.70256533E+03  d E =-.107771-123
  in kB      -3.84980    -4.16029    -3.50244     0.13195     1.22096    -0.94619
  largest force 18.8 meV/Å
point 9
DAV:  14    -0.702565046887E+03   -0.21709E-06   -0.22852E-06  4240   0.113E-02
   1 F= -.70256505E+03 E0= -.70256505E+03  d E =-.134564-123
  in kB      -3.94828    -4.32631    -3.53969     0.12112     1.20638    -0.94409
  largest force 25.3 meV/Å
point 10
DAV:  14    -0.702565295698E+03   -0.17688E-06   -0.60730E-07  4072   0.102E-02
   1 F= -.70256530E+03 E0= -.70256530E+03  d E =-.689024-124
  in kB      -3.98854    -4.30883    -3.62933     0.13340     1.23398    -0.92629
  largest force 4.3 meV/Å
point 11
DAV:  14    -0.702565296683E+03   -0.11249E-07   -0.43589E-08  3840   0.141E-03
   1 F= -.70256530E+03 E0= -.70256530E+03  d E =-.810063-124
  in kB      -3.98315    -4.30320    -3.62344     0.13340     1.23365    -0.92658
  largest force 4.8 meV/Å
```

The last point's cell, positions and forces are:

```
  volume of cell :      771.77
      direct lattice vectors                 reciprocal lattice vectors
     7.416200400 -0.002961600  0.013487900     0.134825385  0.058823673  0.020917764
    -3.639802100  8.352678200 -0.028563800    -0.000009357  0.119825571  0.031455621
    -0.506397900 -3.273257300 12.468842600    -0.000145866  0.000210867  0.080249337

 POSITION                                       TOTAL-FORCE (eV/Angst)
 -----------------------------------------------------------------------------------
      2.76489      0.90882      8.06491        -0.000538     -0.000260     -0.000462
      5.09126     -0.11844      1.78113        -0.000131     -0.000102      0.000957
      4.13621      7.03086      1.14659        -0.000960     -0.000020     -0.000341
     -0.82712      2.50396      7.40513        -0.000412      0.000893     -0.000140
      1.35555      3.22679      9.17204         0.000274      0.000274     -0.000370
      2.56908      6.02389      3.28708        -0.000000      0.000225     -0.000613
      2.29658      1.23070      5.06726        -0.000418     -0.000290     -0.000135
     -0.20393      2.22640     11.32695        -0.000737     -0.000027     -0.000035
      2.48966      1.02587     10.70991        -0.000419      0.000342      0.000059
      4.81188      0.01430      4.42713         0.000424     -0.000041      0.000273
     -2.40021      4.93988      2.83556         0.000026     -0.000264     -0.000054
      5.08098      1.53015      9.61829         0.000166      0.000401     -0.000265
      1.50748     -1.91298      8.06604        -0.000809     -0.000749      0.000035
      0.21458      5.43975      1.75285        -0.000146     -0.000135      0.000475
      2.97258      4.07908      1.08308         0.001155     -0.001228      0.000258
      5.36935     -0.16783      7.41465         0.000309      0.000203     -0.000324
      0.09178      0.40217      9.18191         0.000266      0.000465     -0.000477
      1.32522      3.26275      3.31938        -0.000248     -0.000115     -0.000507
     -2.69027      6.64848      5.05219        -0.000313      0.000017     -0.000655
      5.79352     -0.62306     11.36415         0.001053      0.000689     -0.000057
      1.21811     -1.77081     10.71843        -0.000050      0.000398      0.000028
     -0.11584      5.56357      4.39791         0.000046      0.000446     -0.000223
      3.79646      2.14902      2.85397         0.000137     -0.000514      0.002015
      3.79914     -1.25140      9.53565         0.000167      0.000433     -0.000315
      4.04971      3.65882      8.03503        -0.000724     -0.000335      0.000479
     -1.05928      2.64182      1.76333        -0.000298     -0.000778      0.000773
      1.77160      1.50615      1.12675         0.001390     -0.000092      0.000419
      0.40424      5.22316      7.39056        -0.000110      0.000339      0.000168
      6.23830     -2.36276      9.13425         0.000729      0.000099      0.000382
      0.09091      0.48696      3.34025         0.000192     -0.000552      0.000451
      3.51470      3.95514      5.03683        -0.000669     -0.000506     -0.000548
      0.95224      5.17516     11.36148         0.001586     -0.000823      0.000515
      3.71127      3.82340     10.68281         0.000260     -0.000616     -0.000003
     -1.35769      2.80588      4.41839         0.000071      0.000712      0.000630
      2.49536     -0.62769      2.91984         0.000204     -0.000444      0.000452
     -1.09125      4.29799      9.59220         0.000422      0.000630      0.000570
      3.16291     -0.94630      6.26035         0.000063      0.000071     -0.000005
     -0.47254      2.35479      9.38680         0.000028     -0.000230     -0.000209
     -3.00479      6.88369      3.07107        -0.000037     -0.000023     -0.000529
      3.19992      2.37232      9.35047        -0.000006      0.000423      0.000141
      0.72960      6.87323      3.09546        -0.000379     -0.000094      0.000213
      5.65580     -0.42578      9.40883        -0.000328     -0.000063      0.000215
      3.16193      4.09081      3.04140        -0.000329      0.000676      0.000620
      1.94370     -0.41469      9.38964         0.000256     -0.000137      0.000495
     -0.52419      4.09556      3.09533         0.000314      0.000316     -0.000082
      0.75887      5.15946      9.39746         0.000336     -0.000305      0.000002
      1.92841      1.33193      3.07709        -0.000151      0.000095     -0.000135
     -2.96618      5.16089      9.32503        -0.000270      0.000014     -0.000445
      5.65438      1.29863      3.14036         0.001519      0.000076      0.001086
     -1.76160      4.55657      6.22598         0.002541     -0.002468     -0.001921
      4.15432      2.02881      0.19488        -0.003478      0.001063     -0.003136
      0.45552      0.17327     12.40494        -0.001712     -0.001389      0.000542
      4.44313      1.91396      6.23312         0.001697      0.000179      0.000474
     -0.26370      0.70566      0.01906        -0.002694     -0.000322      0.002530
      2.21381      6.26436      0.00413         0.002775      0.002218     -0.000160
      0.72571      1.86247      6.22656        -0.000346      0.000235     -0.000286
     -0.54753     -0.93615      6.24471         0.000055     -0.000136     -0.000393
      1.96780      4.59775      6.22307        -0.000489     -0.000083     -0.000267
     -1.34820      4.46626     12.42404         0.000085      0.001375     -0.001009
      4.74419      1.51683     12.45111        -0.001345     -0.000168     -0.001160
 -----------------------------------------------------------------------------------
    total drift:                               -0.010110      0.000196      0.017391
```

Strain 5 is ε₅ = 1.5%.

```
point 1
DAV:  10    -0.702549995458E+03   -0.63893E-06   -0.23284E-05  6768   0.863E-02
   1 F= -.70255000E+03 E0= -.70255000E+03  d E =-.986202E-14
  in kB      -2.73666    -3.74162    -2.85322    -0.43817     0.57803    -5.29900
  largest force 124.0 meV/Å
point 2
DAV:  14    -0.702558333758E+03    0.26260E-05   -0.21989E-06  4320   0.144E-02
   1 F= -.70255833E+03 E0= -.70255833E+03  d E =-.411468-114
  in kB      -4.53193    -4.15292    -3.30756     0.03611     0.60036    -2.74268
  largest force 14.1 meV/Å
point 3
DAV:  13    -0.702558747987E+03   -0.13440E-05   -0.15582E-06  4136   0.164E-02
   1 F= -.70255875E+03 E0= -.70255875E+03  d E =-.970735-102
  in kB      -4.82197    -4.50659    -3.65285    -0.00942     0.78384    -2.82816
  largest force 7.2 meV/Å
point 4
DAV:   9    -0.702558730933E+03   -0.23714E-06   -0.18905E-05  7624   0.237E-02
   1 F= -.70255873E+03 E0= -.70255873E+03  d E =-.125748E-98
  in kB      -4.63463    -4.42998    -3.60431    -0.04165     0.82092    -2.92624
  largest force 14.0 meV/Å
point 5
DAV:  14    -0.702558705076E+03   -0.77081E-07   -0.70594E-07  4000   0.684E-03
   1 F= -.70255871E+03 E0= -.70255871E+03  d E =-.449875E-97
  in kB      -4.64517    -4.46740    -3.69477    -0.05263     0.81662    -2.94735
  largest force 6.1 meV/Å
point 6
DAV:  14    -0.702558734815E+03   -0.51336E-06   -0.76536E-07  4032   0.758E-03
   1 F= -.70255873E+03 E0= -.70255873E+03  d E =-.316583E-97
  in kB      -4.76936    -4.50385    -3.69983    -0.02090     0.77892    -2.86124
  largest force 12.3 meV/Å
point 7
DAV:  14    -0.702558731098E+03   -0.18871E-06   -0.90967E-07  4048   0.854E-03
   1 F= -.70255873E+03 E0= -.70255873E+03  d E =-.934201E-98
  in kB      -4.79081    -4.48945    -3.64007    -0.00643     0.75001    -2.81402
  largest force 8.5 meV/Å
point 8
DAV:  14    -0.702558745222E+03   -0.28619E-06   -0.70554E-07  4056   0.659E-03
   1 F= -.70255875E+03 E0= -.70255875E+03  d E =-.144977E-96
  in kB      -4.72969    -4.52919    -3.67146    -0.04839     0.80036    -2.90121
  largest force 12.5 meV/Å
point 9
DAV:  14    -0.702558648671E+03   -0.24658E-06   -0.14762E-06  4080   0.110E-02
   1 F= -.70255865E+03 E0= -.70255865E+03  d E =-.296418E-95
  in kB      -4.59472    -4.46103    -3.66823    -0.06941     0.84134    -2.98119
  largest force 10.0 meV/Å
point 10
DAV:  14    -0.702558697767E+03   -0.24220E-06   -0.56821E-07  4056   0.854E-03
   1 F= -.70255870E+03 E0= -.70255870E+03  d E =-.285800E-96
  in kB      -4.74472    -4.50875    -3.72970    -0.02947     0.78897    -2.88242
  largest force 6.2 meV/Å
point 11
DAV:  14    -0.702558742646E+03   -0.13858E-06   -0.57316E-07  4008   0.617E-03
   1 F= -.70255874E+03 E0= -.70255874E+03  d E =-.752094E-97
  in kB      -4.74660    -4.46989    -3.67959    -0.00926     0.76248    -2.84782
  largest force 6.7 meV/Å
point 12
DAV:  14    -0.702558721693E+03   -0.19322E-06   -0.78992E-07  3840   0.533E-03
   1 F= -.70255872E+03 E0= -.70255872E+03  d E =-.280973E-96
  in kB      -4.70511    -4.47170    -3.71369    -0.02026     0.79162    -2.87767
  largest force 9.3 meV/Å
point 13
DAV:  14    -0.702558704738E+03    0.13631E-05   -0.13196E-06  4504   0.176E-02
   1 F= -.70255870E+03 E0= -.70255870E+03  d E =-.225842E-34
  in kB      -4.56620    -4.38491    -3.61241    -0.05052     0.81671    -2.94717
  largest force 6.0 meV/Å
point 14
DAV:  14    -0.702558738732E+03   -0.23769E-06   -0.75748E-07  4080   0.705E-03
   1 F= -.70255874E+03 E0= -.70255874E+03  d E =-.114518E-15
  in kB      -4.76373    -4.51441    -3.71514    -0.02838     0.77657    -2.84130
  largest force 8.7 meV/Å
point 15
DAV:  14    -0.702558702134E+03   -0.15913E-06   -0.78255E-07  4064   0.803E-03
   1 F= -.70255870E+03 E0= -.70255870E+03  d E =-.297932-128
  in kB      -4.78306    -4.50849    -3.75584    -0.01350     0.76570    -2.83128
  largest force 4.4 meV/Å
point 16
DAV:  14    -0.702558704395E+03   -0.34837E-07   -0.25026E-08  3840   0.126E-03
   1 F= -.70255870E+03 E0= -.70255870E+03  d E =-.115929-117
  in kB      -4.77839    -4.50340    -3.75041    -0.01338     0.76550    -2.83112
  largest force 3.0 meV/Å
```

The last point's cell, positions and forces are:

```
  volume of cell :      771.77
      direct lattice vectors                 reciprocal lattice vectors
     7.416301400 -0.002860600  0.069087900     0.134679387  0.058666790  0.019466492
    -3.639546500  8.352933800  0.006784700    -0.000238547  0.119589654  0.030558719
    -0.413060500 -3.179919900 12.441195200    -0.000747766 -0.000391003  0.080253364

 POSITION                                       TOTAL-FORCE (eV/Angst)
 -----------------------------------------------------------------------------------
      2.83735      0.97569      8.09113        -0.000518     -0.000486     -0.001021
      5.12568     -0.07174      1.80897        -0.000433      0.001066      0.002492
      4.16053      7.05845      1.23566         0.000444     -0.000331      0.001122
     -0.77029      2.56765      7.42402         0.001941     -0.000697     -0.001584
      1.42311      3.28255      9.19588        -0.000224     -0.000334     -0.001232
      2.60131      6.05824      3.36959         0.000157      0.000010      0.001476
      2.33216      1.26143      5.08235        -0.001643      0.000658      0.000937
     -0.12990      2.28870     11.34340        -0.000839      0.000272     -0.001594
      2.55177      1.06918     10.73841         0.000656     -0.000106     -0.002029
      4.84768      0.04315      4.45361         0.000401      0.000255      0.001078
     -2.36689      4.97188      2.85043        -0.000570      0.000079      0.001199
      5.14281      1.58948      9.67312         0.000182     -0.000237     -0.001548
      1.56919     -1.84120      8.07195        -0.000076      0.000150     -0.000944
      0.25264      5.49008      1.79964        -0.000811      0.000707      0.001545
      2.95605      4.13912      1.14486         0.000434      0.000187      0.001449
      5.41717     -0.10789      7.45801         0.001473     -0.000903     -0.001683
      0.14913      0.46281      9.19056         0.000320     -0.000263     -0.001640
      1.35507      3.28951      3.36017         0.000226      0.000085      0.001479
     -2.64864      6.68010      5.08428        -0.001481      0.001197      0.001696
      5.83267     -0.55949     11.41391        -0.000184      0.000377     -0.001325
      1.25708     -1.71612     10.71909         0.000677     -0.001158     -0.002228
     -0.09003      5.58964      4.44404         0.000352      0.000122      0.001309
      3.83160      2.19037      2.87755         0.000289      0.000173      0.002427
      3.85346     -1.19948      9.57586         0.000112     -0.000324     -0.000608
      4.11837      3.73198      8.09582        -0.000379     -0.000175     -0.000887
     -1.00057      2.68943      1.77266        -0.000755      0.000323      0.002397
      1.82421      1.53476      1.13730         0.000336     -0.000936      0.001731
      0.46276      5.28752      7.44141         0.001703     -0.000061     -0.001625
      6.30116     -2.29467      9.15982         0.000347     -0.000252     -0.001477
      0.12392      0.51870      3.33394        -0.000063      0.000437      0.001427
      3.55294      3.97924      5.08914        -0.001669      0.000832      0.001506
      1.05735      5.21464     11.39992        -0.000753     -0.000343     -0.001503
      3.76876      3.86969     10.74287         0.000923     -0.000703     -0.001775
     -1.33137      2.82680      4.42481         0.000393      0.000164      0.000858
      2.53086     -0.59394      2.93187        -0.000416      0.000858      0.000939
     -1.02844      4.35837      9.62834         0.000236     -0.000354     -0.001312
      3.20928     -0.89843      6.27462        -0.000170      0.000123      0.000327
     -0.40779      2.41596      9.40508        -0.002021      0.000103     -0.001305
     -2.97034      6.91537      3.10311        -0.000743     -0.000102     -0.000524
      3.26506      2.43118      9.39495        -0.000339      0.000895     -0.001057
      0.76813      6.91006      3.15248         0.000491     -0.000682     -0.000015
      5.70896     -0.36624      9.45362        -0.000496      0.000390      0.000076
      3.19010      4.12692      3.09583        -0.000805      0.000337     -0.000527
      2.00253     -0.35370      9.40274         0.000226      0.000648      0.001180
     -0.48696      4.13151      3.12362         0.000623     -0.000122     -0.000219
      0.82662      5.21397      9.44341         0.000531      0.000199      0.000590
      1.96246      1.36496      3.09229        -0.000024     -0.000111      0.000323
     -2.90729      5.22141      9.34789         0.000121      0.000466     -0.002932
      5.68705      1.33681      3.17784         0.000576     -0.002306      0.001768
     -1.70959      4.59955      6.24089         0.000074      0.000312      0.000641
      4.13143      2.03649      0.20642         0.001201     -0.000758      0.000195
      0.53612      0.26147     12.41343        -0.001525      0.000244      0.000488
      4.48960      1.95994      6.28519         0.000095      0.000438      0.001136
     -0.26288      0.71177      0.03398         0.000707     -0.000560     -0.000278
      2.21926      6.26863      0.06175        -0.000679     -0.000790     -0.000738
      0.77128      1.90775      6.24309        -0.000084      0.000507      0.000097
     -0.50270     -0.89004      6.23696         0.000328      0.000298     -0.000132
      2.01629      4.64238      6.27468         0.000412      0.000246     -0.000228
     -1.24390      4.54971     12.45412         0.000425     -0.000168      0.000007
      4.82902      1.61229     12.50435         0.000287      0.000107      0.000079
 -----------------------------------------------------------------------------------
    total drift:                                0.002592      0.005259     -0.004330
```

Strain 5 reversed is ε₅ = −1.5%.

```
point 1
DAV:  10    -0.702551403638E+03    0.26077E-05   -0.18393E-05  6696   0.810E-02
   1 F= -.70255140E+03 E0= -.70255140E+03  d E =-.126598E-41
  in kB      -5.81781    -4.90863    -5.62873     0.46506    -0.71177     5.06679
  largest force 112.0 meV/Å
point 2
DAV:  15    -0.702559817390E+03   -0.79144E-06   -0.16128E-06  4272   0.191E-02
   1 F= -.70255982E+03 E0= -.70255982E+03  d E =-.590240-119
  in kB      -2.83191    -3.33808    -3.90948    -0.05451    -0.74841     2.52783
  largest force 18.9 meV/Å
point 3
DAV:  13    -0.702560046367E+03   -0.10087E-05   -0.10935E-06  4080   0.120E-02
   1 F= -.70256005E+03 E0= -.70256005E+03  d E =-.138976-103
  in kB      -3.10048    -3.49456    -4.13379     0.00831    -0.95369     2.48439
  largest force 10.7 meV/Å
point 4
DAV:  12    -0.702559651741E+03   -0.28818E-05   -0.34389E-06  4472   0.211E-02
   1 F= -.70255965E+03 E0= -.70255965E+03  d E =-.243903-108
  in kB      -3.39917    -3.58610    -4.22417     0.08888    -1.10654     2.61823
  largest force 25.2 meV/Å
point 5
DAV:  14    -0.702560118027E+03    0.30680E-06   -0.50296E-07  4080   0.743E-03
   1 F= -.70256012E+03 E0= -.70256012E+03  d E =-.422732-104
  in kB      -3.26086    -3.57726    -4.21158     0.02944    -0.94468     2.59560
  largest force 4.6 meV/Å
point 6
DAV:  14    -0.702560045987E+03   -0.70315E-06   -0.10930E-06  4080   0.867E-03
   1 F= -.70256005E+03 E0= -.70256005E+03  d E =-.663924-106
  in kB      -3.39050    -3.65379    -4.22898     0.03587    -0.96149     2.75536
  largest force 8.1 meV/Å
point 7
DAV:  14    -0.702560136742E+03   -0.47042E-06   -0.85406E-07  4008   0.740E-03
   1 F= -.70256014E+03 E0= -.70256014E+03  d E =-.417929-104
  in kB      -3.23617    -3.56626    -4.15999     0.01769    -0.93468     2.62771
  largest force 14.0 meV/Å
point 8
DAV:  14    -0.702560080414E+03   -0.39426E-06   -0.87823E-07  4048   0.903E-03
   1 F= -.70256008E+03 E0= -.70256008E+03  d E =-.135038-103
  in kB      -3.15757    -3.52779    -4.07211    -0.00159    -0.91532     2.54818
  largest force 12.3 meV/Å
point 9
DAV:  14    -0.702560139324E+03   -0.37534E-06   -0.72550E-07  4000   0.797E-03
   1 F= -.70256014E+03 E0= -.70256014E+03  d E =-.140781-104
  in kB      -3.28815    -3.60777    -4.18974     0.01215    -0.91746     2.67865
  largest force 4.7 meV/Å
point 10
DAV:  14    -0.702560140971E+03   -0.72469E-08   -0.65778E-08  3840   0.157E-03
   1 F= -.70256014E+03 E0= -.70256014E+03  d E =-.143215-104
  in kB      -3.27000    -3.58942    -4.17179     0.01236    -0.91744     2.67923
  largest force 2.4 meV/Å
```

The last point's cell, positions and forces are:

```
  volume of cell :      771.77
      direct lattice vectors                 reciprocal lattice vectors
     7.416099400 -0.002860600 -0.042155100     0.134986553  0.058666790  0.021488985
    -3.640057700  8.352933800  0.061381700     0.000219832  0.119589654  0.030558578
    -0.599735300 -3.179919900 12.448791200     0.000456018 -0.000391003  0.080251176

 POSITION                                       TOTAL-FORCE (eV/Angst)
 -----------------------------------------------------------------------------------
      2.70564      0.97815      8.04216        -0.000344      0.000258     -0.000400
      5.05838     -0.07370      1.74755        -0.000443      0.000678      0.001149
      4.13507      7.04763      1.16582        -0.000449     -0.000160      0.000140
     -0.87116      2.55856      7.42230         0.000665     -0.000403     -0.000580
      1.28985      3.28760      9.20055        -0.000332      0.000195      0.000335
      2.54244      6.05456      3.29871        -0.000086      0.000573     -0.000025
      2.24744      1.27115      5.07049        -0.000145      0.000482      0.000699
     -0.29307      2.30379     11.35157        -0.000061      0.000334     -0.000085
      2.43323      1.07303     10.69131         0.000808     -0.000083     -0.000386
      4.78097      0.03443      4.39574        -0.000146     -0.000337      0.000301
     -2.42874      4.96815      2.90693        -0.000209      0.000341      0.000368
      5.01517      1.59471      9.57537        -0.000173      0.000028     -0.000471
      1.43993     -1.84441      8.03655        -0.000701     -0.000315     -0.000396
      0.17972      5.47834      1.79841        -0.000143     -0.000092     -0.000049
      2.95878      4.10725      1.08886         0.000373      0.000202      0.000590
      5.32852     -0.10551      7.36036         0.001118     -0.000195     -0.000529
      0.02504      0.46898      9.20468        -0.000172      0.000249     -0.000032
      1.29677      3.28883      3.31690         0.000233     -0.000037     -0.000051
     -2.73927      6.68297      5.13491        -0.000241      0.000548      0.000798
      5.68695     -0.53886     11.32066         0.000519      0.000258     -0.000261
      1.16120     -1.70836     10.69156         0.000603     -0.000713     -0.000029
     -0.14774      5.59073      4.44558         0.000021     -0.000212     -0.000009
      3.76799      2.18247      2.86865         0.000164      0.000102      0.000396
      3.73548     -1.19165      9.45987         0.000499      0.000184     -0.001962
      3.98767      3.72825      8.03092        -0.000354     -0.000086      0.000052
     -1.09395      2.67270      1.79828        -0.000586     -0.000389      0.000261
      1.78010      1.51427      1.11975        -0.000349     -0.000086      0.000543
      0.35815      5.26832      7.41872         0.000823     -0.000668     -0.000780
      6.17282     -2.29335      9.08399        -0.000202     -0.000036      0.000212
      0.06524      0.51370      3.32983         0.000191      0.000221      0.000462
      3.46253      3.99654      5.04833        -0.000438      0.000395      0.000574
      0.86809      5.24616     11.39286        -0.000266     -0.000017      0.000056
      3.65004      3.88142     10.68035         0.000114      0.000104      0.000447
     -1.38719      2.83447      4.45718         0.000479      0.000748      0.000685
      2.46750     -0.59733      2.91694         0.000030      0.000547      0.000116
     -1.15630      4.36304      9.61891         0.000328      0.000093     -0.000404
      3.11924     -0.90244      6.23106        -0.000049      0.000030     -0.000028
     -0.54260      2.42216      9.40806         0.000150      0.000084     -0.000097
     -3.02768      6.90993      3.14969        -0.000374     -0.000218      0.000010
      3.13482      2.43733      9.34093         0.000349      0.000278      0.000600
      0.70157      6.90244      3.14541        -0.000886     -0.001327     -0.000034
      5.58581     -0.35841      9.36039         0.000165     -0.000519     -0.000563
      3.13434      4.12121      3.04756        -0.001163     -0.000153     -0.000181
      1.88098     -0.35068      9.35638         0.000011     -0.000428      0.001178
     -0.55122      4.12421      3.13433        -0.000130     -0.000832     -0.001663
      0.69388      5.22111      9.42904         0.000955     -0.000324      0.000031
      1.90500      1.35996      3.07600        -0.000882     -0.000045     -0.000615
     -3.03307      5.22674      9.38343        -0.000140     -0.000135      0.000502
      5.62618      1.32826      3.12537         0.000046      0.000263      0.000666
     -1.80789      4.60072      6.26964         0.001070     -0.000525     -0.000500
      4.14319      2.03184      0.18113        -0.001264      0.000648     -0.000166
      0.37918      0.24851     12.36582        -0.001805     -0.000358      0.000748
      4.39076      1.96567      6.22130         0.001264     -0.000061     -0.000100
     -0.27884      0.71861      0.05217         0.001530     -0.000488     -0.001792
      2.21211      6.26984      0.03915         0.000185      0.000878     -0.000019
      0.67820      1.90816      6.23598         0.000239      0.000043     -0.000061
     -0.59275     -0.88821      6.24172         0.000128      0.000174      0.000178
      1.91871      4.64277      6.24227        -0.000015      0.000277      0.000161
     -1.44185      4.55905     12.46523        -0.000129     -0.000108     -0.000129
      4.65300      1.60856     12.43042        -0.000383      0.000134      0.000141
 -----------------------------------------------------------------------------------
    total drift:                               -0.002929     -0.006420      0.032044
```

Strain 6 is ε₆ = 1.5%.

```
point 1
DAV:  15    -0.702548711421E+03   -0.68040E-06   -0.86328E-07  4416   0.166E-02
   1 F= -.70254871E+03 E0= -.70254871E+03  d E =-.444039E-14
  in kB      -2.87140    -5.06255    -4.01067    -5.69025     0.23944    -0.55938
  largest force 94.6 meV/Å
point 2
DAV:  11    -0.702553304885E+03   -0.29237E-05   -0.10150E-05  6224   0.366E-02
   1 F= -.70255330E+03 E0= -.70255330E+03  d E =-.858012E-15
  in kB      -2.77357    -4.61306    -2.94752    -4.49388    -0.32501    -0.04775
  largest force 16.9 meV/Å
point 3
DAV:  14    -0.702552690536E+03   -0.13052E-05   -0.46006E-06  5456   0.201E-02
   1 F= -.70255269E+03 E0= -.70255269E+03  d E =-.176953E-13
  in kB      -3.10279    -5.01637    -2.96927    -4.34927    -0.38882    -0.04227
  largest force 33.4 meV/Å
point 4
DAV:  12    -0.702553286943E+03    0.97512E-07   -0.91087E-06  5840   0.374E-02
   1 F= -.70255329E+03 E0= -.70255329E+03  d E =-.122238E-11
  in kB      -3.37330    -5.28593    -3.50526    -4.52608    -0.28646    -0.13040
  largest force 8.1 meV/Å
point 5
DAV:  14    -0.702552945008E+03    0.81678E-06   -0.14089E-06  4136   0.121E-02
   1 F= -.70255295E+03 E0= -.70255295E+03  d E =-.121468E-10
  in kB      -3.03638    -5.09501    -3.15911    -4.53055    -0.26813    -0.20195
  largest force 21.4 meV/Å
point 6
DAV:  14    -0.702553251298E+03    0.17363E-06   -0.81874E-07  4080   0.749E-03
   1 F= -.70255325E+03 E0= -.70255325E+03  d E =-.929962E-11
  in kB      -3.17199    -5.12951    -3.31467    -4.51181    -0.29351    -0.13817
  largest force 16.9 meV/Å
point 7
DAV:  14    -0.702553190207E+03   -0.33356E-06   -0.76507E-07  4056   0.841E-03
   1 F= -.70255319E+03 E0= -.70255319E+03  d E =-.122261-129
  in kB      -3.16562    -5.14100    -3.37379    -4.50803    -0.26543    -0.12284
  largest force 5.5 meV/Å
point 8
DAV:  14    -0.702553303277E+03   -0.26704E-06   -0.86256E-07  3984   0.814E-03
   1 F= -.70255330E+03 E0= -.70255330E+03  d E =-.975684-129
  in kB      -3.21543    -5.16297    -3.41384    -4.51522    -0.28755    -0.12089
  largest force 4.8 meV/Å
point 9
DAV:  14    -0.702553302621E+03   -0.42508E-06   -0.72570E-07  3960   0.723E-03
   1 F= -.70255330E+03 E0= -.70255330E+03  d E =-.917887-128
  in kB      -3.20318    -5.14722    -3.40958    -4.51455    -0.26178    -0.09278
  largest force 7.0 meV/Å
point 10
DAV:  14    -0.702553317339E+03   -0.95024E-08   -0.56793E-07  3840   0.505E-03
   1 F= -.70255332E+03 E0= -.70255332E+03  d E =-.896848-127
  in kB      -3.17376    -5.11726    -3.38253    -4.51555    -0.27754    -0.09846
  largest force 4.4 meV/Å
point 11
DAV:  14    -0.702553318917E+03   -0.44121E-07   -0.27142E-08  3840   0.121E-03
   1 F= -.70255332E+03 E0= -.70255332E+03  d E =-.818327-126
  in kB      -3.20570    -5.14949    -3.41533    -4.51541    -0.27780    -0.09866
  largest force 2.2 meV/Å
```

The last point's cell, positions and forces are:

```
  volume of cell :      771.77
      direct lattice vectors                 reciprocal lattice vectors
     7.416178900  0.052760900  0.013466400     0.134392945  0.057658843  0.020476587
    -3.577155100  8.325635300  0.034083200    -0.000906330  0.119596451  0.030556930
    -0.530247300 -3.183717900 12.444993200    -0.000142941 -0.000389931  0.080247756

 POSITION                                       TOTAL-FORCE (eV/Angst)
 -----------------------------------------------------------------------------------
      2.77580      0.99542      8.07387        -0.000064      0.000707     -0.000085
      5.08821     -0.03414      1.77974        -0.000514     -0.000720     -0.000154
      4.19745      7.09338      1.20202         0.000455     -0.000290     -0.000213
     -0.80922      2.55233      7.42737         0.000476      0.000392      0.000367
      1.37382      3.28523      9.19917         0.000712      0.000891      0.000347
      2.62278      6.08514      3.33579        -0.000169     -0.000787      0.000488
      2.30626      1.29162      5.07462        -0.000185      0.000131     -0.000272
     -0.19244      2.28539     11.34781         0.000308      0.000504      0.000277
      2.50320      1.08891     10.71602         0.001196      0.000741     -0.000338
      4.81272      0.07742      4.42082        -0.000358     -0.000245     -0.000337
     -2.36459      4.95335      2.87375        -0.000134     -0.000545      0.000214
      5.09387      1.62913      9.62864         0.000532      0.000683      0.000194
      1.49396     -1.83295      8.05833        -0.000085      0.000455     -0.000099
      0.25936      5.48551      1.80092        -0.000690     -0.001316      0.000605
      2.99293      4.14862      1.11331        -0.000434      0.000280      0.000420
      5.36330     -0.06697      7.41012         0.000358      0.000537      0.000020
      0.08315      0.45727      9.19336         0.000075      0.000472     -0.000025
      1.35723      3.30952      3.34003        -0.000314     -0.000589     -0.000098
     -2.63489      6.66444      5.10741        -0.000208     -0.000063      0.000419
      5.75389     -0.51632     11.36389        -0.000978      0.000069      0.000041
      1.19300     -1.70415     10.70375         0.000126     -0.000293     -0.000114
     -0.07729      5.59148      4.44023        -0.000136     -0.000598      0.000504
      3.81313      2.21589      2.87303        -0.000026     -0.000429     -0.001231
      3.78922     -1.16830      9.51858         0.000317      0.000339     -0.001862
      4.08352      3.75637      8.06622         0.000338      0.000605      0.000119
     -1.02552      2.67285      1.78704         0.000135      0.000303     -0.000119
      1.81745      1.54667      1.13065        -0.000484     -0.000224      0.000330
      0.44394      5.27129      7.43329         0.000406     -0.000153     -0.000393
      6.21424     -2.25730      9.11452         0.000292      0.000467      0.000420
      0.10468      0.52665      3.33816        -0.000203     -0.000385      0.000267
      3.54574      4.02142      5.06404         0.000098     -0.000404     -0.000164
      0.99842      5.23327     11.39837         0.000276      0.000345     -0.000497
      3.73631      3.90494     10.70716        -0.000104      0.000749      0.000642
     -1.33887      2.82303      4.43615        -0.000640     -0.001064     -0.000227
      2.48967     -0.57637      2.92174        -0.000044     -0.000523      0.000329
     -1.05586      4.35248      9.62854         0.000298      0.000339     -0.000301
      3.15754     -0.87639      6.25528         0.000097      0.000168      0.000195
     -0.45976      2.41049      9.40878         0.000035      0.000092      0.000160
     -2.94827      6.89587      3.12652         0.000096     -0.000151      0.000048
      3.21944      2.45696      9.36738        -0.000124     -0.000092     -0.000003
      0.78302      6.91282      3.14903        -0.000054      0.000104      0.000130
      5.64327     -0.32567      9.40531        -0.000007     -0.000085      0.000088
      3.19320      4.15299      3.06844         0.000031     -0.000071      0.000016
      1.93875     -0.33784      9.38601        -0.000199     -0.000670      0.000049
     -0.49086      4.12548      3.12882         0.000069      0.000023     -0.000017
      0.80026      5.21794      9.43768         0.000017     -0.000076      0.000025
      1.94554      1.38188      3.08442        -0.000003      0.000038     -0.000076
     -2.92742      5.20051      9.36315         0.000119     -0.000703      0.000061
      5.66525      1.37525      3.14900        -0.000067      0.000202      0.000104
     -1.72326      4.58751      6.25572         0.000224     -0.000066      0.000810
      4.15547      2.06356      0.19329        -0.001188      0.000550     -0.001180
      0.45348      0.25866     12.39875        -0.001561      0.000084      0.001523
      4.45513      1.99698      6.24964         0.000847     -0.000311     -0.000074
     -0.25810      0.71199      0.03499         0.000289     -0.000065     -0.000532
      2.26360      6.28548      0.04834         0.000947      0.000379     -0.001043
      0.73924      1.91750      6.24024         0.000062      0.000027     -0.000031
     -0.55379     -0.89157      6.23893        -0.000057      0.000002      0.000293
      2.00275      4.65373      6.25826        -0.000004      0.000241      0.000259
     -1.30663      4.54185     12.46176        -0.000001      0.000106     -0.000093
      4.75253      1.64717     12.46716        -0.000195     -0.000106     -0.000187
 -----------------------------------------------------------------------------------
    total drift:                               -0.012221      0.000992      0.007400
```

Strain 6 reversed is ε₆ = −1.5%.

```
point 1
DAV:  10    -0.702549723561E+03    0.26613E-05   -0.25827E-05  6736   0.831E-02
   1 F= -.70254972E+03 E0= -.70254972E+03  d E =-.333944E-17
  in kB      -4.95516    -2.62476    -3.80557     5.65077    -0.42062     0.34048
  largest force 90.2 meV/Å
point 2
DAV:  13    -0.702553530265E+03   -0.13150E-05   -0.25180E-06  4392   0.179E-02
   1 F= -.70255353E+03 E0= -.70255353E+03  d E =-.291975E-99
  in kB      -4.85716    -2.83873    -4.52547     4.40302     0.13463    -0.14396
  largest force 10.4 meV/Å
point 3
DAV:  11    -0.702553534470E+03   -0.23219E-05   -0.30777E-06  4616   0.245E-02
   1 F= -.70255353E+03 E0= -.70255353E+03  d E =-.113534E-99
  in kB      -5.06082    -3.03077    -4.65119     4.45944     0.06541    -0.04630
  largest force 23.7 meV/Å
point 4
DAV:  10    -0.702553402663E+03   -0.18761E-05   -0.17506E-05  5960   0.292E-02
   1 F= -.70255340E+03 E0= -.70255340E+03  d E =-.181066-100
  in kB      -4.76488    -2.64701    -4.38025     4.51473     0.04357     0.03953
  largest force 9.9 meV/Å
point 5
DAV:  14    -0.702553537441E+03   -0.83982E-06   -0.10639E-06  4080   0.113E-02
   1 F= -.70255354E+03 E0= -.70255354E+03  d E =-.885220E-97
  in kB      -4.96625    -2.86954    -4.59607     4.42476     0.11529    -0.05854
  largest force 13.1 meV/Å
point 6
DAV:  14    -0.702553527704E+03   -0.45048E-06   -0.99090E-07  4032   0.901E-03
   1 F= -.70255353E+03 E0= -.70255353E+03  d E =-.933246E-95
  in kB      -4.97792    -2.89273    -4.63292     4.42801     0.09849    -0.06542
  largest force 8.3 meV/Å
point 7
DAV:  14    -0.702553523520E+03   -0.49172E-06   -0.98264E-07  3984   0.868E-03
   1 F= -.70255352E+03 E0= -.70255352E+03  d E =-.250245E-95
  in kB      -5.02508    -2.92931    -4.66034     4.44545     0.08208     0.00331
  largest force 5.5 meV/Å
point 8
DAV:  14    -0.702553563592E+03   -0.28747E-06   -0.10551E-06  3872   0.677E-03
   1 F= -.70255356E+03 E0= -.70255356E+03  d E =-.132453E-93
  in kB      -5.00023    -2.89516    -4.63555     4.42442     0.10171    -0.04972
  largest force 11.4 meV/Å
point 9
DAV:  14    -0.702553542262E+03   -0.66721E-07   -0.62778E-07  3840   0.740E-03
   1 F= -.70255354E+03 E0= -.70255354E+03  d E =-.246343E-92
  in kB      -4.97293    -2.87280    -4.62850     4.42631     0.09605    -0.05022
  largest force 8.7 meV/Å
point 10
DAV:  14    -0.702553557811E+03   -0.79759E-07   -0.63217E-07  3840   0.468E-03
   1 F= -.70255356E+03 E0= -.70255356E+03  d E =-.249931E-92
  in kB      -4.94999    -2.85560    -4.59521     4.43142     0.08478    -0.02448
  largest force 3.1 meV/Å
point 11
DAV:  14    -0.702553558409E+03   -0.31927E-07   -0.25589E-08  3840   0.135E-03
   1 F= -.70255356E+03 E0= -.70255356E+03  d E =-.876256E-92
  in kB      -5.00605    -2.91169    -4.65256     4.43153     0.08497    -0.02451
  largest force 2.4 meV/Å
```

The last point's cell, positions and forces are:

```
  volume of cell :      771.77
      direct lattice vectors                 reciprocal lattice vectors
     7.416221900 -0.058482100  0.013466400     0.135272994  0.059681337  0.020476587
    -3.702449100  8.380232300  0.034083200     0.000887615  0.119596311  0.030556930
    -0.482548500 -3.176121900 12.444993200    -0.000148806 -0.000392119  0.080247756

 POSITION                                       TOTAL-FORCE (eV/Angst)
 -----------------------------------------------------------------------------------
      2.76516      0.95489      8.06270        -0.000273      0.000018      0.000022
      5.09285     -0.11095      1.77478         0.000125      0.000243      0.000342
      4.09586      7.01427      1.20007         0.000461     -0.000450     -0.000160
     -0.83165      2.57230      7.41777        -0.000082     -0.000068      0.000104
      1.33846      3.28283      9.19475         0.000164      0.000187      0.000402
      2.51863      6.02967      3.33494         0.000129     -0.000191     -0.000046
      2.27524      1.24426      5.07744        -0.000499     -0.000284      0.000033
     -0.23229      2.30483     11.34648         0.000294      0.000252      0.000227
      2.48186      1.05606     10.71740         0.000312      0.000172     -0.000395
      4.81633      0.00219      4.42683         0.000162      0.000125      0.000207
     -2.43230      4.98899      2.88340        -0.000421     -0.000381      0.000075
      5.06329      1.55276      9.61893         0.000313      0.000479     -0.000322
      1.51655     -1.85073      8.05193        -0.000354     -0.000198      0.000019
      0.17239      5.48329      1.79700        -0.000020      0.000313     -0.000166
      2.92065      4.09946      1.12228         0.000426     -0.000326      0.000111
      5.38169     -0.14761      7.40816        -0.000004     -0.000131      0.000068
      0.09040      0.47251      9.20126        -0.000108      0.000015      0.000396
      1.29382      3.26975      3.33686        -0.000192     -0.000180     -0.000329
     -2.75257      6.70203      5.11208        -0.000234     -0.000286     -0.000092
      5.76458     -0.58361     11.37100         0.000168      0.000357      0.000092
      1.22109     -1.72382     10.70977         0.000263     -0.000739      0.000042
     -0.16217      5.58910      4.45051         0.000077     -0.000089     -0.000179
      3.78696      2.15954      2.87383        -0.000272     -0.000174      0.000544
      3.79976     -1.22530      9.52119         0.000355      0.000172     -0.000161
      4.02370      3.70264      8.05782        -0.000453      0.000112     -0.000285
     -1.06815      2.69100      1.78034         0.000065      0.000216     -0.000039
      1.79226      1.50321      1.12515         0.000587     -0.000217      0.000034
      0.37656      5.28468      7.42580        -0.000064      0.000166      0.000182
      6.26017     -2.33255      9.12693         0.000100      0.000078      0.000561
      0.08446      0.50814      3.32588         0.000156     -0.000290     -0.000051
      3.47151      3.95792      5.07455        -0.000516     -0.000443      0.000123
      0.93042      5.22172     11.39375         0.000348      0.000179     -0.000142
      3.68335      3.84545     10.71359         0.000069     -0.000248     -0.000086
     -1.37970      2.83780      4.44418         0.000380      0.000515     -0.000034
      2.50700     -0.61381      2.92665        -0.000226     -0.000265      0.000199
     -1.12812      4.36721      9.61826         0.000365      0.000305     -0.000219
      3.16980     -0.92239      6.25208        -0.000048      0.000014      0.000001
     -0.49159      2.42505      9.40382         0.000632      0.000177      0.000320
     -3.05284      6.93137      3.12704         0.000095      0.000043     -0.000094
      3.18047      2.41095      9.36570        -0.000035     -0.000462      0.000266
      0.68315      6.90018      3.14992        -0.000439      0.001154      0.000161
      5.65177     -0.40132      9.40807        -0.000354      0.000293      0.000340
      3.12973      4.09733      3.07693        -0.000228      0.000012     -0.000120
      1.94415     -0.36740      9.38362        -0.000376     -0.000462      0.000047
     -0.54901      4.13074      3.12918        -0.000754      0.000703     -0.000727
      0.72156      5.21521      9.43336         0.000406      0.000050      0.000043
      1.92213      1.34402      3.08242        -0.000004      0.000033     -0.000193
     -3.01107      5.24729      9.36486         0.000363     -0.000786      0.000292
      5.64832      1.29061      3.14824         0.000284      0.001443      0.000255
     -1.79223      4.61344      6.25438         0.000773      0.000206     -0.000168
      4.13162      2.00018      0.20501         0.000789     -0.000352      0.001186
      0.44850      0.25592     12.40075         0.000152     -0.000917     -0.002166
      4.42676      1.92852      6.25408         0.001164     -0.000083      0.000322
     -0.26886      0.71309      0.03275        -0.001005      0.000273      0.000032
      2.16728      6.25058      0.05166        -0.001017      0.000518     -0.000716
      0.71224      1.90026      6.23840        -0.000807     -0.000535      0.000060
     -0.54132     -0.88498      6.24002        -0.000238     -0.000117      0.000062
      1.93295      4.63299      6.25881        -0.000721     -0.000364     -0.000182
     -1.37617      4.56553     12.45563         0.000060      0.000129     -0.000021
      4.72241      1.57574     12.46436        -0.000294      0.000087     -0.000076
 -----------------------------------------------------------------------------------
    total drift:                                0.002845      0.002275      0.006141
```

### From the stresses to their changes

With a finite basis, VASP's normal stresses carry an offset, which its energies don't, and which falls as one over the volume. It can be read from any strain that changes the volume, provided that both its cells settled and stayed in the same state. Between the two signs, Simpson's rule gives the work per volume as (σ₊ + 4σ₀ + σ₋)·ε/3, and the excess of that over the rise in energy per volume, divided by the change in relative volume, is the offset.

| strain | work (MPa) | rise in energy (MPa) | change in relative volume | offset (GPa) |
| --- | --- | --- | --- | --- |
| 1 | 8.05 | 0.24 | 0.020 | 0.390 |
| 2 | 8.10 | 0.34 | 0.020 | 0.388 |
| 3 | 7.93 | -0.33 | 0.020 | 0.413 |

Their median, 0.390 GPa, times the unstrained volume over the cell's own, is taken off every normal stress from here on. The values span 0.025 GPa. That leaves the unstrained cell with a stress of 0.027 0.024 0.018 0.008 0.008 0.001 GPa.

Strain 1. Less the offset, the relaxed stress is 1.307 0.784 0.575 0.006 0.053 -0.054 GPa, and the opposite strain's -1.341 -0.781 -0.582 0.006 -0.046 0.063. Half their difference is 1.324 0.782 0.578 0.000 0.049 -0.058 GPa. From the first points, with the atoms clamped, it is 1.595 0.875 0.727 0.034 -0.091 -0.077 GPa. The atoms relaxed away from where the strain put them. Taking half the difference between the two signs, the root mean square and the largest shift of each element are, in mÅ: F 10.4 and 17.8; K 1.3 and 1.3; Zn 5.0 and 9.9; Ag 19.7 and 44.7; Au 2.0 and 2.6; Tl 9.1 and 9.1.

Strain 2. Less the offset, the relaxed stress is 0.788 1.366 0.526 -0.010 0.034 0.076 GPa, and the opposite strain's -0.785 -1.373 -0.528 0.031 -0.022 -0.075. Half their difference is 0.787 1.370 0.527 -0.020 0.028 0.076 GPa. From the first points, with the atoms clamped, it is 0.861 1.577 0.712 0.027 -0.028 0.074 GPa. The atoms relaxed away from where the strain put them. Taking half the difference between the two signs, the root mean square and the largest shift of each element are, in mÅ: F 9.0 and 14.1; K 1.2 and 1.2; Zn 4.3 and 7.1; Ag 7.0 and 13.4; Au 3.1 and 4.0; Tl 2.3 and 2.4.

Strain 3. Less the offset, the relaxed stress is 0.587 0.528 1.067 0.017 -0.012 -0.034 GPa, and the opposite strain's -0.584 -0.511 -1.101 -0.011 0.025 0.044. Half their difference is 0.585 0.520 1.084 0.014 -0.018 -0.039 GPa. From the first points, with the atoms clamped, it is 0.718 0.717 1.648 0.035 -0.081 0.000 GPa. The atoms relaxed away from where the strain put them. Taking half the difference between the two signs, the root mean square and the largest shift of each element are, in mÅ: F 14.8 and 22.8; K 0.4 and 0.4; Zn 14.0 and 18.5; Ag 30.3 and 65.3; Au 1.7 and 1.9; Tl 14.3 and 17.4.

Strain 4. Less the offset, the relaxed stress is 0.015 -0.020 0.026 0.141 -0.079 0.024 GPa, and the opposite strain's 0.008 0.040 -0.028 -0.123 0.093 -0.013. Half their difference is 0.004 -0.030 0.027 0.132 -0.086 0.019 GPa. From the first points, with the atoms clamped, it is 0.049 0.040 0.053 0.405 -0.065 -0.033 GPa. The atoms relaxed away from where the strain put them. Taking half the difference between the two signs, the root mean square and the largest shift of each element are, in mÅ: F 19.1 and 37.4; K 0.8 and 0.8; Zn 8.6 and 12.0; Ag 10.8 and 19.6; Au 1.6 and 1.9; Tl 8.1 and 9.5.

Strain 5. Less the offset, the relaxed stress is 0.088 0.060 -0.015 -0.077 0.283 0.001 GPa, and the opposite strain's -0.063 -0.031 0.027 0.092 -0.268 -0.001. Half their difference is 0.075 0.046 -0.021 -0.084 0.276 0.001 GPa. From the first points, with the atoms clamped, it is -0.154 -0.058 -0.139 -0.064 0.518 0.045 GPa. The atoms relaxed away from where the strain put them. Taking half the difference between the two signs, the root mean square and the largest shift of each element are, in mÅ: F 17.0 and 34.7; K 3.4 and 3.4; Zn 9.7 and 18.1; Ag 14.4 and 25.9; Au 2.3 and 2.6; Tl 7.4 and 8.5.

Strain 6. Less the offset, the relaxed stress is -0.070 0.125 -0.049 0.028 0.010 0.452 GPa, and the opposite strain's 0.110 -0.099 0.075 -0.008 0.002 -0.443. Half their difference is -0.090 0.112 -0.062 0.018 0.004 0.447 GPa. From the first points, with the atoms clamped, it is -0.104 0.122 0.010 -0.033 0.045 0.567 GPa. The atoms relaxed away from where the strain put them. Taking half the difference between the two signs, the root mean square and the largest shift of each element are, in mÅ: F 7.9 and 12.5; K 1.9 and 1.9; Zn 3.9 and 6.0; Ag 3.3 and 6.8; Au 3.3 and 4.4; Tl 3.4 and 3.6.

### Checks

The energies give a second estimate of each strain's stiffness, ε·Cε/|ε|², which owes nothing to the stresses. It can be much noisier, since the number of plane waves changes in steps with the cell, and so is only a check against gross errors. The sag is the work done on a cell, by the trapezoid rule, less its rise in energy, as a mean over the two signs. It is near zero if the response is linear, and large if the atoms or electrons fell into another state.

| strain | stiffness from the stresses (GPa) | from the energies (GPa) | mean sag (meV/atom) | largest shift of an atom (mÅ) | largest stress that the fit misses (GPa) |
| --- | --- | --- | --- | --- | --- |
| 1 | 132.4 | 133.8 | -0.006 | 52.1 | 0.004 |
| 2 | 137.0 | 138.2 | -0.005 | 23.7 | 0.004 |
| 3 | 108.4 | 108.4 | 0.000 | 77.1 | 0.004 |
| 4 | 8.8 | 9.3 | -0.004 | 39.7 | 0.002 |
| 5 | 18.4 | 18.8 | -0.004 | 36.9 | 0.002 |
| 6 | 29.8 | 29.9 | 0.000 | 19.4 | 0.001 |

To test the k-mesh, strain 1's relaxed cells were calculated again on a 4×4×2 mesh, without relaxing further. Less the offset, the stress came out, in GPa, as:

```
strain 1          1.3054 0.7818 0.5743 0.0062 0.0519 -0.0536
strain 1 reversed -1.3411 -0.7792 -0.5799 0.0060 -0.0462 0.0628
```

Divided by the strain's smallest component, 1%, the change in half their difference moves a constant by at most 0.18 GPa.

To test the strain's size, strain 6 was repeated at half of it.

For ε₆ = 0.75%, the points were:

```
point 1
DAV:  13    -0.702564124845E+03    0.85241E-06   -0.19580E-06  4560   0.143E-02
   1 F= -.70256412E+03 E0= -.70256412E+03  d E =-.155049E-23
  in kB      -3.55706    -4.65930    -4.06642    -2.85688     0.08334    -0.30975
  largest force 46.9 meV/Å
point 2
DAV:  12    -0.702565391638E+03   -0.50338E-06   -0.98955E-06  5376   0.193E-02
   1 F= -.70256539E+03 E0= -.70256539E+03  d E =-.186473E-12
  in kB      -3.87138    -4.80830    -3.89815    -2.25742    -0.20763    -0.05359
  largest force 21.5 meV/Å
point 3
DAV:  11    -0.702564919705E+03   -0.25786E-05   -0.18232E-05  6960   0.361E-02
   1 F= -.70256492E+03 E0= -.70256492E+03  d E =-.440383-130
  in kB      -3.41815    -4.20478    -3.23110    -2.02749    -0.26054     0.01048
  largest force 25.4 meV/Å
point 4
DAV:  10    -0.702565301050E+03    0.22336E-05   -0.15325E-05  6568   0.396E-02
   1 F= -.70256530E+03 E0= -.70256530E+03  d E =-.105308-122
  in kB      -3.54793    -4.47938    -3.60220    -2.33802    -0.14369    -0.11943
  largest force 11.8 meV/Å
point 5
DAV:  14    -0.702565285722E+03   -0.11620E-06   -0.98988E-07  4000   0.125E-02
   1 F= -.70256529E+03 E0= -.70256529E+03  d E =-.887514-120
  in kB      -3.72668    -4.67577    -3.81640    -2.29470    -0.15589    -0.12628
  largest force 13.5 meV/Å
point 6
DAV:  14    -0.702565154417E+03   -0.47577E-06   -0.11413E-06  4072   0.103E-02
   1 F= -.70256515E+03 E0= -.70256515E+03  d E =-.355246-118
  in kB      -3.71695    -4.67416    -3.84968    -2.24159    -0.17358    -0.12447
  largest force 12.0 meV/Å
point 7
DAV:  14    -0.702565290637E+03   -0.15218E-06   -0.91220E-07  4016   0.705E-03
   1 F= -.70256529E+03 E0= -.70256529E+03  d E =-.100689-117
  in kB      -3.71739    -4.65053    -3.79975    -2.25836    -0.17520    -0.10404
  largest force 16.2 meV/Å
point 8
DAV:  14    -0.702565329666E+03   -0.22956E-06   -0.69995E-07  3880   0.555E-03
   1 F= -.70256533E+03 E0= -.70256533E+03  d E =-.141292-116
  in kB      -3.76317    -4.69699    -3.84095    -2.24988    -0.17027    -0.09299
  largest force 7.1 meV/Å
point 9
DAV:  14    -0.702565319345E+03   -0.13023E-06   -0.11898E-06  3888   0.962E-03
   1 F= -.70256532E+03 E0= -.70256532E+03  d E =-.368746-115
  in kB      -3.70047    -4.64896    -3.80720    -2.26488    -0.16664    -0.09954
  largest force 17.9 meV/Å
point 10
DAV:  14    -0.702565328673E+03   -0.25789E-06   -0.76767E-07  3840   0.964E-03
   1 F= -.70256533E+03 E0= -.70256533E+03  d E =-.128034-114
  in kB      -3.71750    -4.66766    -3.81350    -2.25356    -0.17651    -0.09994
  largest force 7.3 meV/Å
point 11
DAV:  14    -0.702565344072E+03   -0.11336E-06   -0.92505E-07  3840   0.108E-02
   1 F= -.70256534E+03 E0= -.70256534E+03  d E =-.393611-114
  in kB      -3.71070    -4.64839    -3.80491    -2.25358    -0.16729    -0.09117
  largest force 13.1 meV/Å
point 12
DAV:  14    -0.702565336085E+03    0.19631E-05   -0.11952E-06  4480   0.167E-02
   1 F= -.70256534E+03 E0= -.70256534E+03  d E =-.857297E-25
  in kB      -3.64555    -4.57701    -3.71923    -2.24798    -0.16985    -0.09383
  largest force 3.6 meV/Å
point 13
DAV:  14    -0.702565333303E+03   -0.84285E-07   -0.86915E-08  4080   0.209E-03
   1 F= -.70256533E+03 E0= -.70256533E+03  d E =-.157743-119
  in kB      -3.74748    -4.68167    -3.82453    -2.24963    -0.17003    -0.09324
  largest force 3.3 meV/Å
point 14
DAV:  14    -0.702565331691E+03    0.23283E-08   -0.93216E-09  3960   0.923E-04
   1 F= -.70256533E+03 E0= -.70256533E+03  d E =-.844577-114
  in kB      -3.75694    -4.69130    -3.83444    -2.24968    -0.17003    -0.09320
  largest force 3.4 meV/Å
```

For ε₆ = −0.75%, the points were:

```
point 1
DAV:  14    -0.702564629151E+03    0.11518E-05   -0.76871E-07  4496   0.120E-02
   1 F= -.70256463E+03 E0= -.70256463E+03  d E =-.122294E-23
  in kB      -4.68125    -3.51195    -4.04162     2.82163    -0.24703     0.13860
  largest force 45.4 meV/Å
point 2
DAV:  13    -0.702565509143E+03   -0.45796E-06   -0.18819E-06  4176   0.156E-02
   1 F= -.70256551E+03 E0= -.70256551E+03  d E =-.809891E-11
  in kB      -4.50251    -3.50667    -4.29346     2.20372     0.01516    -0.08993
  largest force 10.3 meV/Å
point 3
DAV:  12    -0.702565183251E+03   -0.16725E-05   -0.29837E-06  4544   0.185E-02
   1 F= -.70256518E+03 E0= -.70256518E+03  d E =-.719245-113
  in kB      -4.44022    -3.45638    -4.35405     2.17433     0.05409    -0.10010
  largest force 12.6 meV/Å
point 4
DAV:  13    -0.702565465666E+03   -0.13482E-05   -0.10732E-06  4080   0.130E-02
   1 F= -.70256547E+03 E0= -.70256547E+03  d E =-.854696-106
  in kB      -4.59040    -3.56735    -4.35204     2.28417    -0.02825    -0.03968
  largest force 7.4 meV/Å
point 5
DAV:  14    -0.702565439524E+03   -0.81942E-06   -0.10458E-06  3960   0.944E-03
   1 F= -.70256544E+03 E0= -.70256544E+03  d E =-.335324-101
  in kB      -4.60149    -3.55401    -4.31747     2.28529     0.00682    -0.03521
  largest force 9.5 meV/Å
point 6
DAV:  14    -0.702565449645E+03   -0.21275E-06   -0.84692E-07  3976   0.755E-03
   1 F= -.70256545E+03 E0= -.70256545E+03  d E =-.431272E-98
  in kB      -4.59819    -3.55210    -4.39636     2.21343     0.02696    -0.05745
  largest force 8.9 meV/Å
point 7
DAV:  14    -0.702565477094E+03   -0.35348E-06   -0.75970E-07  3968   0.608E-03
   1 F= -.70256548E+03 E0= -.70256548E+03  d E =-.372700E-97
  in kB      -4.59285    -3.58401    -4.38674     2.22236     0.01266    -0.06237
  largest force 10.2 meV/Å
point 8
DAV:  14    -0.702565486558E+03   -0.48068E-06   -0.53095E-07  3840   0.211E-02
   1 F= -.70256549E+03 E0= -.70256549E+03  d E =-.335902E-97
  in kB      -4.68995    -3.65567    -4.47692     2.24491     0.00781    -0.04496
  largest force 2.7 meV/Å
point 9
DAV:  14    -0.702565449059E+03   -0.24910E-06   -0.50210E-07  4016   0.634E-03
   1 F= -.70256545E+03 E0= -.70256545E+03  d E =-.247668E-97
  in kB      -4.59458    -3.54253    -4.36256     2.25111     0.00827    -0.03123
  largest force 6.0 meV/Å
point 10
DAV:  14    -0.702565490385E+03   -0.25607E-06   -0.74893E-07  3840   0.562E-03
   1 F= -.70256549E+03 E0= -.70256549E+03  d E =-.709831E-97
  in kB      -4.57078    -3.53302    -4.35274     2.23253     0.01325    -0.04171
  largest force 4.8 meV/Å
point 11
DAV:  14    -0.702565492405E+03   -0.83237E-08   -0.36698E-08  3840   0.123E-03
   1 F= -.70256549E+03 E0= -.70256549E+03  d E =-.866646E-97
  in kB      -4.58819    -3.55046    -4.37069     2.23279     0.01307    -0.04178
  largest force 2.1 meV/Å
```

Less the offset, the relaxed stress is -0.015 0.079 -0.007 0.017 0.009 0.225 GPa, and the opposite strain's 0.069 -0.035 0.047 -0.001 0.004 -0.223. Half their difference is -0.042 0.057 -0.027 0.009 0.003 0.224 GPa. Doubled, that is -0.083 0.114 -0.054 0.018 0.005 0.448 GPa, against the whole strain's -0.090 0.112 -0.062 0.018 0.004 0.447. The difference has a part of 0.0058 GPa that is common to the three normal stresses, and at most 0.0036 GPa besides. The first is read as noise in the pressure, which any strain would have, and over a normal strain of 1% it is 0.58 GPa in a constant. The second holds noise as well as any curvature, and over the whole strain's smallest component, 1.5%, it is 0.24 GPa.

### The tensor

A least-squares fit of a tensor with the crystal's symmetry to all these stresses has 15 to spare. It leaves at most 0.36 GPa unexplained in a constant, and a standard deviation of 0.25 GPa. With the atoms relaxed it is, in GPa:

```
   132.4     78.4     58.2      0.2      5.0     -5.9
    78.4    137.0     52.3     -2.0      3.0      7.5
    58.2     52.3    108.4      1.7     -1.5     -4.1
     0.2     -2.0      1.7      8.8     -5.7      1.2
     5.0      3.0     -1.5     -5.7     18.4      0.2
    -5.9      7.5     -4.1      1.2      0.2     29.8
```

With the atoms clamped it is:

```
   159.5     86.8     72.2      3.3     -9.9     -7.2
    86.8    157.7     71.4      2.7     -3.5      7.9
    72.2     71.4    164.8      3.5     -8.9      0.5
     3.3      2.7      3.5     27.0     -4.3     -2.2
    -9.9     -3.5     -8.9     -4.3     34.6      3.0
    -7.2      7.9      0.5     -2.2      3.0     37.8
```

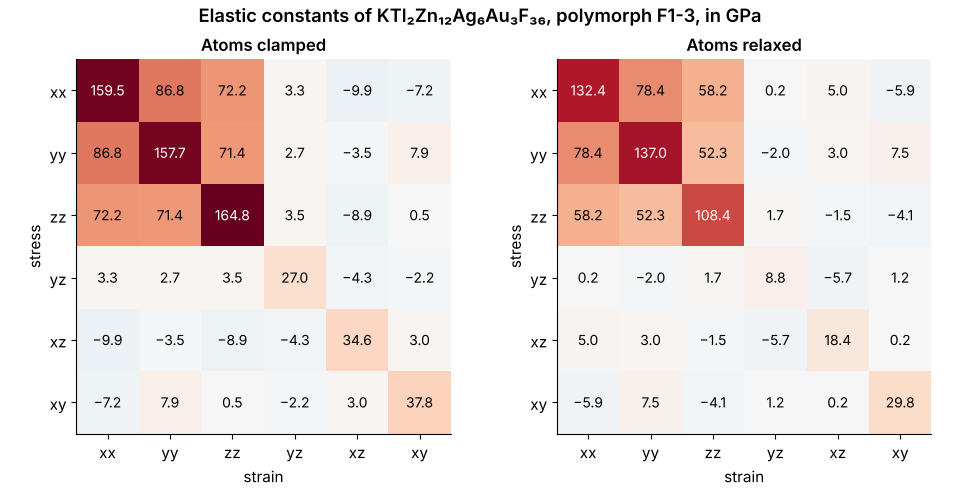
The elastic constants of polymorph F1-3 in GPa, with the atoms carried along by the strain (left) and after they relax (right). The atoms' own relaxation lowers the six diagonal constants by 13 to 67%.

The error bar of a constant is taken as the root of the summed squares of the fit's scatter, the change with the mesh and the change with the size of the strain, which is √(0.25² + 0.18² + 0.24²) = 0.39 GPa. A constant with an index of 1, 2 or 3 also has the noise in the pressure, which makes √(0.39² + 0.58²) = 0.69 GPa. It covers those alone, as far as the runs here test them. It leaves out the cutoff, the Fourier grids, the limit on forces, the stress left in the unstrained cell, the functional's error and the effect of temperature.

A crystal is mechanically stable if every strain costs energy, which needs all six eigenvalues to be positive in Kelvin's form, where each shear's row and column is multiplied by √2. They are 11.9, 40.0, 44.8, 62.8, 77.2 and 255.0 GPa. It is mechanically stable, since the tensor's least eigenvalue is 11.9 GPa, for a strain in the proportions ε₁ = −0.05, ε₄ = 1, ε₅ = 0.47, ε₆ = −0.08. This tests uniform strains only. The atoms relax within each strained cell's own size and symmetry, so an unstable vibration need not show.

### A polycrystal's moduli

The compliance is the tensor's inverse. In 1/TPa it is:

```
   13.40    -6.34    -3.98    -4.26    -4.31     3.92
   -6.34    12.32    -2.79     4.82     1.03    -4.94
   -3.98    -2.79    12.83    -1.97     1.99     1.72
   -4.26     4.82    -1.97   145.29    45.12    -8.56
   -4.31     1.03     1.99    45.12    69.57    -3.09
    3.92    -4.94     1.72    -8.56    -3.09    36.16
```

Voigt's bound gives every grain the same strain. With A = C₁₁ + C₂₂ + C₃₃ = 377.8, B = C₁₂ + C₁₃ + C₂₃ = 189.0 and D = C₄₄ + C₅₅ + C₆₆ = 57.0 GPa, the bulk modulus is (A + 2B)/9 = 84.0 GPa and the shear modulus (A − B + 3D)/15 = 24.0 GPa. Reuss's bound gives every grain the same stress. The same sums of the compliance are A′ = 38.55, B′ = -13.11 and D′ = 251.02 per TPa, so the bulk modulus is 1/(A′ + 2B′) = 81.1 GPa and the shear modulus 15/(4A′ − 4B′ + 3D′) = 15.6 GPa.

Hill's means of the two bounds are K = 82.5 GPa and G = 19.8 GPa. Young's modulus is then 9KG/(3K + G) = 55.0 GPa, and Poisson's ratio (3K − 2G)/(6K + 2G) = 0.389. The universal index of anisotropy comes from the ratios of the bounds, as 5 × 23.987/15.630 + 83.961/81.086 − 6 = 2.71, where an isotropic solid has 0. The bounds are so far apart that the means are only a rough guide.

Pugh's ratio K/G is 4.17. The larger it is, the more easily the crystal shears for its resistance to compression.

### How it depends on direction

Written with four indices, C_ijkl is the entry of Voigt's matrix, and S_ijkl is that of the compliance above, halved for each of its two pairs of indices that is a shear. Along a unit vector n, Young's modulus is 1/(S_ijkl n_i n_j n_k n_l), and the linear compressibility, by which a pressure shortens that direction, is S_ijkk n_i n_j. The shear modulus and Poisson's ratio also depend on a second direction at right angles, so the table has their ranges. The squares of the three sound speeds are the eigenvalues of C_ijkl n_j n_l over the density. The directions are those of the conventional cell.

| direction | Young's modulus (GPa) | linear compressibility (1/TPa) | shear modulus (GPa) | Poisson's ratio | sound speeds (km/s) |
| --- | --- | --- | --- | --- | --- |
| [1 0 0] | 74.7 | 3.08 | 14.3 to 27.9 | 0.21 to 0.56 | 1.63, 2.08, 4.43 |
| [0 1 0] | 67.5 | 2.91 | 10.0 to 35.0 | 0.20 to 0.61 | 1.46, 2.29, 4.37 |
| [0 0 1] | 47.8 | 6.27 | 7.4 to 21.5 | 0.16 to 0.54 | 1.33, 1.82, 3.90 |
| [1 1 0] | 104.1 | 3.43 | 6.0 to 22.4 | 0.23 to 0.41 | 0.94, 1.82, 4.62 |
| [1 −1 0] | 84.6 | 2.78 | 18.5 to 23.5 | 0.30 to 0.47 | 1.72, 1.90, 4.51 |
| [1 0 1] | 60.1 | 4.93 | 8.2 to 31.1 | 0.19 to 0.51 | 1.34, 2.17, 3.99 |
| [1 0 −1] | 31.7 | 5.99 | 11.5 to 23.8 | 0.08 to 0.73 | 1.71, 2.01, 3.79 |
| [0 1 1] | 54.7 | 5.22 | 7.4 to 23.0 | 0.13 to 0.58 | 1.32, 1.90, 3.97 |
| [0 1 −1] | 30.4 | 5.10 | 15.3 to 30.1 | 0.01 to 0.84 | 1.87, 2.18, 3.86 |
| [1 1 1] | 30.4 | 4.82 | 12.1 to 22.3 | 0.12 to 0.74 | 1.72, 2.00, 3.79 |
| [1 1 −1] | 21.7 | 5.63 | 20.5 to 36.8 | 0.08 to 0.80 | 1.78, 2.32, 3.74 |
| [1 −1 1] | 51.5 | 4.14 | 13.9 to 26.4 | 0.01 to 0.77 | 1.80, 2.01, 4.16 |
| [1 −1 −1] | 63.5 | 4.72 | 8.4 to 30.7 | 0.16 to 0.54 | 1.35, 2.16, 4.05 |

Over all directions, given as Cartesian unit vectors, Young's modulus runs from 21.2 GPa along (-0.37, -0.60, 0.71) to 104.1 GPa along (0.41, 0.91, 0.00), and the linear compressibility runs from 2.78 per TPa along (0.77, -0.63, 0.02) to 6.38 per TPa along (-0.21, -0.23, 0.95). The shear modulus runs from 6.0 to 37.8 GPa, and Poisson's ratio from -0.03 to 0.88.

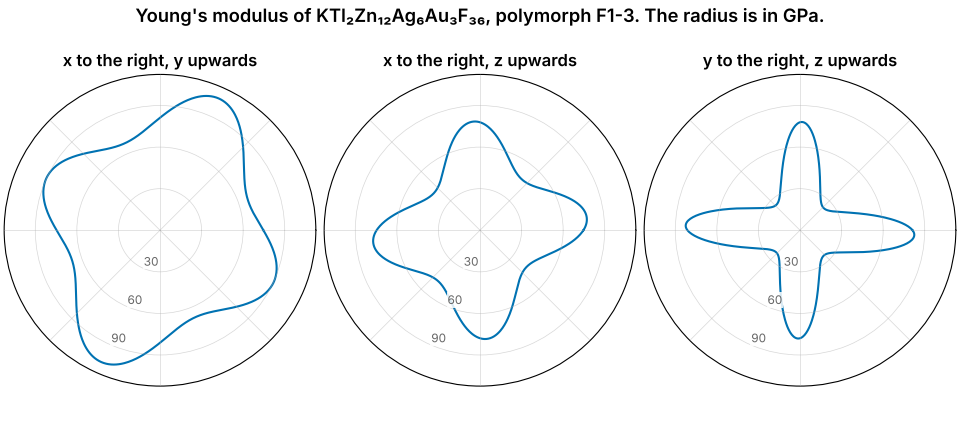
Young's modulus of polymorph F1-3 along each direction in the three Cartesian planes. An isotropic solid would give three equal circles. Over all directions, in these planes or not, it runs from 21.2 to 104.1 GPa.

### Sound and the Debye temperature

With the standard atomic masses, the cell's 3154.47 u in 771.82 Å³ make a density ρ of 6.787 g/cm³. In a polycrystal the longitudinal speed is √((K + 4G/3)/ρ) = 4.006 km/s and the transverse √(G/ρ) = 1.708 km/s. With these as v_l and v_t, Debye's mean speed is v = [(2/v_t³ + 1/v_l³)/3]^(−1/3) = 1.931 km/s. Averaging the single crystal's own 1/v³ over directions gives 1.894 km/s instead. With 60 atoms in the cell, Debye's wave number is k_D = (6π² N/V)^(1/3) = 1.6635 per Å, and the Debye temperature is ħ k_D v/k_B = 245 K. It governs the lattice's heat capacity at low temperatures, and ignores the optical branches.

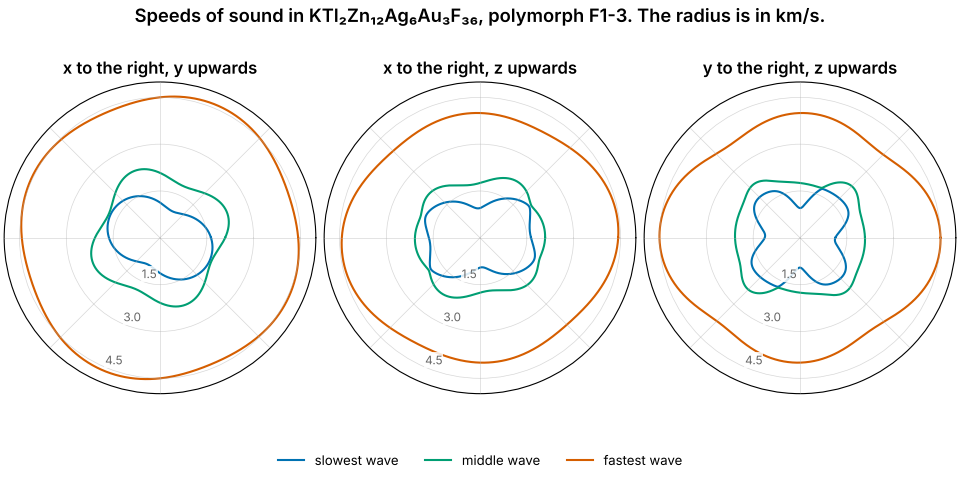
The phase speeds of the three sound waves of polymorph F1-3 along each direction in the three Cartesian planes. In these planes the slowest falls to 0.94 km/s, and the fastest reaches 4.62 km/s.

For error bars, the working above was repeated on 1,000 tensors. In each, every independent constant was shifted by a Gaussian draw with a standard deviation of 0.39 GPa. The noise in the pressure, 0.58 GPa, was drawn once for all the constants whose indices are both at most 3, and separately for each that has one such index. Half the range that holds the middle 68% of the results gives K = 82.5 ± 0.6 GPa, G = 19.8 ± 0.4 GPa, a Young's modulus of 55.0 ± 0.9 GPa, a Poisson's ratio of 0.389 ± 0.002, a longitudinal speed of 4.01 ± 0.01 km/s, a transverse speed of 1.71 ± 0.02 km/s and a Debye temperature of 245 ± 2 K. These leave out the uncertainty of Hill's mean itself, which the bounds put within ±1.4 GPa for K and ±4.2 GPa for G.

### Films

A film that is held to a substrate has an equal strain e in its plane and no stress on its faces. Its energy per volume is M e², where M is the plane's biaxial modulus, and its strain along the normal is proportional to e. The tensor gives these for the low-index planes:

| plane | biaxial modulus (GPa) | normal strain over e | energy at a misfit of 2% (meV/atom) |
| --- | --- | --- | --- |
| (1 0 0) | 99.4 | -1.08 | 3.2 |
| (0 1 0) | 85.5 | -1.27 | 2.7 |
| (0 0 1) | 154.3 | -1.03 | 5.0 |
| (1 1 0) | 101.2 | -1.13 | 3.2 |
| (1 0 1) | 76.9 | -1.37 | 2.5 |
| (1 0 −1) | 78.0 | -1.39 | 2.5 |
| (1 −1 0) | 114.1 | -0.96 | 3.7 |
| (0 1 1) | 67.5 | -1.52 | 2.2 |
| (0 1 −1) | 84.9 | -1.32 | 2.7 |
| (1 1 1) | 71.9 | -1.46 | 2.3 |
| (1 1 −1) | 111.8 | -1.08 | 3.6 |
| (1 −1 1) | 110.6 | -1.03 | 3.6 |
| (1 −1 −1) | 108.9 | -1.13 | 3.5 |

### How far to trust it

These are the constants of a perfect crystal at 0 K without vibrations. Warming usually softens a crystal, and pores soften a polycrystal much more. No error bar here covers the functional's own error. The cell has no centre of inversion, so a strain may polarise it. These constants are at zero electric field, and the sound speeds leave out the stiffening that such a polarisation would bring.

## Compression and biaxial strain of KTl2Zn12Ag6Au3F36, polymorph F1-3

The elastic constants hold for small strains. These calculations go further, to see how the crystal stiffens under pressure, which of its bonds give way, and what it would cost to hold it to a substrate. They also follow its gap.

### The set-up

The settings and the unstrained structure are those of the elastic constants: VASP with plane waves up to 600 eV and r²SCAN+rVV10, in a cell of 60 atoms with a 3×3×2 k-mesh. There is no spin polarisation or spin–orbit coupling. Normal stresses first have the finite basis's offset taken off, which the strained cells put at 0.390 GPa, with tension positive, times the unstrained volume over the cell's own. The unstrained cell keeps a stress of 0.027 0.024 0.018 0.008 0.008 0.001 GPa, with tension positive and in the order xx, yy, zz, yz, xz, xy. All pressures, stresses and energies here are counted from the unstrained cell's. A gap is the least over the k-mesh and the two k-points at which an earlier k-mesh had its band edges, so an edge that moved elsewhere, or to another k-point that was equivalent before the strain, would be missed. The k-points are in the calculated cell's reciprocal vectors. A relaxation starts from a guess in the open learned potential PET-OMat, as far as that stays near the start, and DFT takes it to forces under 10 meV/Å, or 20 after eight points. One that doesn't get there may end by repeating its best geometry. For each point the listings have VASP's last cycle, its energy in eV and its stress, and then the largest force. The stress is in kbar, in the order xx, yy, zz, xy, yz, zx, and is positive in compression, so a tenth of the mean of the first three is a pressure in GPa. The unstrained cell's last point was:

```
DAV:  14    -0.702569622894E+03   -0.11089E-07   -0.15957E-08  3840   0.111E-03
   1 F= -.70256962E+03 E0= -.70256962E+03  d E =-.175253-103
  in kB      -4.16946    -4.14449    -4.08173    -0.01073    -0.08038    -0.07719
```

The levels, in eV, are:

```
on the mesh  k = 0.3333 0.0000 0.0000  highest filled 2.9461  lowest empty 4.8065
on the mesh  k = 0.0000 0.0000 0.0000  highest filled 2.1481  lowest empty 4.3635
at an edge   k = 0.5000 0.0000 0.0000  highest filled 3.0892  lowest empty 5.1836
at an edge   k = 0.0000 0.0000 0.0000  highest filled 2.1483  lowest empty 4.3635
```

The gap is 4.3635 − 3.0892 = 1.2743 eV.

### Under pressure

At each pressure the cell and the atoms relax to the least enthalpy, E + PV. The cell keeps its atoms and whatever symmetry it has, so a transition that needs a larger or less symmetric one would not show. Space groups are those found within 0.01 Å.

At a target of 1.50 GPa the points were:

```
point 1
DAV:  13    -0.702519270634E+03    0.83381E-06   -0.28896E-06  4560   0.200E-02
   1 F= -.70251927E+03 E0= -.70251927E+03  d E =-.437759E-44
  in kB       9.44269     9.68539     9.22401     0.05780    -0.03685    -0.17698
  largest force 16.1 meV/Å
point 2
DAV:  10    -0.702510588112E+03   -0.43350E-06   -0.12423E-05  6256   0.229E-02
   1 F= -.70251059E+03 E0= -.70251059E+03  d E =-.403218E-34
  in kB      10.49732    10.56437    10.51150    -0.00644    -0.05136    -0.08197
  largest force 14.1 meV/Å
point 3
DAV:  15    -0.702481756649E+03    0.17977E-05   -0.66948E-07  4264   0.106E-02
   1 F= -.70248176E+03 E0= -.70248176E+03  d E =-.717146E-30
  in kB      13.39144    13.04142    13.94052    -0.11024    -0.08543     0.09310
  largest force 48.8 meV/Å
point 4
DAV:  14    -0.702505755897E+03   -0.11873E-05   -0.90837E-07  4272   0.136E-02
   1 F= -.70250576E+03 E0= -.70250576E+03  d E =-.388417E-22
  in kB      11.11968    11.11211    11.22587    -0.02626    -0.07513    -0.05457
  largest force 7.9 meV/Å
point 5
DAV:  12    -0.702505968510E+03    0.86453E-07   -0.25802E-06  4080   0.192E-02
   1 F= -.70250597E+03 E0= -.70250597E+03  d E =-.370791E-20
  in kB      11.00003    10.97240    11.12730    -0.01781    -0.07413    -0.04714
  largest force 10.5 meV/Å
point 6
DAV:  11    -0.702507230662E+03   -0.28015E-05   -0.14520E-06  4072   0.127E-02
   1 F= -.70250723E+03 E0= -.70250723E+03  d E =-.621448E-19
  in kB      10.65565    10.65308    10.78774    -0.01827    -0.08663    -0.06290
  largest force 9.7 meV/Å
```

The last point's cell, positions and forces are:

```
  volume of cell :      758.15
      direct lattice vectors                 reciprocal lattice vectors
     7.384513946 -0.006440052  0.017863659     0.135420298  0.059000453  0.020537969
    -3.628282986  8.315012500  0.036695887     0.000030382  0.120141939  0.030753060
    -0.495094653 -3.156924435 12.333539057    -0.000196231 -0.000442913  0.080958482

 POSITION                                       TOTAL-FORCE (eV/Angst)
 -----------------------------------------------------------------------------------
      2.75172      0.97044      7.99089        -0.000215     -0.000065     -0.000303
      5.09548     -0.08224      1.75115         0.000257      0.001207     -0.000421
     -3.23803      7.02258      1.18402         0.000840      0.000639     -0.000744
     -0.82938      2.55847      7.35012         0.000180     -0.000895     -0.000858
      1.34603      3.26869      9.10610        -0.001013     -0.000559     -0.000221
      2.57834      6.03010      3.33228         0.001527      0.000858      0.000191
      2.30275      1.25813      5.04090         0.000501      0.000665      0.000594
     -0.20986      2.29251     11.24895        -0.000095     -0.000331      0.000636
      2.47251      1.05877     10.64088        -0.000153      0.000435      0.000349
      4.81092      0.04665      4.39790         0.000881      0.000158     -0.000037
     -2.36411      4.94945      2.85525         0.001339      0.000202     -0.000959
      5.04473      1.58813      9.55075        -0.000732     -0.000461      0.000946
      1.49188     -1.83381      7.97299        -0.000368     -0.000566     -0.000398
      0.23562      5.46059      1.77697         0.000660      0.000609     -0.000310
      2.93290      4.11897      1.10706         0.000790      0.000542     -0.000017
      5.33496     -0.09929      7.34303         0.000298     -0.000481     -0.000765
      0.07616      0.46696      9.10486        -0.000710     -0.000229      0.000314
      1.33804      3.27724      3.33124         0.001045      0.000232      0.000149
     -2.66351      6.64984      5.08142         0.000055      0.000199      0.000835
      5.71873     -0.55348     11.27457         0.000918      0.000313      0.001483
      1.18975     -1.70025     10.62525        -0.001123     -0.000876      0.000731
     -0.10243      5.56876      4.42256         0.001180      0.000330     -0.000191
      3.80447      2.17905      2.83131         0.001848     -0.000129     -0.000880
      3.76030     -1.18904      9.45275        -0.000531     -0.000620      0.000733
      4.02543      3.71129      7.99251        -0.000383     -0.000279     -0.000707
     -1.00914      2.67811      1.75570        -0.000198     -0.000347     -0.000442
      1.80251      1.52401      1.11461         0.000366     -0.000238     -0.000648
      0.39513      5.26136      7.36339        -0.000069     -0.000947     -0.001095
      6.20438     -2.28174      9.02890        -0.000252     -0.000032     -0.001237
      0.11059      0.51999      3.31453         0.001245      0.000385      0.000138
      3.51248      3.96799      5.03485         0.000594      0.000219      0.000809
      0.96413      5.20571     11.30049         0.000807     -0.001190      0.000832
      3.67706      3.85707     10.64069         0.000055     -0.000511      0.000823
     -1.34060      2.81557      4.40851         0.001122      0.000375     -0.000205
      2.51559     -0.59176      2.90266         0.001467      0.000790     -0.000932
     -1.10403      4.34670      9.54579        -0.000473     -0.000692      0.000741
      3.15668     -0.89342      6.19890        -0.000486     -0.000253      0.000221
     -0.48325      2.41406      9.31924        -0.000402     -0.000595      0.000502
     -2.96661      6.88715      3.11284        -0.000419     -0.000339      0.000254
      3.17701      2.42001      9.29448        -0.000810     -0.000237      0.000159
      0.75596      6.87576      3.13065         0.000780      0.002118      0.000119
      5.61042     -0.35958      9.32541         0.000477      0.000009      0.000202
      3.16880      4.10711      3.04928         0.003508      0.001170      0.000839
      1.91543     -0.34781      9.29593        -0.001586     -0.000562      0.000399
     -0.49478      4.10936      3.11008         0.000643      0.002009     -0.000370
      0.74608      5.19244      9.35416        -0.001071     -0.000076     -0.000804
      1.94631      1.35951      3.06102         0.002497      0.001936     -0.000792
     -2.97378      5.20201      9.28814         0.000008      0.000891      0.000658
      5.64662      1.32837      3.10945         0.002284      0.002390      0.001305
     -1.74729      4.58721      6.20535        -0.006298      0.000921      0.003819
      4.05063      2.05544      0.09569         0.004432     -0.001027      0.007167
      0.42690      0.26876     12.30653        -0.009702      0.000236      0.000450
      4.42476      1.94914      6.19588        -0.006962     -0.000255     -0.001729
     -0.26660      0.70656      0.04502         0.007871      0.002609     -0.004172
      2.21394      6.24191      0.04642         0.001677     -0.000575     -0.002501
      0.72601      1.90030      6.18459        -0.002804     -0.004410     -0.000574
     -0.54198     -0.87977      6.18719        -0.001442     -0.003379      0.000296
      1.96347      4.62602      6.20822        -0.004088     -0.002231     -0.002532
     -1.31794      4.53043     12.37194         0.000285      0.000704     -0.000830
      5.23110      4.76808      0.04568        -0.000052      0.000239     -0.001019
 -----------------------------------------------------------------------------------
    total drift:                                0.004283      0.007244     -0.002926
```

The levels, in eV, are:

```
on the mesh  k = 0.3333 0.0000 0.0000  highest filled 3.1341  lowest empty 5.0219
on the mesh  k = 0.0000 0.0000 0.0000  highest filled 2.3330  lowest empty 4.5751
at an edge   k = 0.5000 0.0000 0.0000  highest filled 3.2786  lowest empty 5.4075
at an edge   k = 0.0000 0.0000 0.0000  highest filled 2.3331  lowest empty 4.5751
```

The gap is 4.5751 − 3.2786 = 1.2965 eV.

At a target of 5.00 GPa the points were:

```
point 1
DAV:  13    -0.702078965626E+03    0.52640E-06   -0.25161E-06  4560   0.126E-02
   1 F= -.70207897E+03 E0= -.70207897E+03  d E =-.667311E-24
  in kB      40.95012    41.62848    40.27081     0.32697     0.03552    -0.42357
  largest force 39.1 meV/Å
point 2
DAV:  12    -0.701995014623E+03    0.19663E-05   -0.11457E-06  4320   0.134E-02
   1 F= -.70199501E+03 E0= -.70199501E+03  d E =-.995485E-27
  in kB      45.50491    45.58521    45.21402     0.05403    -0.03772    -0.13849
  largest force 13.7 meV/Å
point 3
DAV:  12    -0.701982130700E+03    0.51543E-07   -0.11899E-06  4296   0.154E-02
   1 F= -.70198213E+03 E0= -.70198213E+03  d E =-.122573E-24
  in kB      45.83381    45.84796    45.94704    -0.00809    -0.07589    -0.04839
  largest force 10.6 meV/Å
point 4
DAV:  12    -0.701985140923E+03   -0.96980E-06   -0.93089E-07  4080   0.105E-02
   1 F= -.70198514E+03 E0= -.70198514E+03  d E =-.246005E-23
  in kB      45.77006    45.77621    45.90748    -0.03192    -0.07636    -0.05927
  largest force 6.7 meV/Å
```

The last point's cell, positions and forces are:

```
  volume of cell :      731.91
      direct lattice vectors                 reciprocal lattice vectors
     7.322210165 -0.014693707  0.020254058     0.136633135  0.059777874  0.020826888
    -3.607023827  8.232521742  0.034394143     0.000157151  0.121407700  0.031264633
    -0.482774097 -3.124153549 12.134227245    -0.000228509 -0.000443906  0.082288128

 POSITION                                       TOTAL-FORCE (eV/Angst)
 -----------------------------------------------------------------------------------
      2.71833      0.96100      7.84216         0.000029      0.000203      0.001114
      5.08088     -0.11186      1.70391         0.000691     -0.000008     -0.000158
     -3.19968      6.94062      1.16940        -0.001166      0.001135      0.000073
     -0.84750      2.54258      7.21275        -0.001245     -0.000413      0.000255
      1.32238      3.23499      8.92925         0.000918      0.000947      0.001382
      2.56168      5.95308      3.31523         0.000789      0.001647     -0.003041
      2.31463      1.22996      4.96751         0.000352      0.000106     -0.000657
     -0.21615      2.28347     11.06318        -0.000185      0.000588      0.000476
      2.42883      1.04763     10.49399         0.000296      0.000817      0.000960
      4.78728      0.03875      4.34809        -0.000574     -0.000258     -0.000531
     -2.32303      4.88725      2.80997        -0.000140      0.000914     -0.001876
      4.97655      1.57441      9.40638         0.000988      0.001030      0.000499
      1.47300     -1.81287      7.82459         0.000242      0.000863      0.001221
      0.24777      5.39162      1.73014         0.000248      0.000733     -0.001434
      2.89378      4.08149      1.08442         0.000615     -0.001005     -0.001911
      5.26390     -0.08916      7.21655         0.000078     -0.000518      0.001171
      0.06593      0.47139      8.92674        -0.000285     -0.000110      0.002685
      1.33689      3.23348      3.31171         0.000227      0.000774     -0.003716
     -2.61868      6.57052      5.01986        -0.000323     -0.002089     -0.000002
      5.67153     -0.56278     11.09545        -0.000328      0.001361      0.000160
      1.16628     -1.67030     10.47613         0.001374      0.000075      0.000821
     -0.09280      5.50355      4.37777        -0.000257      0.000008     -0.001523
      3.79917      2.13889      2.75397        -0.000173      0.000041      0.000773
      3.70801     -1.17054      9.32486        -0.000104      0.000653      0.000147
      3.97337      3.67386      7.85584         0.000231      0.000455      0.000392
     -0.97259      2.64578      1.70309        -0.000217     -0.001041     -0.000133
      1.78467      1.51351      1.09121        -0.000332      0.000299     -0.000989
      0.36570      5.22144      7.23502        -0.000191     -0.000464      0.001108
      6.15080     -2.26035      8.85093        -0.000241      0.001628      0.005928
      0.12517      0.50898      3.28803        -0.000721      0.000730      0.001555
      3.50706      3.91218      4.96242         0.000031     -0.001608     -0.001269
      0.96206      5.15193     11.12067        -0.001138     -0.000033      0.000170
      3.62542      3.81893     10.50213         0.000505      0.000699      0.000367
     -1.31861      2.77177      4.35323         0.000305      0.001466     -0.000597
      2.52088     -0.60377      2.85901         0.000685      0.001006     -0.001157
     -1.11910      4.31768      9.39685        -0.000741     -0.000059      0.000610
      3.13523     -0.88648      6.09864         0.000203     -0.000548     -0.000179
     -0.50332      2.40074      9.15456         0.000066      0.000668     -0.000917
     -2.93529      6.80855      3.07978         0.002882      0.001165      0.002065
      3.12915      2.39655      9.15282         0.000689      0.000769     -0.001390
      0.76278      6.79210      3.08942        -0.000019     -0.000255     -0.000154
      5.55447     -0.35649      9.16913        -0.001463      0.001311      0.000440
      3.15645      4.04624      3.00289        -0.000128      0.001062      0.000057
      1.88008     -0.33766      9.13712        -0.001126      0.000369     -0.000520
     -0.47529      4.05489      3.06830        -0.000520      0.000237      0.000384
      0.72621      5.14305      9.19702        -0.000987      0.000208     -0.001567
      1.95225      1.33311      3.01404        -0.000621      0.000309      0.001745
     -2.96759      5.15724      9.14639        -0.001182      0.000889     -0.001121
      5.61915      1.29726      3.04677        -0.000056      0.000743      0.002712
     -1.73280      4.54857      6.10981         0.000321     -0.000336      0.000710
      3.47775     -1.06571     12.14389         0.003669     -0.001384      0.001221
      0.40565      0.27775     12.11147        -0.002204      0.001165      0.000228
      4.38130      1.91752      6.09630        -0.000153     -0.000903      0.000156
     -0.25706      0.69219      0.05219         0.000989      0.000633     -0.002136
      2.19210      6.17821      0.04575         0.000054      0.000887     -0.000023
      0.72261      1.87661      6.07965         0.000098     -0.006090     -0.002865
     -0.53497     -0.86730      6.09096        -0.001471     -0.004920      0.000849
      1.94815      4.58175      6.10796        -0.001118     -0.005977     -0.002171
     -0.81197      7.60308      0.05575         0.001410      0.000263     -0.000339
      5.19279      4.71435      0.06059         0.000421     -0.000835     -0.000062
 -----------------------------------------------------------------------------------
    total drift:                               -0.011886     -0.041116      0.021944
```

The levels, in eV, are:

```
on the mesh  k = 0.3333 0.0000 0.0000  highest filled 3.5321  lowest empty 5.4641
on the mesh  k = 0.0000 0.0000 0.0000  highest filled 2.7636  lowest empty 5.0131
at an edge   k = 0.5000 0.0000 0.0000  highest filled 3.6808  lowest empty 5.8585
at an edge   k = 0.0000 0.0000 0.0000  highest filled 2.7635  lowest empty 5.0130
```

The gap is 5.0130 − 3.6808 = 1.3322 eV.

At a target of 10.00 GPa the points were:

```
point 1
DAV:  13    -0.700874122393E+03    0.15702E-05   -0.14070E-06  4608   0.133E-02
   1 F= -.70087412E+03 E0= -.70087412E+03  d E =-.198209E-76
  in kB      86.66757    88.09763    85.58005     0.71562     0.28251    -0.72069
  largest force 66.7 meV/Å
point 2
DAV:  12    -0.700628302640E+03    0.85964E-06   -0.14784E-06  4560   0.167E-02
   1 F= -.70062830E+03 E0= -.70062830E+03  d E =-.633136E-81
  in kB      95.58439    95.85367    95.27617     0.05622     0.00621    -0.21135
  largest force 15.4 meV/Å
point 3
DAV:  14    -0.700623373043E+03    0.88369E-06   -0.13124E-06  4128   0.945E-03
   1 F= -.70062337E+03 E0= -.70062337E+03  d E =-.145912E-75
  in kB      95.70926    95.71310    95.70695    -0.02355    -0.06636    -0.09589
  largest force 9.2 meV/Å
```

The last point's cell, positions and forces are:

```
  volume of cell :      702.41
      direct lattice vectors                 reciprocal lattice vectors
     7.247213961 -0.027749291  0.021989586     0.138152680  0.060819866  0.021177150
    -3.584933107  8.132612447  0.030396705     0.000374307  0.123007618  0.031864673
    -0.468471327 -3.086588058 11.920699513    -0.000255799 -0.000425850  0.083767378

 POSITION                                       TOTAL-FORCE (eV/Angst)
 -----------------------------------------------------------------------------------
      2.67946      0.94266      7.68188        -0.000076      0.000296     -0.001250
      5.05005     -0.13139      1.64996         0.001996      0.001533      0.001335
     -3.16691      6.84071      1.15298        -0.000352     -0.000833      0.000795
     -0.86666      2.51251      7.06621        -0.001171     -0.000429     -0.001179
      1.29681      3.19054      8.73597         0.000678     -0.000551     -0.000472
      2.53729      5.86640      3.29019         0.001403     -0.000192      0.000326
      2.31785      1.19129      4.88244        -0.000817     -0.000574      0.000260
     -0.22815      2.27288     10.86327         0.000188     -0.000830      0.000230
      2.38177      1.03750     10.33192        -0.000039     -0.001761      0.001530
      4.75468      0.02171      4.29326        -0.000507      0.000215      0.002291
     -2.27711      4.81791      2.76023        -0.000477     -0.001619     -0.000893
      4.89895      1.55350      9.25088         0.000465     -0.000478     -0.000160
      1.45248     -1.78642      7.66296        -0.000525     -0.000095     -0.001667
      0.25258      5.31157      1.66884         0.000043      0.002191      0.000244
      2.84756      4.02749      1.06360        -0.000281     -0.002934     -0.002408
      5.18207     -0.08831      7.08890         0.000463      0.000369     -0.002218
      0.05121      0.46785      8.74633         0.000890     -0.000434     -0.000836
      1.33170      3.18640      3.28784        -0.000257     -0.000636      0.001795
     -2.57724      6.47638      4.95006        -0.000588     -0.001285      0.000861
      5.61331     -0.58355     10.91056        -0.000306      0.000074     -0.000836
      1.13734     -1.64379     10.31236         0.001676     -0.000252      0.001049
     -0.08409      5.42557      4.31755        -0.000141      0.000897      0.001116
      3.78625      2.09484      2.67690        -0.001365     -0.000614      0.003342
      3.64364     -1.15771      9.19175         0.000060     -0.000713     -0.001112
      3.91149      3.62394      7.69842        -0.000441     -0.001067     -0.001805
     -0.94586      2.60323      1.64633        -0.000407     -0.000342      0.001097
      1.76290      1.50851      1.06400         0.001133     -0.000563     -0.001291
      0.33033      5.16548      7.10095        -0.000396     -0.000739     -0.001145
      6.08304     -2.23828      8.66523         0.000857     -0.000897     -0.002299
      0.13718      0.49945      3.25597        -0.001496     -0.001930      0.001507
      3.49115      3.84303      4.88433        -0.000001     -0.000903     -0.000126
      0.95650      5.07185     10.92988        -0.000272     -0.002028     -0.000738
      3.57112      3.76755     10.34400         0.001320     -0.000264      0.000493
     -1.29253      2.72687      4.29323         0.001458      0.002691      0.002680
      2.52436     -0.61005      2.80550         0.001255     -0.000388     -0.000245
     -1.13979      4.27542      9.23023         0.000243     -0.000615     -0.000117
      3.11032     -0.88468      5.98877        -0.000788     -0.000245      0.000259
     -0.51938      2.37821      8.97701         0.000492     -0.000808     -0.001004
     -2.89707      6.71963      3.04177         0.002346      0.001928      0.001152
      3.07739      2.36537      8.99218        -0.000216      0.000474     -0.000153
      0.76452      6.69138      3.02942         0.003914      0.003884      0.000996
      5.47768     -0.35833      9.01185        -0.000469     -0.000385     -0.001382
      3.13900      3.98193      2.95512        -0.000731      0.001001      0.000600
      1.84085     -0.32916      8.97253        -0.000717     -0.000008     -0.000995
     -0.45451      3.99030      3.00981         0.002638      0.003274      0.001098
      0.69845      5.07716      9.03298        -0.000231     -0.000098     -0.000670
      1.94981      1.30904      2.95859        -0.001037      0.000782      0.000437
     -2.96578      5.10450      8.98099         0.000251     -0.000762     -0.001018
      5.57915      1.25936      2.99131        -0.000367      0.007991      0.004560
     -1.71346      4.49495      6.00084        -0.001229      0.000493      0.000228
      3.44090     -1.05925     11.91892        -0.002655      0.002218     -0.004224
      0.39063      0.28444     11.88497        -0.001783     -0.000162     -0.000092
      4.32775      1.87434      5.98802        -0.001749      0.000616     -0.000546
     -0.24195      0.67254      0.05903         0.000139     -0.000311      0.000467
      2.16182      6.09122      0.04209         0.000156      0.000764      0.000583
      0.71577      1.83985      5.96715        -0.001465     -0.001786     -0.001639
     -0.53012     -0.85675      5.99061        -0.000036     -0.001592      0.000813
      1.92225      4.52069      6.00080        -0.000492     -0.001003      0.000105
     -0.82121      7.50727      0.05298         0.000562      0.000014     -0.000018
      5.13309      4.64586      0.06458        -0.000742     -0.000577      0.000291
 -----------------------------------------------------------------------------------
    total drift:                               -0.014834      0.017414      0.002830
```

The levels, in eV, are:

```
on the mesh  k = 0.0000 0.3333 0.5000  highest filled 4.0323  lowest empty 5.8537
on the mesh  k = 0.0000 0.0000 0.0000  highest filled 3.3159  lowest empty 5.5466
at an edge   k = 0.5000 0.0000 0.0000  highest filled 4.1837  lowest empty 6.3980
at an edge   k = 0.0000 0.0000 0.0000  highest filled 3.3159  lowest empty 5.5466
```

The gap is 5.5466 − 4.1837 = 1.3629 eV.

Together, the points are:

| pressure (GPa) | volume (Å³/atom) | energy (meV/atom) | a, b, c (Å) | space group | gap (eV) | Ag–F (Å) | Au–F (Å) | K–F (Å) | Tl–F (Å) | Zn–F (Å) |
| --- | --- | --- | --- | --- | --- | --- | --- | --- | --- | --- |
| 0.000 | 12.864 | 0.00 | 7.4162, 9.1116, 12.8548 | P1 | 1.274 | 2.6031 | 2.0506 | 2.6269 | 2.8082 | 2.0324 |
| 1.490 | 12.636 | 1.04 | 7.3845, 9.0722, 12.7408 | P1 | 1.296 | 2.5858 | 2.0495 | 2.6023 | 2.7890 | 2.0248 |
| 5.016 | 12.198 | 9.74 | 7.3223, 8.9881, 12.5393 | P1 | 1.332 | 2.5486 | 2.0454 | 2.5549 | 2.7536 | 2.0093 |
| 10.023 | 11.707 | 32.44 | 7.2473, 8.8877, 12.3227 | P1 | 1.363 | 2.5024 | 2.0394 | 2.5033 | 2.7136 | 1.9903 |

By 10.02 GPa the crystal's lengths have changed by -3.09% on average, and its mean bond lengths by -3.87% for Ag–F, -0.55% for Au–F, -4.70% for K–F, -3.37% for Tl–F and -2.07% for Zn–F. The columns of bonds follow the same pairs of atoms at every pressure, those that at rest are within 1.2 times an atom's nearest distance and under 1 Å longer than the sum of the covalent radii, or else under 1.1 times that sum, counting only a cation's distances to anions.

The Birch–Murnaghan equation of third order is P = (3K/2)(x⁷ − x⁵)[1 + (3/4)(K′ − 4)(x² − 1)], with x = (V₀/V)^(1/3). With V₀ held at 12.864 Å³/atom, a fit to 4 points gives K = 80.4 ± 1.0 GPa and K′ = 5.96 ± 0.31, where the error bars are the standard errors of the fit. It returns the pressures 0.000 1.515 5.002 10.026 GPa, and misses none by more than 0.025. A single crystal under pressure has the same stress everywhere, so K should equal Reuss's bound from the elastic tensor, which is 81.1 GPa.

The parabola through the three points nearest to zero pressure gives the gap a slope of +16.3 ± 2.0 meV/GPa. Against the logarithm of the volume the slope, which is the gap's deformation potential, is -1.32 ± 0.03 eV. The error bar is the largest change as further points join the fit.

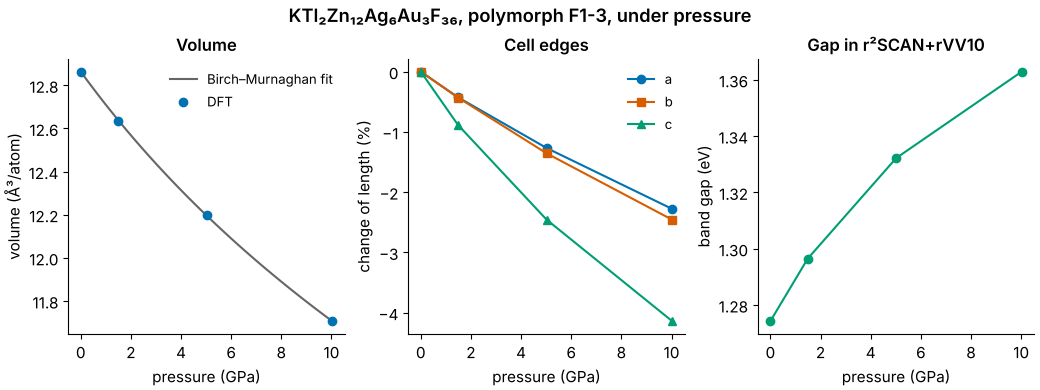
The volume of polymorph F1-3 against pressure (left), and the change in its cell's edges (middle) and its gap in DFT (right). That is the conventional P1 cell of these runs, whose a, b and c at rest are 7.42, 9.11 and 12.85 Å. At 10.02 GPa the volume is 9.0% smaller than at rest.

### As a strained film

The (0 0 1) planes are the lattice's most widely spaced, with the normal (0.00, 0.00, 1.00), and are the one orientation tried for a film. That plane is stretched or squeezed equally in all directions, as a substrate would hold it, with a positive misfit for a stretch, while the atoms, the thickness and the tilt of the cell's third axis relax. The cell is bulk crystal, with no surface or interface.

At a misfit of -2.0% the points were:

```
point 1
DAV:  14    -0.702263452708E+03    0.74047E-06   -0.98193E-07  4520   0.123E-02
   1 F= -.70226345E+03 E0= -.70226345E+03  d E =-.431539E-11
  in kB      25.65834    27.52156    -6.08372     1.15016     0.06222     0.06492
  largest force 49.0 meV/Å
point 2
DAV:  14    -0.702268001162E+03    0.16623E-05   -0.20881E-06  4432   0.225E-02
   1 F= -.70226800E+03 E0= -.70226800E+03  d E =-.120839E-10
  in kB      27.36691    29.12973    -4.12433     0.98619     0.09769    -0.01381
  largest force 22.9 meV/Å
point 3
DAV:  12    -0.702268055085E+03    0.28245E-06   -0.13400E-05  6608   0.328E-02
   1 F= -.70226806E+03 E0= -.70226806E+03  d E =-.662387-127
  in kB      27.26913    29.13880    -4.08956     0.98003     0.10949    -0.02697
  largest force 30.0 meV/Å
point 4
DAV:  13    -0.702268549532E+03   -0.14172E-05   -0.10482E-06  4208   0.124E-02
   1 F= -.70226855E+03 E0= -.70226855E+03  d E =-.325795-123
  in kB      27.11995    28.92609    -4.15834     0.94639     0.09042    -0.01443
  largest force 7.6 meV/Å
```

The last point's cell, positions and forces are:

```
  volume of cell :      756.99
      direct lattice vectors                 reciprocal lattice vectors
     7.267796780 -0.002963862  0.049284275     0.137485299  0.059910436  0.019526569
    -3.566928490  8.186029352 -0.001452096    -0.000154968  0.122097178  0.030195348
    -0.435362451 -3.144874698 12.714304686    -0.000532950 -0.000218285  0.078579326

 POSITION                                       TOTAL-FORCE (eV/Angst)
 -----------------------------------------------------------------------------------
      2.76498      0.92087      8.25745        -0.000438      0.000343     -0.000890
      5.01854     -0.06306      1.83372        -0.000505      0.001109     -0.001712
      4.06107      6.91520      1.27378         0.001325      0.000328      0.000916
     -0.77636      2.49402      7.60199        -0.000891     -0.000046      0.001684
      1.37946      3.18552      9.33698         0.000305     -0.000837      0.001649
      2.52819      5.94450      3.45689         0.001741      0.001025      0.000261
      2.26668      1.22230      5.16200         0.000738      0.000278     -0.000453
     -0.15274      2.22222     11.54010        -0.000249     -0.000467     -0.000414
      2.46801      1.02166     10.96070        -0.001219     -0.004030     -0.000638
      4.72478      0.04447      4.53632        -0.000092      0.001281     -0.000277
     -2.32675      4.86857      2.87409         0.000717      0.000574      0.002630
      5.01250      1.53252      9.89012         0.000610     -0.001335     -0.000786
      1.52876     -1.84463      8.23721        -0.001503     -0.002653     -0.001191
      0.24943      5.37205      1.81062        -0.000536      0.002334     -0.000374
      2.89497      4.05110      1.18387        -0.000252      0.002289      0.001776
      5.29138     -0.12953      7.62671        -0.001390     -0.000270      0.001719
      0.13582      0.42696      9.33589        -0.001688     -0.000574      0.001495
      1.30642      3.22760      3.45586         0.001936      0.001505     -0.000482
     -2.60622      6.54564      5.16194        -0.000331      0.000491      0.000435
      5.72058     -0.57100     11.60580        -0.001483     -0.000235     -0.000472
      1.20044     -1.70364     10.93984        -0.000017     -0.000420     -0.001376
     -0.10832      5.48709      4.50920         0.000623      0.000521      0.000498
      3.74667      2.14395      2.92612        -0.000816      0.001034     -0.002310
      3.75734     -1.20155      9.78710        -0.000271     -0.000708     -0.002360
      4.02087      3.61457      8.25798        -0.000763     -0.002588     -0.000863
     -0.99218      2.61805      1.80450        -0.000677      0.001756     -0.001373
      1.76396      1.50319      1.19414        -0.000014     -0.000300      0.001194
      0.43925      5.15816      7.60679        -0.001162      0.000401      0.001431
      6.16315     -2.28139      9.29972        -0.001233     -0.000546      0.001551
      0.10313      0.50782      3.45770        -0.000194      0.000884     -0.001280
      3.46867      3.90352      5.15036         0.001443     -0.000310      0.000128
      1.01655      5.07324     11.59664        -0.001508      0.000418     -0.001673
      3.66137      3.77162     10.95843        -0.000427     -0.000817     -0.000162
     -1.32012      2.78658      4.51444         0.001021      0.001542     -0.001373
      2.47214     -0.58497      2.94622         0.001575      0.002063      0.002974
     -1.03535      4.25070      9.84899        -0.000768     -0.000528     -0.000871
      3.13423     -0.89849      6.40064        -0.000167     -0.000015     -0.000980
     -0.42307      2.34245      9.59247         0.000356     -0.001928     -0.004218
     -2.92127      6.77524      3.17076         0.002051     -0.002337     -0.001387
      3.17866      2.34702      9.58895        -0.001423      0.000274      0.003721
      0.73254      6.77767      3.19177         0.000866     -0.003036      0.001990
      5.58237     -0.38637      9.63727        -0.000955      0.000408     -0.005378
      3.10940      4.04916      3.14530        -0.000362     -0.000198      0.002049
      1.94533     -0.38068      9.58843        -0.000251     -0.000099     -0.006223
     -0.49528      4.05369      3.16823         0.001462     -0.001716     -0.001339
      0.79318      5.08030      9.62781        -0.000634      0.002063     -0.002122
      1.90923      1.33705      3.15731        -0.000485      0.000880      0.002670
     -2.86728      5.08305      9.53990        -0.000037      0.002184     -0.005217
      5.56135      1.31255      3.24656         0.003427      0.000263      0.006838
     -1.68894      4.49450      6.36828         0.000672      0.000220     -0.000157
      4.10368      1.97306      0.27050         0.003080     -0.001215      0.004768
      0.52127      0.22631     12.65287        -0.001429      0.000552      0.000064
      4.37288      1.91046      6.40414         0.001233     -0.001364      0.000341
     -0.25915      0.69310      0.03717         0.000228      0.001189     -0.002379
      2.16561      6.14080      0.05330        -0.000116     -0.000636      0.000513
      0.73365      1.85181      6.37013        -0.000870      0.000459      0.001162
     -0.50777     -0.88556      6.37397        -0.001275      0.000789      0.002049
      1.96518      4.54085      6.38996         0.000204      0.000232      0.002549
     -1.26988      4.44690     12.68654         0.000695      0.000063      0.000955
      4.70103      1.55272     12.73877         0.000121     -0.000542      0.000722
 -----------------------------------------------------------------------------------
    total drift:                               -0.003255      0.013861      0.006102
```

The levels, in eV, are:

```
on the mesh  k = 0.3333 0.0000 0.0000  highest filled 3.2206  lowest empty 5.0246
on the mesh  k = 0.0000 0.0000 0.0000  highest filled 2.3078  lowest empty 4.5710
at an edge   k = 0.5000 0.0000 0.0000  highest filled 3.3800  lowest empty 5.3958
at an edge   k = 0.0000 0.0000 0.0000  highest filled 2.3079  lowest empty 4.5711
```

The gap is 4.5710 − 3.3800 = 1.1910 eV.

At a misfit of +2.0% the points were:

```
point 1
DAV:  14    -0.702276750758E+03   -0.86814E-06   -0.74186E-07  4536   0.151E-02
   1 F= -.70227675E+03 E0= -.70227675E+03  d E =-.664051E-14
  in kB     -31.06459   -33.32119    -2.30512    -1.33506    -0.30816    -0.23782
  largest force 36.5 meV/Å
point 2
DAV:  12    -0.702279380905E+03   -0.11176E-07   -0.81438E-06  5152   0.293E-02
   1 F= -.70227938E+03 E0= -.70227938E+03  d E =-.100869-106
  in kB     -31.85761   -34.37941    -3.83960    -1.33802    -0.29451    -0.08608
  largest force 12.8 meV/Å
point 3
DAV:  11    -0.702279634808E+03   -0.20982E-05   -0.25781E-06  4648   0.133E-02
   1 F= -.70227963E+03 E0= -.70227963E+03  d E =-.116246E-91
  in kB     -32.00821   -34.54451    -4.15521    -1.30526    -0.16710    -0.12857
  largest force 7.3 meV/Å
```

The last point's cell, positions and forces are:

```
  volume of cell :      787.11
      direct lattice vectors                 reciprocal lattice vectors
     7.564583410 -0.002695109 -0.020666323     0.132274017  0.057492394  0.021430287
    -3.712638073  8.519815947  0.058838916     0.000126579  0.117214177  0.031046288
    -0.572231898 -3.230205316 12.197860351     0.000223496 -0.000468000  0.081868141

 POSITION                                       TOTAL-FORCE (eV/Angst)
 -----------------------------------------------------------------------------------
      2.77725      1.00383      7.88681         0.000236      0.000138      0.004256
      5.17500     -0.07856      1.73037        -0.000568      0.000647      0.000726
      4.22973      7.19697      1.12630        -0.000482      0.000483     -0.001106
     -0.86156      2.61972      7.25836        -0.000991      0.000959      0.001185
      1.33208      3.36515      9.05624         0.000749      0.000227      0.003645
      2.62204      6.17611      3.22491        -0.000505     -0.000376     -0.002652
      2.31482      1.31373      4.99894         0.001500     -0.000975     -0.001350
     -0.25883      2.35047     11.16602        -0.000841     -0.000257      0.002305
      2.50925      1.09424     10.48173         0.000322      0.000930      0.000089
      4.90279      0.04425      4.32365        -0.000768     -0.000776     -0.003372
     -2.46376      5.07953      2.86784         0.000287     -0.000956      0.001766
      5.14740      1.62907      9.38334        -0.000285      0.001265     -0.001446
      1.48521     -1.87633      7.87739         0.001439      0.002693      0.004032
      0.19689      5.59977      1.78431        -0.001479      0.000674      0.000168
      3.02534      4.19645      1.05320        -0.001313      0.000394     -0.001569
      5.45756     -0.10483      7.20780        -0.001291      0.001026      0.001486
      0.03962      0.48474      9.05093         0.000558     -0.000524      0.003889
      1.35154      3.35930      3.23634         0.000311     -0.000707     -0.001888
     -2.77821      6.82368      5.05070         0.000465     -0.000590     -0.000696
      5.81343     -0.54246     11.14237        -0.000750     -0.000085      0.002120
      1.20128     -1.74523     10.47672         0.000398      0.000155     -0.000454
     -0.12562      5.70440      4.37719        -0.000616      0.000681     -0.003980
      3.85853      2.23431      2.81566         0.000343      0.000110      0.000727
      3.82974     -1.20774      9.28162         0.000170      0.000507      0.000293
      4.08460      3.80899      7.87557         0.001416      0.002071      0.003301
     -1.09072      2.74749      1.77043        -0.000101      0.000965      0.000749
      1.83696      1.54784      1.07376         0.000407      0.000759     -0.002672
      0.38719      5.38408      7.26137        -0.000056      0.001466      0.000922
      6.30873     -2.32881      8.94517        -0.000287      0.001291      0.001076
      0.08901      0.53196      3.22935         0.000288     -0.000105     -0.002680
      3.54924      4.07424      4.98628         0.001747     -0.001722     -0.000929
      0.91377      5.37268     11.20341         0.000300     -0.000975      0.001572
      3.74936      3.95560     10.47080         0.001384      0.000577     -0.000084
     -1.39638      2.88804      4.37239        -0.000803      0.000030     -0.003871
      2.53038     -0.59808      2.89289         0.000357     -0.001337      0.001548
     -1.14987      4.44958      9.41887        -0.001743      0.001215     -0.001496
      3.19785     -0.91030      6.11372        -0.000409      0.000420      0.000663
     -0.52776      2.47465      9.23526        -0.001861     -0.000313     -0.004003
     -3.06958      7.05915      3.07705        -0.000133      0.006591      0.003045
      3.21158      2.48981      9.16120         0.003013      0.000820     -0.005603
      0.74810      7.04198      3.10154         0.001036      0.001541      0.002037
      5.71627     -0.36079      9.19185         0.000223     -0.002816     -0.005669
      3.22171      4.20813      2.99901        -0.001361     -0.003459      0.001095
      1.92994     -0.35236      9.17993        -0.001691     -0.006236      0.000852
     -0.53415      4.21139      3.08847         0.002476     -0.001049      0.003467
      0.72502      5.33553      9.25365         0.000389      0.001655     -0.002849
      1.96116      1.39647      3.02117        -0.000661     -0.004043     -0.000923
     -3.08165      5.33492      9.18869        -0.002278      0.001410     -0.001995
      5.75416      1.36127      3.06300         0.003189      0.005065      0.002990
     -1.82581      4.69932      6.14603         0.002325     -0.000624     -0.002292
      4.18666      2.09565      0.13269         0.002224     -0.002578      0.003307
      0.39926      0.26880     12.15978         0.002257      0.001276     -0.001199
      4.51276      2.00659      6.11034        -0.001376      0.000664      0.003190
     -0.27769      0.73586      0.03910         0.001299     -0.002756     -0.001255
      2.26734      6.39808      0.03873        -0.005915     -0.003037      0.002297
      0.71881      1.96356      6.11934         0.000616     -0.001104     -0.000216
     -0.58420     -0.89909      6.11330        -0.002532      0.000045      0.001820
      1.97342      4.73509      6.13150         0.003281     -0.002022     -0.003145
     -1.41439      4.65746     12.23765        -0.002006     -0.000289     -0.000836
      4.78683      1.65531     12.20721        -0.001904      0.000965     -0.000389
 -----------------------------------------------------------------------------------
    total drift:                               -0.023253     -0.019485      0.005066
```

The levels, in eV, are:

```
on the mesh  k = 0.3333 0.0000 0.0000  highest filled 2.6802  lowest empty 4.5767
on the mesh  k = 0.0000 0.0000 0.0000  highest filled 1.9918  lowest empty 4.1430
at an edge   k = 0.5000 0.0000 0.0000  highest filled 2.8073  lowest empty 4.9586
at an edge   k = 0.0000 0.0000 0.0000  highest filled 1.9917  lowest empty 4.1429
```

The gap is 4.1429 − 2.8073 = 1.3356 eV.

The stress that the unstrained cell keeps does work on any strain, which would favour one sign. So the strain energy is the energy less V₀ σ₀:ε, where ε is the whole strain of the relaxed cell. Together, the points are:

| misfit (%) | energy (meV/atom) | strain energy (meV/atom) | from the elastic tensor (meV/atom) | mean tension in the plane (GPa) | strain along the normal (%) | space group | gap (eV) |
| --- | --- | --- | --- | --- | --- | --- | --- |
| -2.0 | 5.02 | 5.07 | 4.96 | -3.226 | 2.12 | P1 | 1.191 |
| 0.0 | 0.00 | 0.00 | 0.00 | 0.000 | 0.00 | P1 | 1.274 |
| 2.0 | 4.83 | 4.78 | 4.96 | 2.920 | -1.98 | P1 | 1.336 |

The elastic tensor gives this plane a biaxial modulus M of 154.3 GPa, an energy of M e² per volume, and a strain along the normal of -1.03 e. The strain energies depart from that as the response stops being linear.

A strain can split a band edge or change which band it is, so the gap's slope is given for each side, from the unstrained point and the nearest other. For each 1% by which the misfit rises it is +42 meV when squeezed and +31 meV when stretched.

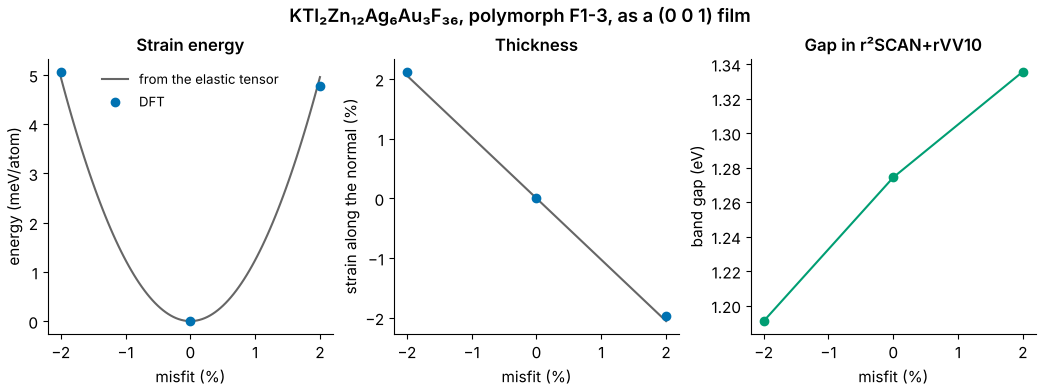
The strain energy of polymorph F1-3 when its (0 0 1) plane is stretched or squeezed equally in all directions (left), and its strain along the normal (middle) and its gap in DFT (right). The grey lines are what the elastic tensor predicts.

### How far to trust it

The error bars are those of the fits, and leave out the functional's error and the effect of temperature. These runs follow this polymorph alone, in its own cell and symmetry, so they would miss most transitions. These gaps are those of r²SCAN+rVV10, which are usually too small, so their changes mean more than their sizes.

## Ideal strength of KTl2Zn12Ag6Au3F36, polymorph F1-3

The ideal strength is the highest stress that a perfect crystal bears before it gives way. A real one fails at its flaws far sooner, but the ideal strength sets the limit, and shows which bonds go first and whether shear or tension is the easier way to fail.

The settings and the unstrained structure are those of the elastic constants: VASP with plane waves up to 600 eV and r²SCAN+rVV10, in a cell of 60 atoms with a 3×3×2 k-mesh. There is no spin polarisation or spin–orbit coupling. A load is applied in steps, each to the last one's relaxed cell. One strain is imposed, and the other five and the atoms relax until those stresses match the unstrained cell's, to forces under 10 meV/Å, or 20 after eight points. A relaxation starts from a guess in the open learned potential PET-OMat, where that stays near the start. That guess could break a bond too soon, so where the stress falls by over 3% straight after its highest, the step is done again without it. A load ends once its stress has fallen by about 2% from its highest, or after twelve steps, or at a step that doesn't settle. So only the first peak is found, which may be a slip or a change of structure rather than a fracture. The first pull is across the most widely spaced planes. The shear slides the most widely spaced planes along their shortest repeat, in one sense only. The cell keeps whatever symmetry the load leaves it, so a weaker way of failing that breaks that symmetry, or needs a larger cell, would be missed. The numbers of k-points and of points in the Fourier grids stay as they were, so along a stretch the k-mesh gets finer and the grids coarser.

For each point the listings have VASP's last cycle, its energy in eV and its stress, and then the largest force. The stress is in kbar, in the order xx, yy, zz, xy, yz, zx, and is positive in compression. In the tables it is multiplied by −0.1 and resolved on the load. It is the true stress, and the strain is the engineering one. Normal stresses first have the finite basis's offset taken off, which is 0.390 GPa, with tension positive, times the unstrained volume over the cell's own. The unstrained cell keeps a stress of 0.027 0.024 0.018 0.008 0.008 0.001 GPa, with tension positive and in the order xx, yy, zz, yz, xz, xy. Indices are the conventional cell's, and Cartesian directions refer to the frame that has x along a. The unstrained cell's last point was:

```
DAV:  14    -0.702569622894E+03   -0.11089E-07   -0.15957E-08  3840   0.111E-03
   1 F= -.70256962E+03 E0= -.70256962E+03  d E =-.175253-103
  in kB      -4.16946    -4.14449    -4.08173    -0.01073    -0.08038    -0.07719
```

Gaps are followed on the k-mesh alone, whose points are in the calculated cell's reciprocal vectors, so the true one may be smaller.

The levels, in eV, are:

```
on the mesh  k = 0.3333 0.0000 0.0000  highest filled 2.9461  lowest empty 4.8065
on the mesh  k = 0.0000 0.0000 0.0000  highest filled 2.1481  lowest empty 4.3635
```

The gap is 4.3635 − 2.9461 = 1.4174 eV.

### The pull across (0 0 1)

In Cartesian axes the pull is along (0.00, 0.00, 1.00). Each step adds a strain of 4% to the last cell.

Step 1:

```
point 1
DAV:  14    -0.702290664398E+03    0.99876E-06   -0.82057E-07  4520   0.124E-02
   1 F= -.70229066E+03 E0= -.70229066E+03  d E =-.243367E-64
  in kB      -2.47392    -2.28611   -30.76242     0.11085     0.30267     0.10735
  largest force 45.4 meV/Å
point 2
DAV:  13    -0.702297261703E+03   -0.78192E-06   -0.45716E-06  4976   0.192E-02
   1 F= -.70229726E+03 E0= -.70229726E+03  d E =-.586114E-54
  in kB      -3.90460    -3.84080   -31.60046    -0.02827     0.27617     0.03104
  largest force 27.2 meV/Å
point 3
DAV:  11    -0.702298425537E+03   -0.20441E-05   -0.22536E-05  7312   0.424E-02
   1 F= -.70229843E+03 E0= -.70229843E+03  d E =-.496880E-50
  in kB      -4.37560    -4.29638   -31.83990    -0.06651     0.14301    -0.01753
  largest force 9.5 meV/Å
point 4
DAV:  13    -0.702286636988E+03   -0.20887E-05   -0.98181E-06  6128   0.334E-02
   1 F= -.70228664E+03 E0= -.70228664E+03  d E =-.431589E-50
  in kB      -4.33203    -4.53757   -31.09775    -0.15757    -0.36247    -0.30712
  largest force 70.4 meV/Å
point 5
DAV:  14    -0.702298499578E+03   -0.26195E-05   -0.33621E-06  4704   0.286E-02
   1 F= -.70229850E+03 E0= -.70229850E+03  d E =-.799844E-48
  in kB      -4.28050    -4.16867   -31.59126    -0.03642    -0.04799    -0.06184
  largest force 16.2 meV/Å
point 6
DAV:  14    -0.702295376381E+03   -0.19812E-05   -0.28975E-06  4496   0.163E-02
   1 F= -.70229538E+03 E0= -.70229538E+03  d E =-.656551E-47
  in kB      -4.17960    -4.22438   -31.03314     0.03025    -0.30100    -0.20805
  largest force 44.1 meV/Å
point 7
DAV:  14    -0.702298507952E+03   -0.16221E-05   -0.66010E-07  4528   0.102E-02
   1 F= -.70229851E+03 E0= -.70229851E+03  d E =-.242025E-67
  in kB      -4.29185    -4.17787   -31.60227    -0.03449    -0.04744    -0.06171
  largest force 13.5 meV/Å
point 8
DAV:  12    -0.702298584080E+03    0.54642E-06   -0.73916E-06  5280   0.220E-02
   1 F= -.70229858E+03 E0= -.70229858E+03  d E =-.505552E-57
  in kB      -4.11779    -4.08887   -31.66001     0.00491     0.00905     0.00081
  largest force 18.4 meV/Å
point 9
DAV:  11    -0.702298852857E+03    0.21757E-05   -0.18970E-06  4232   0.220E-02
   1 F= -.70229885E+03 E0= -.70229885E+03  d E =-.651719E-54
  in kB      -3.99901    -3.99686   -31.54561    -0.00279     0.06736    -0.00936
  largest force 13.2 meV/Å
point 10
DAV:  13    -0.702298730386E+03   -0.43777E-06   -0.23717E-06  4456   0.164E-02
   1 F= -.70229873E+03 E0= -.70229873E+03  d E =-.195872E-51
  in kB      -4.02696    -4.01514   -31.45963    -0.01919     0.06167    -0.05988
  largest force 18.8 meV/Å
```

The last point's cell, positions and forces are:

```
  volume of cell :      787.71
      direct lattice vectors                 reciprocal lattice vectors
     7.339321380  0.017278771  0.006428817     0.136095882  0.058929386  0.020276474
    -3.579405418  8.274860564 -0.024171656    -0.000310939  0.120801957  0.030296958
    -0.523082655 -3.252915458 12.964862840    -0.000068065  0.000196002  0.077177984

 POSITION                                       TOTAL-FORCE (eV/Angst)
 -----------------------------------------------------------------------------------
      2.78204      0.92280      8.39875        -0.002036     -0.002225      0.001495
      4.98615     -0.07736      1.88591         0.001135     -0.003689     -0.000359
      4.06282      6.97850      1.21264         0.000969     -0.001277     -0.000384
     -0.78360      2.48027      7.75134         0.000802      0.000136      0.000542
      1.38335      3.20714      9.54769        -0.003810      0.000006      0.000733
      2.51166      5.98997      3.40575         0.001610      0.000353     -0.001292
      2.21108      1.22562      5.23691         0.002764      0.000658      0.000576
     -0.18324      2.21384     11.74776        -0.002263      0.000257     -0.000852
      2.49786      1.01623     11.09134        -0.003159      0.001944      0.002536
      4.70877      0.01468      4.57899        -0.000188     -0.001370      0.000656
     -2.41241      4.89269      2.93627         0.001287      0.000317     -0.000138
      5.07251      1.52451     10.01126        -0.003330      0.000518     -0.004664
      1.51863     -1.89724      8.39562         0.001193      0.001365      0.000985
      0.18707      5.39929      1.84742        -0.001502     -0.002277      0.001233
      2.95071      4.03256      1.16647         0.001006     -0.003343     -0.002387
      5.35290     -0.16342      7.72875         0.000511     -0.001613      0.000393
      0.13877      0.40685      9.52204        -0.002557      0.000972      0.002588
      1.27239      3.24282      3.45526         0.000510      0.000869     -0.012846
     -2.68584      6.59975      5.20383         0.000832      0.000634     -0.001954
      5.83261     -0.59045     11.74556        -0.006107      0.002145     -0.001544
      1.24960     -1.75183     11.08769        -0.003622      0.003012      0.001210
     -0.14768      5.51877      4.53831         0.000857     -0.003084     -0.000918
      3.70494      2.14076      3.00212         0.001642     -0.000053     -0.000337
      3.81100     -1.22527      9.88225        -0.003454      0.000515      0.000994
      4.05344      3.63123      8.37505        -0.000509      0.000186      0.000976
     -1.11389      2.60061      1.87964         0.002670     -0.006149     -0.000471
      1.70185      1.47947      1.22453         0.005920     -0.000466      0.002479
      0.45628      5.16950      7.72997        -0.000057     -0.000689     -0.000682
      6.19895     -2.33825      9.48574        -0.000802      0.001297     -0.000510
      0.04018      0.47701      3.48728         0.000426      0.000364     -0.000235
      3.43997      3.94522      5.19668         0.001396     -0.000090     -0.001760
      0.92971      5.15489     11.79904         0.004428     -0.000308     -0.000983
      3.72293      3.81071     11.06925         0.000743      0.000198     -0.001416
     -1.37837      2.79770      4.58038        -0.000399     -0.003179     -0.000727
      2.41377     -0.61238      3.00560         0.002161     -0.000911      0.003519
     -1.03348      4.25979      9.98491        -0.000458      0.002039      0.001668
      3.12701     -0.93715      6.50250         0.000342     -0.000402     -0.000209
     -0.42520      2.33485      9.77257        -0.007171      0.003203     -0.002174
     -2.99863      6.81745      3.17734        -0.000372     -0.000023      0.001220
      3.21532      2.36182      9.72864        -0.006342      0.001550     -0.001570
      0.67801      6.82445      3.21314         0.002141     -0.003605      0.000947
      5.64973     -0.41042      9.76297        -0.005484      0.001066     -0.000916
      3.09034      4.07202      3.15850        -0.000324      0.002147      0.000043
      1.97532     -0.40959      9.72756         0.000193      0.001871     -0.000266
     -0.55924      4.06851      3.20381        -0.000773     -0.000433      0.002913
      0.79687      5.12207      9.79471        -0.001342      0.000925     -0.001553
      1.85586      1.32474      3.20653        -0.000179      0.001179      0.005341
     -2.88213      5.10836      9.68219        -0.001525      0.001113     -0.000615
      5.54767      1.30639      3.31041        -0.001925     -0.000370      0.001006
     -1.72585      4.49682      6.45821         0.002901     -0.000847     -0.004828
      4.14374      1.94029      0.38217         0.017263      0.005025      0.005601
      0.57162      0.13061     12.77543        -0.004847      0.003279      0.005582
      4.37326      1.93645      6.50538         0.000048     -0.000114      0.005561
     -0.31786      0.72339      0.06706         0.005574     -0.004221     -0.006562
      2.15299      6.22855      0.06858        -0.003576     -0.000043      0.002898
      0.70257      1.85031      6.48208         0.002210     -0.000241     -0.000008
     -0.54617     -0.93180      6.47821         0.001682      0.001201     -0.000403
      1.95697      4.56312      6.47547         0.002862      0.000635     -0.000506
     -1.41722      4.42778     12.84811         0.000132     -0.000319     -0.000030
      4.68964      1.43909     12.90703        -0.000099      0.000362      0.000402
 -----------------------------------------------------------------------------------
    total drift:                               -0.001419      0.006305     -0.019482
```

The levels, in eV, are:

```
on the mesh  k = 0.3333 0.0000 0.0000  highest filled 2.8032  lowest empty 4.5507
on the mesh  k = 0.0000 0.0000 0.0000  highest filled 1.9241  lowest empty 4.1146
```

The gap is 4.1146 − 2.8032 = 1.3114 eV.

Step 2:

```
point 1
DAV:  14    -0.701561978078E+03    0.52256E-06   -0.74681E-07  4496   0.108E-02
   1 F= -.70156198E+03 E0= -.70156198E+03  d E =-.454284E-25
  in kB      -2.02133    -1.77070   -48.36862    -0.05111     0.77581     0.15712
  largest force 59.0 meV/Å
point 2
DAV:  12    -0.701577506523E+03    0.12401E-05   -0.64122E-06  5488   0.577E-02
   1 F= -.70157751E+03 E0= -.70157751E+03  d E =-.360174E-37
  in kB      -3.95179    -3.81338   -49.56242    -0.12632     0.48549     0.00902
  largest force 35.3 meV/Å
point 3
DAV:  13    -0.701583142630E+03    0.28285E-05   -0.46864E-06  4848   0.302E-02
   1 F= -.70158314E+03 E0= -.70158314E+03  d E =-.306370E-31
  in kB      -4.69085    -4.70065   -49.73705    -0.05198     0.31598    -0.09386
  largest force 44.7 meV/Å
point 4
DAV:  12    -0.701589613470E+03   -0.20189E-05   -0.15225E-05  7368   0.639E-02
   1 F= -.70158961E+03 E0= -.70158961E+03  d E =-.197762E-32
  in kB      -4.43322    -4.39061   -49.76205    -0.00369     0.03169    -0.02555
  largest force 37.2 meV/Å
point 5
DAV:  15    -0.701593087996E+03   -0.23213E-05   -0.52150E-06  4952   0.145E-02
   1 F= -.70159309E+03 E0= -.70159309E+03  d E =-.377525E-37
  in kB      -3.33087    -3.07013   -49.03030     0.06267    -0.40299     0.08148
  largest force 39.4 meV/Å
point 6
DAV:  14    -0.701597475626E+03   -0.26071E-05   -0.21444E-06  4328   0.260E-02
   1 F= -.70159748E+03 E0= -.70159748E+03  d E =-.960895E-39
  in kB      -3.05376    -2.78692   -48.70628    -0.08021    -0.63410     0.25450
  largest force 56.3 meV/Å
point 7
DAV:  14    -0.701605136790E+03   -0.25915E-05   -0.16753E-06  4352   0.232E-02
   1 F= -.70160514E+03 E0= -.70160514E+03  d E =-.124165E-39
  in kB      -3.05844    -3.05053   -47.83901    -0.08343    -0.84490     0.23117
  largest force 50.9 meV/Å
point 8
DAV:  13    -0.701611051632E+03    0.36495E-06   -0.61171E-06  5232   0.253E-02
   1 F= -.70161105E+03 E0= -.70161105E+03  d E =-.261565E-38
  in kB      -3.65378    -3.99818   -47.12698    -0.05467    -0.89441     0.29859
  largest force 59.0 meV/Å
point 9
DAV:  15    -0.701614589895E+03   -0.15380E-05   -0.19783E-06  4328   0.141E-02
   1 F= -.70161459E+03 E0= -.70161459E+03  d E =-.504346E-40
  in kB      -4.04800    -4.17125   -45.70584     0.10446    -1.30696     0.20389
  largest force 61.4 meV/Å
point 10
DAV:  13    -0.701605021344E+03    0.10588E-05   -0.41221E-06  4720   0.181E-02
   1 F= -.70160502E+03 E0= -.70160502E+03  d E =-.402569E-31
  in kB      -5.65153    -5.47233   -47.93018    -0.02678    -0.46211    -0.62450
  largest force 76.0 meV/Å
point 11
DAV:  13    -0.701618962432E+03    0.25091E-05   -0.59036E-06  5408   0.361E-02
   1 F= -.70161896E+03 E0= -.70161896E+03  d E =-.525701E-33
  in kB      -3.94437    -4.02784   -46.24378    -0.02063    -1.28488     0.06412
  largest force 74.2 meV/Å
point 12
DAV:  14    -0.701616289869E+03   -0.23888E-05   -0.17564E-06  4368   0.177E-02
   1 F= -.70161629E+03 E0= -.70161629E+03  d E =-.469869E-29
  in kB      -3.80206    -3.97266   -46.70387    -0.25596    -0.89780    -0.29894
  largest force 94.9 meV/Å
point 13
DAV:  10    -0.701618989338E+03    0.28118E-05   -0.25569E-05  6696   0.804E-02
   1 F= -.70161899E+03 E0= -.70161899E+03  d E =-.114357E-18
  in kB      -3.75622    -3.83636   -46.05220    -0.01715    -1.28812     0.06698
  largest force 69.7 meV/Å
point 14
DAV:  12    -0.701626894227E+03   -0.11054E-05   -0.41803E-06  5088   0.335E-02
   1 F= -.70162689E+03 E0= -.70162689E+03  d E =-.204866E-35
  in kB      -3.97004    -3.85921   -46.57710     0.01708    -0.21721    -0.06359
  largest force 14.5 meV/Å
point 15
DAV:  13    -0.701631778782E+03    0.28980E-06   -0.20113E-06  4496   0.209E-02
   1 F= -.70163178E+03 E0= -.70163178E+03  d E =-.629741E-35
  in kB      -3.91401    -3.73958   -47.12851     0.05756     0.45939     0.04234
  largest force 15.5 meV/Å
point 16
DAV:  13    -0.701635737700E+03    0.72207E-06   -0.37245E-06  4728   0.241E-02
   1 F= -.70163574E+03 E0= -.70163574E+03  d E =-.397190E-38
  in kB      -3.80927    -3.57609   -47.43086     0.07587     0.71884     0.19040
  largest force 25.2 meV/Å
point 17
DAV:  15    -0.701639685106E+03   -0.43413E-06   -0.11259E-06  4320   0.135E-02
   1 F= -.70163969E+03 E0= -.70163969E+03  d E =-.121877E-40
  in kB      -3.60159    -3.54484   -47.37923     0.07312     0.74682     0.33800
  largest force 29.9 meV/Å
point 18
DAV:  13    -0.701642228887E+03    0.61799E-06   -0.14888E-05  6936   0.375E-02
   1 F= -.70164223E+03 E0= -.70164223E+03  d E =-.729912E-43
  in kB      -3.56243    -3.90073   -47.08023     0.07894     0.76087     0.45873
  largest force 46.0 meV/Å
point 19
DAV:  14    -0.701646563229E+03   -0.72266E-06   -0.13917E-06  4320   0.138E-02
   1 F= -.70164656E+03 E0= -.70164656E+03  d E =-.915159E-39
  in kB      -3.72302    -4.16125   -46.87762    -0.07008     0.80677     0.08178
  largest force 44.3 meV/Å
```

The last point's cell, positions and forces are:

```
  volume of cell :      806.22
      direct lattice vectors                 reciprocal lattice vectors
     7.286614854  0.029440883 -0.099836360     0.137305599  0.059308299  0.022427776
    -3.539001905  8.228868983 -0.094322456    -0.000067645  0.121849572  0.030995313
    -0.721191525 -3.432353974 13.491784249     0.001015560  0.001290732  0.074501833

 POSITION                                       TOTAL-FORCE (eV/Angst)
 -----------------------------------------------------------------------------------
      2.64935      0.70063      8.65249         0.002759     -0.003073      0.005862
      4.83979     -0.03181      1.97752         0.005864     -0.000441     -0.007882
      3.97758      6.94425      1.09265        -0.005027      0.003405     -0.015085
     -0.87107      2.25025      8.05020        -0.028661      0.008935      0.017184
      1.27721      2.97607      9.85434         0.004384      0.001555      0.000109
      2.41292      6.01400      3.36509         0.000753     -0.007568     -0.003526
      2.07302      1.22690      5.38008         0.026728     -0.001224     -0.026404
     -0.35552      2.03916     12.12600         0.002179     -0.001943      0.001138
      2.40239      0.79730     11.37363        -0.004092     -0.001434      0.004828
      4.57653      0.06804      4.71461        -0.001068      0.006020      0.000848
     -2.48441      4.88156      3.03630         0.001350     -0.006359     -0.001271
      4.94945      1.30025     10.24701        -0.004060     -0.008429      0.004625
      1.40649     -2.12517      8.64626         0.006758      0.001411      0.005777
      0.07444      5.39486      1.87231         0.003355      0.004866     -0.006024
      2.88571      4.01645      1.18702        -0.003298      0.003334     -0.008007
      5.25244     -0.39757      7.95685        -0.014294      0.007810      0.010413
      0.06754      0.20297      9.84080        -0.000573     -0.005467      0.004073
      1.18017      3.26267      3.52262         0.004180     -0.005578     -0.003978
     -2.76847      6.60932      5.24789         0.015224     -0.005663     -0.008831
     -1.47033     -0.78013     12.10250         0.005796     -0.001332      0.009860
      1.18565     -1.94837     11.36588        -0.003145      0.006723      0.001282
     -0.17816      5.52922      4.58545        -0.004230      0.010457      0.002959
      3.56819      2.16153      3.11872        -0.002222     -0.005544     -0.003334
      3.71849     -1.42691     10.17231         0.003368     -0.008940      0.004406
      3.90266      3.36509      8.54866         0.005422     -0.009251     -0.014463
     -1.25017      2.58138      2.01177         0.001888     -0.002744     -0.004909
      1.55608      1.47130      1.29313         0.002055     -0.005201     -0.012059
      0.37968      4.94252      7.95532        -0.026139      0.002870      0.020619
      2.51546      5.67463      9.66581        -0.006108      0.005208      0.001485
     -0.06497      0.49778      3.59910         0.005155     -0.008837     -0.000985
      3.32645      3.96383      5.28012         0.023241     -0.004749     -0.008900
      0.76812      4.93184     12.14099         0.000148      0.007207      0.006978
      3.66599      3.60433     11.25184        -0.000801      0.000513      0.005595
     -1.41414      2.84993      4.72480        -0.006791      0.006475      0.006461
      2.29928     -0.56501      3.10691        -0.004779      0.000279      0.001352
     -1.10642      4.03371     10.25623         0.001734      0.004534     -0.003034
      3.00684     -1.04114      6.69051        -0.005576     -0.004002     -0.012329
     -0.51738      2.10999     10.10926        -0.010045     -0.012279     -0.012829
     -3.04769      6.80374      3.18164         0.000965      0.003908     -0.018007
      3.10400      2.13275      9.97872         0.018267      0.010534      0.023570
      0.57605      6.82930      3.24426        -0.006097     -0.005436     -0.018875
      5.54623     -0.62101     10.00777         0.012006      0.010269      0.007830
      2.98209      4.09890      3.21917         0.000732     -0.013812     -0.007270
      1.89535     -0.63118      9.98288        -0.006968      0.004362     -0.011701
     -0.63856      4.08660      3.26964         0.008575      0.013344     -0.000662
      0.72160      4.88042     10.12091        -0.005900      0.041773      0.013459
      1.72888      1.34911      3.30411        -0.013422     -0.006039      0.028111
     -2.93888      4.85770      9.90092        -0.017517     -0.014101      0.019293
      5.40609      1.34360      3.42626        -0.007943      0.001297      0.002790
     -1.75021      4.32713      6.66619        -0.004055     -0.013967      0.020724
      3.93625      1.88389      0.56142         0.011543     -0.012276     -0.017093
      0.61900     -0.12126     13.02590        -0.006323      0.008183      0.006197
      4.22178      1.83853      6.65471         0.003773      0.010911     -0.009514
      6.78724      0.85360      0.13330         0.017688     -0.005441     -0.013418
      2.00270      6.21072      0.11930        -0.006044     -0.001843      0.016865
      0.58949      1.74607      6.70302         0.002274     -0.001746     -0.007050
     -0.63105     -1.02946      6.69939         0.003524     -0.000065     -0.002312
      1.85778      4.44927      6.63191         0.006386      0.005008      0.000796
     -1.71078      4.24305     13.09465        -0.002557     -0.000182      0.012772
      4.50477      1.10283     13.25179        -0.000338     -0.006223     -0.008507
 -----------------------------------------------------------------------------------
    total drift:                               -0.018767      0.009252     -0.032487
```

The levels, in eV, are:

```
on the mesh  k = 0.3333 0.0000 0.0000  highest filled 2.6563  lowest empty 4.2747
on the mesh  k = 0.0000 0.0000 0.0000  highest filled 1.7279  lowest empty 3.8324
```

The gap is 3.8324 − 2.6563 = 1.1761 eV.

The table follows the longest of each kind of bond that the unstrained crystal has, which are the contacts within 1.2 times an atom's nearest distance and under 1 Å longer than the sum of the covalent radii, or else under 1.1 times that sum, counting only a cation's distances to anions. Together, the steps are:

| strain (%) | stress (GPa) | energy (meV/atom) | volume (Å³/atom) | space group | gap on the mesh (eV) | longest Ag–F (Å) | longest Au–F (Å) | longest K–F (Å) | longest Tl–F (Å) | longest Zn–F (Å) |
| --- | --- | --- | --- | --- | --- | --- | --- | --- | --- | --- |
| 0.00 | 0.018 | 0.00 | 12.864 | P1 | 1.417 | 2.855 | 2.054 | 2.645 | 2.979 | 2.082 |
| 3.99 | 2.764 | 4.51 | 13.128 | P1 | 1.311 | 3.126 | 2.053 | 2.678 | 3.110 | 2.093 |
| 7.80 | 4.315 | 15.38 | 13.437 | P1 | 1.176 | 3.658 | 2.054 | 2.781 | 3.419 | 2.193 |

At step 2 the atoms were still moving when the relaxation stopped, with a force of 44 meV/Å, so that row is no relaxed state. In the relaxed steps the other five stresses stay within 0.006 GPa of the unstrained cell's. The first step's rise in stress over its strain is 68.9 GPa, where the elastic tensor, calculated separately, gives 77.8 for a very small one. The work of a step is the mean of stress times volume at its two ends, times its logarithmic strain, summed over the components. Up to step 1 that comes to 4.4 meV per atom, against a rise in energy of 4.5.

The stress was at its highest in the last relaxed step, and the next step did not settle, so that stress, 2.76 GPa at a strain of 4.0%, is only a lower bound on this path's strength.

### The shear on (0 0 −1) along [1 0 0]

In Cartesian axes the plane's normal is (0.00, 0.00, -1.00), and the side that it faces slides along (1.00, 0.00, 0.00). Each step adds a strain of 5.3% to the last cell. At step 4 the stress fell when the relaxation started from the guess, so that run is set aside, and from that step on the listings are of runs without one.

Step 1:

```
point 1
DAV:  14    -0.702469282773E+03    0.26811E-05   -0.12275E-06  4536   0.118E-02
   1 F= -.70246928E+03 E0= -.70246928E+03  d E =-.698769E-17
  in kB      -3.77972    -3.63890    -3.74532    -0.04885     0.03303     7.34155
  largest force 27.9 meV/Å
point 2
DAV:  13    -0.702471865563E+03   -0.23243E-05   -0.15825E-06  4376   0.195E-02
   1 F= -.70247187E+03 E0= -.70247187E+03  d E =-.325424-115
  in kB      -4.25332    -4.28988    -4.25587    -0.03828    -0.05200     7.83756
  largest force 16.6 meV/Å
point 3
DAV:  13    -0.702472282669E+03   -0.10867E-05   -0.27677E-06  4200   0.193E-02
   1 F= -.70247228E+03 E0= -.70247228E+03  d E =-.581239-108
  in kB      -4.09552    -4.06820    -3.91391    -0.04481    -0.05819     7.74012
  largest force 23.2 meV/Å
point 4
DAV:  12    -0.702472244753E+03   -0.24835E-05   -0.32354E-06  4256   0.288E-02
   1 F= -.70247224E+03 E0= -.70247224E+03  d E =-.102031-105
  in kB      -4.08206    -4.09080    -4.01607    -0.03608    -0.06397     7.77280
  largest force 17.4 meV/Å
point 5
DAV:  11    -0.702472241353E+03    0.29218E-05   -0.44540E-06  4336   0.291E-02
   1 F= -.70247224E+03 E0= -.70247224E+03  d E =-.497523-104
  in kB      -4.13996    -4.13522    -3.95953    -0.02704    -0.06457     7.69275
  largest force 32.0 meV/Å
point 6
DAV:  12    -0.702472363961E+03   -0.26799E-05   -0.14230E-06  4080   0.124E-02
   1 F= -.70247236E+03 E0= -.70247236E+03  d E =-.642934-105
  in kB      -4.19990    -4.18577    -4.07408    -0.03244    -0.06982     7.75712
  largest force 6.0 meV/Å
```

The last point's cell, positions and forces are:

```
  volume of cell :      773.99
      direct lattice vectors                 reciprocal lattice vectors
     7.450418431  0.007957247  0.013592536     0.134105462  0.058958953  0.028622050
    -3.644180880  8.337342351 -0.099797791    -0.000187716  0.120249229  0.032496278
    -1.180983168 -3.377162230 12.490029456    -0.000147443  0.000896652  0.080292366

 POSITION                                       TOTAL-FORCE (eV/Angst)
 -----------------------------------------------------------------------------------
      2.32582      0.85439      8.04675        -0.000227      0.002816      0.001667
      4.95054     -0.17502      1.80496         0.001144      0.001223     -0.002350
      4.10849      6.96982      1.07543        -0.001755     -0.000451     -0.000346
     -1.20670      2.41347      7.36375        -0.000038     -0.001393     -0.000644
      0.88256      3.16776      9.20002         0.000507     -0.000161      0.003798
      2.41338      5.98081      3.17785         0.000670      0.000206     -0.001144
      2.01843      1.21041      5.09271         0.000714     -0.001101     -0.001498
     -0.78983      2.16852     11.31325        -0.001944      0.001707      0.002481
      2.00493      0.98994     10.68057         0.000523     -0.000752      0.003628
      4.60348     -0.01219      4.44457         0.000129      0.000354     -0.001079
     -2.58232      4.88306      2.83774         0.000184     -0.000129     -0.000179
      4.62886      1.47251      9.57136        -0.000687     -0.000080      0.000174
      1.06756     -1.98478      8.06157        -0.001132      0.001619     -0.001067
      0.04575      5.36728      1.71198         0.000987     -0.000523     -0.000133
      2.96807      4.00278      1.04033         0.000309      0.000727     -0.000535
      5.03342     -0.22813      7.37872         0.000232      0.000227     -0.001074
     -0.36960      0.33816      9.18780         0.000388     -0.000085      0.003572
      1.15425      3.23130      3.25506         0.000631     -0.000516      0.002505
     -2.98278      6.60168      5.00818         0.000564     -0.000773     -0.000303
      5.31510     -0.68182     11.32742         0.000086     -0.001307      0.000183
      0.79746     -1.80681     10.71539         0.001108      0.000085      0.000434
     -0.30555      5.52988      4.34552         0.000992      0.002373      0.000835
      3.61515      2.09800      2.90697        -0.000034     -0.000925     -0.002982
      3.35717     -1.28781      9.44661         0.000427      0.000412     -0.003259
      3.62518      3.58385      7.99632        -0.000567      0.000439      0.000240
     -1.27729      2.57468      1.75073         0.000793      0.000821      0.001051
      1.63732      1.44400      1.13390        -0.002688      0.001979     -0.001841
      0.02159      5.12119      7.31777        -0.000279     -0.002194     -0.001466
      5.78435     -2.43416      9.17108         0.000321     -0.000827      0.000779
     -0.10643      0.44528      3.32255        -0.000816     -0.000377      0.001134
      3.24308      3.94591      5.02881         0.001398     -0.000322     -0.000169
      0.28372      5.17416     11.32281        -0.002826      0.001166      0.001310
      3.24359      3.79606     10.63482         0.001689      0.001998      0.002427
     -1.57239      2.77951      4.40086        -0.001092     -0.000705      0.001602
      2.32099     -0.66638      2.96925         0.000582     -0.000051     -0.002771
     -1.57694      4.22619      9.50440        -0.001246      0.000480     -0.002677
      2.84556     -0.99705      6.26799         0.001057     -0.000109      0.001869
     -0.95571      2.28725      9.36035        -0.000780     -0.000040     -0.001343
     -3.18053      6.82670      3.01503         0.000462     -0.000807     -0.000023
      2.74809      2.32976      9.32016        -0.000437     -0.002020     -0.004228
      0.55899      6.81256      3.04397        -0.001121     -0.000643      0.001357
      5.22115     -0.48061      9.37736         0.000724     -0.000092     -0.000237
      3.01369      4.04432      3.01471         0.001088      0.001585      0.000029
      1.49284     -0.46051      9.35785        -0.002459     -0.000619     -0.001362
     -0.70393      4.03811      3.06940         0.000493      0.000318     -0.004144
      0.26947      5.10036      9.34570        -0.000442     -0.000906     -0.002399
      1.74464      1.28780      3.08821        -0.000672      0.001688      0.001571
     -3.44396      5.10388      9.26635        -0.000010      0.001360      0.000258
      5.47908      1.25727      3.15522         0.000899      0.000428      0.001350
     -2.10718      4.49050      6.19828        -0.000808      0.000492      0.000826
      4.05869      2.02136      0.15112        -0.001642     -0.001817      0.003942
     -0.15885      0.06349     12.35925        -0.000774     -0.004242      0.000303
      4.13725      1.87211      6.20279        -0.001200      0.000805      0.000931
      7.10649      0.70605      0.07617         0.001137      0.005104      0.002867
      2.24246      6.27137     -0.05220         0.002630     -0.001014     -0.001476
      0.39644      1.80957      6.21698         0.001779     -0.002726     -0.001472
     -0.87915     -0.98936      6.23774         0.001000     -0.002152     -0.001114
      1.64053      4.54069      6.18383         0.001214     -0.001763     -0.001693
     -2.05169      4.32329     12.38354        -0.002170      0.001347     -0.000242
      4.12965      1.34663     12.43950         0.000987     -0.000138      0.002126
 -----------------------------------------------------------------------------------
    total drift:                                0.074386     -0.015684      0.006743
```

The levels, in eV, are:

```
on the mesh  k = 0.3333 0.0000 0.0000  highest filled 2.9069  lowest empty 4.7614
on the mesh  k = 0.0000 0.0000 0.0000  highest filled 2.1712  lowest empty 4.3181
```

The gap is 4.3181 − 2.9069 = 1.4112 eV.

Step 2:

```
point 1
DAV:  14    -0.702164107059E+03    0.26980E-05   -0.63009E-07  4488   0.124E-02
   1 F= -.70216411E+03 E0= -.70216411E+03  d E =-.500187E-21
  in kB      -3.46012    -3.66964    -2.80266    -0.16607     0.30565    15.19101
  largest force 36.4 meV/Å
point 2
DAV:  12    -0.702168733231E+03   -0.73582E-06   -0.10173E-05  6352   0.525E-02
   1 F= -.70216873E+03 E0= -.70216873E+03  d E =-.421083-123
  in kB      -4.20024    -4.12510    -3.82630    -0.01196     0.02993    15.94599
  largest force 21.3 meV/Å
point 3
DAV:  12    -0.702169314799E+03   -0.19316E-05   -0.14818E-06  4320   0.177E-02
   1 F= -.70216931E+03 E0= -.70216931E+03  d E =-.870253-100
  in kB      -4.31001    -4.19174    -4.09192    -0.08202    -0.04311    15.84563
  largest force 12.8 meV/Å
point 4
DAV:  13    -0.702169512681E+03   -0.22254E-05   -0.17743E-06  4232   0.109E-02
   1 F= -.70216951E+03 E0= -.70216951E+03  d E =-.209639E-94
  in kB      -4.17412    -4.03122    -4.01856    -0.12345    -0.06789    15.60034
  largest force 15.6 meV/Å
point 5
DAV:  15    -0.702159243007E+03    0.15094E-05   -0.12293E-06  4320   0.167E-02
   1 F= -.70215924E+03 E0= -.70215924E+03  d E =-.311099E-87
  in kB      -4.03057    -3.85288    -4.04169    -0.21883    -0.03125    14.35048
  largest force 75.9 meV/Å
point 6
DAV:  14    -0.702169602846E+03    0.22535E-06   -0.52831E-06  5360   0.195E-02
   1 F= -.70216960E+03 E0= -.70216960E+03  d E =-.383749E-92
  in kB      -4.08047    -3.96599    -3.91570    -0.10150    -0.09251    15.45932
  largest force 15.5 meV/Å
point 7
DAV:  13    -0.702169232764E+03   -0.18553E-05   -0.19832E-06  4248   0.176E-02
   1 F= -.70216923E+03 E0= -.70216923E+03  d E =-.528599E-93
  in kB      -4.09441    -4.01648    -3.87691    -0.04017    -0.07994    15.29943
  largest force 25.9 meV/Å
point 8
DAV:  12    -0.702169740555E+03    0.19422E-05   -0.15329E-05  7232   0.227E-02
   1 F= -.70216974E+03 E0= -.70216974E+03  d E =-.143650E-93
  in kB      -4.14300    -4.04454    -3.92858    -0.03977    -0.08715    15.50789
  largest force 16.9 meV/Å
point 9
DAV:  12    -0.702169776631E+03   -0.22615E-05   -0.11514E-06  4048   0.974E-03
   1 F= -.70216978E+03 E0= -.70216978E+03  d E =-.293960E-93
  in kB      -4.24992    -4.15726    -4.04485    -0.04209    -0.08156    15.51186
  largest force 7.5 meV/Å
```

The last point's cell, positions and forces are:

```
  volume of cell :      779.13
      direct lattice vectors                 reciprocal lattice vectors
     7.473846022  0.018469521  0.013648311     0.133588426  0.058966630  0.036018406
    -3.636644192  8.332223306 -0.152965060    -0.000358198  0.120467813  0.033127574
    -1.858715720 -3.458050301 12.555038647    -0.000149585  0.001403625  0.080013754

 POSITION                                       TOTAL-FORCE (eV/Angst)
 -----------------------------------------------------------------------------------
      1.84190      0.74304      8.07300         0.000188      0.001315     -0.000278
      4.80399     -0.10344      1.84260         0.000186      0.000700      0.000846
      4.10897      6.95759      1.02123        -0.001019      0.001785     -0.000015
     -1.57919      2.29583      7.36322         0.000086     -0.000414     -0.000793
      0.39101      3.06632      9.27737        -0.000023      0.000507     -0.001207
      2.26370      6.03247      3.08908         0.000656     -0.000343      0.001102
      1.74485      1.22723      5.12129         0.000698      0.000315      0.000104
     -1.39541      2.11182     11.34274         0.001191     -0.000216     -0.000309
      1.49852      0.87989     10.69426         0.000263      0.000286     -0.002171
      4.40865      0.04667      4.47821        -0.000322     -0.002549      0.001069
     -2.75409      4.90500      2.88410         0.000288     -0.000526      0.000989
      4.15172      1.36383      9.55846        -0.000590      0.000841     -0.001023
      0.59818     -2.11035      8.08552        -0.000077      0.001080     -0.000822
     -0.12963      5.40529      1.70633         0.000032     -0.000791      0.000714
      2.94896      4.02637      1.03363        -0.000069     -0.000712      0.000117
      4.69463     -0.31510      7.39347         0.001025     -0.000149     -0.000067
     -0.84662      0.23651      9.26732         0.000313      0.000566     -0.000382
      0.98635      3.26407      3.20720        -0.000737     -0.000992      0.001041
     -3.26734      6.62596      4.97882        -0.000064     -0.000388      0.000774
     -2.65253     -0.78772     11.33614         0.000909     -0.000297     -0.000067
      0.33390     -1.91884     10.72937         0.001103      0.000341     -0.001439
     -0.44502      5.59177      4.32363        -0.000590     -0.001815     -0.000135
      3.44359      2.14260      2.97514         0.000921     -0.000328      0.001103
      2.89958     -1.37799      9.39943        -0.000475      0.000459     -0.000614
      3.16713      3.44916      7.99185         0.000018      0.002345     -0.000574
     -1.46598      2.60465      1.78131        -0.000658     -0.001647      0.001835
      1.54804      1.42967      1.12986        -0.001017      0.001038      0.000197
     -0.35951      5.00826      7.29735        -0.000455     -0.000031     -0.001183
      1.67361      5.78749      9.07905         0.000298      0.001157     -0.000592
     -0.28808      0.47794      3.28304        -0.000475     -0.000680      0.001176
      2.96313      3.99309      5.03580        -0.000004      0.000097      0.000152
     -0.36488      5.12859     11.32294         0.001465     -0.001092      0.000270
      2.76000      3.69289     10.61620         0.000404     -0.000435     -0.001333
     -1.75520      2.84216      4.42216         0.000415     -0.001121      0.000251
      2.15018     -0.62752      3.03211         0.000778     -0.000562      0.000270
     -2.06903      4.11997      9.43943        -0.000795      0.000351     -0.001278
      2.52529     -1.03872      6.30186         0.000108     -0.000365     -0.000096
     -1.46374      2.18458      9.37430        -0.000100     -0.000128      0.001765
     -3.33875      6.84820      2.97439         0.000246     -0.000434     -0.002687
      2.26484      2.22087      9.32819         0.002285     -0.002916      0.000664
      0.40540      6.86064      3.00934         0.000078     -0.001075     -0.000777
      4.76329     -0.58300      9.39608        -0.000146      0.002266      0.004538
      2.85196      4.09276      3.00693         0.000232      0.001381     -0.002384
      1.02142     -0.57889      9.36503         0.000034      0.001060     -0.000262
     -0.86914      4.08819      3.08539         0.001375      0.000097     -0.004699
     -0.21938      5.00276      9.35146        -0.000765      0.000090      0.002177
      1.57849      1.32158      3.09833        -0.001331     -0.000977     -0.005043
     -3.93918      4.98147      9.24046         0.000359     -0.000449      0.000821
      5.31495      1.31533      3.21300        -0.002684      0.001151      0.001268
     -2.46604      4.43904      6.22709         0.000339     -0.000294      0.001127
      3.94861      1.96262      0.21473         0.002809      0.002249     -0.002681
     -0.66702     -0.04390     12.24639        -0.004442      0.001130      0.005986
      3.82914      1.84711      6.19775         0.001163     -0.000434     -0.000413
      6.96909      0.75961      0.24529         0.002925     -0.001048     -0.003732
      0.47651      2.83041     12.36758        -0.004151     -0.000181      0.005943
      0.07376      1.76571      6.22840        -0.002245     -0.000217      0.000946
     -1.20760     -1.02431      6.25384        -0.000126      0.000824      0.000904
      1.30993      4.49932      6.18142        -0.000713      0.000563     -0.001335
     -2.76559      4.18192     12.40000         0.000237     -0.000158     -0.000300
      3.51701      1.15769     12.48201         0.000654     -0.000233      0.000543
 -----------------------------------------------------------------------------------
    total drift:                               -0.029493     -0.006136      0.035755
```

The levels, in eV, are:

```
on the mesh  k = 0.0000 0.3333 0.0000  highest filled 2.8362  lowest empty 4.4973
on the mesh  k = 0.0000 0.0000 0.0000  highest filled 2.1801  lowest empty 4.2244
```

The gap is 4.2244 − 2.8362 = 1.3882 eV.

Step 3:

```
point 1
DAV:  14    -0.701669587860E+03    0.14964E-05   -0.94256E-07  4480   0.122E-02
   1 F= -.70166959E+03 E0= -.70166959E+03  d E =-.538415-111
  in kB      -3.01482    -3.66264    -2.56430    -0.55261    -0.31485    21.10335
  largest force 47.4 meV/Å
point 2
DAV:  15    -0.701682808882E+03   -0.12966E-06   -0.22239E-06  4328   0.312E-02
   1 F= -.70168281E+03 E0= -.70168281E+03  d E =-.154379-112
  in kB      -4.38052    -4.46469    -4.27950    -0.07545    -0.07197    22.07474
  largest force 51.0 meV/Å
point 3
DAV:  14    -0.701684900666E+03   -0.11240E-06   -0.15961E-06  4384   0.124E-02
   1 F= -.70168490E+03 E0= -.70168490E+03  d E =-.987963-103
  in kB      -4.41511    -4.29637    -4.08746    -0.08278    -0.08766    21.85655
  largest force 50.3 meV/Å
point 4
DAV:  11    -0.701685916824E+03   -0.53395E-06   -0.14615E-05  6824   0.584E-02
   1 F= -.70168592E+03 E0= -.70168592E+03  d E =-.464134E-94
  in kB      -3.81657    -3.72015    -3.61991    -0.17345    -0.05877    21.62500
  largest force 13.4 meV/Å
point 5
DAV:  13    -0.701686533192E+03   -0.25486E-05   -0.13397E-06  4232   0.155E-02
   1 F= -.70168653E+03 E0= -.70168653E+03  d E =-.131546E-90
  in kB      -4.32830    -4.20181    -4.08313    -0.15321    -0.00289    21.62705
  largest force 13.6 meV/Å
point 6
DAV:  13    -0.701686385938E+03    0.16522E-05   -0.21829E-06  4080   0.176E-02
   1 F= -.70168639E+03 E0= -.70168639E+03  d E =-.165813E-86
  in kB      -4.45086    -4.33154    -4.18306    -0.11538    -0.05483    21.73305
  largest force 19.9 meV/Å
point 7
DAV:  10    -0.701686519185E+03   -0.42687E-06   -0.63060E-06  5400   0.272E-02
   1 F= -.70168652E+03 E0= -.70168652E+03  d E =-.425791E-83
  in kB      -3.97547    -3.85530    -3.72120    -0.13872    -0.02703    21.65355
  largest force 12.6 meV/Å
point 8
DAV:  11    -0.701686641166E+03   -0.28958E-05   -0.16903E-06  4080   0.127E-02
   1 F= -.70168664E+03 E0= -.70168664E+03  d E =-.415682E-80
  in kB      -4.19016    -4.08104    -3.91982    -0.11595    -0.06834    21.67268
  largest force 7.9 meV/Å
```

The last point's cell, positions and forces are:

```
  volume of cell :      785.96
      direct lattice vectors                 reciprocal lattice vectors
     7.465674332  0.028421482  0.013687946     0.133644864  0.058584509  0.042804644
    -3.611629221  8.348519047 -0.149941404    -0.000517552  0.120147116  0.032810771
    -2.531303204 -3.463839148 12.644025024    -0.000150816  0.001361364  0.079431493

 POSITION                                       TOTAL-FORCE (eV/Angst)
 -----------------------------------------------------------------------------------
      1.33583      0.62111      8.12461        -0.000562     -0.000777     -0.000410
      4.59743      0.08039      1.91183         0.001122      0.000031     -0.001793
     -3.36999      7.03365      1.00833         0.002950     -0.000651      0.001538
     -1.95739      2.20018      7.42564        -0.000607      0.002222      0.000343
     -0.08884      2.96700      9.38809        -0.000318      0.000410     -0.000825
      2.08726      6.16669      3.02684        -0.000504     -0.001141      0.001538
      1.43863      1.31497      5.16779        -0.001322      0.001411     -0.000196
     -1.98472      2.07806     11.42779        -0.000469     -0.000603     -0.000554
      1.00500      0.75739     10.73466        -0.001191      0.002053      0.001016
      4.20504      0.17682      4.53924        -0.001556     -0.002559      0.001056
     -2.93205      5.02508      2.99154         0.001305      0.000122     -0.000176
      3.66071      1.25857      9.57318         0.000230      0.000758     -0.000124
     -3.50627      6.11484      7.99222        -0.001571     -0.000432     -0.001096
     -0.34035      5.56764      1.76005         0.000261     -0.001315     -0.000546
      2.92091      4.11242      1.05432        -0.000042      0.001713     -0.000075
      4.32498     -0.41369      7.46643         0.001037      0.001279      0.002341
     -1.32984      0.14365      9.40516        -0.001193      0.000500     -0.001770
      0.79600      3.37632      3.15968        -0.000564      0.000886     -0.001843
     -3.56768      6.74954      4.99054        -0.001665      0.001325      0.001492
     -3.21722     -0.84004     11.42272        -0.001001      0.002254      0.000896
     -0.15833     -2.03243     10.77766         0.000737      0.000223     -0.000045
     -0.56870      5.73146      4.36243        -0.002451     -0.000793      0.002367
      3.24483      2.27793      3.10738         0.000557     -0.000270      0.002756
      2.41882     -1.48193      9.41720        -0.001289      0.000369      0.003311
      2.69320      3.34295      8.03621         0.001745      0.000646     -0.001055
     -1.66020      2.72948      1.85227        -0.001072     -0.002464     -0.001480
      1.48076      1.46400      1.14518         0.001412     -0.000399     -0.004308
     -0.74146      4.94039      7.35495        -0.000519      0.002512      0.001450
      1.21058      5.69941      9.19587         0.000186      0.001223     -0.000325
     -0.48288      0.58968      3.24898         0.000751      0.000430     -0.000830
      2.64470      4.12154      5.07082        -0.001172     -0.000044      0.002484
     -0.92548      5.02658     11.38639        -0.002454      0.000821      0.001905
      2.28516      3.55649     10.64969        -0.000316     -0.000611      0.000118
     -1.92396      2.99425      4.48636         0.000026      0.000055     -0.000380
      1.95470     -0.51422      3.14157        -0.001209      0.000051      0.001550
     -2.53844      4.02975      9.43940        -0.001206     -0.000375     -0.000646
      2.17851     -1.04152      6.33308        -0.000270      0.000104      0.000696
     -1.95865      2.09417      9.44917         0.000057     -0.000490     -0.002666
     -3.50262      6.96463      2.97110        -0.001592     -0.001701     -0.003375
      1.78387      2.10279      9.34793        -0.002830     -0.000040      0.000785
      0.24258      7.01593      3.05236         0.001625      0.000144     -0.000003
      4.27774     -0.68755      9.46960        -0.000459     -0.001273      0.002819
      2.66555      4.22344      3.01822        -0.001060      0.001620      0.002151
      0.53211     -0.70560      9.40509         0.002103      0.000661     -0.000545
     -1.04707      4.23880      3.13930         0.000514     -0.000167      0.001186
     -0.69130      4.91752      9.42762         0.000735      0.000129     -0.000897
      1.39611      1.43372      3.12242         0.001980      0.001005     -0.007601
     -4.40714      4.86352      9.29701        -0.001691     -0.002860     -0.000834
      5.12001      1.46812      3.31158         0.000599     -0.003613      0.002793
     -2.82940      4.43512      6.30243         0.000370      0.003011     -0.001207
      3.89571      1.97955      0.25815         0.004017     -0.003437     -0.002741
     -1.17827     -0.10420     12.21391        -0.000190     -0.000130     -0.000084
      3.49540      1.87612      6.22056        -0.000466      0.002859     -0.000911
      6.79014      0.85831      0.42716        -0.000128      0.001034      0.004449
      0.03067      2.78596     12.23148         0.000828     -0.005344      0.000364
     -0.26891      1.76780      6.27875         0.003677      0.000395     -0.001112
     -1.54627     -1.02432      6.29717         0.001005     -0.000923      0.000928
      0.96115      4.50874      6.23491         0.002859      0.000058     -0.000684
     -3.39737      4.18358     12.50477         0.001127     -0.000289     -0.000327
      2.92973      1.12717     12.53657        -0.000879      0.000384     -0.000872
 -----------------------------------------------------------------------------------
    total drift:                                0.017848      0.028465      0.002285
```

The levels, in eV, are:

```
on the mesh  k = 0.0000 0.3333 0.0000  highest filled 2.7574  lowest empty 4.3628
on the mesh  k = 0.0000 0.0000 0.0000  highest filled 2.1731  lowest empty 4.1057
```

The gap is 4.1057 − 2.7574 = 1.3483 eV.

Step 4:

```
point 1
DAV:  10    -0.700879105524E+03    0.21323E-05   -0.23546E-05  6672   0.931E-02
   1 F= -.70087911E+03 E0= -.70087911E+03  d E =-.139232E-40
  in kB      -6.78148    -4.37948    -5.00227     3.26655    -0.23642    39.79210
  largest force 348.6 meV/Å
point 2
DAV:  15    -0.701030324143E+03   -0.11083E-05   -0.34908E-06  4496   0.207E-02
   1 F= -.70103032E+03 E0= -.70103032E+03  d E =-.213019E-38
  in kB      -3.19822    -3.40746    -2.31728    -0.94724     0.27441    27.39869
  largest force 124.3 meV/Å
point 3
DAV:  15    -0.701050521902E+03   -0.28840E-05   -0.51315E-06  5136   0.289E-02
   1 F= -.70105052E+03 E0= -.70105052E+03  d E =-.768681E-52
  in kB      -4.25975    -3.71137    -3.11158    -0.41820     0.01308    27.08650
  largest force 57.1 meV/Å
point 4
DAV:  13    -0.701059064204E+03   -0.25191E-05   -0.21666E-05  7200   0.413E-02
   1 F= -.70105906E+03 E0= -.70105906E+03  d E =-.950307E-68
  in kB      -4.96732    -4.39480    -4.77216    -0.35766    -0.28080    25.91596
  largest force 179.5 meV/Å
point 5
DAV:  13    -0.701066994864E+03    0.24065E-05   -0.10325E-05  6192   0.317E-02
   1 F= -.70106699E+03 E0= -.70106699E+03  d E =-.117903E-59
  in kB      -4.42754    -4.22956    -4.67593     0.00687    -0.24484    25.89481
  largest force 97.2 meV/Å
point 6
DAV:  13    -0.701073072544E+03   -0.16980E-05   -0.48893E-06  4832   0.314E-02
   1 F= -.70107307E+03 E0= -.70107307E+03  d E =-.536045E-44
  in kB      -3.84216    -4.11096    -4.08072    -0.05835     0.10341    25.46936
  largest force 78.0 meV/Å
point 7
DAV:  15    -0.701077462026E+03   -0.70430E-06   -0.15375E-06  4288   0.187E-02
   1 F= -.70107746E+03 E0= -.70107746E+03  d E =-.459679E-42
  in kB      -3.66479    -4.15611    -3.43698    -0.29395     0.03690    25.21630
  largest force 56.9 meV/Å
point 8
DAV:  14    -0.701081152944E+03   -0.14257E-05   -0.12695E-06  4296   0.153E-02
   1 F= -.70108115E+03 E0= -.70108115E+03  d E =-.476116E-46
  in kB      -3.99436    -4.15974    -3.81743    -0.28751    -0.11561    25.12781
  largest force 43.4 meV/Å
point 9
DAV:  15    -0.701081158598E+03    0.18609E-06   -0.19952E-06  4448   0.113E-02
   1 F= -.70108116E+03 E0= -.70108116E+03  d E =-.672850E-73
  in kB      -4.03668    -4.19759    -3.86433    -0.28530    -0.11861    25.12720
  largest force 42.9 meV/Å
point 10
DAV:  13    -0.701085369790E+03    0.59207E-06   -0.19773E-06  4320   0.178E-02
   1 F= -.70108537E+03 E0= -.70108537E+03  d E =-.595566E-57
  in kB      -4.07218    -4.06163    -3.74363    -0.14463    -0.02277    25.17666
  largest force 26.2 meV/Å
point 11
DAV:  13    -0.701089719751E+03   -0.22536E-05   -0.31898E-06  4552   0.248E-02
   1 F= -.70108972E+03 E0= -.70108972E+03  d E =-.458348E-48
  in kB      -3.72478    -3.91524    -3.60228    -0.22140     0.10713    24.53018
  largest force 44.2 meV/Å
point 12
DAV:  14    -0.701095598726E+03   -0.20166E-05   -0.11861E-06  4344   0.185E-02
   1 F= -.70109560E+03 E0= -.70109560E+03  d E =-.242643E-43
  in kB      -3.30205    -3.79585    -3.53331    -0.43487     0.07306    23.34774
  largest force 72.6 meV/Å
point 13
DAV:  16    -0.701101324776E+03   -0.79551E-06   -0.97216E-07  4320   0.118E-02
   1 F= -.70110132E+03 E0= -.70110132E+03  d E =-.626273E-38
  in kB      -3.88862    -4.33587    -4.21378    -0.63908    -0.11819    21.46528
  largest force 135.2 meV/Å
point 14
DAV:  15    -0.701099349247E+03   -0.44399E-06   -0.16537E-06  4304   0.112E-02
   1 F= -.70109935E+03 E0= -.70109935E+03  d E =-.165246E-38
  in kB      -5.34869    -4.39671    -4.61413     0.06963    -0.24113    21.84939
  largest force 98.3 meV/Å
point 15
DAV:  13    -0.701108113080E+03    0.28196E-05   -0.44679E-06  4704   0.223E-02
   1 F= -.70110811E+03 E0= -.70110811E+03  d E =-.763772E-39
  in kB      -4.24198    -4.15700    -3.95065    -0.16016    -0.06789    21.67458
  largest force 35.9 meV/Å
point 16
DAV:  13    -0.701111168526E+03   -0.21756E-05   -0.14961E-06  4304   0.162E-02
   1 F= -.70111117E+03 E0= -.70111117E+03  d E =-.223389E-39
  in kB      -4.09023    -3.93675    -3.83494     0.02534    -0.01329    21.62714
  largest force 29.7 meV/Å
point 17
DAV:  14    -0.701115245153E+03   -0.13244E-05   -0.19833E-06  4320   0.221E-02
   1 F= -.70111525E+03 E0= -.70111525E+03  d E =-.152048E-38
  in kB      -4.21153    -3.98599    -3.91657     0.14412     0.05305    21.35870
  largest force 34.6 meV/Å
point 18
DAV:  15    -0.701119464217E+03   -0.15377E-05   -0.19852E-06  4320   0.147E-02
   1 F= -.70111946E+03 E0= -.70111946E+03  d E =-.632211E-37
  in kB      -4.17509    -3.81273    -3.71030     0.24795     0.14624    21.01797
  largest force 52.9 meV/Å
point 19
DAV:  10    -0.701119488471E+03    0.69365E-06   -0.10214E-05  6464   0.657E-02
   1 F= -.70111949E+03 E0= -.70111949E+03  d E =-.252233E-12
  in kB      -4.71655    -4.33899    -4.24298     0.25387     0.14726    21.02308
  largest force 53.5 meV/Å
point 20
DAV:  14    -0.701126454221E+03   -0.91760E-06   -0.32384E-06  4320   0.232E-02
   1 F= -.70112645E+03 E0= -.70112645E+03  d E =-.957178E-53
  in kB      -3.61655    -3.57316    -3.35414    -0.10913     0.09380    21.00135
  largest force 25.8 meV/Å
```

The last point's cell, positions and forces are:

```
  volume of cell :      800.19
      direct lattice vectors                 reciprocal lattice vectors
     7.430291693 -0.002483952  0.013785526     0.134514649  0.058243201  0.047992015
    -3.619905723  8.376901447 -0.020153476    -0.000016161  0.119441633  0.030232527
    -3.177898432 -3.254787482 12.857204004    -0.000144252  0.000124774  0.077773340

 POSITION                                       TOTAL-FORCE (eV/Angst)
 -----------------------------------------------------------------------------------
      0.96203      0.65780      8.29536        -0.002182     -0.004291     -0.006925
      4.27277      0.22819      2.15120         0.000502     -0.001887      0.001295
      3.51511      7.34760      1.27512        -0.003811      0.000545     -0.000065
     -2.31279      2.30153      7.60232         0.000442     -0.000197     -0.001386
     -0.43702      2.98232      9.52529         0.001526      0.001588      0.001439
      1.66868      6.30015      3.29848        -0.002519      0.000828      0.005450
      1.07908      1.48062      5.31227        -0.001589     -0.001836      0.002347
     -2.41138      2.17880     11.62094         0.003350      0.006382     -0.002888
      0.64295      0.78362     10.91257         0.003170     -0.001232     -0.005179
      3.79876      0.29052      4.73834         0.000489     -0.000562      0.004102
     -3.29428      5.20662      3.17618        -0.006749     -0.001029      0.000955
      3.27673      1.29327      9.71706        -0.000267     -0.002364     -0.007013
     -3.87041      6.20470      8.23747        -0.000182      0.001356     -0.004053
     -0.72614      5.77513      1.95502         0.003063     -0.003382      0.002017
      2.59889      4.26018      1.18744        -0.008618     -0.000818      0.003162
      3.96926     -0.36100      7.61702         0.003052      0.000005     -0.007098
     -1.69465      0.21020      9.60369         0.004943      0.004823      0.000047
      0.42985      3.52900      3.29096        -0.005534     -0.002224      0.008327
     -3.92218      6.90377      5.21472        -0.001096     -0.000590      0.004875
     -3.70470     -0.74074     11.55852         0.008444     -0.002254     -0.002967
     -0.56368     -1.98614     10.90173        -0.006666     -0.002901      0.000424
     -0.96806      5.86755      4.59069        -0.002343     -0.002671      0.000649
      2.90080      2.42693      3.28407        -0.001453      0.002819      0.003320
      2.03661     -1.49327      9.55589         0.006499      0.003654      0.001893
      2.30649      3.42169      8.23602         0.007824      0.000555     -0.001734
     -1.98034      2.87092      2.06684        -0.000684      0.001367      0.000031
      1.18590      1.63232      1.25873        -0.006379      0.000522      0.002634
     -1.09136      5.04750      7.55060         0.004655      0.000158     -0.001975
      0.85098      5.77736      9.41985        -0.003095      0.000508      0.000344
     -0.82077      0.76132      3.45544        -0.001270     -0.000155      0.004449
      2.26519      4.24336      5.22502        -0.002069     -0.001307      0.002566
     -1.05280      4.84696     11.56724        -0.004209     -0.000001      0.002931
      1.97922      3.54513     10.87090         0.001876     -0.002281     -0.005072
     -2.26479      3.18784      4.69354         0.000851     -0.000376      0.002431
      1.58436     -0.36544      3.29583        -0.005577      0.001694     -0.003570
     -2.88117      4.11439      9.67782         0.000994      0.002144     -0.004509
      1.83217     -0.88791      6.41571         0.000395      0.000325      0.002631
     -2.32097      2.16465      9.62247        -0.005335     -0.000476      0.006572
     -3.88010      7.14390      3.17770        -0.001396      0.000327     -0.009607
      1.42270      2.14259      9.50736        -0.007073     -0.014446      0.004422
     -0.16625      7.17652      3.30929        -0.006954      0.007173      0.008941
      3.87006     -0.65811      9.60252         0.001619     -0.004114     -0.014389
      2.27809      4.38211      3.14295        -0.010060      0.003100     -0.000757
      0.17360     -0.67603      9.55674         0.020503     -0.007889      0.002504
     -1.41555      4.42094      3.30817        -0.005925     -0.006515      0.002967
     -1.00974      4.94908      9.60679         0.014951      0.002752      0.009344
      1.04344      1.57820      3.23004        -0.011021     -0.000992      0.001068
     -4.76211      4.93831      9.52063        -0.003160     -0.001152      0.001000
      4.77874      1.59072      3.59676        -0.008978      0.005665     -0.001432
     -3.18501      4.64437      6.45786         0.011829     -0.000838      0.000235
      3.55499      2.03968      0.73862         0.002050      0.009890      0.005531
     -1.62470     -0.02251     12.24420         0.014206      0.021461      0.001938
      3.11816      2.05043      6.36873         0.009735      0.004430     -0.006293
      6.37600      1.06592      0.55728        -0.004214     -0.004821     -0.014035
     -0.10008      2.75012     12.35624        -0.000617     -0.008051      0.000618
     -0.62047      1.89108      6.44549        -0.004075     -0.003120     -0.002483
     -1.87773     -0.91645      6.41778         0.002868      0.002009      0.002902
      0.60091      4.63138      6.40462         0.002391      0.001386     -0.004161
     -3.39732      4.37976     12.56683         0.001083     -0.000980     -0.001390
     -4.90720      1.20611     12.70460         0.001789     -0.001711      0.002623
 -----------------------------------------------------------------------------------
    total drift:                                0.055144      0.007923      0.000593
```

The levels, in eV, are:

```
on the mesh  k = 0.0000 0.3333 0.0000  highest filled 2.6290  lowest empty 4.1686
on the mesh  k = 0.0000 0.0000 0.0000  highest filled 2.0137  lowest empty 3.9312
```

The gap is 3.9312 − 2.6290 = 1.3022 eV.

The table follows the longest of each kind of bond that the unstrained crystal has, which are the contacts within 1.2 times an atom's nearest distance and under 1 Å longer than the sum of the covalent radii, or else under 1.1 times that sum, counting only a cation's distances to anions. Together, the steps are:

| strain (%) | stress (GPa) | energy (meV/atom) | volume (Å³/atom) | space group | gap on the mesh (eV) | longest Ag–F (Å) | longest Au–F (Å) | longest K–F (Å) | longest Tl–F (Å) | longest Zn–F (Å) |
| --- | --- | --- | --- | --- | --- | --- | --- | --- | --- | --- |
| 0.00 | -0.008 | 0.00 | 12.864 | P1 | 1.417 | 2.855 | 2.054 | 2.645 | 2.979 | 2.082 |
| 5.36 | 0.776 | 1.62 | 12.900 | P1 | 1.411 | 3.095 | 2.063 | 2.718 | 3.010 | 2.082 |
| 10.73 | 1.551 | 6.66 | 12.985 | P1 | 1.388 | 3.485 | 2.076 | 2.837 | 3.090 | 2.085 |
| 16.06 | 2.167 | 14.72 | 13.099 | P1 | 1.348 | 3.854 | 2.087 | 2.999 | 3.281 | 2.083 |
| 21.34 | 2.100 | 24.05 | 13.337 | P1 | 1.302 | 4.534 | 2.091 | 3.063 | 4.020 | 2.105 |

In the relaxed steps the other five stresses stay within 0.051 GPa of the unstrained cell's. The first step's rise in stress over its strain is 14.6 GPa, where the elastic tensor, calculated separately, gives 14.4 for a very small one. The work of a step is the mean of stress times volume at its two ends, times its logarithmic strain, summed over the components. Up to step 3 that comes to 14.7 meV per atom, against a rise in energy of 14.7.

The highest stress is 2.17 GPa, at step 3, so the peak lies at a strain between 10.7 and 21.3%. If the curve bends downwards, no step rises by more than the one before it, so the peak is at most 2 × 2.167 − 1.551 = 2.78 GPa. The strength is then 2.17 to 2.78 GPa. At step 4 the bond that has stretched most in proportion, which need not be the longest, is Ag–F, from 2.77 Å at rest to 4.53. By the last relaxed step a new bond has formed, Ag–F, from 3.23 Å at rest to 2.65, so the structure is rearranging and not only stretching. A contact that was no bond at rest counts as a new one once it comes from beyond 1.25 to within 1.15 times its atom's nearest distance at rest, or from beyond 1.5 to within 1.2, if it is then under 1 Å longer than the sum of the covalent radii.

### All the loads

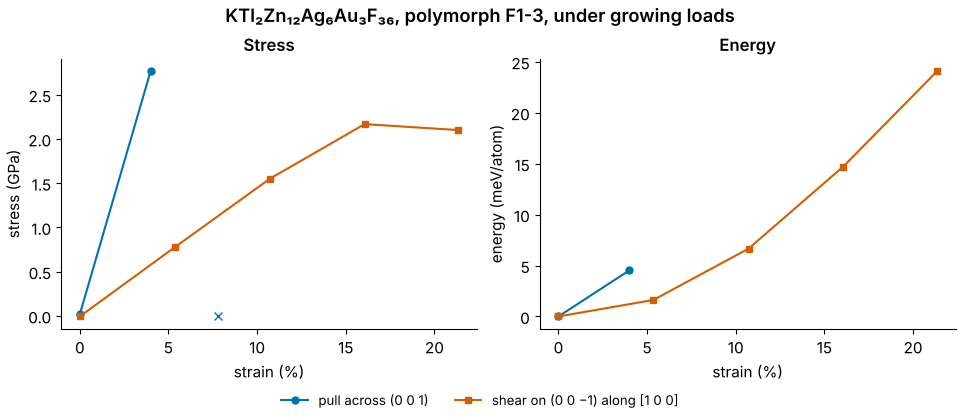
The stress (left) and the energy (right) of polymorph F1-3 along each load, with the other strains and the atoms relaxed at every step. A curve's peak, which lies near its highest point, is its ideal strength. A curve that ends without a peak gives only a lower bound on its strength. A cross at zero stress marks the strain of a further step, which isn't drawn since its atoms didn't settle.

In the pull across (0 0 1), the atoms were still moving when the last step stopped, with a force of 44 meV/Å. In the shear on (0 0 −1) along [1 0 0], step 4 stopped short of the limits, with a force of 26 meV/Å. These strengths are for a perfect crystal at 0 K, with its symmetry kept, and along these loads alone. The weakest direction may be another, and vibrations and flaws would lower them all. Their ranges come from the steps' size alone, and leave out the k-mesh and the functional's error.

## Vibrations at the zone centre, in DFT: polymorph F1-3 of KTl2Zn12Ag6Au3F36

### The relaxed cell

Frequencies are curvatures of the energy at its minimum, and a low one moves a lot with a small error in the structure. So the cell and the atoms were relaxed again with the settings that give the forces: r²SCAN+rVV10 in our DFT code, with projector-augmented waves up to 500 eV and a mesh of 5×4×3 k-points through Γ. All the runs here are without spin polarisation or spin–orbit coupling. Our DFT code's steps follow, between which the energy can also shift slightly as the basis follows the cell. The aim was forces under 0.004 eV/Å and stresses under 0.01 GPa.

| Step | Energy above the lowest (meV/atom) | Largest force component (eV/Å) | Pressure (GPa) |
| --- | --- | --- | --- |
| 1 | 0.154 | 0.0586 | -0.318 |
| 2 | 0.060 | 0.0157 | -0.070 |
| 3 | 0.029 | 0.0131 | 0.004 |
| 4 | 0.007 | 0.0073 | -0.012 |
| 5 | 0.000 | 0.0028 | 0.000 |
| 6 | 0.000 | 0.0008 | 0.001 |

The volume went from 12.870 to 12.839 Å³ per atom. The total energy at rest is -2976.6672 eV per atom, which compares only with runs of the same build and settings. The space group is P1 and the point group 1. The gap on this mesh is 1.25 eV. The primitive cell that it returned, averaged over that symmetry, has these vectors, as rows in Å. They fix the Cartesian axes x, y and z of every tensor below:

```
 7.4091  -0.0032   0.0152
-3.6368   8.3445   0.0311
-0.5029  -3.1798  12.4471
```

| Atom | Fractional coordinates in the primitive cell |
| --- | --- |
| F1 | 0.59518 0.36224 0.64701 |
| F2 | 0.71960 0.04697 0.14205 |
| F3 | 0.99831 0.88091 0.09310 |
| F4 | 0.19150 0.53260 0.59497 |
| F5 | 0.56310 0.67293 0.73686 |
| F6 | 0.77128 0.82741 0.26465 |
| F7 | 0.48730 0.30744 0.40658 |
| F8 | 0.33771 0.62060 0.90955 |
| F9 | 0.61719 0.45407 0.85921 |
| F10 | 0.74271 0.14117 0.35417 |
| F11 | 0.02801 0.68343 0.22929 |
| F12 | 0.97444 0.48334 0.77098 |
| F13 | 0.25873 0.02418 0.64695 |
| F14 | 0.38879 0.71206 0.14209 |
| F15 | 0.66397 0.52838 0.08792 |
| F16 | 0.86989 0.21288 0.59398 |
| F17 | 0.22656 0.33573 0.73811 |
| F18 | 0.44090 0.49630 0.26620 |
| F19 | 0.13355 0.95603 0.40754 |
| F20 | 0.97604 0.28104 0.91145 |
| F21 | 0.28011 0.12095 0.85935 |
| F22 | 0.40367 0.80526 0.35404 |
| F23 | 0.70046 0.35058 0.22942 |
| F24 | 0.63541 0.14665 0.76353 |
| F25 | 0.92926 0.69087 0.64528 |
| F26 | 0.05364 0.37616 0.14235 |
| F27 | 0.35696 0.21738 0.08995 |
| F28 | 0.51686 0.85735 0.59417 |
| F29 | 0.89218 0.00333 0.73216 |
| F30 | 0.11219 0.16461 0.26695 |
| F31 | 0.81112 0.63283 0.40455 |
| F32 | 0.66958 0.97266 0.91209 |
| F33 | 0.94581 0.78950 0.85747 |
| F34 | 0.07466 0.47555 0.35515 |
| F35 | 0.36282 0.01923 0.23458 |
| F36 | 0.30475 0.81451 0.77071 |
| K1 | 0.50186 0.08335 0.50170 |
| Zn1 | 0.26960 0.57566 0.75405 |
| Zn2 | 0.06622 0.92336 0.24844 |
| Zn3 | 0.76478 0.57596 0.75061 |
| Zn4 | 0.56975 0.92334 0.24981 |
| Zn5 | 0.93190 0.24300 0.75428 |
| Zn6 | 0.73213 0.58832 0.24440 |
| Zn7 | 0.43198 0.24316 0.75267 |
| Zn8 | 0.23723 0.59040 0.24924 |
| Zn9 | 0.60081 0.91123 0.75513 |
| Zn10 | 0.40489 0.25829 0.24678 |
| Zn11 | 0.09637 0.90946 0.74976 |
| Zn12 | 0.90642 0.25682 0.25158 |
| Ag1 | 0.16079 0.74124 0.50047 |
| Ag2 | 0.68211 0.24912 0.01488 |
| Ag3 | 0.32985 0.40931 0.99470 |
| Ag4 | 0.84204 0.42588 0.50030 |
| Ag5 | 0.00709 0.08658 0.00261 |
| Ag6 | 0.66743 0.75129 0.00126 |
| Au1 | 0.33747 0.41894 0.49994 |
| Au2 | 0.00185 0.08439 0.50105 |
| Au3 | 0.66590 0.74651 0.50010 |
| Tl1 | 0.34133 0.92539 0.99808 |
| Tl2 | 0.98847 0.57351 0.99899 |

### Displaced cells and force constants

Each atom that symmetry doesn't relate to an earlier one was moved by 0.015 Å, in as many directions as its site's symmetry needs, and in both senses unless symmetry turns one into the other. That takes 360 cells, where there would be 360 without symmetry. Our DFT code returned these energies in eV (at zero smearing) and forces along x, y and z in eV/Å, with the shifts in Å:

```
at rest; energy -178600.030822
F1 -0.00010 -0.00022 0.00019
F2 0.00016 0.00001 0.00021
F3 -0.00051 -0.00034 0.00001
F4 0.00017 -0.00013 0.00000
F5 0.00001 0.00006 -0.00005
F6 0.00003 -0.00053 -0.00010
F7 -0.00046 0.00019 0.00028
F8 0.00039 -0.00040 0.00005
F9 -0.00002 0.00028 0.00047
F10 -0.00008 -0.00022 0.00006
F11 -0.00007 -0.00007 -0.00045
F12 0.00027 -0.00015 -0.00019
F13 -0.00002 0.00039 -0.00001
F14 -0.00021 0.00002 -0.00020
F15 -0.00005 -0.00005 -0.00012
F16 -0.00006 -0.00005 0.00018
F17 -0.00050 0.00042 -0.00010
F18 0.00002 0.00005 -0.00021
F19 -0.00013 0.00008 0.00014
F20 0.00036 -0.00006 -0.00008
F21 -0.00019 0.00002 0.00021
F22 0.00001 -0.00027 -0.00017
F23 0.00015 0.00003 -0.00048
F24 0.00036 -0.00019 0.00004
F25 -0.00001 0.00018 -0.00005
F26 -0.00001 0.00022 0.00018
F27 -0.00055 0.00037 0.00021
F28 0.00007 0.00013 0.00014
F29 0.00014 0.00003 0.00011
F30 0.00012 0.00017 -0.00001
F31 -0.00016 -0.00009 -0.00006
F32 0.00033 -0.00036 -0.00034
F33 -0.00027 0.00013 -0.00049
F34 0.00014 0.00010 0.00012
F35 0.00000 -0.00009 0.00000
F36 0.00012 0.00003 -0.00014
K1 -0.00024 -0.00007 0.00001
Zn1 -0.00027 0.00016 -0.00028
Zn2 0.00021 0.00033 0.00010
Zn3 0.00020 -0.00024 0.00028
Zn4 -0.00011 0.00045 0.00021
Zn5 -0.00043 -0.00002 -0.00032
Zn6 0.00021 0.00019 0.00018
Zn7 0.00048 -0.00039 0.00003
Zn8 0.00008 0.00015 0.00084
Zn9 -0.00025 0.00004 -0.00021
Zn10 -0.00003 -0.00014 -0.00038
Zn11 0.00002 -0.00022 0.00050
Zn12 -0.00018 -0.00030 -0.00048
Ag1 -0.00003 0.00005 -0.00048
Ag2 0.00039 0.00070 0.00043
Ag3 0.00001 -0.00019 -0.00025
Ag4 0.00024 -0.00003 0.00004
Ag5 0.00001 -0.00042 0.00006
Ag6 0.00006 0.00050 0.00015
Au1 0.00012 0.00004 -0.00004
Au2 0.00027 -0.00017 -0.00005
Au3 0.00005 -0.00004 -0.00002
Tl1 0.00032 0.00004 0.00022
Tl2 -0.00057 -0.00011 0.00010

F1 moved by 0.01500 -0.00001 0.00003; energy -178600.030474
F1 -0.04620 -0.01854 0.00210
F2 0.00021 0.00004 -0.00005
F3 -0.00054 -0.00027 0.00002
F4 0.00474 -0.00106 -0.00101
F5 0.00051 -0.00381 -0.00142
F6 0.00011 -0.00054 -0.00017
F7 -0.00504 0.00081 0.00170
F8 0.00105 -0.00058 0.00014
F9 -0.00600 -0.00445 -0.00440
F10 0.00021 -0.00091 -0.00119
F11 -0.00001 -0.00005 -0.00045
F12 0.01333 0.00053 0.00676
F13 0.00191 0.00776 0.00196
F14 -0.00019 -0.00006 -0.00032
F15 -0.00026 -0.00008 -0.00033
F16 0.00889 -0.00540 -0.00211
F17 0.01370 -0.00026 -0.00339
F18 -0.00024 -0.00019 0.00005
F19 -0.00060 0.00039 0.00034
F20 0.00090 -0.00023 0.00002
F21 -0.00022 0.00068 -0.00024
F22 -0.00002 -0.00059 -0.00036
F23 -0.00002 0.00003 -0.00062
F24 -0.00225 -0.00374 0.00256
F25 0.00195 0.00773 -0.00003
F26 0.00009 0.00021 0.00019
F27 -0.00061 0.00045 0.00014
F28 0.00026 -0.00025 0.00012
F29 0.00035 0.00024 0.00033
F30 0.00023 0.00041 0.00022
F31 -0.00096 0.00078 -0.00055
F32 0.00039 -0.00056 -0.00035
F33 -0.00071 0.00038 0.00028
F34 0.00159 -0.00018 0.00042
F35 -0.00018 0.00003 -0.00005
F36 0.00062 0.00054 -0.00010
K1 0.00134 -0.00082 -0.00145
Zn1 -0.00595 0.00184 0.00085
Zn2 0.00023 0.00012 0.00009
Zn3 0.00893 0.01011 0.00634
Zn4 -0.00001 0.00080 0.00069
Zn5 -0.00698 0.00272 -0.00283
Zn6 0.00052 0.00024 0.00067
Zn7 0.01406 0.01006 -0.00915
Zn8 -0.00018 0.00051 0.00074
Zn9 -0.00061 0.00145 -0.00017
Zn10 0.00039 -0.00032 -0.00077
Zn11 -0.00128 -0.00376 0.00001
Zn12 -0.00087 -0.00064 -0.00005
Ag1 -0.00089 -0.00075 -0.00029
Ag2 0.00057 0.00063 0.00051
Ag3 -0.00022 -0.00018 0.00027
Ag4 0.00112 0.00002 0.00067
Ag5 -0.00010 -0.00054 0.00008
Ag6 0.00013 0.00074 0.00032
Au1 0.00393 -0.00201 0.00243
Au2 -0.00182 0.00084 0.00135
Au3 0.00068 -0.00015 0.00005
Tl1 0.00028 -0.00014 0.00021
Tl2 -0.00024 -0.00002 -0.00077

F1 moved by -0.01500 0.00001 -0.00003; energy -178600.030477
F1 0.04612 0.01859 -0.00203
F2 0.00012 -0.00002 0.00046
F3 -0.00048 -0.00041 -0.00001
F4 -0.00442 0.00083 0.00105
F5 -0.00039 0.00394 0.00135
F6 -0.00005 -0.00051 -0.00004
F7 0.00417 -0.00046 -0.00119
F8 -0.00026 -0.00021 -0.00001
F9 0.00604 0.00503 0.00511
F10 -0.00037 0.00047 0.00129
F11 -0.00014 -0.00008 -0.00046
F12 -0.01263 -0.00074 -0.00693
F13 -0.00191 -0.00699 -0.00196
F14 -0.00023 0.00009 -0.00010
F15 0.00017 -0.00002 0.00007
F16 -0.00881 0.00516 0.00240
F17 -0.01495 0.00104 0.00332
F18 0.00028 0.00029 -0.00048
F19 0.00036 -0.00024 -0.00007
F20 -0.00019 0.00010 -0.00017
F21 -0.00014 -0.00063 0.00065
F22 0.00004 0.00006 0.00003
F23 0.00032 0.00003 -0.00034
F24 0.00287 0.00338 -0.00247
F25 -0.00201 -0.00735 -0.00001
F26 -0.00010 0.00024 0.00016
F27 -0.00049 0.00029 0.00027
F28 -0.00012 0.00053 0.00019
F29 -0.00008 -0.00018 -0.00011
F30 0.00001 -0.00008 -0.00025
F31 0.00065 -0.00095 0.00043
F32 0.00026 -0.00016 -0.00033
F33 0.00015 -0.00013 -0.00126
F34 -0.00133 0.00037 -0.00018
F35 0.00018 -0.00020 0.00005
F36 -0.00038 -0.00046 -0.00018
K1 -0.00184 0.00072 0.00149
Zn1 0.00539 -0.00157 -0.00145
Zn2 0.00019 0.00055 0.00012
Zn3 -0.00877 -0.01062 -0.00587
Zn4 -0.00021 0.00010 -0.00025
Zn5 0.00616 -0.00271 0.00214
Zn6 -0.00009 0.00014 -0.00029
Zn7 -0.01318 -0.01145 0.00977
Zn8 0.00034 -0.00021 0.00096
Zn9 0.00012 -0.00138 -0.00027
Zn10 -0.00045 0.00005 0.00003
Zn11 0.00132 0.00331 0.00099
Zn12 0.00051 0.00003 -0.00089
Ag1 0.00084 0.00083 -0.00068
Ag2 0.00021 0.00076 0.00037
Ag3 0.00023 -0.00021 -0.00077
Ag4 -0.00054 -0.00001 -0.00074
Ag5 0.00013 -0.00029 0.00005
Ag6 -0.00002 0.00027 -0.00001
Au1 -0.00379 0.00218 -0.00264
Au2 0.00233 -0.00117 -0.00142
Au3 -0.00057 0.00006 -0.00010
Tl1 0.00035 0.00022 0.00023
Tl2 -0.00089 -0.00020 0.00098

F1 moved by -0.00599 0.01375 0.00005; energy -178600.030239
F1 0.00108 -0.08412 -0.02078
F2 0.00012 0.00001 0.00028
F3 -0.00042 -0.00032 0.00004
F4 -0.00141 0.00017 0.00051
F5 -0.01122 0.01093 0.00395
F6 -0.00003 -0.00024 -0.00007
F7 0.00137 -0.00130 -0.00140
F8 0.00012 -0.00072 0.00084
F9 -0.00183 -0.01128 0.00341
F10 -0.00047 -0.00097 0.00086
F11 0.00000 0.00018 -0.00045
F12 0.00371 -0.00472 -0.00008
F13 0.00512 0.01070 0.00171
F14 -0.00025 0.00011 -0.00005
F15 0.00000 -0.00011 -0.00012
F16 -0.00659 0.00141 0.00347
F17 0.00180 -0.00328 -0.00016
F18 0.00004 0.00024 -0.00053
F19 0.00091 0.00007 0.00046
F20 -0.00013 -0.00042 -0.00119
F21 0.00051 0.00057 -0.00097
F22 -0.00026 0.00100 0.00075
F23 0.00025 -0.00012 -0.00070
F24 -0.00999 0.01274 -0.00813
F25 0.00639 0.01062 -0.00292
F26 -0.00001 0.00015 -0.00016
F27 -0.00059 0.00039 -0.00007
F28 -0.00111 0.00208 0.00057
F29 -0.00066 0.00193 0.00018
F30 0.00004 -0.00028 -0.00029
F31 -0.00022 0.00030 -0.00054
F32 -0.00003 0.00096 -0.00070
F33 0.00012 0.00054 0.00030
F34 -0.00056 0.00052 -0.00080
F35 0.00016 -0.00034 0.00014
F36 -0.00057 0.00197 0.00014
K1 -0.00161 0.00721 0.00475
Zn1 0.00290 0.00215 -0.00170
Zn2 0.00001 0.00041 -0.00038
Zn3 0.00705 0.03575 0.02499
Zn4 0.00017 0.00027 -0.00053
Zn5 0.00494 0.00161 0.00189
Zn6 0.00013 -0.00006 0.00065
Zn7 0.00328 0.01660 -0.00531
Zn8 0.00004 -0.00062 0.00108
Zn9 0.00209 -0.00864 -0.00058
Zn10 -0.00025 0.00029 0.00045
Zn11 -0.00196 -0.00617 0.00063
Zn12 0.00021 0.00038 -0.00013
Ag1 -0.00059 -0.00194 -0.00034
Ag2 0.00025 0.00082 0.00131
Ag3 0.00013 0.00024 0.00003
Ag4 0.00047 0.00255 -0.00021
Ag5 0.00005 -0.00076 0.00030
Ag6 0.00013 0.00039 -0.00042
Au1 -0.00435 0.00140 -0.00224
Au2 0.00109 -0.00066 -0.00176
Au3 0.00096 -0.00047 -0.00006
Tl1 0.00027 -0.00045 0.00020
Tl2 -0.00078 0.00033 -0.00015

F1 moved by 0.00599 -0.01375 -0.00005; energy -178600.030245
F1 -0.00176 0.08308 0.01915
F2 0.00020 0.00001 0.00014
F3 -0.00059 -0.00036 -0.00002
F4 0.00172 -0.00043 -0.00049
F5 0.01102 -0.01056 -0.00392
F6 0.00009 -0.00082 -0.00013
F7 -0.00224 0.00167 0.00196
F8 0.00065 -0.00008 -0.00073
F9 0.00181 0.01179 -0.00268
F10 0.00031 0.00055 -0.00074
F11 -0.00015 -0.00032 -0.00046
F12 -0.00326 0.00442 -0.00034
F13 -0.00521 -0.00999 -0.00173
F14 -0.00018 -0.00008 -0.00037
F15 -0.00010 0.00000 -0.00014
F16 0.00656 -0.00151 -0.00315
F17 -0.00271 0.00409 -0.00005
F18 0.00000 -0.00014 0.00011
F19 -0.00117 0.00008 -0.00019
F20 0.00086 0.00030 0.00103
F21 -0.00089 -0.00050 0.00139
F22 0.00029 -0.00155 -0.00111
F23 0.00005 0.00018 -0.00026
F24 0.01089 -0.01341 0.00848
F25 -0.00631 -0.01014 0.00278
F26 -0.00001 0.00030 0.00051
F27 -0.00051 0.00035 0.00047
F28 0.00126 -0.00182 -0.00030
F29 0.00094 -0.00185 0.00004
F30 0.00019 0.00062 0.00026
F31 -0.00010 -0.00048 0.00043
F32 0.00069 -0.00169 0.00005
F33 -0.00067 -0.00033 -0.00130
F34 0.00083 -0.00033 0.00104
F35 -0.00015 0.00017 -0.00014
F36 0.00078 -0.00191 -0.00041
K1 0.00120 -0.00778 -0.00523
Zn1 -0.00338 -0.00176 0.00113
Zn2 0.00042 0.00026 0.00059
Zn3 -0.00572 -0.03465 -0.02253
Zn4 -0.00040 0.00062 0.00097
Zn5 -0.00585 -0.00173 -0.00255
Zn6 0.00030 0.00045 -0.00027
Zn7 -0.00287 -0.01780 0.00602
Zn8 0.00012 0.00093 0.00061
Zn9 -0.00259 0.00872 0.00014
Zn10 0.00019 -0.00057 -0.00121
Zn11 0.00200 0.00573 0.00034
Zn12 -0.00057 -0.00099 -0.00083
Ag1 0.00054 0.00206 -0.00062
Ag2 0.00052 0.00057 -0.00044
Ag3 -0.00012 -0.00064 -0.00052
Ag4 -0.00001 -0.00263 0.00030
Ag5 -0.00003 -0.00008 -0.00018
Ag6 -0.00001 0.00062 0.00071
Au1 0.00451 -0.00132 0.00207
Au2 -0.00054 0.00032 0.00167
Au3 -0.00087 0.00040 0.00003
Tl1 0.00037 0.00054 0.00024
Tl2 -0.00036 -0.00055 0.00037

F1 moved by -0.00059 -0.00371 0.01452; energy -178600.030051
F1 0.00924 0.00621 -0.10504
F2 0.00020 0.00011 0.00249
F3 -0.00038 0.00006 0.00197
F4 0.00124 -0.00144 -0.00443
F5 -0.00362 0.00408 -0.00204
F6 -0.00011 -0.00040 0.00112
F7 0.00114 0.00042 0.00764
F8 -0.00013 0.00050 0.00059
F9 -0.00201 0.00507 0.03407
F10 -0.00092 0.00115 0.00297
F11 -0.00005 -0.00016 0.00129
F12 0.00825 0.00119 0.00018
F13 -0.00241 -0.00642 -0.00583
F14 -0.00016 0.00017 0.00207
F15 0.00015 -0.00023 0.00294
F16 -0.00302 0.00307 -0.00458
F17 -0.01134 0.00183 -0.00100
F18 -0.00003 -0.00073 0.00144
F19 -0.00008 0.00052 0.00111
F20 0.00056 -0.00041 0.00120
F21 -0.00094 -0.00161 0.00011
F22 -0.00008 0.00029 0.00158
F23 -0.00013 -0.00045 0.00161
F24 0.01155 -0.01244 0.00274
F25 0.00033 -0.00259 -0.00628
F26 -0.00004 -0.00010 0.00259
F27 -0.00056 0.00007 0.00252
F28 0.00089 -0.00029 -0.00352
F29 0.00104 -0.00071 -0.00148
F30 0.00045 0.00073 0.00155
F31 0.00005 -0.00152 0.00163
F32 0.00044 -0.00075 0.00060
F33 0.00028 0.00101 -0.00167
F34 0.00058 -0.00072 0.00266
F35 0.00003 0.00055 0.00174
F36 -0.00043 -0.00035 -0.00105
K1 -0.00171 0.00348 0.00651
Zn1 0.00061 -0.00280 0.00478
Zn2 0.00000 -0.00031 -0.00315
Zn3 0.00551 0.02076 0.03223
Zn4 0.00008 -0.00043 -0.00343
Zn5 -0.00231 0.00115 0.00431
Zn6 0.00030 0.00090 -0.00411
Zn7 -0.01571 -0.02538 0.03396
Zn8 -0.00006 0.00089 -0.00291
Zn9 -0.00094 0.00258 0.00308
Zn10 -0.00035 0.00002 -0.00658
Zn11 0.00089 0.00229 0.00356
Zn12 0.00005 -0.00025 -0.00479
Ag1 0.00013 0.00154 0.00070
Ag2 0.00012 0.00142 -0.00201
Ag3 0.00106 0.00046 -0.00273
Ag4 0.00108 0.00049 0.00134
Ag5 -0.00008 -0.00013 -0.00121
Ag6 0.00029 -0.00088 -0.00195
Au1 0.00217 -0.00039 0.00169
Au2 0.00092 -0.00053 0.00049
Au3 -0.00087 0.00029 0.00120
Tl1 0.00063 -0.00009 -0.00142
Tl2 -0.00175 -0.00078 -0.00303

F1 moved by 0.00059 0.00371 -0.01452; energy -178600.030061
F1 -0.00802 -0.00496 0.10228
F2 0.00013 -0.00010 -0.00208
F3 -0.00063 -0.00073 -0.00196
F4 -0.00092 0.00120 0.00447
F5 0.00375 -0.00404 0.00190
F6 0.00018 -0.00065 -0.00132
F7 -0.00213 -0.00005 -0.00734
F8 0.00089 -0.00129 -0.00051
F9 0.00190 -0.00429 -0.03214
F10 0.00077 -0.00161 -0.00287
F11 -0.00009 0.00003 -0.00220
F12 -0.00776 -0.00146 -0.00062
F13 0.00239 0.00722 0.00581
F14 -0.00027 -0.00013 -0.00249
F15 -0.00024 0.00012 -0.00319
F16 0.00287 -0.00320 0.00502
F17 0.01029 -0.00097 0.00077
F18 0.00006 0.00084 -0.00186
F19 -0.00018 -0.00037 -0.00083
F20 0.00017 0.00029 -0.00139
F21 0.00058 0.00169 0.00024
F22 0.00011 -0.00083 -0.00192
F23 0.00044 0.00051 -0.00258
F24 -0.01067 0.01188 -0.00264
F25 -0.00041 0.00290 0.00632
F26 0.00003 0.00055 -0.00224
F27 -0.00054 0.00066 -0.00212
F28 -0.00076 0.00056 0.00383
F29 -0.00075 0.00077 0.00169
F30 -0.00023 -0.00040 -0.00158
F31 -0.00038 0.00138 -0.00175
F32 0.00022 0.00003 -0.00129
F33 -0.00083 -0.00077 0.00065
F34 -0.00031 0.00091 -0.00241
F35 -0.00002 -0.00074 -0.00174
F36 0.00067 0.00041 0.00077
K1 0.00129 -0.00386 -0.00668
Zn1 -0.00116 0.00314 -0.00534
Zn2 0.00043 0.00099 0.00336
Zn3 -0.00476 -0.01994 -0.03119
Zn4 -0.00030 0.00133 0.00387
Zn5 0.00147 -0.00124 -0.00493
Zn6 0.00012 -0.00052 0.00449
Zn7 0.01478 0.02173 -0.03155
Zn8 0.00022 -0.00058 0.00460
Zn9 0.00043 -0.00246 -0.00350
Zn10 0.00030 -0.00029 0.00588
Zn11 -0.00085 -0.00272 -0.00255
Zn12 -0.00042 -0.00036 0.00385
Ag1 -0.00018 -0.00146 -0.00169
Ag2 0.00064 -0.00002 0.00289
Ag3 -0.00102 -0.00085 0.00224
Ag4 -0.00039 -0.00043 -0.00152
Ag5 0.00010 -0.00071 0.00136
Ag6 -0.00016 0.00186 0.00225
Au1 -0.00201 0.00050 -0.00180
Au2 -0.00038 0.00019 -0.00061
Au3 0.00098 -0.00038 -0.00126
Tl1 0.00000 0.00017 0.00188
Tl2 0.00058 0.00055 0.00326

F2 moved by 0.01500 -0.00001 0.00003; energy -178600.030501
F1 -0.00006 -0.00025 0.00022
F2 -0.04291 -0.01899 0.00593
F3 0.00709 -0.00428 -0.00106
F4 0.00009 -0.00005 0.00023
F5 -0.00007 0.00001 -0.00006
F6 -0.00134 -0.00367 0.00170
F7 0.00011 0.00004 0.00016
F8 -0.00034 0.00043 0.00019
F9 0.00014 0.00010 0.00050
F10 -0.00611 -0.00493 -0.00298
F11 0.00022 0.00000 -0.00034
F12 0.00028 0.00007 -0.00023
F13 0.00003 0.00032 0.00010
F14 0.00122 0.00638 0.00143
F15 0.00049 -0.00091 -0.00019
F16 -0.00014 -0.00003 0.00017
F17 -0.00037 0.00048 -0.00008
F18 0.00048 0.00052 -0.00025
F19 0.00034 -0.00004 0.00006
F20 -0.00040 0.00116 -0.00094
F21 0.00065 -0.00081 0.00051
F22 -0.00003 0.00036 -0.00061
F23 0.00016 -0.00490 -0.00309
F24 0.00013 -0.00016 0.00002
F25 0.00002 0.00022 0.00006
F26 0.00148 0.00754 -0.00107
F27 0.00208 0.00015 0.00023
F28 -0.00005 0.00016 0.00025
F29 0.00023 -0.00004 -0.00005
F30 0.01249 0.00022 0.00527
F31 -0.00011 -0.00026 -0.00012
F32 -0.00242 -0.00009 -0.00185
F33 0.00138 0.00022 -0.00034
F34 -0.00021 0.00049 0.00083
F35 0.01462 0.00000 -0.00398
F36 -0.00045 0.00006 0.00123
K1 -0.00033 -0.00004 0.00044
Zn1 -0.00003 -0.00034 -0.00070
Zn2 -0.00645 0.00282 -0.00214
Zn3 0.00009 -0.00031 0.00023
Zn4 0.01209 0.01059 -0.00837
Zn5 -0.00031 -0.00023 0.00011
Zn6 -0.00026 0.00187 0.00039
Zn7 0.00049 -0.00022 -0.00013
Zn8 -0.00109 -0.00306 0.00057
Zn9 0.00045 0.00028 0.00016
Zn10 -0.00599 0.00166 0.00092
Zn11 -0.00082 0.00013 0.00006
Zn12 0.00999 0.00690 0.00514
Ag1 -0.00011 -0.00010 -0.00059
Ag2 0.00153 -0.00024 0.00043
Ag3 -0.00052 -0.00077 -0.00015
Ag4 0.00036 0.00010 -0.00002
Ag5 0.00078 -0.00013 0.00142
Ag6 0.00116 0.00096 0.00059
Au1 -0.00005 0.00003 -0.00027
Au2 0.00027 -0.00008 -0.00023
Au3 0.00014 -0.00008 -0.00005
Tl1 0.00095 0.00086 -0.00027
Tl2 -0.00107 -0.00013 0.00058

F2 moved by -0.01500 0.00001 -0.00003; energy -178600.030496
F1 -0.00014 -0.00020 0.00015
F2 0.04326 0.01926 -0.00589
F3 -0.00796 0.00345 0.00106
F4 0.00024 -0.00021 -0.00024
F5 0.00010 0.00011 -0.00006
F6 0.00130 0.00263 -0.00189
F7 -0.00101 0.00034 0.00041
F8 0.00114 -0.00123 -0.00007
F9 -0.00018 0.00046 0.00044
F10 0.00601 0.00449 0.00284
F11 -0.00037 -0.00015 -0.00055
F12 0.00025 -0.00038 -0.00017
F13 -0.00007 0.00046 -0.00013
F14 -0.00162 -0.00635 -0.00182
F15 -0.00059 0.00081 -0.00004
F16 0.00001 -0.00007 0.00017
F17 -0.00062 0.00035 -0.00013
F18 -0.00044 -0.00041 -0.00016
F19 -0.00060 0.00018 0.00024
F20 0.00112 -0.00128 0.00075
F21 -0.00103 0.00086 -0.00011
F22 0.00008 -0.00088 0.00028
F23 0.00024 0.00498 0.00218
F24 0.00060 -0.00022 0.00005
F25 -0.00004 0.00014 -0.00018
F26 -0.00153 -0.00707 0.00148
F27 -0.00316 0.00060 0.00019
F28 0.00019 0.00011 0.00003
F29 0.00004 0.00011 0.00025
F30 -0.01210 0.00018 -0.00513
F31 -0.00022 0.00008 0.00001
F32 0.00306 -0.00064 0.00122
F33 -0.00194 0.00001 -0.00067
F34 0.00047 -0.00031 -0.00059
F35 -0.01490 -0.00026 0.00417
F36 0.00070 0.00001 -0.00155
K1 -0.00016 -0.00011 -0.00041
Zn1 -0.00051 0.00067 0.00016
Zn2 0.00690 -0.00208 0.00228
Zn3 0.00030 -0.00015 0.00035
Zn4 -0.01226 -0.01013 0.00914
Zn5 -0.00055 0.00019 -0.00073
Zn6 0.00069 -0.00149 -0.00004
Zn7 0.00048 -0.00056 0.00022
Zn8 0.00124 0.00336 0.00109
Zn9 -0.00096 -0.00021 -0.00058
Zn10 0.00590 -0.00200 -0.00172
Zn11 0.00087 -0.00058 0.00098
Zn12 -0.01046 -0.00730 -0.00598
Ag1 0.00005 0.00020 -0.00037
Ag2 -0.00076 0.00167 0.00040
Ag3 0.00054 0.00036 -0.00035
Ag4 0.00011 -0.00016 0.00011
Ag5 -0.00064 -0.00066 -0.00137
Ag6 -0.00104 0.00003 -0.00031
Au1 0.00030 0.00006 0.00020
Au2 0.00028 -0.00026 0.00014
Au3 -0.00004 -0.00001 0.00002
Tl1 -0.00047 -0.00081 0.00064
Tl2 -0.00007 -0.00006 -0.00039

F2 moved by -0.00599 0.01375 0.00005; energy -178600.030395
F1 -0.00009 -0.00020 0.00028
F2 -0.00019 -0.06202 -0.00839
F3 -0.00732 -0.00008 0.00130
F4 0.00024 -0.00012 0.00008
F5 0.00006 -0.00004 0.00013
F6 -0.00910 0.00977 -0.00595
F7 -0.00088 0.00005 0.00118
F8 0.00211 -0.00004 0.00110
F9 -0.00028 0.00123 0.00065
F10 -0.00193 -0.01172 0.00223
F11 -0.00068 0.00196 -0.00028
F12 0.00033 0.00010 -0.00023
F13 -0.00005 0.00035 -0.00020
F14 0.00561 0.01007 0.00186
F15 -0.00153 0.00333 -0.00047
F16 -0.00001 -0.00010 0.00008
F17 -0.00040 0.00063 -0.00014
F18 -0.00075 0.00189 0.00003
F19 -0.00023 -0.00017 -0.00067
F20 0.00107 0.00074 -0.00117
F21 -0.00026 -0.00023 -0.00007
F22 0.00066 0.00035 -0.00120
F23 -0.01165 0.01341 0.00572
F24 0.00033 -0.00034 -0.00025
F25 -0.00010 0.00025 0.00008
F26 0.00596 0.01017 -0.00172
F27 -0.00237 -0.00052 -0.00039
F28 0.00011 0.00011 -0.00004
F29 0.00018 -0.00017 -0.00001
F30 0.00279 -0.00382 -0.00003
F31 -0.00057 0.00090 0.00022
F32 0.00155 -0.00413 -0.00059
F33 -0.00110 -0.00011 0.00000
F34 0.00057 0.00085 0.00137
F35 0.00190 -0.00432 0.00039
F36 0.00018 -0.00009 -0.00030
K1 -0.00027 0.00024 0.00035
Zn1 -0.00058 0.00008 -0.00083
Zn2 0.00499 0.00165 0.00232
Zn3 0.00050 -0.00056 -0.00019
Zn4 0.00244 0.01925 -0.00865
Zn5 -0.00059 -0.00017 0.00045
Zn6 0.00266 -0.00850 -0.00044
Zn7 0.00066 -0.00067 0.00034
Zn8 -0.00193 -0.00577 0.00088
Zn9 -0.00037 0.00049 -0.00007
Zn10 0.00409 0.00189 -0.00192
Zn11 0.00014 0.00010 0.00060
Zn12 0.00407 0.02288 0.01352
Ag1 -0.00009 -0.00039 -0.00043
Ag2 0.00071 0.00191 0.00262
Ag3 -0.00024 -0.00182 -0.00006
Ag4 0.00029 -0.00001 -0.00063
Ag5 -0.00003 0.00140 0.00003
Ag6 0.00008 0.00119 -0.00153
Au1 0.00028 -0.00006 -0.00039
Au2 0.00002 0.00009 0.00035
Au3 0.00027 -0.00024 0.00022
Tl1 -0.00090 0.00181 -0.00076
Tl2 -0.00031 -0.00271 -0.00040

F2 moved by 0.00599 -0.01375 -0.00005; energy -178600.030398
F1 -0.00011 -0.00025 0.00008
F2 0.00045 0.06173 0.00689
F3 0.00647 -0.00057 -0.00129
F4 0.00009 -0.00014 -0.00008
F5 -0.00003 0.00016 -0.00024
F6 0.00930 -0.01102 0.00593
F7 -0.00003 0.00032 -0.00062
F8 -0.00135 -0.00075 -0.00102
F9 0.00024 -0.00067 0.00028
F10 0.00181 0.01124 -0.00236
F11 0.00055 -0.00208 -0.00061
F12 0.00020 -0.00041 -0.00017
F13 0.00002 0.00043 0.00018
F14 -0.00612 -0.01013 -0.00226
F15 0.00144 -0.00344 0.00022
F16 -0.00011 0.00000 0.00026
F17 -0.00060 0.00020 -0.00007
F18 0.00077 -0.00180 -0.00043
F19 -0.00002 0.00033 0.00095
F20 -0.00032 -0.00087 0.00099
F21 -0.00013 0.00025 0.00049
F22 -0.00062 -0.00084 0.00087
F23 0.01170 -0.01301 -0.00643
F24 0.00040 -0.00005 0.00032
F25 0.00009 0.00012 -0.00019
F26 -0.00588 -0.00964 0.00209
F27 0.00122 0.00123 0.00081
F28 0.00003 0.00016 0.00033
F29 0.00010 0.00024 0.00022
F30 -0.00266 0.00417 -0.00001
F31 0.00024 -0.00108 -0.00030
F32 -0.00087 0.00341 -0.00007
F33 0.00057 0.00038 -0.00098
F34 -0.00030 -0.00070 -0.00112
F35 -0.00179 0.00413 -0.00038
F36 0.00005 0.00016 0.00002
K1 -0.00021 -0.00039 -0.00032
Zn1 0.00005 0.00023 0.00029
Zn2 -0.00462 -0.00105 -0.00215
Zn3 -0.00011 0.00008 0.00077
Zn4 -0.00331 -0.01904 0.00994
Zn5 -0.00027 0.00013 -0.00107
Zn6 -0.00222 0.00887 0.00078
Zn7 0.00031 -0.00010 -0.00026
Zn8 0.00210 0.00608 0.00075
Zn9 -0.00013 -0.00041 -0.00035
Zn10 -0.00410 -0.00209 0.00113
Zn11 -0.00010 -0.00055 0.00041
Zn12 -0.00376 -0.02257 -0.01334
Ag1 0.00003 0.00049 -0.00053
Ag2 0.00000 -0.00035 -0.00185
Ag3 0.00027 0.00145 -0.00043
Ag4 0.00018 -0.00004 0.00071
Ag5 0.00004 -0.00223 0.00009
Ag6 0.00006 -0.00033 0.00172
Au1 -0.00003 0.00015 0.00032
Au2 0.00052 -0.00043 -0.00044
Au3 -0.00016 0.00015 -0.00027
Tl1 0.00154 -0.00174 0.00118
Tl2 -0.00085 0.00248 0.00061

F2 moved by -0.00059 -0.00371 0.01452; energy -178600.030092
F1 -0.00036 -0.00027 0.00242
F2 0.01313 0.01533 -0.09681
F3 -0.00232 0.00220 -0.00668
F4 0.00009 0.00015 0.00193
F5 -0.00010 0.00086 0.00159
F6 0.01032 -0.01086 0.00177
F7 -0.00145 0.00090 0.00113
F8 0.00078 0.00100 0.00119
F9 0.00004 0.00032 0.00176
F10 -0.00309 0.00600 0.03366
F11 0.00053 -0.00066 -0.00238
F12 0.00029 -0.00014 0.00099
F13 0.00003 0.00017 0.00237
F14 -0.00294 -0.00668 -0.00684
F15 0.00041 -0.00030 -0.00354
F16 -0.00023 -0.00014 0.00289
F17 -0.00056 0.00037 0.00126
F18 -0.00026 -0.00030 -0.00119
F19 -0.00003 -0.00024 0.00117
F20 -0.00031 -0.00222 0.00226
F21 -0.00041 -0.00089 0.00210
F22 -0.00060 -0.00198 -0.00025
F23 -0.00367 0.00452 -0.00433
F24 0.00061 -0.00107 0.00175
F25 -0.00015 0.00045 0.00229
F26 -0.00055 -0.00076 -0.00562
F27 -0.00035 0.00001 -0.00399
F28 -0.00030 0.00022 0.00232
F29 -0.00044 -0.00041 0.00198
F30 0.00749 0.00098 -0.00015
F31 -0.00015 -0.00020 0.00055
F32 0.00213 0.00057 0.01112
F33 -0.00002 0.00111 0.00209
F34 0.00085 0.00131 -0.00082
F35 -0.01182 0.00117 -0.00138
F36 0.00051 0.00048 0.00192
K1 0.00074 0.00051 -0.00258
Zn1 -0.00044 -0.00061 -0.00375
Zn2 -0.00136 0.00192 0.00516
Zn3 0.00040 -0.00105 -0.00313
Zn4 -0.01286 -0.02471 0.03420
Zn5 -0.00019 0.00083 -0.00481
Zn6 -0.00058 0.00266 0.00398
Zn7 0.00022 0.00020 -0.00328
Zn8 0.00091 0.00226 0.00375
Zn9 -0.00048 0.00007 -0.00668
Zn10 0.00042 -0.00334 0.00433
Zn11 0.00009 0.00008 -0.00356
Zn12 0.00536 0.01168 0.02644
Ag1 -0.00001 0.00017 -0.00197
Ag2 -0.00108 0.00178 0.00189
Ag3 0.00022 0.00054 0.00083
Ag4 0.00054 -0.00188 -0.00275
Ag5 0.00006 -0.00028 0.00141
Ag6 0.00012 -0.00105 0.00187
Au1 0.00091 -0.00036 -0.00135
Au2 -0.00009 -0.00009 -0.00217
Au3 0.00059 -0.00013 -0.00135
Tl1 -0.00047 -0.00057 0.00324
Tl2 -0.00007 0.00036 0.00171

F2 moved by 0.00059 0.00371 -0.01452; energy -178600.030105
F1 0.00016 -0.00018 -0.00205
F2 -0.01158 -0.01347 0.09399
F3 0.00127 -0.00289 0.00676
F4 0.00025 -0.00040 -0.00194
F5 0.00013 -0.00076 -0.00171
F6 -0.01011 0.00966 -0.00194
F7 0.00053 -0.00052 -0.00059
F8 -0.00001 -0.00179 -0.00108
F9 -0.00009 0.00025 -0.00081
F10 0.00284 -0.00619 -0.03252
F11 -0.00067 0.00052 0.00149
F12 0.00023 -0.00016 -0.00137
F13 -0.00007 0.00061 -0.00239
F14 0.00252 0.00671 0.00642
F15 -0.00051 0.00020 0.00331
F16 0.00011 0.00004 -0.00253
F17 -0.00042 0.00046 -0.00146
F18 0.00029 0.00039 0.00077
F19 -0.00022 0.00039 -0.00091
F20 0.00105 0.00213 -0.00245
F21 0.00003 0.00092 -0.00168
F22 0.00066 0.00149 -0.00015
F23 0.00407 -0.00457 0.00334
F24 0.00011 0.00071 -0.00169
F25 0.00014 -0.00008 -0.00240
F26 0.00050 0.00113 0.00608
F27 -0.00075 0.00072 0.00444
F28 0.00044 0.00005 -0.00204
F29 0.00073 0.00049 -0.00178
F30 -0.00730 -0.00062 0.00009
F31 -0.00017 0.00003 -0.00068
F32 -0.00150 -0.00134 -0.01227
F33 -0.00052 -0.00086 -0.00307
F34 -0.00058 -0.00113 0.00102
F35 0.01175 -0.00131 0.00137
F36 -0.00029 -0.00042 -0.00220
K1 -0.00120 -0.00065 0.00260
Zn1 -0.00010 0.00094 0.00320
Zn2 0.00180 -0.00129 -0.00495
Zn3 -0.00001 0.00058 0.00369
Zn4 0.01100 0.02258 -0.03133
Zn5 -0.00067 -0.00089 0.00418
Zn6 0.00100 -0.00223 -0.00362
Zn7 0.00075 -0.00098 0.00334
Zn8 -0.00075 -0.00194 -0.00206
Zn9 -0.00001 0.00002 0.00633
Zn10 -0.00051 0.00307 -0.00508
Zn11 -0.00005 -0.00052 0.00457
Zn12 -0.00532 -0.01118 -0.02681
Ag1 -0.00005 -0.00007 0.00102
Ag2 0.00182 -0.00027 -0.00114
Ag3 -0.00020 -0.00094 -0.00135
Ag4 -0.00006 0.00178 0.00282
Ag5 0.00008 -0.00051 -0.00140
Ag6 0.00001 0.00200 -0.00164
Au1 -0.00066 0.00044 0.00129
Au2 0.00061 -0.00024 0.00207
Au3 -0.00049 0.00005 0.00132
Tl1 0.00108 0.00065 -0.00289
Tl2 -0.00108 -0.00059 -0.00154

F3 moved by 0.01500 -0.00001 0.00003; energy -178600.030458
F1 -0.00013 -0.00014 0.00034
F2 0.00763 -0.00415 -0.00237
F3 -0.04779 0.00160 -0.02066
F4 0.00023 -0.00016 -0.00016
F5 0.00053 0.00002 0.00027
F6 0.00279 0.00294 -0.00679
F7 -0.00059 0.00049 0.00073
F8 -0.00012 -0.00240 -0.00081
F9 -0.00079 0.00171 0.00126
F10 0.00058 -0.00024 -0.00044
F11 -0.00042 -0.00619 0.00192
F12 0.00005 0.00010 -0.00090
F13 -0.00007 0.00042 -0.00013
F14 0.00222 0.00039 -0.00135
F15 -0.00246 0.00706 -0.00160
F16 -0.00001 -0.00008 0.00004
F17 -0.00029 0.00044 -0.00021
F18 0.00038 0.00065 -0.00038
F19 -0.00076 0.00008 0.00019
F20 0.00177 -0.00199 -0.00111
F21 -0.00120 0.00052 -0.00033
F22 0.00062 -0.00051 -0.00021
F23 0.00049 0.00029 -0.00063
F24 0.00033 -0.00028 -0.00008
F25 -0.00020 0.00020 0.00027
F26 0.00044 -0.00100 0.00020
F27 -0.00261 0.00168 -0.00062
F28 0.00018 0.00010 0.00004
F29 0.00027 -0.00030 0.00011
F30 -0.00275 0.00007 -0.00097
F31 -0.00039 0.00005 -0.00023
F32 0.00997 -0.00253 0.00059
F33 -0.00275 -0.00032 0.00206
F34 0.00018 -0.00016 0.00018
F35 0.00982 0.00412 0.00571
F36 0.00016 -0.00018 -0.00180
K1 -0.00037 -0.00006 -0.00020
Zn1 -0.00096 0.00036 0.00008
Zn2 0.00708 -0.00026 0.01228
Zn3 0.00082 -0.00102 -0.00086
Zn4 -0.00612 0.00156 0.00207
Zn5 -0.00057 0.00027 0.00034
Zn6 0.00245 -0.00183 0.00187
Zn7 0.00037 -0.00095 -0.00004
Zn8 -0.00148 0.00056 0.00109
Zn9 -0.00119 0.00027 -0.00027
Zn10 0.00070 -0.00336 -0.00126
Zn11 0.00115 0.00038 0.00019
Zn12 -0.00020 0.00160 0.00123
Ag1 0.00002 0.00011 -0.00053
Ag2 0.00012 0.00031 -0.00048
Ag3 -0.00105 -0.00088 -0.00091
Ag4 0.00024 -0.00007 0.00006
Ag5 0.00037 -0.00854 0.00338
Ag6 0.01796 0.00932 0.00954
Au1 0.00022 0.00000 -0.00009
Au2 0.00045 -0.00023 -0.00003
Au3 -0.00002 -0.00006 0.00014
Tl1 0.00367 0.00346 0.00066
Tl2 0.00102 -0.00328 -0.00043

F3 moved by -0.01500 0.00001 -0.00003; energy -178600.030468
F1 -0.00007 -0.00030 0.00003
F2 -0.00743 0.00431 0.00291
F3 0.04772 -0.00188 0.02199
F4 0.00011 -0.00010 0.00015
F5 -0.00050 0.00009 -0.00039
F6 -0.00260 -0.00399 0.00669
F7 -0.00033 -0.00012 -0.00018
F8 0.00095 0.00161 0.00096
F9 0.00074 -0.00115 -0.00034
F10 -0.00073 -0.00019 0.00057
F11 0.00019 0.00617 -0.00282
F12 0.00048 -0.00041 0.00052
F13 0.00003 0.00036 0.00011
F14 -0.00268 -0.00039 0.00098
F15 0.00241 -0.00724 0.00142
F16 -0.00011 -0.00002 0.00030
F17 -0.00070 0.00039 0.00000
F18 -0.00034 -0.00056 -0.00003
F19 0.00050 0.00007 0.00007
F20 -0.00103 0.00191 0.00094
F21 0.00079 -0.00048 0.00075
F22 -0.00060 -0.00003 -0.00013
F23 -0.00019 -0.00022 -0.00031
F24 0.00040 -0.00009 0.00014
F25 0.00018 0.00016 -0.00037
F26 -0.00045 0.00145 0.00018
F27 0.00144 -0.00095 0.00104
F28 -0.00004 0.00016 0.00023
F29 0.00001 0.00037 0.00009
F30 0.00302 0.00009 0.00085
F31 0.00007 -0.00022 0.00011
F32 -0.00920 0.00188 -0.00133
F33 0.00223 0.00059 -0.00302
F34 0.00010 0.00035 0.00005
F35 -0.00976 -0.00424 -0.00551
F36 0.00007 0.00023 0.00147
K1 -0.00010 -0.00009 0.00022
Zn1 0.00042 -0.00002 -0.00063
Zn2 -0.00688 0.00093 -0.01241
Zn3 -0.00044 0.00055 0.00144
Zn4 0.00588 -0.00064 -0.00171
Zn5 -0.00029 -0.00032 -0.00097
Zn6 -0.00205 0.00216 -0.00153
Zn7 0.00060 0.00017 0.00013
Zn8 0.00167 -0.00025 0.00058
Zn9 0.00067 -0.00020 -0.00010
Zn10 -0.00070 0.00311 0.00049
Zn11 -0.00109 -0.00083 0.00083
Zn12 -0.00024 -0.00221 -0.00223
Ag1 -0.00007 -0.00002 -0.00042
Ag2 0.00064 0.00105 0.00133
Ag3 0.00109 0.00050 0.00041
Ag4 0.00023 0.00000 0.00002
Ag5 -0.00026 0.00776 -0.00331
Ag6 -0.01916 -0.00896 -0.01021
Au1 0.00003 0.00008 0.00003
Au2 0.00007 -0.00011 -0.00005
Au3 0.00012 -0.00002 -0.00017
Tl1 -0.00261 -0.00317 -0.00041
Tl2 -0.00219 0.00293 0.00056

F3 moved by -0.00599 0.01375 0.00005; energy -178600.030445
F1 -0.00003 -0.00021 0.00052
F2 -0.00647 0.00037 0.00320
F3 0.02019 -0.04623 0.01988
F4 0.00008 -0.00015 0.00017
F5 -0.00011 -0.00043 -0.00020
F6 0.00345 -0.00222 -0.00156
F7 -0.00030 0.00030 0.00074
F8 -0.00110 -0.00234 0.00038
F9 0.00110 0.00038 0.00165
F10 -0.00049 -0.00054 0.00094
F11 -0.00413 0.01057 -0.00686
F12 0.00016 -0.00067 0.00176
F13 0.00007 0.00045 -0.00029
F14 -0.00105 -0.00113 -0.00011
F15 0.00206 0.00217 0.00017
F16 -0.00014 0.00005 0.00044
F17 -0.00085 0.00057 0.00010
F18 0.00023 0.00127 -0.00011
F19 0.00017 -0.00058 -0.00005
F20 -0.00214 0.00429 0.00275
F21 0.00122 0.00101 -0.00116
F22 -0.00037 -0.00061 -0.00063
F23 0.00037 0.00154 -0.00030
F24 0.00061 0.00058 0.00012
F25 0.00005 0.00000 -0.00040
F26 -0.00138 0.00462 0.00036
F27 0.00707 0.00481 0.00189
F28 0.00006 0.00013 0.00000
F29 -0.00001 0.00068 -0.00015
F30 0.00015 0.00494 0.00753
F31 0.00015 0.00008 -0.00078
F32 -0.00525 0.00003 -0.00332
F33 0.00034 -0.00290 -0.00254
F34 -0.00003 0.00136 0.00008
F35 -0.00156 -0.00354 -0.00032
F36 -0.00001 -0.00039 -0.00025
K1 -0.00021 0.00005 -0.00002
Zn1 0.00045 0.00098 -0.00085
Zn2 -0.00310 0.00690 -0.01044
Zn3 -0.00028 0.00126 0.00008
Zn4 0.00087 0.00326 -0.00123
Zn5 -0.00013 -0.00124 -0.00189
Zn6 -0.00282 -0.00275 0.00220
Zn7 0.00013 -0.00142 0.00004
Zn8 0.00292 -0.00205 0.00136
Zn9 0.00012 -0.00016 0.00133
Zn10 -0.00294 -0.00139 -0.00299
Zn11 -0.00048 -0.00011 0.00196
Zn12 0.00219 -0.00358 -0.00276
Ag1 0.00004 -0.00001 -0.00007
Ag2 0.00011 -0.00180 0.00129
Ag3 0.00062 -0.00233 0.00035
Ag4 0.00021 -0.00019 -0.00013
Ag5 -0.00735 0.02155 -0.01093
Ag6 -0.00063 -0.00074 -0.00065
Au1 0.00024 -0.00007 -0.00034
Au2 0.00011 -0.00005 -0.00006
Au3 -0.00014 0.00004 0.00025
Tl1 -0.00099 0.00063 0.00101
Tl2 -0.00101 0.00498 -0.00114

F3 moved by 0.00599 -0.01375 -0.00005; energy -178600.030454
F1 -0.00018 -0.00024 -0.00015
F2 0.00665 -0.00040 -0.00271
F3 -0.02091 0.04431 -0.01848
F4 0.00027 -0.00011 -0.00018
F5 0.00014 0.00056 0.00009
F6 -0.00324 0.00128 0.00126
F7 -0.00061 0.00007 -0.00019
F8 0.00188 0.00158 -0.00028
F9 -0.00116 0.00021 -0.00071
F10 0.00033 0.00010 -0.00083
F11 0.00403 -0.01082 0.00620
F12 0.00037 0.00037 -0.00218
F13 -0.00011 0.00032 0.00026
F14 0.00065 0.00120 -0.00029
F15 -0.00221 -0.00224 -0.00041
F16 0.00002 -0.00015 -0.00010
F17 -0.00013 0.00026 -0.00032
F18 -0.00019 -0.00116 -0.00029
F19 -0.00043 0.00074 0.00032
F20 0.00298 -0.00460 -0.00294
F21 -0.00158 -0.00097 0.00155
F22 0.00041 0.00009 0.00029
F23 -0.00006 -0.00148 -0.00063
F24 0.00012 -0.00097 -0.00005
F25 -0.00007 0.00037 0.00030
F26 0.00136 -0.00414 0.00007
F27 -0.00802 -0.00402 -0.00140
F28 0.00009 0.00014 0.00028
F29 0.00028 -0.00062 0.00035
F30 0.00013 -0.00468 -0.00742
F31 -0.00048 -0.00025 0.00066
F32 0.00579 -0.00083 0.00262
F33 -0.00089 0.00311 0.00158
F34 0.00030 -0.00117 0.00018
F35 0.00140 0.00330 0.00029
F36 0.00025 0.00046 -0.00003
K1 -0.00026 -0.00019 0.00004
Zn1 -0.00100 -0.00068 0.00031
Zn2 0.00344 -0.00604 0.01022
Zn3 0.00068 -0.00175 0.00050
Zn4 -0.00111 -0.00235 0.00164
Zn5 -0.00073 0.00120 0.00129
Zn6 0.00328 0.00307 -0.00186
Zn7 0.00084 0.00065 0.00005
Zn8 -0.00278 0.00232 0.00029
Zn9 -0.00062 0.00025 -0.00174
Zn10 0.00287 0.00118 0.00219
Zn11 0.00051 -0.00032 -0.00093
Zn12 -0.00255 0.00300 0.00174
Ag1 -0.00009 0.00010 -0.00089
Ag2 0.00069 0.00323 -0.00043
Ag3 -0.00062 0.00192 -0.00085
Ag4 0.00027 0.00012 0.00020
Ag5 0.00682 -0.02071 0.00994
Ag6 0.00092 0.00179 0.00101
Au1 0.00001 0.00016 0.00027
Au2 0.00042 -0.00028 -0.00002
Au3 0.00024 -0.00012 -0.00028
Tl1 0.00162 -0.00050 -0.00061
Tl2 0.00002 -0.00565 0.00115

F3 moved by -0.00059 -0.00371 0.01452; energy -178600.029762
F1 -0.00011 -0.00021 0.00205
F2 -0.00016 0.00146 -0.00675
F3 -0.02002 0.02342 -0.14242
F4 -0.00022 0.00009 0.00188
F5 0.00044 0.00058 0.00160
F6 -0.01840 -0.01017 0.00912
F7 -0.00031 0.00076 0.00170
F8 -0.00005 0.00049 0.00015
F9 -0.00010 0.00117 0.00145
F10 0.00009 0.00094 0.00065
F11 0.00773 -0.02035 0.00327
F12 -0.00008 0.00020 0.00052
F13 0.00002 0.00029 0.00229
F14 0.00022 -0.00004 -0.00450
F15 -0.00110 -0.00007 -0.00558
F16 -0.00051 0.00009 0.00208
F17 -0.00045 0.00033 0.00104
F18 -0.00021 -0.00041 -0.00112
F19 -0.00084 0.00052 0.00180
F20 -0.00089 0.00106 0.00052
F21 -0.00124 -0.00128 0.00219
F22 0.00004 -0.00114 0.00094
F23 0.00023 -0.00050 -0.00233
F24 0.00043 -0.00084 0.00133
F25 -0.00028 0.00035 0.00303
F26 0.00008 -0.00099 -0.00432
F27 -0.00410 -0.00142 -0.00586
F28 -0.00033 0.00032 0.00227
F29 0.00013 -0.00063 0.00195
F30 -0.00339 0.01769 0.00603
F31 -0.00042 -0.00073 0.00185
F32 0.00230 -0.00222 0.00447
F33 -0.00230 0.00194 0.00858
F34 0.00009 -0.00032 0.00086
F35 0.01586 0.00704 0.00193
F36 0.00014 0.00047 0.00145
K1 -0.00049 -0.00016 -0.00182
Zn1 -0.00049 -0.00061 -0.00312
Zn2 0.01169 -0.00706 0.09081
Zn3 0.00008 -0.00220 -0.00372
Zn4 0.00120 -0.00090 0.00394
Zn5 -0.00030 0.00078 -0.00347
Zn6 0.00309 0.00809 0.00257
Zn7 0.00034 0.00013 -0.00286
Zn8 -0.00354 0.00296 0.00337
Zn9 -0.00068 0.00026 -0.00555
Zn10 -0.00266 -0.00561 0.00366
Zn11 0.00097 0.00099 -0.00422
Zn12 0.00312 -0.00235 0.00361
Ag1 -0.00023 0.00052 -0.00271
Ag2 -0.00038 0.00213 0.00265
Ag3 0.00041 0.00064 0.00082
Ag4 0.00021 -0.00010 -0.00157
Ag5 0.00678 -0.01827 0.01145
Ag6 0.01081 0.00403 0.00844
Au1 0.00078 -0.00033 -0.00150
Au2 0.00167 -0.00090 -0.00254
Au3 0.00087 -0.00024 -0.00181
Tl1 -0.00380 -0.00196 0.00455
Tl2 -0.00170 0.00225 0.00487

F3 moved by 0.00059 0.00371 -0.01452; energy -178600.029802
F1 -0.00009 -0.00024 -0.00167
F2 0.00054 -0.00148 0.00713
F3 0.01786 -0.02430 0.13342
F4 0.00056 -0.00035 -0.00187
F5 -0.00042 -0.00046 -0.00171
F6 0.01802 0.00889 -0.00909
F7 -0.00060 -0.00039 -0.00114
F8 0.00080 -0.00129 -0.00002
F9 0.00007 -0.00061 -0.00048
F10 -0.00025 -0.00136 -0.00053
F11 -0.00770 0.01979 -0.00409
F12 0.00061 -0.00052 -0.00088
F13 -0.00005 0.00049 -0.00230
F14 -0.00064 0.00007 0.00404
F15 0.00100 0.00000 0.00529
F16 0.00039 -0.00019 -0.00171
F17 -0.00055 0.00051 -0.00123
F18 0.00025 0.00050 0.00069
F19 0.00057 -0.00034 -0.00168
F20 0.00162 -0.00117 -0.00063
F21 0.00089 0.00133 -0.00178
F22 -0.00002 0.00060 -0.00127
F23 0.00008 0.00055 0.00137
F24 0.00030 0.00047 -0.00124
F25 0.00026 0.00001 -0.00314
F26 -0.00009 0.00144 0.00465
F27 0.00304 0.00215 0.00628
F28 0.00047 -0.00005 -0.00197
F29 0.00013 0.00071 -0.00173
F30 0.00356 -0.01707 -0.00600
F31 0.00009 0.00055 -0.00195
F32 -0.00168 0.00148 -0.00516
F33 0.00177 -0.00173 -0.00990
F34 0.00018 0.00051 -0.00060
F35 -0.01564 -0.00711 -0.00193
F36 0.00011 -0.00041 -0.00171
K1 0.00001 0.00001 0.00183
Zn1 -0.00005 0.00094 0.00253
Zn2 -0.00966 0.00729 -0.08112
Zn3 0.00032 0.00177 0.00428
Zn4 -0.00140 0.00177 -0.00347
Zn5 -0.00055 -0.00084 0.00279
Zn6 -0.00264 -0.00765 -0.00216
Zn7 0.00062 -0.00091 0.00292
Zn8 0.00367 -0.00264 -0.00167
Zn9 0.00019 -0.00018 0.00511
Zn10 0.00258 0.00534 -0.00439
Zn11 -0.00096 -0.00146 0.00524
Zn12 -0.00346 0.00175 -0.00454
Ag1 0.00017 -0.00043 0.00174
Ag2 0.00114 -0.00075 -0.00177
Ag3 -0.00038 -0.00104 -0.00132
Ag4 0.00027 0.00003 0.00163
Ag5 -0.00713 0.01844 -0.01171
Ag6 -0.01090 -0.00316 -0.00817
Au1 -0.00053 0.00041 0.00142
Au2 -0.00114 0.00056 0.00244
Au3 -0.00076 0.00015 0.00176
Tl1 0.00459 0.00209 -0.00415
Tl2 0.00057 -0.00250 -0.00466

F4 moved by 0.01500 -0.00001 0.00003; energy -178600.029907
F1 0.00445 0.00004 0.00159
F2 0.00009 0.00006 0.00014
F3 -0.00045 -0.00042 -0.00041
F4 -0.12287 0.03645 0.04556
F5 0.00651 0.00288 0.00477
F6 -0.00016 -0.00057 -0.00069
F7 -0.01429 0.00225 0.00273
F8 -0.00021 -0.00037 -0.00048
F9 0.00047 0.00032 0.00055
F10 -0.00045 0.00139 0.00104
F11 0.00023 -0.00041 -0.00075
F12 0.00386 0.00383 -0.00648
F13 0.00018 -0.00144 -0.00001
F14 -0.00032 0.00001 -0.00045
F15 0.00011 -0.00006 -0.00043
F16 -0.00462 0.00821 0.00243
F17 -0.00131 -0.00247 0.00212
F18 0.00001 0.00035 -0.00100
F19 0.00283 -0.00195 -0.00232
F20 0.00018 0.00019 -0.00033
F21 -0.00013 -0.00035 0.00009
F22 -0.00078 -0.00071 -0.00005
F23 0.00060 -0.00005 -0.00048
F24 0.00048 0.00012 0.00026
F25 0.00894 -0.00505 -0.00522
F26 -0.00010 0.00033 0.00026
F27 -0.00047 0.00032 -0.00016
F28 -0.00475 0.00291 0.00248
F29 0.00083 -0.00010 0.00058
F30 -0.00024 0.00021 -0.00081
F31 0.00605 -0.00278 -0.00109
F32 0.00018 -0.00024 -0.00018
F33 0.00036 0.00002 -0.00156
F34 -0.00446 0.00115 0.00255
F35 0.00042 -0.00024 -0.00034
F36 -0.00218 -0.00217 -0.00242
K1 -0.00068 -0.00038 -0.00014
Zn1 0.00766 -0.00204 0.01788
Zn2 -0.00001 0.00058 0.00158
Zn3 -0.00541 -0.00083 0.00187
Zn4 0.00010 0.00004 0.00046
Zn5 0.00089 -0.00257 -0.00018
Zn6 -0.00031 0.00050 0.00085
Zn7 -0.00024 0.00033 -0.00052
Zn8 0.00095 0.00041 0.00067
Zn9 0.00120 -0.00112 -0.00189
Zn10 -0.00061 -0.00014 0.00058
Zn11 -0.00085 0.00295 0.00237
Zn12 0.00057 -0.00097 -0.00106
Ag1 0.00055 -0.00279 -0.00042
Ag2 0.00031 0.00066 0.00056
Ag3 0.00010 -0.00023 -0.00014
Ag4 0.00756 0.00301 0.00270
Ag5 0.00001 -0.00043 0.00026
Ag6 0.00003 0.00051 0.00022
Au1 0.10686 -0.03911 -0.06687
Au2 0.00142 -0.00344 -0.00180
Au3 0.00136 0.00331 -0.00035
Tl1 0.00032 0.00018 0.00083
Tl2 -0.00079 -0.00009 0.00106

F4 moved by -0.01500 0.00001 -0.00003; energy -178600.029923
F1 -0.00470 -0.00052 -0.00113
F2 0.00024 -0.00004 0.00027
F3 -0.00057 -0.00026 0.00042
F4 0.11900 -0.03394 -0.04026
F5 -0.00648 -0.00273 -0.00476
F6 0.00022 -0.00048 0.00049
F7 0.01349 -0.00206 -0.00260
F8 0.00098 -0.00042 0.00057
F9 -0.00052 0.00024 0.00039
F10 0.00029 -0.00187 -0.00096
F11 -0.00037 0.00028 -0.00016
F12 -0.00322 -0.00414 0.00619
F13 -0.00021 0.00222 0.00001
F14 -0.00010 0.00002 0.00003
F15 -0.00020 -0.00004 0.00017
F16 0.00455 -0.00842 -0.00202
F17 0.00026 0.00341 -0.00234
F18 0.00002 -0.00023 0.00057
F19 -0.00309 0.00209 0.00261
F20 0.00055 -0.00031 0.00015
F21 -0.00025 0.00039 0.00031
F22 0.00080 0.00017 -0.00027
F23 -0.00029 0.00011 -0.00049
F24 0.00025 -0.00051 -0.00018
F25 -0.00924 0.00564 0.00530
F26 0.00009 0.00012 0.00009
F27 -0.00062 0.00041 0.00055
F28 0.00486 -0.00264 -0.00216
F29 -0.00057 0.00018 -0.00037
F30 0.00046 0.00011 0.00078
F31 -0.00642 0.00265 0.00095
F32 0.00048 -0.00049 -0.00052
F33 -0.00090 0.00024 0.00059
F34 0.00479 -0.00092 -0.00237
F35 -0.00042 0.00005 0.00033
F36 0.00250 0.00207 0.00204
K1 0.00021 0.00027 0.00014
Zn1 -0.00849 0.00234 -0.01849
Zn2 0.00044 0.00009 -0.00137
Zn3 0.00584 0.00037 -0.00138
Zn4 -0.00033 0.00087 -0.00002
Zn5 -0.00179 0.00249 -0.00047
Zn6 0.00074 -0.00013 -0.00046
Zn7 0.00125 -0.00110 0.00057
Zn8 -0.00080 -0.00012 0.00103
Zn9 -0.00166 0.00124 0.00148
Zn10 0.00057 -0.00013 -0.00126
Zn11 0.00084 -0.00342 -0.00141
Zn12 -0.00095 0.00037 0.00014
Ag1 -0.00061 0.00298 -0.00062
Ag2 0.00046 0.00073 0.00032
Ag3 -0.00008 -0.00017 -0.00034
Ag4 -0.00783 -0.00334 -0.00312
Ag5 0.00001 -0.00041 -0.00013
Ag6 0.00009 0.00049 0.00008
Au1 -0.10139 0.03666 0.06224
Au2 -0.00089 0.00313 0.00171
Au3 -0.00122 -0.00343 0.00029
Tl1 0.00030 -0.00009 -0.00036
Tl2 -0.00037 -0.00013 -0.00084

F4 moved by -0.00599 0.01375 0.00005; energy -178600.030164
F1 -0.00279 -0.00040 -0.00167
F2 0.00026 0.00003 0.00052
F3 -0.00056 -0.00035 0.00038
F4 0.07947 -0.06045 -0.03192
F5 -0.00013 -0.00212 -0.00072
F6 0.00025 -0.00028 0.00036
F7 0.00764 -0.00888 -0.00218
F8 0.00062 -0.00103 0.00044
F9 -0.00034 -0.00008 0.00008
F10 0.00030 -0.00075 0.00040
F11 -0.00037 0.00022 -0.00041
F12 0.00148 -0.00263 -0.00012
F13 -0.00069 0.00358 0.00083
F14 -0.00013 -0.00005 -0.00022
F15 -0.00011 -0.00007 0.00004
F16 0.00440 0.00157 -0.00138
F17 -0.00298 0.00684 -0.00511
F18 0.00005 -0.00031 0.00023
F19 -0.00265 0.00193 0.00234
F20 0.00058 0.00003 -0.00047
F21 -0.00037 0.00103 0.00039
F22 0.00113 0.00070 -0.00141
F23 -0.00018 -0.00006 -0.00034
F24 0.00066 0.00067 -0.00015
F25 -0.00859 0.00137 0.00422
F26 0.00006 0.00017 0.00003
F27 -0.00066 0.00049 0.00050
F28 0.00915 0.00323 -0.00176
F29 -0.00010 0.00127 -0.00026
F30 0.00035 0.00014 0.00082
F31 -0.00512 0.00168 0.00051
F32 0.00060 -0.00021 0.00009
F33 -0.00066 -0.00002 0.00061
F34 0.00297 -0.00291 -0.00197
F35 -0.00035 0.00010 0.00029
F36 0.00012 0.00521 0.00663
K1 -0.00032 -0.00131 0.00006
Zn1 -0.00532 0.00543 -0.01427
Zn2 0.00052 -0.00008 -0.00123
Zn3 0.00226 0.00253 -0.00072
Zn4 -0.00062 0.00007 -0.00001
Zn5 -0.00235 -0.00102 0.00201
Zn6 0.00057 0.00006 0.00001
Zn7 0.00207 -0.00238 0.00059
Zn8 -0.00056 0.00038 0.00156
Zn9 -0.00292 -0.00154 -0.00123
Zn10 0.00039 -0.00008 -0.00128
Zn11 0.00225 -0.00352 -0.00150
Zn12 -0.00052 0.00054 -0.00048
Ag1 -0.00330 0.00890 -0.00346
Ag2 0.00040 0.00058 0.00033
Ag3 0.00001 -0.00016 -0.00009
Ag4 -0.00019 -0.00040 0.00032
Ag5 0.00000 -0.00057 -0.00014
Ag6 0.00004 0.00063 -0.00005
Au1 -0.07515 0.04090 0.04931
Au2 0.00157 0.00247 0.00000
Au3 -0.00204 -0.00108 0.00152
Tl1 0.00047 -0.00009 -0.00083
Tl2 -0.00053 0.00008 -0.00006

F4 moved by 0.00599 -0.01375 -0.00005; energy -178600.030165
F1 0.00260 -0.00004 0.00207
F2 0.00006 -0.00001 -0.00010
F3 -0.00045 -0.00033 -0.00037
F4 -0.08202 0.06000 0.03525
F5 0.00002 0.00218 0.00058
F6 -0.00018 -0.00077 -0.00056
F7 -0.00827 0.00937 0.00240
F8 0.00015 0.00023 -0.00034
F9 0.00031 0.00065 0.00086
F10 -0.00045 0.00032 -0.00027
F11 0.00022 -0.00034 -0.00050
F12 -0.00080 0.00238 -0.00037
F13 0.00065 -0.00274 -0.00080
F14 -0.00029 0.00008 -0.00020
F15 0.00002 -0.00004 -0.00029
F16 -0.00457 -0.00174 0.00173
F17 0.00201 -0.00607 0.00505
F18 -0.00001 0.00042 -0.00065
F19 0.00238 -0.00180 -0.00203
F20 0.00014 -0.00015 0.00029
F21 -0.00001 -0.00099 0.00003
F22 -0.00108 -0.00121 0.00103
F23 0.00050 0.00012 -0.00063
F24 0.00007 -0.00104 0.00023
F25 0.00831 -0.00101 -0.00419
F26 -0.00007 0.00029 0.00032
F27 -0.00043 0.00024 -0.00009
F28 -0.00883 -0.00286 0.00209
F29 0.00037 -0.00118 0.00047
F30 -0.00013 0.00018 -0.00085
F31 0.00475 -0.00184 -0.00063
F32 0.00006 -0.00052 -0.00077
F33 0.00011 0.00026 -0.00159
F34 -0.00269 0.00303 0.00217
F35 0.00035 -0.00028 -0.00029
F36 0.00016 -0.00517 -0.00677
K1 -0.00017 0.00115 -0.00006
Zn1 0.00467 -0.00485 0.01346
Zn2 -0.00009 0.00076 0.00142
Zn3 -0.00186 -0.00296 0.00125
Zn4 0.00038 0.00082 0.00045
Zn5 0.00150 0.00091 -0.00264
Zn6 -0.00014 0.00031 0.00036
Zn7 -0.00110 0.00158 -0.00054
Zn8 0.00071 -0.00007 0.00016
Zn9 0.00240 0.00165 0.00077
Zn10 -0.00044 -0.00020 0.00057
Zn11 -0.00220 0.00305 0.00245
Zn12 0.00016 -0.00113 -0.00047
Ag1 0.00293 -0.00810 0.00202
Ag2 0.00037 0.00081 0.00054
Ag3 0.00001 -0.00023 -0.00040
Ag4 0.00072 0.00035 -0.00024
Ag5 0.00002 -0.00027 0.00027
Ag6 0.00008 0.00037 0.00035
Au1 0.07849 -0.04162 -0.05194
Au2 -0.00101 -0.00281 -0.00011
Au3 0.00211 0.00097 -0.00154
Tl1 0.00016 0.00018 0.00127
Tl2 -0.00063 -0.00030 0.00029

F4 moved by -0.00059 -0.00371 0.01452; energy -178600.029813
F1 -0.00104 -0.00009 -0.00402
F2 0.00037 0.00017 0.00213
F3 -0.00065 -0.00022 0.00187
F4 0.03623 -0.00511 -0.13963
F5 0.01446 0.00606 0.00164
F6 0.00006 -0.00072 0.00114
F7 0.00343 0.00088 -0.01076
F8 0.00051 -0.00026 0.00164
F9 -0.00008 -0.00039 0.00131
F10 0.00009 0.00055 0.00133
F11 0.00002 -0.00041 0.00142
F12 -0.01604 -0.00858 0.00951
F13 0.00006 -0.00042 -0.00371
F14 -0.00019 -0.00015 0.00202
F15 -0.00022 -0.00026 0.00190
F16 0.00152 -0.00298 -0.00624
F17 0.00634 -0.01639 0.00332
F18 -0.00051 -0.00010 0.00156
F19 -0.00198 0.00123 0.00213
F20 0.00015 -0.00082 0.00166
F21 -0.00026 -0.00019 0.00087
F22 -0.00066 -0.00121 0.00166
F23 0.00061 0.00033 0.00094
F24 0.00022 -0.00045 -0.00092
F25 -0.00108 0.00209 -0.00594
F26 -0.00001 0.00011 0.00289
F27 -0.00068 0.00063 0.00209
F28 0.00096 -0.00185 -0.00622
F29 0.00015 -0.00022 -0.00143
F30 -0.00017 0.00082 0.00164
F31 -0.00075 0.00003 0.00276
F32 0.00062 0.00019 0.00110
F33 -0.00024 0.00101 0.00034
F34 0.00122 0.00011 0.00716
F35 -0.00012 -0.00023 0.00135
F36 -0.00334 0.01567 0.00690
K1 -0.00023 0.00037 0.00112
Zn1 0.00825 -0.00422 0.05604
Zn2 0.00040 0.00037 -0.00321
Zn3 0.00144 -0.00048 0.00342
Zn4 -0.00028 0.00068 -0.00280
Zn5 0.00202 0.00675 0.00188
Zn6 0.00020 0.00042 -0.00378
Zn7 -0.00282 0.00153 0.00260
Zn8 0.00063 0.00153 -0.00350
Zn9 -0.00278 -0.00507 0.00304
Zn10 0.00077 -0.00075 -0.00372
Zn11 0.00302 -0.00237 0.00380
Zn12 -0.00085 -0.00176 -0.00445
Ag1 0.00422 -0.01006 0.00650
Ag2 0.00056 0.00067 -0.00109
Ag3 -0.00033 0.00042 -0.00220
Ag4 0.00793 0.00230 0.00607
Ag5 -0.00013 -0.00036 -0.00130
Ag6 -0.00047 0.00032 -0.00172
Au1 -0.05876 0.02107 0.06070
Au2 -0.00066 0.00251 0.00198
Au3 -0.00245 -0.00184 0.00176
Tl1 0.00098 -0.00075 -0.00299
Tl2 0.00039 -0.00012 -0.00358

F4 moved by 0.00059 0.00371 -0.01452; energy -178600.029838
F1 0.00083 -0.00034 0.00431
F2 -0.00004 -0.00015 -0.00169
F3 -0.00036 -0.00046 -0.00184
F4 -0.03935 0.00622 0.13453
F5 -0.01419 -0.00581 -0.00174
F6 0.00000 -0.00033 -0.00133
F7 -0.00389 -0.00075 0.01131
F8 0.00025 -0.00051 -0.00166
F9 0.00003 0.00095 -0.00036
F10 -0.00024 -0.00098 -0.00119
F11 -0.00018 0.00028 -0.00230
F12 0.01613 0.00806 -0.00963
F13 -0.00010 0.00118 0.00364
F14 -0.00023 0.00019 -0.00242
F15 0.00013 0.00015 -0.00213
F16 -0.00162 0.00289 0.00652
F17 -0.00718 0.01680 -0.00342
F18 0.00055 0.00021 -0.00196
F19 0.00171 -0.00108 -0.00181
F20 0.00058 0.00069 -0.00181
F21 -0.00012 0.00022 -0.00044
F22 0.00069 0.00068 -0.00198
F23 -0.00030 -0.00027 -0.00189
F24 0.00050 0.00006 0.00098
F25 0.00108 -0.00174 0.00576
F26 -0.00001 0.00034 -0.00252
F27 -0.00041 0.00010 -0.00167
F28 -0.00077 0.00209 0.00648
F29 0.00012 0.00028 0.00162
F30 0.00039 -0.00049 -0.00166
F31 0.00039 -0.00018 -0.00284
F32 0.00004 -0.00091 -0.00177
F33 -0.00031 -0.00074 -0.00132
F34 -0.00095 0.00007 -0.00708
F35 0.00013 0.00004 -0.00133
F36 0.00352 -0.01529 -0.00709
K1 -0.00025 -0.00052 -0.00111
Zn1 -0.00749 0.00424 -0.05011
Zn2 0.00003 0.00030 0.00337
Zn3 -0.00103 -0.00001 -0.00280
Zn4 0.00004 0.00021 0.00319
Zn5 -0.00284 -0.00671 -0.00246
Zn6 0.00023 -0.00004 0.00410
Zn7 0.00373 -0.00228 -0.00250
Zn8 -0.00048 -0.00123 0.00515
Zn9 0.00226 0.00511 -0.00341
Zn10 -0.00083 0.00048 0.00298
Zn11 -0.00294 0.00191 -0.00274
Zn12 0.00049 0.00117 0.00346
Ag1 -0.00449 0.01062 -0.00762
Ag2 0.00022 0.00073 0.00195
Ag3 0.00035 -0.00081 0.00168
Ag4 -0.00763 -0.00245 -0.00601
Ag5 0.00015 -0.00048 0.00142
Ag6 0.00059 0.00068 0.00200
Au1 0.06120 -0.02203 -0.06214
Au2 0.00121 -0.00281 -0.00206
Au3 0.00253 0.00173 -0.00179
Tl1 -0.00034 0.00084 0.00340
Tl2 -0.00153 -0.00010 0.00375

F5 moved by 0.01500 -0.00001 0.00003; energy -178600.029711
F1 0.00034 -0.01222 -0.00670
F2 0.00008 0.00002 0.00009
F3 0.00001 -0.00025 0.00050
F4 0.00658 0.00252 0.01558
F5 -0.14810 0.02289 0.00265
F6 -0.00003 -0.00044 -0.00016
F7 -0.00074 0.00019 -0.00003
F8 0.00308 0.00431 -0.01700
F9 -0.00138 -0.01030 0.00815
F10 -0.00001 -0.00021 -0.00002
F11 0.00003 -0.00009 -0.00040
F12 0.00422 -0.00038 -0.00011
F13 0.00026 -0.00031 0.00063
F14 -0.00010 0.00001 -0.00071
F15 -0.00006 -0.00001 -0.00004
F16 0.00058 -0.00002 0.00013
F17 -0.00135 0.00955 -0.00005
F18 -0.00013 -0.00002 -0.00027
F19 -0.00028 0.00026 0.00022
F20 0.00079 0.00012 -0.00014
F21 0.00023 -0.00050 -0.00016
F22 -0.00022 -0.00035 -0.00022
F23 0.00019 -0.00006 -0.00054
F24 0.00086 -0.00196 0.00014
F25 0.01407 0.00772 -0.00901
F26 0.00009 0.00019 0.00022
F27 -0.00029 -0.00002 0.00015
F28 -0.00083 -0.00325 0.00739
F29 -0.00091 0.00382 0.00002
F30 0.00010 0.00025 0.00005
F31 -0.00019 -0.00004 -0.00056
F32 -0.00163 -0.00192 -0.00444
F33 0.01406 0.01004 0.01131
F34 0.00025 0.00008 0.00039
F35 0.00010 -0.00010 -0.00019
F36 0.02509 -0.01473 -0.00457
K1 -0.00038 0.00065 0.00036
Zn1 0.03945 0.01631 -0.00398
Zn2 0.00008 0.00023 -0.00006
Zn3 0.03924 -0.01661 0.00342
Zn4 0.00007 0.00047 0.00044
Zn5 -0.00248 -0.00153 -0.00042
Zn6 0.00025 0.00027 0.00045
Zn7 0.00447 0.00366 -0.00016
Zn8 0.00001 0.00016 0.00089
Zn9 0.01247 -0.01272 -0.00197
Zn10 0.00002 -0.00008 -0.00024
Zn11 -0.00961 -0.00407 -0.00010
Zn12 -0.00024 -0.00036 -0.00050
Ag1 -0.00198 0.00037 -0.00067
Ag2 0.00017 0.00122 0.00037
Ag3 0.00101 -0.00127 0.00019
Ag4 -0.00180 0.00033 0.00126
Ag5 0.00043 -0.00115 -0.00047
Ag6 0.00265 0.00072 -0.00035
Au1 0.00342 -0.00139 -0.00167
Au2 0.00024 -0.00032 -0.00016
Au3 0.00258 -0.00086 -0.00078
Tl1 -0.00181 0.00090 0.00227
Tl2 -0.00299 0.00025 -0.00041

F5 moved by -0.01500 0.00001 -0.00003; energy -178600.029710
F1 -0.00057 0.01159 0.00697
F2 0.00025 -0.00001 0.00033
F3 -0.00102 -0.00043 -0.00048
F4 -0.00636 -0.00285 -0.01591
F5 0.14832 -0.01834 -0.00402
F6 0.00010 -0.00062 -0.00004
F7 -0.00017 0.00019 0.00059
F8 -0.00228 -0.00516 0.01733
F9 0.00128 0.01076 -0.00712
F10 -0.00015 -0.00023 0.00013
F11 -0.00018 -0.00005 -0.00050
F12 -0.00367 0.00012 -0.00028
F13 -0.00029 0.00111 -0.00065
F14 -0.00032 0.00002 0.00031
F15 -0.00003 -0.00009 -0.00020
F16 -0.00070 -0.00010 0.00023
F17 0.00037 -0.00879 -0.00016
F18 0.00016 0.00012 -0.00014
F19 0.00001 -0.00011 0.00006
F20 -0.00007 -0.00026 -0.00003
F21 -0.00061 0.00055 0.00059
F22 0.00025 -0.00019 -0.00011
F23 0.00011 0.00011 -0.00041
F24 -0.00011 0.00156 -0.00006
F25 -0.01376 -0.00718 0.00866
F26 -0.00011 0.00026 0.00014
F27 -0.00081 0.00076 0.00027
F28 0.00104 0.00350 -0.00700
F29 0.00105 -0.00378 0.00020
F30 0.00013 0.00009 -0.00007
F31 -0.00015 -0.00012 0.00045
F32 0.00233 0.00113 0.00360
F33 -0.01432 -0.00957 -0.01195
F34 0.00003 0.00011 -0.00015
F35 -0.00010 -0.00008 0.00021
F36 -0.02545 0.01531 0.00444
K1 -0.00010 -0.00079 -0.00034
Zn1 -0.04473 -0.01858 0.00403
Zn2 0.00035 0.00043 0.00026
Zn3 -0.03422 0.01363 -0.00238
Zn4 -0.00030 0.00042 -0.00001
Zn5 0.00162 0.00152 -0.00022
Zn6 0.00018 0.00011 -0.00009
Zn7 -0.00350 -0.00443 0.00022
Zn8 0.00015 0.00015 0.00079
Zn9 -0.01291 0.01321 0.00160
Zn10 -0.00008 -0.00019 -0.00052
Zn11 0.00971 0.00351 0.00112
Zn12 -0.00012 -0.00024 -0.00046
Ag1 0.00190 -0.00029 -0.00026
Ag2 0.00059 0.00018 0.00050
Ag3 -0.00099 0.00088 -0.00069
Ag4 0.00228 -0.00038 -0.00116
Ag5 -0.00038 0.00031 0.00060
Ag6 -0.00252 0.00026 0.00066
Au1 -0.00321 0.00149 0.00162
Au2 0.00029 -0.00002 0.00006
Au3 -0.00244 0.00076 0.00073
Tl1 0.00241 -0.00083 -0.00185
Tl2 0.00184 -0.00046 0.00060

F5 moved by -0.00599 0.01375 0.00005; energy -178600.029808
F1 -0.00378 0.01355 0.00884
F2 0.00015 -0.00012 0.00101
F3 -0.00075 -0.00089 0.00018
F4 0.00020 -0.00224 -0.00074
F5 0.07735 -0.11458 -0.00200
F6 0.00013 -0.00064 -0.00025
F7 -0.00029 0.00024 0.00098
F8 0.00247 -0.00269 -0.00214
F9 -0.00235 0.01318 -0.00967
F10 -0.00013 0.00009 0.00037
F11 -0.00010 -0.00023 -0.00072
F12 -0.00157 -0.00015 -0.00052
F13 0.00007 0.00261 -0.00038
F14 -0.00024 -0.00035 -0.00055
F15 -0.00021 0.00005 -0.00091
F16 -0.00056 0.00109 0.00033
F17 0.00313 0.00669 -0.00005
F18 0.00004 -0.00014 -0.00025
F19 -0.00008 0.00019 -0.00001
F20 0.00076 0.00141 -0.00009
F21 0.00015 0.00227 0.00071
F22 -0.00008 -0.00015 -0.00085
F23 0.00005 0.00016 -0.00036
F24 -0.00151 0.00350 0.00010
F25 -0.00644 -0.00683 0.00379
F26 0.00006 0.00061 0.00027
F27 -0.00069 0.00084 0.00025
F28 -0.00248 0.00657 -0.01854
F29 0.01001 0.00948 -0.00030
F30 0.00020 0.00038 0.00020
F31 0.00012 -0.00037 -0.00005
F32 0.00000 0.00516 0.01658
F33 -0.00555 -0.00832 -0.00531
F34 0.00029 -0.00025 0.00038
F35 -0.00011 0.00008 0.00030
F36 -0.02443 0.00178 0.00342
K1 0.00027 -0.00185 -0.00019
Zn1 -0.00300 0.00980 -0.00026
Zn2 0.00025 0.00039 0.00006
Zn3 -0.02651 0.01927 -0.00179
Zn4 -0.00017 0.00049 0.00021
Zn5 -0.00142 -0.00628 -0.00031
Zn6 0.00019 0.00034 0.00077
Zn7 0.00032 -0.01019 0.00035
Zn8 0.00017 0.00048 0.00112
Zn9 -0.01557 0.05115 0.00604
Zn10 0.00002 -0.00036 -0.00100
Zn11 0.00230 0.00154 0.00086
Zn12 -0.00027 -0.00064 -0.00099
Ag1 0.00165 0.00086 0.00018
Ag2 0.00137 -0.00110 -0.00017
Ag3 -0.00078 -0.00105 0.00073
Ag4 0.00126 0.00029 -0.00149
Ag5 -0.00135 -0.00069 -0.00080
Ag6 -0.00071 0.00300 0.00080
Au1 -0.00106 0.00088 -0.00030
Au2 0.00040 -0.00054 -0.00009
Au3 -0.00380 0.00163 0.00260
Tl1 0.00225 0.00066 -0.00194
Tl2 0.00038 -0.00009 0.00159

F5 moved by 0.00599 -0.01375 -0.00005; energy -178600.029827
F1 0.00371 -0.01433 -0.00869
F2 0.00018 0.00013 -0.00058
F3 -0.00027 0.00020 -0.00016
F4 0.00021 0.00200 0.00091
F5 -0.07885 0.10948 0.00079
F6 -0.00007 -0.00042 0.00005
F7 -0.00063 0.00013 -0.00043
F8 -0.00163 0.00197 0.00204
F9 0.00238 -0.01288 0.01087
F10 -0.00003 -0.00052 -0.00026
F11 -0.00004 0.00009 -0.00018
F12 0.00208 -0.00012 0.00013
F13 -0.00011 -0.00183 0.00036
F14 -0.00018 0.00038 0.00013
F15 0.00012 -0.00015 0.00067
F16 0.00044 -0.00118 0.00002
F17 -0.00420 -0.00582 -0.00014
F18 -0.00001 0.00024 -0.00016
F19 -0.00019 -0.00004 0.00028
F20 -0.00003 -0.00152 -0.00007
F21 -0.00053 -0.00223 -0.00028
F22 0.00011 -0.00038 0.00051
F23 0.00026 -0.00011 -0.00059
F24 0.00227 -0.00399 -0.00002
F25 0.00642 0.00722 -0.00391
F26 -0.00008 -0.00016 0.00010
F27 -0.00041 -0.00011 0.00017
F28 0.00253 -0.00614 0.01837
F29 -0.00953 -0.00925 0.00050
F30 0.00003 -0.00004 -0.00022
F31 -0.00045 0.00019 -0.00005
F32 0.00067 -0.00581 -0.01694
F33 0.00494 0.00859 0.00432
F34 -0.00001 0.00044 -0.00013
F35 0.00011 -0.00026 -0.00029
F36 0.02411 -0.00181 -0.00362
K1 -0.00075 0.00170 0.00023
Zn1 0.00266 -0.00929 -0.00031
Zn2 0.00018 0.00028 0.00014
Zn3 0.03024 -0.02081 0.00267
Zn4 -0.00005 0.00041 0.00022
Zn5 0.00055 0.00617 -0.00034
Zn6 0.00025 0.00005 -0.00041
Zn7 0.00069 0.00947 -0.00030
Zn8 -0.00001 -0.00017 0.00056
Zn9 0.01326 -0.04482 -0.00561
Zn10 -0.00008 0.00008 0.00024
Zn11 -0.00224 -0.00196 0.00015
Zn12 -0.00009 0.00003 0.00003
Ag1 -0.00169 -0.00074 -0.00114
Ag2 -0.00059 0.00249 0.00102
Ag3 0.00081 0.00063 -0.00123
Ag4 -0.00081 -0.00037 0.00156
Ag5 0.00136 -0.00015 0.00092
Ag6 0.00084 -0.00199 -0.00049
Au1 0.00135 -0.00082 0.00021
Au2 0.00014 0.00020 0.00000
Au3 0.00385 -0.00169 -0.00262
Tl1 -0.00162 -0.00055 0.00237
Tl2 -0.00156 -0.00014 -0.00138

F5 moved by -0.00059 -0.00371 0.01452; energy -178600.030511
F1 -0.00050 0.00137 -0.00226
F2 0.00018 0.00023 0.00171
F3 -0.00019 -0.00022 0.00156
F4 0.00379 0.00135 0.00016
F5 0.00419 0.02741 -0.03548
F6 -0.00004 -0.00071 0.00117
F7 -0.00116 0.00064 0.00187
F8 -0.00718 -0.00484 0.01108
F9 0.00266 -0.00724 0.00254
F10 -0.00009 -0.00016 0.00119
F11 -0.00010 -0.00012 0.00073
F12 0.00016 -0.00024 -0.00156
F13 0.00008 -0.00015 -0.00150
F14 -0.00047 -0.00002 0.00175
F15 0.00010 -0.00051 0.00164
F16 0.00043 -0.00045 -0.00125
F17 -0.00135 -0.00267 -0.00206
F18 -0.00002 0.00005 0.00096
F19 -0.00068 0.00025 0.00139
F20 0.00022 -0.00031 -0.00106
F21 -0.00033 -0.00031 -0.00086
F22 0.00029 -0.00053 0.00162
F23 0.00006 0.00005 0.00060
F24 0.00086 -0.00088 -0.00143
F25 -0.00337 -0.00041 -0.00115
F26 -0.00001 0.00011 0.00155
F27 -0.00073 0.00055 0.00141
F28 0.00344 -0.00626 0.00684
F29 -0.00221 -0.00287 -0.00178
F30 0.00016 0.00037 0.00108
F31 -0.00095 0.00011 0.00176
F32 -0.00055 0.00401 0.00181
F33 0.00526 0.00344 -0.00001
F34 0.00025 0.00012 0.00161
F35 -0.00005 -0.00001 0.00102
F36 -0.00026 0.00304 -0.00360
K1 -0.00046 0.00043 -0.00014
Zn1 -0.01168 -0.00802 0.00793
Zn2 0.00024 0.00031 -0.00256
Zn3 0.00764 -0.00566 0.00662
Zn4 -0.00009 0.00062 -0.00247
Zn5 0.00008 0.00180 0.00254
Zn6 0.00036 0.00023 -0.00313
Zn7 -0.00001 0.00184 0.00398
Zn8 -0.00002 0.00036 -0.00187
Zn9 0.00005 -0.00417 0.00625
Zn10 0.00015 -0.00027 -0.00311
Zn11 0.00108 -0.00071 0.00473
Zn12 -0.00040 -0.00051 -0.00283
Ag1 -0.00077 0.00025 -0.00116
Ag2 0.00038 0.00066 -0.00029
Ag3 0.00001 0.00140 -0.00139
Ag4 0.00016 -0.00050 -0.00016
Ag5 -0.00035 -0.00087 -0.00046
Ag6 -0.00098 0.00014 -0.00315
Au1 0.00042 0.00033 0.00037
Au2 0.00030 -0.00009 0.00003
Au3 0.00093 -0.00095 -0.00070
Tl1 0.00129 -0.00110 -0.00092
Tl2 -0.00017 0.00028 -0.00116

F5 moved by 0.00059 0.00371 -0.01452; energy -178600.030511
F1 0.00029 -0.00176 0.00269
F2 0.00015 -0.00021 -0.00130
F3 -0.00081 -0.00045 -0.00154
F4 -0.00354 -0.00163 -0.00009
F5 -0.00382 -0.02716 0.03579
F6 0.00011 -0.00034 -0.00138
F7 0.00026 -0.00027 -0.00132
F8 0.00770 0.00392 -0.01079
F9 -0.00261 0.00769 -0.00159
F10 -0.00007 -0.00027 -0.00107
F11 -0.00004 -0.00002 -0.00163
F12 0.00037 -0.00005 0.00117
F13 -0.00011 0.00092 0.00151
F14 0.00004 0.00006 -0.00216
F15 -0.00019 0.00040 -0.00189
F16 -0.00057 0.00035 0.00163
F17 0.00036 0.00355 0.00184
F18 0.00006 0.00004 -0.00138
F19 0.00043 -0.00010 -0.00112
F20 0.00050 0.00019 0.00088
F21 -0.00005 0.00034 0.00126
F22 -0.00027 -0.00001 -0.00195
F23 0.00025 0.00000 -0.00156
F24 -0.00014 0.00049 0.00151
F25 0.00338 0.00075 0.00111
F26 0.00000 0.00034 -0.00120
F27 -0.00036 0.00018 -0.00100
F28 -0.00344 0.00676 -0.00662
F29 0.00245 0.00291 0.00201
F30 0.00007 -0.00003 -0.00111
F31 0.00065 -0.00028 -0.00189
F32 0.00119 -0.00465 -0.00254
F33 -0.00577 -0.00318 -0.00103
F34 0.00002 0.00007 -0.00136
F35 0.00006 -0.00017 -0.00102
F36 0.00065 -0.00303 0.00328
K1 -0.00001 -0.00059 0.00015
Zn1 0.01118 0.00842 -0.00874
Zn2 0.00018 0.00036 0.00277
Zn3 -0.00754 0.00535 -0.00626
Zn4 -0.00013 0.00026 0.00290
Zn5 -0.00095 -0.00184 -0.00318
Zn6 0.00007 0.00016 0.00350
Zn7 0.00099 -0.00262 -0.00390
Zn8 0.00018 -0.00005 0.00356
Zn9 -0.00044 0.00385 -0.00666
Zn10 -0.00022 0.00000 0.00237
Zn11 -0.00106 0.00028 -0.00374
Zn12 0.00005 -0.00009 0.00188
Ag1 0.00072 -0.00015 0.00018
Ag2 0.00039 0.00074 0.00117
Ag3 0.00002 -0.00177 0.00089
Ag4 0.00031 0.00043 0.00021
Ag5 0.00037 0.00003 0.00060
Ag6 0.00109 0.00085 0.00343
Au1 -0.00016 -0.00028 -0.00049
Au2 0.00024 -0.00025 -0.00014
Au3 -0.00079 0.00089 0.00061
Tl1 -0.00065 0.00118 0.00138
Tl2 -0.00097 -0.00050 0.00138

F6 moved by 0.01500 -0.00001 0.00003; energy -178600.029709
F1 -0.00002 -0.00025 0.00004
F2 -0.00114 -0.01060 0.00795
F3 0.00220 0.00459 -0.01753
F4 -0.00002 0.00002 0.00006
F5 -0.00005 0.00014 -0.00011
F6 -0.14836 0.01819 0.00262
F7 0.00024 0.00019 0.00021
F8 0.00089 -0.00031 0.00060
F9 -0.00010 0.00030 0.00036
F10 -0.00007 -0.01227 -0.00651
F11 0.02499 -0.01508 -0.00503
F12 0.00037 -0.00015 -0.00042
F13 0.00016 0.00042 0.00033
F14 0.01349 0.00934 0.01127
F15 -0.00202 -0.00154 -0.00400
F16 -0.00031 0.00011 -0.00007
F17 -0.00050 0.00052 -0.00003
F18 -0.00101 0.00394 -0.00025
F19 0.00622 0.00249 0.01685
F20 0.00061 -0.00045 -0.00011
F21 -0.00007 -0.00002 0.00027
F22 0.01444 0.00816 -0.00834
F23 0.00065 -0.00170 -0.00040
F24 0.00040 -0.00027 -0.00001
F25 -0.00028 0.00016 -0.00004
F26 0.00036 -0.00034 -0.00020
F27 -0.00008 0.00060 0.00015
F28 0.00004 0.00016 -0.00040
F29 -0.00002 -0.00004 0.00007
F30 -0.00062 0.00947 0.00013
F31 -0.00087 -0.00358 0.00667
F32 0.00031 -0.00029 -0.00025
F33 -0.00015 0.00011 -0.00096
F34 0.00037 -0.00050 0.00074
F35 0.00391 -0.00034 0.00006
F36 0.00023 0.00000 -0.00009
K1 -0.00173 0.00023 0.00115
Zn1 -0.00042 0.00006 -0.00046
Zn2 0.04297 0.01800 -0.00370
Zn3 0.00040 -0.00019 0.00050
Zn4 0.03628 -0.01405 0.00298
Zn5 -0.00038 0.00002 -0.00025
Zn6 0.01259 -0.01233 -0.00174
Zn7 0.00041 -0.00048 -0.00001
Zn8 -0.00971 -0.00386 -0.00010
Zn9 -0.00021 0.00014 0.00005
Zn10 -0.00206 -0.00174 -0.00045
Zn11 -0.00005 -0.00019 0.00051
Zn12 0.00384 0.00352 -0.00074
Ag1 -0.00189 0.00057 -0.00071
Ag2 0.00002 0.00149 0.00012
Ag3 0.00043 -0.00087 -0.00071
Ag4 -0.00005 0.00104 0.00051
Ag5 0.00089 -0.00152 0.00059
Ag6 0.00270 0.00074 -0.00039
Au1 0.00006 -0.00012 -0.00011
Au2 0.00384 -0.00199 -0.00200
Au3 0.00240 -0.00079 -0.00066
Tl1 -0.00195 0.00043 -0.00011
Tl2 -0.00252 0.00074 0.00208

F6 moved by -0.01500 0.00001 -0.00003; energy -178600.029708
F1 -0.00018 -0.00019 0.00034
F2 0.00153 0.01073 -0.00761
F3 -0.00324 -0.00520 0.01732
F4 0.00036 -0.00028 -0.00007
F5 0.00008 -0.00002 0.00001
F6 0.14847 -0.02365 -0.00159
F7 -0.00115 0.00019 0.00034
F8 -0.00011 -0.00048 -0.00050
F9 0.00005 0.00027 0.00059
F10 -0.00006 0.01201 0.00673
F11 -0.02456 0.01444 0.00398
F12 0.00016 -0.00015 0.00003
F13 -0.00020 0.00036 -0.00033
F14 -0.01418 -0.00952 -0.01201
F15 0.00190 0.00151 0.00392
F16 0.00019 -0.00022 0.00042
F17 -0.00049 0.00032 -0.00018
F18 0.00119 -0.00380 -0.00017
F19 -0.00635 -0.00227 -0.01621
F20 0.00011 0.00033 -0.00006
F21 -0.00031 0.00006 0.00014
F22 -0.01476 -0.00889 0.00827
F23 -0.00036 0.00178 -0.00055
F24 0.00033 -0.00011 0.00008
F25 0.00026 0.00020 -0.00007
F26 -0.00037 0.00077 0.00055
F27 -0.00101 0.00014 0.00027
F28 0.00012 0.00010 0.00069
F29 0.00029 0.00011 0.00014
F30 0.00084 -0.00905 -0.00016
F31 0.00049 0.00344 -0.00688
F32 0.00035 -0.00043 -0.00043
F33 -0.00039 0.00015 -0.00003
F34 -0.00010 0.00067 -0.00048
F35 -0.00392 0.00012 -0.00005
F36 0.00001 0.00006 -0.00020
K1 0.00126 -0.00039 -0.00116
Zn1 -0.00012 0.00027 -0.00010
Zn2 -0.03788 -0.01485 0.00334
Zn3 -0.00001 -0.00028 0.00006
Zn4 -0.04130 0.01753 -0.00308
Zn5 -0.00049 -0.00006 -0.00038
Zn6 -0.01221 0.01232 0.00204
Zn7 0.00056 -0.00029 0.00008
Zn8 0.00981 0.00429 0.00177
Zn9 -0.00029 -0.00006 -0.00047
Zn10 0.00199 0.00143 -0.00031
Zn11 0.00009 -0.00025 0.00050
Zn12 -0.00419 -0.00412 -0.00022
Ag1 0.00186 -0.00045 -0.00028
Ag2 0.00076 -0.00011 0.00075
Ag3 -0.00043 0.00049 0.00021
Ag4 0.00054 -0.00112 -0.00044
Ag5 -0.00087 0.00067 -0.00046
Ag6 -0.00260 0.00028 0.00065
Au1 0.00019 0.00021 0.00004
Au2 -0.00326 0.00163 0.00187
Au3 -0.00232 0.00072 0.00063
Tl1 0.00258 -0.00036 0.00056
Tl2 0.00140 -0.00095 -0.00186

F6 moved by -0.00599 0.01375 0.00005; energy -178600.029830
F1 -0.00015 0.00007 0.00044
F2 -0.00219 0.01355 -0.01051
F3 0.00154 -0.00268 -0.00186
F4 0.00020 0.00003 -0.00015
F5 0.00012 -0.00004 -0.00021
F6 0.07931 -0.10836 -0.00149
F7 -0.00088 0.00127 0.00039
F8 0.00016 -0.00095 0.00017
F9 -0.00005 0.00019 0.00123
F10 -0.00326 0.01447 0.00876
F11 -0.02390 0.00196 0.00300
F12 0.00013 0.00003 0.00014
F13 0.00012 0.00000 0.00025
F14 -0.00545 -0.00831 -0.00510
F15 -0.00041 0.00527 0.01616
F16 0.00003 -0.00006 0.00096
F17 -0.00040 0.00062 0.00011
F18 0.00970 0.00923 -0.00055
F19 -0.00026 -0.00234 -0.00128
F20 0.00027 0.00041 -0.00008
F21 -0.00016 0.00040 0.00025
F22 -0.00667 -0.00786 0.00352
F23 -0.00176 0.00383 -0.00034
F24 0.00027 -0.00009 0.00010
F25 -0.00008 0.00016 -0.00080
F26 0.00039 0.00250 0.00069
F27 -0.00025 0.00177 0.00024
F28 0.00030 -0.00007 0.00008
F29 0.00016 -0.00017 0.00006
F30 0.00382 0.00615 0.00014
F31 -0.00286 0.00697 -0.01743
F32 0.00020 -0.00030 -0.00113
F33 -0.00030 -0.00023 -0.00085
F34 0.00027 0.00223 -0.00023
F35 -0.00166 -0.00014 -0.00028
F36 0.00009 -0.00012 -0.00043
K1 0.00060 0.00007 -0.00136
Zn1 -0.00023 0.00020 -0.00030
Zn2 -0.00300 0.00963 0.00020
Zn3 0.00013 -0.00021 0.00032
Zn4 -0.03154 0.02148 -0.00227
Zn5 -0.00038 -0.00023 -0.00093
Zn6 -0.01291 0.04404 0.00609
Zn7 0.00039 -0.00075 -0.00042
Zn8 0.00243 0.00202 0.00132
Zn9 -0.00028 0.00021 0.00043
Zn10 -0.00090 -0.00630 -0.00031
Zn11 0.00012 0.00014 0.00081
Zn12 -0.00051 -0.01001 -0.00003
Ag1 0.00150 0.00060 0.00014
Ag2 0.00170 -0.00153 0.00032
Ag3 -0.00135 -0.00049 -0.00115
Ag4 0.00108 -0.00247 -0.00021
Ag5 -0.00070 -0.00119 0.00095
Ag6 -0.00078 0.00302 0.00080
Au1 0.00014 -0.00031 -0.00001
Au2 -0.00103 0.00076 -0.00020
Au3 -0.00329 0.00150 0.00227
Tl1 0.00113 0.00002 0.00151
Tl2 0.00132 0.00040 -0.00197

F6 moved by 0.00599 -0.01375 -0.00005; energy -178600.029825
F1 -0.00006 -0.00052 -0.00006
F2 0.00245 -0.01326 0.01067
F3 -0.00261 0.00192 0.00209
F4 0.00014 -0.00030 0.00015
F5 -0.00010 0.00016 0.00011
F6 -0.07760 0.11242 0.00254
F7 -0.00005 -0.00090 0.00017
F8 0.00061 0.00016 -0.00006
F9 0.00001 0.00038 -0.00029
F10 0.00298 -0.01457 -0.00842
F11 0.02431 -0.00201 -0.00399
F12 0.00040 -0.00034 -0.00052
F13 -0.00016 0.00077 -0.00027
F14 0.00509 0.00833 0.00469
F15 0.00030 -0.00544 -0.01671
F16 -0.00015 -0.00004 -0.00060
F17 -0.00059 0.00021 -0.00031
F18 -0.00987 -0.00929 0.00014
F19 -0.00006 0.00248 0.00138
F20 0.00046 -0.00053 -0.00009
F21 -0.00022 -0.00037 0.00017
F22 0.00671 0.00730 -0.00383
F23 0.00203 -0.00368 -0.00061
F24 0.00046 -0.00030 -0.00003
F25 0.00006 0.00022 0.00072
F26 -0.00041 -0.00205 -0.00034
F27 -0.00086 -0.00106 0.00017
F28 -0.00016 0.00034 0.00020
F29 0.00011 0.00024 0.00016
F30 -0.00351 -0.00585 -0.00017
F31 0.00263 -0.00731 0.01775
F32 0.00046 -0.00043 0.00045
F33 -0.00024 0.00049 -0.00013
F34 0.00001 -0.00203 0.00048
F35 0.00169 -0.00008 0.00029
F36 0.00015 0.00019 0.00015
K1 -0.00106 -0.00021 0.00138
Zn1 -0.00031 0.00012 -0.00026
Zn2 0.00324 -0.00914 0.00001
Zn3 0.00027 -0.00027 0.00024
Zn4 0.02788 -0.01950 0.00234
Zn5 -0.00048 0.00018 0.00029
Zn6 0.01511 -0.04982 -0.00667
Zn7 0.00059 -0.00002 0.00049
Zn8 -0.00230 -0.00175 0.00036
Zn9 -0.00022 -0.00013 -0.00085
Zn10 0.00085 0.00609 -0.00044
Zn11 -0.00007 -0.00058 0.00019
Zn12 0.00011 0.00936 -0.00092
Ag1 -0.00156 -0.00053 -0.00111
Ag2 -0.00093 0.00293 0.00056
Ag3 0.00138 0.00010 0.00066
Ag4 -0.00061 0.00240 0.00025
Ag5 0.00071 0.00037 -0.00082
Ag6 0.00087 -0.00203 -0.00054
Au1 0.00011 0.00040 -0.00007
Au2 0.00153 -0.00108 0.00013
Au3 0.00345 -0.00161 -0.00234
Tl1 -0.00047 0.00008 -0.00108
Tl2 -0.00247 -0.00064 0.00217

F6 moved by -0.00059 -0.00371 0.01452; energy -178600.030515
F1 -0.00017 -0.00030 0.00136
F2 0.00269 -0.00751 0.00244
F3 -0.00789 -0.00475 0.01075
F4 -0.00039 0.00003 0.00130
F5 -0.00007 -0.00011 0.00123
F6 0.00262 0.02500 -0.03577
F7 0.00000 -0.00035 -0.00120
F8 0.00069 -0.00026 0.00160
F9 -0.00002 0.00055 0.00198
F10 -0.00047 0.00109 -0.00243
F11 -0.00064 0.00286 -0.00377
F12 0.00021 -0.00008 0.00090
F13 0.00018 0.00042 0.00143
F14 0.00532 0.00333 0.00042
F15 -0.00090 0.00421 0.00215
F16 -0.00073 0.00047 0.00174
F17 -0.00045 0.00058 0.00097
F18 -0.00216 -0.00267 -0.00212
F19 0.00406 0.00179 0.00081
F20 0.00014 0.00010 0.00113
F21 -0.00025 -0.00015 0.00158
F22 -0.00359 -0.00091 -0.00145
F23 0.00065 -0.00060 -0.00209
F24 0.00031 -0.00017 0.00097
F25 0.00023 0.00005 0.00177
F26 -0.00020 -0.00013 -0.00091
F27 -0.00068 0.00011 -0.00077
F28 -0.00078 0.00032 0.00204
F29 0.00010 0.00005 0.00127
F30 -0.00070 -0.00274 -0.00201
F31 0.00324 -0.00650 0.00581
F32 0.00044 -0.00078 0.00143
F33 -0.00051 0.00010 0.00147
F34 0.00034 -0.00037 -0.00151
F35 -0.00012 -0.00016 -0.00135
F36 0.00008 -0.00001 0.00108
K1 -0.00023 -0.00046 -0.00013
Zn1 -0.00025 0.00013 -0.00298
Zn2 -0.01062 -0.00751 0.00863
Zn3 0.00022 -0.00006 -0.00244
Zn4 0.00841 -0.00546 0.00683
Zn5 -0.00027 -0.00012 -0.00304
Zn6 0.00021 -0.00279 0.00653
Zn7 0.00032 -0.00057 -0.00228
Zn8 0.00109 -0.00037 0.00517
Zn9 -0.00012 0.00006 -0.00353
Zn10 0.00039 0.00162 0.00249
Zn11 -0.00009 -0.00006 -0.00221
Zn12 -0.00058 0.00186 0.00350
Ag1 -0.00068 0.00040 -0.00111
Ag2 0.00039 0.00083 0.00013
Ag3 -0.00035 -0.00065 -0.00082
Ag4 -0.00012 0.00069 -0.00025
Ag5 0.00004 0.00111 -0.00112
Ag6 -0.00098 0.00018 -0.00305
Au1 0.00017 0.00015 0.00003
Au2 0.00078 0.00008 0.00012
Au3 0.00057 -0.00088 -0.00042
Tl1 0.00074 0.00047 -0.00113
Tl2 0.00037 -0.00116 -0.00119

F6 moved by 0.00059 0.00371 -0.01452; energy -178600.030516
F1 -0.00004 -0.00015 -0.00098
F2 -0.00244 0.00764 -0.00202
F3 0.00714 0.00420 -0.01091
F4 0.00072 -0.00029 -0.00130
F5 0.00010 0.00023 -0.00133
F6 -0.00287 -0.02624 0.03516
F7 -0.00090 0.00072 0.00174
F8 0.00007 -0.00054 -0.00149
F9 -0.00002 0.00001 -0.00103
F10 0.00032 -0.00158 0.00249
F11 0.00035 -0.00294 0.00290
F12 0.00032 -0.00023 -0.00128
F13 -0.00021 0.00036 -0.00144
F14 -0.00578 -0.00330 -0.00077
F15 0.00083 -0.00440 -0.00234
F16 0.00060 -0.00056 -0.00138
F17 -0.00054 0.00025 -0.00117
F18 0.00222 0.00280 0.00168
F19 -0.00422 -0.00161 -0.00060
F20 0.00058 -0.00022 -0.00130
F21 -0.00013 0.00018 -0.00115
F22 0.00358 0.00041 0.00106
F23 -0.00034 0.00066 0.00113
F24 0.00042 -0.00021 -0.00089
F25 -0.00024 0.00031 -0.00186
F26 0.00019 0.00059 0.00128
F27 -0.00042 0.00063 0.00119
F28 0.00090 -0.00005 -0.00173
F29 0.00018 0.00002 -0.00105
F30 0.00093 0.00303 0.00199
F31 -0.00343 0.00612 -0.00587
F32 0.00022 0.00007 -0.00211
F33 -0.00003 0.00015 -0.00245
F34 -0.00006 0.00057 0.00173
F35 0.00012 -0.00003 0.00137
F36 0.00015 0.00008 -0.00136
K1 -0.00024 0.00031 0.00015
Zn1 -0.00029 0.00019 0.00242
Zn2 0.01099 0.00810 -0.00819
Zn3 0.00016 -0.00041 0.00300
Zn4 -0.00835 0.00618 -0.00619
Zn5 -0.00059 0.00007 0.00239
Zn6 0.00011 0.00359 -0.00616
Zn7 0.00065 -0.00020 0.00234
Zn8 -0.00092 0.00066 -0.00348
Zn9 -0.00037 0.00001 0.00309
Zn10 -0.00044 -0.00189 -0.00324
Zn11 0.00012 -0.00038 0.00321
Zn12 0.00021 -0.00245 -0.00448
Ag1 0.00062 -0.00031 0.00015
Ag2 0.00038 0.00056 0.00073
Ag3 0.00037 0.00027 0.00031
Ag4 0.00059 -0.00074 0.00033
Ag5 -0.00001 -0.00197 0.00124
Ag6 0.00110 0.00083 0.00335
Au1 0.00008 -0.00006 -0.00009
Au2 -0.00025 -0.00038 -0.00017
Au3 -0.00050 0.00077 0.00043
Tl1 -0.00011 -0.00038 0.00156
Tl2 -0.00152 0.00095 0.00138

F7 moved by 0.01500 -0.00001 0.00003; energy -178600.029919
F1 -0.00473 -0.00029 0.00172
F2 0.00072 -0.00020 -0.00085
F3 -0.00064 -0.00023 0.00020
F4 -0.01376 0.00257 0.00406
F5 -0.00027 0.00013 -0.00078
F6 0.00073 -0.00069 0.00035
F7 -0.11926 0.03850 0.04119
F8 0.00045 -0.00044 -0.00036
F9 -0.00008 0.00033 0.00041
F10 0.00864 -0.00642 -0.00461
F11 0.00009 0.00034 -0.00025
F12 0.00063 -0.00035 -0.00023
F13 -0.00064 0.00034 -0.00017
F14 -0.00016 -0.00035 -0.00023
F15 -0.00033 0.00035 -0.00045
F16 0.00508 -0.00333 -0.00116
F17 -0.00052 0.00058 -0.00085
F18 -0.00079 -0.00331 0.00250
F19 -0.00342 0.00256 0.00299
F20 0.00044 -0.00006 -0.00049
F21 -0.00025 0.00005 -0.00016
F22 0.00016 -0.00147 0.00035
F23 0.00404 0.00398 -0.00749
F24 0.00063 -0.00049 -0.00021
F25 -0.00039 0.00200 0.00129
F26 0.00058 0.00031 0.00019
F27 -0.00126 0.00038 -0.00061
F28 0.00369 -0.00188 -0.00234
F29 -0.00005 0.00005 -0.00058
F30 0.00638 0.00281 0.00471
F31 -0.00501 0.00773 0.00250
F32 0.00042 -0.00041 -0.00083
F33 -0.00037 0.00017 -0.00057
F34 0.00492 0.00055 0.00095
F35 -0.00251 -0.00222 -0.00201
F36 0.00055 0.00000 -0.00053
K1 0.00158 -0.00225 0.00085
Zn1 -0.00092 0.00023 0.00050
Zn2 0.00164 -0.00070 -0.00175
Zn3 0.00103 -0.00062 -0.00029
Zn4 -0.00085 0.00382 0.00186
Zn5 -0.00090 0.00033 0.00055
Zn6 0.00173 -0.00274 0.00050
Zn7 0.00117 -0.00012 0.00021
Zn8 -0.00084 0.00052 0.00025
Zn9 -0.00047 0.00020 0.00133
Zn10 0.00926 -0.00170 0.01918
Zn11 0.00023 -0.00088 0.00080
Zn12 -0.00613 -0.00060 0.00122
Ag1 -0.00096 -0.00085 -0.00071
Ag2 0.00025 0.00071 0.00142
Ag3 0.00013 -0.00027 -0.00002
Ag4 0.00374 0.00076 0.00087
Ag5 0.00001 -0.00040 0.00020
Ag6 0.00005 0.00050 0.00038
Au1 0.10480 -0.03688 -0.06407
Au2 0.00110 0.00300 -0.00036
Au3 0.00101 -0.00368 -0.00182
Tl1 0.00031 0.00022 0.00088
Tl2 -0.00070 -0.00018 0.00038

F7 moved by -0.01500 0.00001 -0.00003; energy -178600.029909
F1 0.00448 -0.00020 -0.00129
F2 -0.00040 0.00022 0.00126
F3 -0.00037 -0.00045 -0.00016
F4 0.01402 -0.00265 -0.00366
F5 0.00030 0.00000 0.00068
F6 -0.00066 -0.00037 -0.00056
F7 0.12296 -0.04096 -0.04585
F8 0.00032 -0.00035 0.00048
F9 0.00004 0.00023 0.00055
F10 -0.00858 0.00578 0.00456
F11 -0.00024 -0.00046 -0.00065
F12 -0.00011 0.00003 -0.00013
F13 0.00060 0.00044 0.00015
F14 -0.00026 0.00038 -0.00017
F15 0.00023 -0.00046 0.00022
F16 -0.00517 0.00317 0.00153
F17 -0.00046 0.00023 0.00066
F18 0.00090 0.00329 -0.00290
F19 0.00317 -0.00240 -0.00273
F20 0.00028 -0.00006 0.00034
F21 -0.00013 -0.00002 0.00059
F22 -0.00013 0.00094 -0.00070
F23 -0.00384 -0.00392 0.00643
F24 0.00010 0.00010 0.00029
F25 0.00037 -0.00159 -0.00135
F26 -0.00059 0.00014 0.00017
F27 0.00017 0.00035 0.00105
F28 -0.00354 0.00216 0.00262
F29 0.00032 0.00002 0.00079
F30 -0.00616 -0.00250 -0.00485
F31 0.00464 -0.00780 -0.00266
F32 0.00024 -0.00031 0.00017
F33 -0.00017 0.00009 -0.00039
F34 -0.00460 -0.00032 -0.00081
F35 0.00244 0.00222 0.00211
F36 -0.00032 0.00009 0.00027
K1 -0.00205 0.00205 -0.00079
Zn1 0.00036 0.00010 -0.00113
Zn2 -0.00127 0.00132 0.00193
Zn3 -0.00062 0.00014 0.00082
Zn4 0.00068 -0.00290 -0.00140
Zn5 0.00003 -0.00036 -0.00121
Zn6 -0.00126 0.00315 -0.00012
Zn7 -0.00020 -0.00064 -0.00016
Zn8 0.00095 -0.00021 0.00145
Zn9 -0.00004 -0.00013 -0.00176
Zn10 -0.00903 0.00146 -0.01993
Zn11 -0.00018 0.00041 0.00018
Zn12 0.00572 -0.00001 -0.00211
Ag1 0.00091 0.00090 -0.00023
Ag2 0.00053 0.00069 -0.00057
Ag3 -0.00011 -0.00012 -0.00050
Ag4 -0.00265 -0.00061 -0.00040
Ag5 0.00001 -0.00044 -0.00008
Ag6 0.00006 0.00050 -0.00010
Au1 -0.11010 0.03957 0.06866
Au2 -0.00059 -0.00331 0.00029
Au3 -0.00090 0.00354 0.00178
Tl1 0.00034 -0.00014 -0.00048
Tl2 -0.00045 -0.00004 -0.00019

F7 moved by -0.00599 0.01375 0.00005; energy -178600.030106
F1 0.00232 -0.00143 -0.00045
F2 -0.00020 -0.00009 0.00126
F3 -0.00017 -0.00014 0.00056
F4 0.00757 -0.00949 -0.00269
F5 0.00013 0.00009 0.00069
F6 -0.00024 0.00062 -0.00052
F7 0.08594 -0.06700 -0.03332
F8 0.00032 -0.00028 0.00042
F9 0.00001 0.00021 0.00058
F10 -0.00724 0.00228 0.00259
F11 0.00012 0.00064 -0.00069
F12 0.00003 -0.00020 0.00005
F13 0.00075 0.00084 -0.00045
F14 -0.00038 0.00109 -0.00011
F15 0.00018 -0.00012 -0.00041
F16 -0.00341 0.00162 0.00114
F17 -0.00045 0.00017 0.00033
F18 -0.00279 0.00652 -0.00618
F19 0.00431 0.00081 -0.00274
F20 0.00031 -0.00009 0.00023
F21 -0.00012 -0.00006 0.00047
F22 -0.00039 0.00199 -0.00032
F23 0.00037 -0.00283 0.00020
F24 0.00013 0.00000 0.00012
F25 0.00032 -0.00032 0.00018
F26 -0.00038 -0.00026 -0.00013
F27 -0.00027 -0.00021 0.00087
F28 -0.00324 0.00272 0.00199
F29 0.00026 0.00022 0.00065
F30 0.00104 -0.00152 -0.00057
F31 0.00429 0.00099 -0.00181
F32 0.00020 -0.00034 0.00014
F33 -0.00018 0.00018 -0.00008
F34 -0.00247 -0.00014 -0.00155
F35 -0.00006 0.00625 0.00711
F36 -0.00015 0.00015 0.00026
K1 -0.00462 0.01051 -0.00462
Zn1 0.00010 0.00016 -0.00113
Zn2 -0.00284 -0.00191 -0.00035
Zn3 -0.00015 0.00027 0.00004
Zn4 0.00243 -0.00318 -0.00131
Zn5 -0.00010 -0.00011 -0.00080
Zn6 -0.00168 -0.00015 0.00242
Zn7 0.00002 -0.00017 0.00018
Zn8 0.00168 -0.00141 0.00163
Zn9 0.00005 -0.00034 -0.00151
Zn10 -0.00548 0.00517 -0.01545
Zn11 -0.00040 -0.00040 0.00000
Zn12 0.00193 0.00213 -0.00127
Ag1 0.00001 -0.00067 -0.00048
Ag2 0.00047 0.00087 0.00006
Ag3 -0.00002 -0.00008 -0.00028
Ag4 0.00313 0.00184 0.00178
Ag5 -0.00005 -0.00028 -0.00027
Ag6 0.00002 0.00031 -0.00014
Au1 -0.08130 0.04327 0.05361
Au2 -0.00099 -0.00133 0.00108
Au3 0.00136 0.00299 0.00011
Tl1 0.00051 -0.00012 -0.00097
Tl2 -0.00054 -0.00025 -0.00016

F7 moved by 0.00599 -0.01375 -0.00005; energy -178600.030099
F1 -0.00253 0.00101 0.00083
F2 0.00053 0.00012 -0.00084
F3 -0.00084 -0.00053 -0.00054
F4 -0.00750 0.00912 0.00301
F5 -0.00009 0.00003 -0.00079
F6 0.00031 -0.00168 0.00031
F7 -0.08400 0.06783 0.03046
F8 0.00045 -0.00051 -0.00031
F9 -0.00005 0.00035 0.00037
F10 0.00726 -0.00274 -0.00254
F11 -0.00028 -0.00078 -0.00021
F12 0.00049 -0.00011 -0.00042
F13 -0.00080 -0.00008 0.00045
F14 -0.00005 -0.00106 -0.00030
F15 -0.00027 0.00001 0.00017
F16 0.00332 -0.00173 -0.00079
F17 -0.00054 0.00065 -0.00053
F18 0.00278 -0.00634 0.00558
F19 -0.00461 -0.00070 0.00301
F20 0.00042 -0.00004 -0.00039
F21 -0.00026 0.00010 -0.00004
F22 0.00042 -0.00255 -0.00003
F23 -0.00020 0.00283 -0.00106
F24 0.00060 -0.00038 -0.00003
F25 -0.00034 0.00068 -0.00029
F26 0.00036 0.00070 0.00050
F27 -0.00082 0.00095 -0.00045
F28 0.00342 -0.00249 -0.00171
F29 0.00001 -0.00015 -0.00044
F30 -0.00070 0.00191 0.00057
F31 -0.00458 -0.00110 0.00170
F32 0.00046 -0.00038 -0.00081
F33 -0.00036 0.00008 -0.00090
F34 0.00273 0.00033 0.00176
F35 0.00003 -0.00642 -0.00726
F36 0.00038 -0.00007 -0.00053
K1 0.00450 -0.01154 0.00520
Zn1 -0.00065 0.00017 0.00052
Zn2 0.00329 0.00256 0.00057
Zn3 0.00054 -0.00075 0.00052
Zn4 -0.00267 0.00409 0.00178
Zn5 -0.00076 0.00007 0.00015
Zn6 0.00210 0.00059 -0.00207
Zn7 0.00095 -0.00061 -0.00014
Zn8 -0.00153 0.00174 0.00006
Zn9 -0.00056 0.00042 0.00107
Zn10 0.00554 -0.00569 0.01502
Zn11 0.00045 -0.00004 0.00100
Zn12 -0.00229 -0.00277 0.00034
Ag1 -0.00004 0.00077 -0.00047
Ag2 0.00031 0.00052 0.00079
Ag3 0.00004 -0.00031 -0.00023
Ag4 -0.00273 -0.00197 -0.00174
Ag5 0.00007 -0.00056 0.00039
Ag6 0.00009 0.00069 0.00042
Au1 0.07842 -0.04244 -0.05117
Au2 0.00155 0.00101 -0.00118
Au3 -0.00128 -0.00306 -0.00012
Tl1 0.00013 0.00020 0.00140
Tl2 -0.00061 0.00003 0.00035

F7 moved by -0.00059 -0.00371 0.01452; energy -178600.029851
F1 0.00131 -0.00109 0.00745
F2 0.00006 0.00096 0.00117
F3 -0.00014 0.00027 0.00144
F4 0.00256 0.00088 -0.01105
F5 -0.00028 0.00065 0.00159
F6 -0.00005 -0.00071 -0.00149
F7 0.03851 -0.00271 -0.13229
F8 0.00025 -0.00019 0.00194
F9 -0.00004 0.00031 0.00313
F10 -0.00243 0.00101 -0.00417
F11 -0.00020 -0.00023 -0.00114
F12 0.00071 0.00015 0.00131
F13 -0.00032 -0.00014 0.00121
F14 -0.00021 -0.00014 0.00054
F15 -0.00021 -0.00107 0.00171
F16 -0.00132 0.00028 0.00249
F17 -0.00100 0.00022 0.00163
F18 0.00788 -0.01733 0.00339
F19 0.00228 -0.00130 -0.00530
F20 0.00038 -0.00016 0.00192
F21 -0.00026 -0.00024 0.00235
F22 0.00012 -0.00028 -0.00371
F23 -0.01547 -0.00790 0.00897
F24 0.00053 -0.00060 0.00143
F25 0.00017 0.00108 0.00134
F26 -0.00017 -0.00052 0.00105
F27 -0.00020 0.00065 0.00213
F28 -0.00192 0.00055 0.00254
F29 0.00025 -0.00010 0.00134
F30 0.01352 0.00549 0.00099
F31 0.00151 -0.00253 -0.00645
F32 0.00008 -0.00031 0.00159
F33 -0.00010 0.00028 0.00145
F34 -0.00051 -0.00006 -0.00410
F35 -0.00277 0.01511 0.00628
F36 -0.00010 -0.00005 0.00136
K1 0.00399 -0.01026 0.00751
Zn1 0.00054 -0.00045 -0.00377
Zn2 -0.00242 -0.00446 0.00322
Zn3 -0.00052 -0.00172 -0.00373
Zn4 0.00296 -0.00198 0.00277
Zn5 -0.00052 0.00024 -0.00408
Zn6 0.00275 0.00699 0.00226
Zn7 0.00116 0.00117 -0.00408
Zn8 -0.00343 0.00195 0.00336
Zn9 -0.00008 0.00006 -0.00370
Zn10 0.00637 -0.00289 0.04797
Zn11 -0.00024 -0.00015 -0.00241
Zn12 0.00141 -0.00027 0.00248
Ag1 0.00011 0.00014 0.00100
Ag2 0.00110 0.00068 -0.00235
Ag3 -0.00036 0.00035 -0.00225
Ag4 0.00476 0.00068 0.00486
Ag5 -0.00049 -0.00048 -0.00176
Ag6 -0.00007 0.00046 -0.00125
Au1 -0.05757 0.01944 0.06099
Au2 -0.00182 -0.00156 0.00179
Au3 -0.00071 0.00267 0.00201
Tl1 0.00097 -0.00074 -0.00295
Tl2 -0.00027 -0.00012 -0.00195

F7 moved by 0.00059 0.00371 -0.01452; energy -178600.029819
F1 -0.00151 0.00063 -0.00694
F2 0.00027 -0.00096 -0.00075
F3 -0.00088 -0.00095 -0.00143
F4 -0.00267 -0.00089 0.01107
F5 0.00031 -0.00052 -0.00170
F6 0.00012 -0.00034 0.00131
F7 -0.03602 0.00201 0.13777
F8 0.00053 -0.00060 -0.00185
F9 0.00000 0.00025 -0.00219
F10 0.00224 -0.00143 0.00438
F11 0.00006 0.00010 0.00025
F12 -0.00018 -0.00046 -0.00171
F13 0.00028 0.00092 -0.00124
F14 -0.00022 0.00018 -0.00096
F15 0.00012 0.00098 -0.00198
F16 0.00122 -0.00039 -0.00217
F17 0.00000 0.00060 -0.00184
F18 -0.00803 0.01788 -0.00392
F19 -0.00256 0.00147 0.00563
F20 0.00034 0.00004 -0.00210
F21 -0.00011 0.00028 -0.00195
F22 -0.00010 -0.00025 0.00341
F23 0.01621 0.00816 -0.01020
F24 0.00020 0.00022 -0.00137
F25 -0.00019 -0.00071 -0.00145
F26 0.00016 0.00098 -0.00070
F27 -0.00090 0.00006 -0.00161
F28 0.00210 -0.00030 -0.00228
F29 0.00002 0.00017 -0.00114
F30 -0.01352 -0.00527 -0.00101
F31 -0.00186 0.00234 0.00641
F32 0.00058 -0.00041 -0.00228
F33 -0.00045 -0.00003 -0.00245
F34 0.00079 0.00023 0.00443
F35 0.00282 -0.01559 -0.00635
F36 0.00034 0.00012 -0.00165
K1 -0.00425 0.00963 -0.00734
Zn1 -0.00108 0.00078 0.00320
Zn2 0.00286 0.00516 -0.00308
Zn3 0.00091 0.00123 0.00432
Zn4 -0.00322 0.00288 -0.00239
Zn5 -0.00034 -0.00028 0.00348
Zn6 -0.00236 -0.00669 -0.00195
Zn7 -0.00019 -0.00193 0.00417
Zn8 0.00364 -0.00166 -0.00172
Zn9 -0.00042 0.00001 0.00331
Zn10 -0.00767 0.00274 -0.05493
Zn11 0.00029 -0.00030 0.00344
Zn12 -0.00179 -0.00031 -0.00350
Ag1 -0.00015 -0.00005 -0.00195
Ag2 -0.00033 0.00072 0.00325
Ag3 0.00038 -0.00074 0.00177
Ag4 -0.00417 -0.00069 -0.00477
Ag5 0.00052 -0.00035 0.00190
Ag6 0.00019 0.00053 0.00155
Au1 0.05572 -0.01837 -0.05981
Au2 0.00237 0.00124 -0.00190
Au3 0.00080 -0.00280 -0.00206
Tl1 -0.00034 0.00083 0.00341
Tl2 -0.00088 -0.00010 0.00216

F8 moved by 0.01500 -0.00001 0.00003; energy -178600.030458
F1 0.00055 -0.00022 -0.00032
F2 -0.00057 0.00157 0.00100
F3 -0.00107 -0.00219 -0.00094
F4 -0.00043 -0.00013 0.00012
F5 0.00260 0.00347 -0.00678
F6 0.00054 -0.00055 0.00024
F7 -0.00039 0.00015 0.00013
F8 -0.04899 0.00118 -0.02253
F9 0.00760 -0.00362 -0.00224
F10 -0.00011 -0.00012 0.00021
F11 -0.00005 -0.00023 -0.00191
F12 0.01058 0.00417 0.00553
F13 0.00003 0.00012 0.00006
F14 -0.00291 -0.00053 0.00232
F15 0.00957 -0.00241 0.00089
F16 -0.00025 0.00022 0.00064
F17 -0.00342 0.00030 -0.00114
F18 0.00017 -0.00032 -0.00020
F19 -0.00006 0.00005 0.00001
F20 -0.00176 0.00112 -0.00078
F21 0.00026 -0.00134 0.00029
F22 -0.00017 -0.00026 0.00016
F23 0.00013 -0.00012 -0.00074
F24 0.00074 0.00008 -0.00018
F25 0.00057 -0.00004 -0.00008
F26 -0.00096 0.00058 -0.00033
F27 0.00097 -0.00178 -0.00100
F28 -0.00016 0.00026 -0.00005
F29 0.00049 0.00062 -0.00006
F30 0.00032 0.00020 -0.00013
F31 -0.00006 -0.00012 -0.00015
F32 -0.00214 0.00680 -0.00177
F33 0.00208 0.00052 -0.00165
F34 0.00008 0.00011 0.00001
F35 -0.00024 0.00018 -0.00064
F36 -0.00011 -0.00598 0.00224
K1 -0.00023 -0.00011 0.00003
Zn1 0.00661 -0.00029 0.01211
Zn2 -0.00045 0.00045 0.00047
Zn3 -0.00574 0.00086 0.00211
Zn4 0.00052 -0.00039 -0.00097
Zn5 0.00032 -0.00323 -0.00122
Zn6 -0.00069 0.00051 0.00004
Zn7 0.00050 0.00155 0.00179
Zn8 0.00117 0.00081 0.00049
Zn9 0.00198 -0.00188 0.00145
Zn10 -0.00019 0.00016 0.00037
Zn11 -0.00152 0.00016 0.00075
Zn12 -0.00026 -0.00083 -0.00053
Ag1 0.00002 0.00012 -0.00055
Ag2 0.00057 -0.00003 -0.00002
Ag3 0.00046 -0.00868 0.00295
Ag4 0.00010 -0.00001 -0.00013
Ag5 -0.00112 -0.00109 -0.00063
Ag6 0.02021 0.01058 0.01102
Au1 0.00032 -0.00001 -0.00002
Au2 0.00037 -0.00022 -0.00010
Au3 -0.00003 -0.00006 0.00015
Tl1 0.00184 -0.00326 -0.00052
Tl2 0.00182 0.00315 0.00073

F8 moved by -0.01500 0.00001 -0.00003; energy -178600.030451
F1 -0.00077 -0.00023 0.00068
F2 0.00091 -0.00155 -0.00056
F3 0.00000 0.00151 0.00092
F4 0.00077 -0.00012 -0.00011
F5 -0.00270 -0.00336 0.00658
F6 -0.00047 -0.00050 -0.00043
F7 -0.00052 0.00023 0.00043
F8 0.04883 -0.00239 0.02130
F9 -0.00753 0.00405 0.00307
F10 -0.00005 -0.00032 -0.00008
F11 -0.00009 0.00011 0.00104
F12 -0.01012 -0.00454 -0.00613
F13 -0.00006 0.00066 -0.00006
F14 0.00245 0.00054 -0.00276
F15 -0.00979 0.00222 -0.00106
F16 0.00013 -0.00032 -0.00028
F17 0.00237 0.00071 0.00103
F18 -0.00014 0.00042 -0.00020
F19 -0.00020 0.00010 0.00028
F20 0.00256 -0.00124 0.00059
F21 -0.00065 0.00137 0.00012
F22 0.00019 -0.00027 -0.00048
F23 0.00017 0.00016 -0.00020
F24 -0.00001 -0.00047 0.00025
F25 -0.00058 0.00041 -0.00002
F26 0.00098 -0.00013 0.00069
F27 -0.00208 0.00248 0.00142
F28 0.00030 0.00001 0.00035
F29 -0.00021 -0.00055 0.00027
F30 -0.00009 0.00014 0.00011
F31 -0.00027 -0.00005 0.00005
F32 0.00276 -0.00745 0.00102
F33 -0.00258 -0.00024 0.00062
F34 0.00019 0.00009 0.00025
F35 0.00024 -0.00036 0.00065
F36 0.00043 0.00594 -0.00253
K1 -0.00024 -0.00004 -0.00002
Zn1 -0.00693 0.00061 -0.01233
Zn2 0.00087 0.00020 -0.00028
Zn3 0.00614 -0.00136 -0.00148
Zn4 -0.00073 0.00129 0.00138
Zn5 -0.00125 0.00316 0.00059
Zn6 0.00113 -0.00013 0.00026
Zn7 0.00054 -0.00231 -0.00169
Zn8 -0.00103 -0.00050 0.00118
Zn9 -0.00244 0.00201 -0.00186
Zn10 0.00014 -0.00042 -0.00114
Zn11 0.00152 -0.00061 0.00027
Zn12 -0.00011 0.00023 -0.00045
Ag1 -0.00008 -0.00002 -0.00043
Ag2 0.00020 0.00147 0.00090
Ag3 -0.00052 0.00822 -0.00339
Ag4 0.00037 -0.00006 0.00019
Ag5 0.00112 0.00024 0.00076
Ag6 -0.01873 -0.00890 -0.00974
Au1 -0.00006 0.00009 -0.00007
Au2 0.00017 -0.00012 0.00000
Au3 0.00014 -0.00003 -0.00020
Tl1 -0.00119 0.00349 0.00104
Tl2 -0.00341 -0.00358 -0.00034

F8 moved by -0.00599 0.01375 0.00005; energy -178600.030442
F1 -0.00054 -0.00061 0.00113
F2 0.00123 0.00006 0.00143
F3 -0.00213 -0.00237 0.00045
F4 0.00043 -0.00075 -0.00007
F5 0.00316 -0.00182 -0.00138
F6 -0.00009 -0.00104 -0.00022
F7 -0.00053 0.00030 0.00057
F8 0.02129 -0.04527 0.01628
F9 -0.00654 0.00037 0.00358
F10 0.00000 -0.00018 0.00044
F11 -0.00022 -0.00050 -0.00057
F12 -0.00107 -0.00358 -0.00045
F13 -0.00020 0.00171 -0.00004
F14 0.00037 -0.00297 -0.00208
F15 -0.00574 0.00031 -0.00331
F16 0.00008 0.00002 0.00072
F17 -0.00064 0.00569 0.00767
F18 -0.00013 0.00074 -0.00045
F19 -0.00023 0.00005 0.00033
F20 0.00783 0.00428 0.00128
F21 -0.00159 0.00472 0.00009
F22 0.00006 -0.00044 -0.00046
F23 0.00040 0.00087 -0.00024
F24 0.00052 0.00128 0.00021
F25 -0.00036 -0.00023 -0.00053
F26 0.00140 0.00127 -0.00109
F27 -0.00328 0.00514 0.00345
F28 0.00042 0.00023 -0.00054
F29 0.00035 0.00125 0.00017
F30 -0.00025 0.00031 0.00024
F31 -0.00019 -0.00007 -0.00016
F32 0.00250 0.00184 -0.00018
F33 -0.00109 -0.00111 -0.00053
F34 0.00025 0.00018 -0.00012
F35 -0.00004 -0.00058 0.00173
F36 -0.00390 0.01021 -0.00671
K1 -0.00024 -0.00020 -0.00019
Zn1 -0.00331 0.00634 -0.00974
Zn2 0.00089 0.00119 -0.00057
Zn3 0.00118 0.00259 -0.00115
Zn4 -0.00057 0.00195 -0.00004
Zn5 -0.00340 -0.00137 -0.00283
Zn6 0.00061 -0.00007 0.00171
Zn7 0.00293 -0.00386 -0.00224
Zn8 -0.00043 0.00025 0.00224
Zn9 -0.00320 -0.00274 0.00191
Zn10 0.00025 -0.00134 -0.00209
Zn11 0.00276 -0.00232 0.00112
Zn12 -0.00053 -0.00127 -0.00058
Ag1 0.00004 0.00003 -0.00011
Ag2 -0.00046 -0.00155 0.00091
Ag3 -0.00660 0.02018 -0.00967
Ag4 0.00027 0.00013 -0.00005
Ag5 0.00072 -0.00257 0.00069
Ag6 -0.00053 -0.00077 -0.00059
Au1 0.00002 0.00013 -0.00012
Au2 0.00041 -0.00031 -0.00040
Au3 -0.00014 0.00004 0.00022
Tl1 -0.00033 0.00591 -0.00024
Tl2 -0.00186 0.00031 0.00112

F8 moved by 0.00599 -0.01375 -0.00005; energy -178600.030451
F1 0.00033 0.00018 -0.00075
F2 -0.00088 -0.00007 -0.00100
F3 0.00112 0.00166 -0.00042
F4 -0.00009 0.00049 0.00008
F5 -0.00328 0.00182 0.00137
F6 0.00015 -0.00002 0.00002
F7 -0.00039 0.00008 0.00000
F8 -0.02083 0.04575 -0.01754
F9 0.00665 0.00024 -0.00271
F10 -0.00016 -0.00025 -0.00031
F11 0.00008 0.00036 -0.00034
F12 0.00178 0.00334 0.00010
F13 0.00017 -0.00093 0.00002
F14 -0.00079 0.00304 0.00163
F15 0.00576 -0.00033 0.00308
F16 -0.00021 -0.00011 -0.00036
F17 -0.00040 -0.00479 -0.00803
F18 0.00017 -0.00063 0.00005
F19 -0.00003 0.00010 -0.00004
F20 -0.00726 -0.00445 -0.00152
F21 0.00121 -0.00471 0.00026
F22 -0.00004 -0.00010 0.00014
F23 -0.00009 -0.00081 -0.00070
F24 0.00021 -0.00166 -0.00015
F25 0.00034 0.00058 0.00044
F26 -0.00144 -0.00082 0.00148
F27 0.00207 -0.00421 -0.00302
F28 -0.00028 0.00003 0.00083
F29 -0.00009 -0.00119 0.00003
F30 0.00047 0.00003 -0.00026
F31 -0.00014 -0.00010 0.00005
F32 -0.00179 -0.00259 -0.00049
F33 0.00052 0.00133 -0.00046
F34 0.00002 0.00002 0.00038
F35 0.00005 0.00040 -0.00169
F36 0.00409 -0.01004 0.00618
K1 -0.00023 0.00005 0.00020
Zn1 0.00286 -0.00619 0.00962
Zn2 -0.00045 -0.00050 0.00075
Zn3 -0.00078 -0.00308 0.00172
Zn4 0.00034 -0.00103 0.00046
Zn5 0.00254 0.00126 0.00223
Zn6 -0.00019 0.00045 -0.00136
Zn7 -0.00196 0.00305 0.00236
Zn8 0.00060 0.00004 -0.00058
Zn9 0.00268 0.00289 -0.00231
Zn10 -0.00031 0.00105 0.00129
Zn11 -0.00270 0.00191 -0.00009
Zn12 0.00017 0.00067 -0.00041
Ag1 -0.00009 0.00007 -0.00086
Ag2 0.00121 0.00291 -0.00005
Ag3 0.00721 -0.02233 0.01026
Ag4 0.00020 -0.00020 0.00010
Ag5 -0.00067 0.00176 -0.00057
Ag6 0.00047 0.00171 0.00081
Au1 0.00024 -0.00006 0.00003
Au2 0.00014 -0.00003 0.00030
Au3 0.00025 -0.00013 -0.00027
Tl1 0.00078 -0.00532 0.00090
Tl2 0.00071 -0.00058 -0.00088

F8 moved by -0.00059 -0.00371 0.01452; energy -178600.029806
F1 -0.00001 0.00074 0.00078
F2 0.00011 0.00093 0.00120
F3 -0.00083 0.00046 0.00006
F4 -0.00032 0.00022 0.00176
F5 -0.01769 -0.00934 0.00903
F6 0.00053 -0.00004 0.00154
F7 -0.00085 0.00036 0.00215
F8 -0.01854 0.02099 -0.13391
F9 -0.00035 0.00156 -0.00636
F10 0.00000 0.00002 0.00190
F11 -0.00010 0.00033 0.00100
F12 0.01635 0.00689 0.00150
F13 0.00005 -0.00001 0.00063
F14 -0.00225 0.00176 0.01011
F15 0.00211 -0.00182 0.00470
F16 -0.00002 0.00045 0.00165
F17 -0.00416 0.01764 0.00545
F18 0.00005 -0.00066 0.00159
F19 -0.00057 0.00031 0.00199
F20 -0.00307 -0.00172 -0.00590
F21 0.00002 -0.00095 -0.00417
F22 -0.00021 -0.00032 0.00280
F23 0.00021 -0.00061 0.00092
F24 0.00038 -0.00064 -0.00135
F25 -0.00002 -0.00047 0.00119
F26 -0.00099 -0.00097 0.00205
F27 -0.00162 0.00128 0.00067
F28 -0.00030 -0.00036 0.00208
F29 -0.00013 -0.00039 -0.00074
F30 0.00014 0.00011 0.00111
F31 -0.00046 -0.00001 0.00202
F32 -0.00074 -0.00048 -0.00577
F33 0.00007 0.00001 -0.00470
F34 0.00000 -0.00006 0.00252
F35 -0.00040 0.00032 0.00068
F36 0.00775 -0.01925 0.00359
K1 -0.00022 -0.00014 -0.00125
Zn1 0.00931 -0.00609 0.08198
Zn2 0.00003 -0.00040 -0.00260
Zn3 0.00156 -0.00149 0.00366
Zn4 -0.00033 -0.00168 -0.00377
Zn5 -0.00287 -0.00526 0.00346
Zn6 -0.00028 0.00047 -0.00503
Zn7 0.00349 -0.00220 0.00415
Zn8 0.00119 0.00161 -0.00384
Zn9 0.00251 0.00762 0.00202
Zn10 0.00009 0.00060 -0.00341
Zn11 -0.00346 0.00236 0.00291
Zn12 -0.00036 0.00009 -0.00343
Ag1 -0.00023 0.00049 -0.00269
Ag2 -0.00042 0.00214 0.00153
Ag3 0.00648 -0.01800 0.01057
Ag4 -0.00011 -0.00009 -0.00202
Ag5 0.00034 0.00041 0.00119
Ag6 0.01112 0.00433 0.00846
Au1 0.00151 -0.00054 -0.00239
Au2 0.00095 -0.00064 -0.00153
Au3 0.00088 -0.00024 -0.00181
Tl1 -0.00082 0.00233 0.00523
Tl2 -0.00442 -0.00197 0.00484

F8 moved by 0.00059 0.00371 -0.01452; energy -178600.029759
F1 -0.00019 -0.00120 -0.00041
F2 0.00021 -0.00091 -0.00080
F3 -0.00016 -0.00112 -0.00006
F4 0.00067 -0.00049 -0.00161
F5 0.01816 0.00968 -0.00937
F6 -0.00045 -0.00101 -0.00174
F7 -0.00005 0.00001 -0.00161
F8 0.02042 -0.02155 0.14310
F9 0.00027 -0.00098 0.00734
F10 -0.00016 -0.00045 -0.00179
F11 -0.00006 -0.00046 -0.00192
F12 -0.01605 -0.00730 -0.00187
F13 -0.00008 0.00079 -0.00065
F14 0.00182 -0.00169 -0.01014
F15 -0.00217 0.00173 -0.00494
F16 -0.00010 -0.00055 -0.00130
F17 0.00323 -0.01710 -0.00571
F18 0.00000 0.00074 -0.00201
F19 0.00031 -0.00016 -0.00172
F20 0.00377 0.00160 0.00573
F21 -0.00040 0.00099 0.00463
F22 0.00023 -0.00022 -0.00311
F23 0.00010 0.00066 -0.00189
F24 0.00034 0.00026 0.00144
F25 0.00001 0.00084 -0.00129
F26 0.00096 0.00140 -0.00169
F27 0.00053 -0.00057 -0.00031
F28 0.00045 0.00063 -0.00180
F29 0.00041 0.00046 0.00096
F30 0.00010 0.00022 -0.00115
F31 0.00014 -0.00016 -0.00214
F32 0.00140 -0.00027 0.00514
F33 -0.00062 0.00025 0.00376
F34 0.00027 0.00025 -0.00228
F35 0.00039 -0.00049 -0.00069
F36 -0.00769 0.01973 -0.00396
K1 -0.00025 -0.00001 0.00127
Zn1 -0.01141 0.00673 -0.09202
Zn2 0.00039 0.00106 0.00283
Zn3 -0.00119 0.00104 -0.00314
Zn4 0.00010 0.00253 0.00420
Zn5 0.00202 0.00522 -0.00413
Zn6 0.00070 -0.00007 0.00541
Zn7 -0.00254 0.00142 -0.00412
Zn8 -0.00101 -0.00128 0.00551
Zn9 -0.00303 -0.00761 -0.00249
Zn10 -0.00016 -0.00087 0.00269
Zn11 0.00354 -0.00282 -0.00193
Zn12 0.00000 -0.00068 0.00248
Ag1 0.00018 -0.00039 0.00174
Ag2 0.00120 -0.00073 -0.00067
Ag3 -0.00612 0.01670 -0.01076
Ag4 0.00058 0.00003 0.00209
Ag5 -0.00032 -0.00124 -0.00106
Ag6 -0.01079 -0.00321 -0.00816
Au1 -0.00125 0.00062 0.00232
Au2 -0.00041 0.00030 0.00144
Au3 -0.00078 0.00016 0.00178
Tl1 0.00144 -0.00222 -0.00480
Tl2 0.00314 0.00172 -0.00461

F9 moved by 0.01500 -0.00001 0.00003; energy -178600.030489
F1 -0.00616 -0.00481 -0.00304
F2 0.00033 -0.00021 0.00023
F3 -0.00128 0.00057 0.00012
F4 0.00067 -0.00026 -0.00008
F5 -0.00125 -0.00314 0.00180
F6 -0.00004 -0.00059 -0.00011
F7 -0.00051 0.00020 0.00027
F8 0.00787 -0.00421 -0.00096
F9 -0.04441 -0.02233 0.00628
F10 -0.00004 -0.00024 0.00011
F11 -0.00071 -0.00004 0.00101
F12 0.01611 0.00020 -0.00432
F13 -0.00032 0.00083 0.00065
F14 0.00153 0.00018 0.00000
F15 -0.00296 -0.00008 -0.00208
F16 0.00055 -0.00022 0.00013
F17 0.01269 0.00058 0.00539
F18 0.00015 -0.00003 -0.00039
F19 -0.00021 0.00017 0.00039
F20 0.00291 -0.00043 -0.00007
F21 0.00148 0.00709 -0.00074
F22 0.00006 -0.00024 -0.00006
F23 -0.00013 0.00007 -0.00048
F24 0.00006 -0.00435 -0.00206
F25 -0.00003 0.00075 -0.00056
F26 0.00083 -0.00062 0.00049
F27 -0.00128 0.00166 -0.00078
F28 0.00012 -0.00003 0.00015
F29 0.00058 0.00052 0.00008
F30 0.00025 0.00024 0.00001
F31 -0.00028 -0.00007 0.00005
F32 0.00083 -0.00111 -0.00050
F33 0.00115 0.00653 0.00114
F34 0.00018 0.00002 0.00023
F35 0.00001 0.00016 -0.00003
F36 0.00044 0.00021 -0.00004
K1 -0.00011 0.00000 -0.00006
Zn1 -0.00720 0.00267 -0.00239
Zn2 0.00047 -0.00021 -0.00035
Zn3 0.01223 0.01037 -0.00896
Zn4 -0.00024 0.00033 0.00015
Zn5 -0.00660 0.00195 0.00105
Zn6 0.00099 0.00045 0.00064
Zn7 0.01093 0.00822 0.00661
Zn8 -0.00085 0.00056 0.00031
Zn9 -0.00069 0.00159 -0.00008
Zn10 0.00011 -0.00036 0.00012
Zn11 -0.00113 -0.00345 0.00023
Zn12 -0.00017 -0.00012 -0.00066
Ag1 -0.00012 -0.00011 -0.00059
Ag2 0.00107 0.00090 -0.00016
Ag3 0.00094 0.00046 0.00078
Ag4 0.00015 0.00003 0.00041
Ag5 -0.00057 -0.00107 0.00019
Ag6 0.00111 0.00106 0.00069
Au1 0.00013 0.00012 -0.00020
Au2 0.00012 -0.00019 -0.00031
Au3 0.00015 -0.00008 -0.00007
Tl1 -0.00025 -0.00039 0.00080
Tl2 0.00036 0.00031 -0.00044

F9 moved by -0.01500 0.00001 -0.00003; energy -178600.030490
F1 0.00588 0.00436 0.00369
F2 0.00000 0.00022 0.00019
F3 0.00025 -0.00124 -0.00011
F4 -0.00033 0.00001 0.00006
F5 0.00139 0.00324 -0.00192
F6 0.00011 -0.00046 -0.00008
F7 -0.00039 0.00018 0.00031
F8 -0.00725 0.00357 0.00109
F9 0.04428 0.02261 -0.00498
F10 -0.00012 -0.00019 0.00002
F11 0.00055 -0.00009 -0.00188
F12 -0.01526 -0.00042 0.00375
F13 0.00031 -0.00004 -0.00066
F14 -0.00192 -0.00013 -0.00038
F15 0.00289 -0.00001 0.00180
F16 -0.00069 0.00012 0.00021
F17 -0.01385 0.00017 -0.00577
F18 -0.00011 0.00013 -0.00002
F19 -0.00005 -0.00002 -0.00010
F20 -0.00220 0.00029 -0.00011
F21 -0.00182 -0.00706 0.00111
F22 -0.00004 -0.00029 -0.00026
F23 0.00043 -0.00002 -0.00047
F24 0.00056 0.00396 0.00210
F25 -0.00001 -0.00040 0.00046
F26 -0.00085 0.00105 -0.00012
F27 0.00018 -0.00093 0.00121
F28 0.00002 0.00030 0.00015
F29 -0.00032 -0.00046 0.00012
F30 -0.00002 0.00010 -0.00003
F31 -0.00004 -0.00010 -0.00015
F32 -0.00016 0.00039 -0.00020
F33 -0.00173 -0.00629 -0.00214
F34 0.00009 0.00017 0.00003
F35 -0.00001 -0.00033 0.00005
F36 -0.00020 -0.00013 -0.00026
K1 -0.00037 -0.00016 0.00006
Zn1 0.00664 -0.00242 0.00190
Zn2 -0.00004 0.00087 0.00053
Zn3 -0.01189 -0.01043 0.00918
Zn4 0.00000 0.00055 0.00026
Zn5 0.00577 -0.00194 -0.00166
Zn6 -0.00055 -0.00006 -0.00029
Zn7 -0.00983 -0.00920 -0.00667
Zn8 0.00100 -0.00025 0.00133
Zn9 0.00018 -0.00151 -0.00033
Zn10 -0.00017 0.00009 -0.00091
Zn11 0.00118 0.00301 0.00079
Zn12 -0.00018 -0.00048 -0.00032
Ag1 0.00007 0.00020 -0.00039
Ag2 -0.00029 0.00048 0.00105
Ag3 -0.00106 -0.00092 -0.00117
Ag4 0.00034 -0.00009 -0.00035
Ag5 0.00059 0.00025 -0.00005
Ag6 -0.00101 -0.00005 -0.00038
Au1 0.00011 -0.00003 0.00012
Au2 0.00042 -0.00015 0.00021
Au3 -0.00004 0.00000 0.00002
Tl1 0.00088 0.00046 -0.00036
Tl2 -0.00133 -0.00049 0.00074

F9 moved by -0.00599 0.01375 0.00005; energy -178600.030406
F1 -0.00209 -0.01179 0.00262
F2 -0.00007 0.00097 0.00047
F3 0.00112 -0.00004 0.00105
F4 0.00001 -0.00043 -0.00069
F5 -0.00914 0.01024 -0.00608
F6 0.00008 -0.00059 0.00015
F7 -0.00039 0.00013 0.00032
F8 -0.00624 -0.00031 0.00113
F9 -0.00279 -0.06184 -0.00706
F10 -0.00009 -0.00018 0.00028
F11 0.00000 -0.00018 -0.00057
F12 0.00169 -0.00450 0.00028
F13 0.00058 0.00128 0.00104
F14 -0.00103 -0.00026 0.00032
F15 0.00081 -0.00319 -0.00002
F16 -0.00050 -0.00026 0.00108
F17 0.00290 -0.00382 -0.00006
F18 0.00003 -0.00014 -0.00025
F19 -0.00008 0.00011 0.00032
F20 -0.00069 -0.00076 -0.00103
F21 0.00577 0.01001 -0.00212
F22 -0.00008 -0.00023 0.00001
F23 0.00016 -0.00014 -0.00072
F24 -0.01103 0.01178 0.00550
F25 0.00060 0.00051 -0.00117
F26 -0.00007 0.00002 -0.00006
F27 -0.00026 0.00105 -0.00055
F28 -0.00031 0.00116 0.00035
F29 -0.00065 0.00192 0.00024
F30 0.00018 0.00036 0.00002
F31 -0.00015 -0.00012 -0.00014
F32 -0.00091 0.00261 -0.00070
F33 0.00550 0.01018 0.00146
F34 0.00013 0.00005 0.00000
F35 0.00006 0.00014 0.00005
F36 -0.00058 0.00194 -0.00008
K1 -0.00017 -0.00014 -0.00087
Zn1 0.00459 0.00184 0.00202
Zn2 -0.00008 0.00028 -0.00058
Zn3 0.00396 0.02064 -0.01061
Zn4 0.00018 0.00013 -0.00039
Zn5 0.00368 0.00168 -0.00146
Zn6 0.00008 0.00061 0.00007
Zn7 0.00427 0.02405 0.01392
Zn8 0.00020 0.00048 0.00084
Zn9 0.00209 -0.00846 -0.00037
Zn10 -0.00017 -0.00026 0.00008
Zn11 -0.00196 -0.00599 0.00076
Zn12 -0.00002 -0.00056 -0.00033
Ag1 -0.00008 -0.00034 -0.00046
Ag2 0.00152 -0.00038 0.00332
Ag3 -0.00053 0.00160 0.00022
Ag4 0.00032 0.00040 0.00019
Ag5 -0.00036 -0.00204 0.00027
Ag6 0.00013 0.00127 -0.00151
Au1 -0.00007 0.00027 0.00026
Au2 0.00043 -0.00030 -0.00048
Au3 0.00025 -0.00023 0.00020
Tl1 0.00076 -0.00214 -0.00018
Tl2 -0.00145 0.00189 -0.00032

F9 moved by 0.00599 -0.01375 -0.00005; energy -178600.030397
F1 0.00185 0.01139 -0.00200
F2 0.00040 -0.00095 -0.00003
F3 -0.00211 -0.00063 -0.00100
F4 0.00033 0.00016 0.00069
F5 0.00902 -0.00993 0.00579
F6 -0.00001 -0.00046 -0.00034
F7 -0.00052 0.00024 0.00025
F8 0.00685 -0.00050 -0.00101
F9 0.00298 0.06269 0.01023
F10 -0.00007 -0.00025 -0.00015
F11 -0.00015 0.00004 -0.00034
F12 -0.00126 0.00421 -0.00067
F13 -0.00061 -0.00046 -0.00105
F14 0.00060 0.00029 -0.00073
F15 -0.00092 0.00308 -0.00025
F16 0.00038 0.00017 -0.00073
F17 -0.00379 0.00464 -0.00012
F18 0.00000 0.00024 -0.00016
F19 -0.00017 0.00004 -0.00004
F20 0.00146 0.00066 0.00086
F21 -0.00623 -0.01007 0.00254
F22 0.00010 -0.00031 -0.00033
F23 0.00014 0.00019 -0.00023
F24 0.01198 -0.01244 -0.00563
F25 -0.00062 -0.00018 0.00107
F26 0.00006 0.00044 0.00042
F27 -0.00085 -0.00031 0.00097
F28 0.00045 -0.00089 -0.00009
F29 0.00095 -0.00184 -0.00004
F30 0.00005 -0.00002 -0.00004
F31 -0.00018 -0.00006 0.00003
F32 0.00156 -0.00332 0.00003
F33 -0.00595 -0.00982 -0.00245
F34 0.00015 0.00014 0.00025
F35 -0.00005 -0.00032 -0.00004
F36 0.00080 -0.00188 -0.00022
K1 -0.00030 -0.00003 0.00088
Zn1 -0.00507 -0.00145 -0.00255
Zn2 0.00050 0.00039 0.00076
Zn3 -0.00292 -0.02046 0.01029
Zn4 -0.00040 0.00077 0.00080
Zn5 -0.00460 -0.00180 0.00084
Zn6 0.00035 -0.00023 0.00029
Zn7 -0.00406 -0.02588 -0.01515
Zn8 -0.00004 -0.00018 0.00084
Zn9 -0.00259 0.00855 -0.00004
Zn10 0.00011 -0.00002 -0.00085
Zn11 0.00200 0.00554 0.00029
Zn12 -0.00034 -0.00005 -0.00065
Ag1 0.00003 0.00044 -0.00051
Ag2 -0.00075 0.00177 -0.00249
Ag3 0.00057 -0.00199 -0.00073
Ag4 0.00017 -0.00046 -0.00014
Ag5 0.00037 0.00118 -0.00015
Ag6 -0.00003 -0.00014 0.00188
Au1 0.00031 -0.00018 -0.00034
Au2 0.00011 -0.00004 0.00038
Au3 -0.00015 0.00014 -0.00023
Tl1 -0.00012 0.00224 0.00060
Tl2 0.00030 -0.00209 0.00053

F9 moved by -0.00059 -0.00371 0.01452; energy -178600.030091
F1 -0.00332 0.00453 0.03278
F2 0.00023 -0.00002 0.00148
F3 -0.00006 0.00103 0.00112
F4 0.00021 -0.00041 0.00095
F5 0.00999 -0.00976 0.00168
F6 -0.00008 0.00025 0.00154
F7 -0.00054 0.00027 0.00295
F8 -0.00150 0.00239 -0.00651
F9 0.01233 0.01311 -0.09653
F10 -0.00020 0.00004 0.00224
F11 0.00032 0.00035 0.00160
F12 -0.01150 0.00097 -0.00196
F13 0.00056 0.00137 -0.00085
F14 0.00004 0.00104 0.00231
F15 0.00218 0.00048 0.01201
F16 -0.00101 0.00075 0.00113
F17 0.00717 0.00126 -0.00044
F18 -0.00056 -0.00044 0.00165
F19 -0.00040 0.00033 0.00199
F20 0.00006 -0.00051 -0.00416
F21 -0.00039 -0.00115 -0.00508
F22 -0.00007 -0.00012 0.00207
F23 0.00037 -0.00087 0.00138
F24 -0.00372 0.00444 -0.00218
F25 -0.00069 -0.00163 -0.00005
F26 -0.00017 -0.00066 0.00205
F27 -0.00087 -0.00166 0.00230
F28 0.00012 0.00000 0.00090
F29 -0.00025 -0.00024 -0.00081
F30 0.00005 0.00018 0.00132
F31 -0.00040 -0.00020 0.00215
F32 0.00069 -0.00051 -0.00385
F33 -0.00297 -0.00655 -0.00704
F34 0.00007 -0.00012 0.00256
F35 0.00003 -0.00003 0.00110
F36 0.00075 -0.00049 -0.00207
K1 -0.00003 -0.00132 -0.00210
Zn1 -0.00183 0.00160 0.00481
Zn2 0.00008 -0.00044 -0.00326
Zn3 -0.01181 -0.02440 0.03385
Zn4 0.00005 -0.00041 -0.00307
Zn5 0.00029 -0.00284 0.00416
Zn6 -0.00002 0.00031 -0.00631
Zn7 0.00611 0.01331 0.02792
Zn8 0.00016 0.00057 -0.00321
Zn9 -0.00094 0.00200 0.00337
Zn10 0.00018 0.00061 -0.00469
Zn11 0.00088 0.00183 0.00331
Zn12 -0.00045 0.00020 -0.00387
Ag1 0.00006 0.00034 -0.00197
Ag2 -0.00180 0.00322 -0.00022
Ag3 0.00034 -0.00024 0.00114
Ag4 0.00162 0.00083 -0.00310
Ag5 0.00023 0.00033 0.00126
Ag6 0.00020 -0.00133 0.00156
Au1 -0.00018 0.00021 -0.00212
Au2 0.00109 -0.00068 -0.00140
Au3 0.00053 -0.00011 -0.00132
Tl1 0.00072 -0.00003 0.00206
Tl2 -0.00190 -0.00101 0.00342

F9 moved by 0.00059 0.00371 -0.01452; energy -178600.030060
F1 0.00320 -0.00520 -0.03342
F2 0.00010 0.00003 -0.00106
F3 -0.00095 -0.00170 -0.00110
F4 0.00012 0.00016 -0.00093
F5 -0.01010 0.01002 -0.00181
F6 0.00014 -0.00129 -0.00173
F7 -0.00038 0.00011 -0.00239
F8 0.00230 -0.00317 0.00655
F9 -0.01361 -0.01458 0.10083
F10 0.00005 -0.00048 -0.00212
F11 -0.00045 -0.00048 -0.00250
F12 0.01210 -0.00131 0.00160
F13 -0.00059 -0.00058 0.00088
F14 -0.00047 -0.00099 -0.00272
F15 -0.00224 -0.00055 -0.01177
F16 0.00089 -0.00085 -0.00075
F17 -0.00811 -0.00046 0.00027
F18 0.00058 0.00054 -0.00205
F19 0.00014 -0.00018 -0.00171
F20 0.00067 0.00039 0.00396
F21 0.00006 0.00126 0.00539
F22 0.00010 -0.00041 -0.00240
F23 -0.00005 0.00090 -0.00233
F24 0.00436 -0.00474 0.00230
F25 0.00064 0.00196 0.00002
F26 0.00015 0.00111 -0.00170
F27 -0.00023 0.00236 -0.00188
F28 0.00002 0.00028 -0.00059
F29 0.00052 0.00031 0.00102
F30 0.00018 0.00015 -0.00135
F31 0.00008 0.00003 -0.00225
F32 -0.00003 -0.00022 0.00316
F33 0.00243 0.00681 0.00607
F34 0.00020 0.00031 -0.00231
F35 -0.00002 -0.00015 -0.00109
F36 -0.00052 0.00056 0.00178
K1 -0.00044 0.00118 0.00210
Zn1 0.00128 -0.00124 -0.00538
Zn2 0.00035 0.00110 0.00345
Zn3 0.01390 0.02706 -0.03585
Zn4 -0.00027 0.00130 0.00349
Zn5 -0.00112 0.00279 -0.00481
Zn6 0.00044 0.00008 0.00660
Zn7 -0.00555 -0.01520 -0.02838
Zn8 0.00000 -0.00027 0.00488
Zn9 0.00045 -0.00197 -0.00380
Zn10 -0.00024 -0.00087 0.00392
Zn11 -0.00084 -0.00229 -0.00232
Zn12 0.00008 -0.00080 0.00291
Ag1 -0.00011 -0.00025 0.00099
Ag2 0.00254 -0.00180 0.00111
Ag3 -0.00044 -0.00022 -0.00152
Ag4 -0.00116 -0.00091 0.00317
Ag5 -0.00020 -0.00116 -0.00112
Ag6 -0.00009 0.00236 -0.00122
Au1 0.00045 -0.00014 0.00204
Au2 -0.00055 0.00034 0.00129
Au3 -0.00042 0.00002 0.00126
Tl1 -0.00009 0.00013 -0.00160
Tl2 0.00077 0.00081 -0.00313

F10 moved by 0.01500 -0.00001 0.00003; energy -178600.030392
F1 0.00019 -0.00051 -0.00074
F2 -0.00593 -0.00465 -0.00411
F3 0.00014 -0.00050 0.00016
F4 -0.00021 0.00012 0.00022
F5 0.00008 0.00004 -0.00007
F6 -0.00002 -0.00393 -0.00139
F7 0.00804 -0.00388 -0.00280
F8 0.00036 -0.00032 0.00016
F9 0.00002 0.00029 0.00035
F10 -0.05717 -0.02909 0.01647
F11 0.00036 0.00039 -0.00047
F12 0.00010 0.00001 -0.00012
F13 0.00178 0.00035 0.00007
F14 -0.00055 0.00042 0.00048
F15 0.00002 -0.00024 -0.00008
F16 -0.00312 0.00141 0.00215
F17 -0.00031 0.00065 0.00020
F18 0.00026 0.00026 -0.00004
F19 0.00336 -0.00108 -0.00132
F20 0.00032 0.00000 -0.00004
F21 -0.00010 -0.00002 0.00030
F22 0.00218 0.00660 -0.00103
F23 -0.00209 -0.00310 0.00181
F24 0.00014 -0.00019 -0.00006
F25 -0.00008 -0.00003 -0.00013
F26 -0.00023 0.00061 -0.00008
F27 -0.00001 0.00018 0.00037
F28 -0.00054 0.00069 -0.00003
F29 -0.00007 -0.00024 0.00044
F30 0.01508 -0.00063 -0.00338
F31 0.00002 -0.00071 -0.00012
F32 0.00014 -0.00040 -0.00041
F33 -0.00024 0.00007 -0.00050
F34 0.00154 0.00735 0.00257
F35 0.01413 0.00084 0.00721
F36 0.00014 0.00005 -0.00005
K1 0.00483 0.00263 -0.00418
Zn1 -0.00027 -0.00008 -0.00044
Zn2 -0.00541 0.00189 0.00153
Zn3 0.00029 0.00004 0.00060
Zn4 0.00885 0.00648 0.00241
Zn5 -0.00001 -0.00012 -0.00105
Zn6 -0.00011 0.00149 0.00029
Zn7 -0.00013 -0.00060 0.00029
Zn8 -0.00112 -0.00307 0.00054
Zn9 0.00004 0.00009 0.00001
Zn10 -0.00689 0.00275 -0.00264
Zn11 -0.00026 0.00009 0.00028
Zn12 0.01749 0.01879 -0.01804
Ag1 -0.00053 -0.00042 -0.00048
Ag2 0.00069 0.00059 0.00040
Ag3 -0.00010 -0.00029 -0.00031
Ag4 0.00197 0.00075 0.00052
Ag5 -0.00018 -0.00039 0.00043
Ag6 0.00014 0.00070 0.00020
Au1 -0.00191 0.00064 0.00133
Au2 0.00443 -0.00249 0.00283
Au3 0.00051 -0.00012 0.00021
Tl1 0.00055 0.00011 -0.00070
Tl2 -0.00060 -0.00027 -0.00001

F10 moved by -0.01500 0.00001 -0.00003; energy -178600.030395
F1 -0.00039 0.00008 0.00112
F2 0.00619 0.00465 0.00475
F3 -0.00117 -0.00018 -0.00016
F4 0.00053 -0.00038 -0.00022
F5 -0.00006 0.00008 -0.00003
F6 0.00000 0.00286 0.00117
F7 -0.00919 0.00440 0.00347
F8 0.00042 -0.00047 -0.00005
F9 -0.00006 0.00027 0.00060
F10 0.05707 0.02809 -0.01605
F11 -0.00051 -0.00053 -0.00043
F12 0.00043 -0.00032 -0.00026
F13 -0.00181 0.00042 -0.00006
F14 0.00014 -0.00038 -0.00089
F15 -0.00011 0.00014 -0.00016
F16 0.00295 -0.00147 -0.00177
F17 -0.00068 0.00018 -0.00039
F18 -0.00022 -0.00014 -0.00038
F19 -0.00358 0.00120 0.00157
F20 0.00041 -0.00013 -0.00012
F21 -0.00028 0.00006 0.00013
F22 -0.00211 -0.00712 0.00067
F23 0.00249 0.00315 -0.00277
F24 0.00059 -0.00019 0.00014
F25 0.00006 0.00039 0.00003
F26 0.00019 -0.00018 0.00045
F27 -0.00108 0.00056 0.00002
F28 0.00069 -0.00043 0.00033
F29 0.00034 0.00031 -0.00022
F30 -0.01457 0.00101 0.00322
F31 -0.00034 0.00053 -0.00001
F32 0.00052 -0.00032 -0.00025
F33 -0.00030 0.00019 -0.00048
F34 -0.00130 -0.00713 -0.00233
F35 -0.01433 -0.00113 -0.00742
F36 0.00010 0.00001 -0.00023
K1 -0.00553 -0.00296 0.00455
Zn1 -0.00027 0.00040 -0.00013
Zn2 0.00587 -0.00116 -0.00130
Zn3 0.00010 -0.00052 -0.00005
Zn4 -0.00891 -0.00556 -0.00193
Zn5 -0.00085 0.00007 0.00039
Zn6 0.00054 -0.00111 0.00008
Zn7 0.00109 -0.00018 -0.00025
Zn8 0.00128 0.00338 0.00115
Zn9 -0.00054 -0.00001 -0.00045
Zn10 0.00680 -0.00310 0.00193
Zn11 0.00030 -0.00053 0.00070
Zn12 -0.01782 -0.01858 0.01632
Ag1 0.00048 0.00053 -0.00048
Ag2 0.00007 0.00081 0.00046
Ag3 0.00012 -0.00010 -0.00020
Ag4 -0.00149 -0.00085 -0.00048
Ag5 0.00021 -0.00045 -0.00031
Ag6 -0.00002 0.00029 0.00008
Au1 0.00219 -0.00057 -0.00144
Au2 -0.00377 0.00207 -0.00279
Au3 -0.00041 0.00004 -0.00024
Tl1 0.00007 -0.00002 0.00114
Tl2 -0.00055 0.00006 0.00020

F10 moved by -0.00599 0.01375 0.00005; energy -178600.030335
F1 -0.00086 -0.00115 0.00160
F2 -0.00176 -0.01146 0.00442
F3 -0.00079 -0.00060 0.00095
F4 0.00182 -0.00011 0.00074
F5 -0.00001 0.00038 0.00010
F6 -0.01100 0.01039 0.00362
F7 -0.00961 0.00193 0.00247
F8 0.00049 -0.00035 0.00027
F9 -0.00006 0.00031 0.00079
F10 -0.00345 -0.07204 0.00219
F11 -0.00074 0.00195 -0.00024
F12 0.00039 -0.00036 0.00007
F13 -0.00071 0.00101 -0.00107
F14 0.00029 0.00074 0.00071
F15 -0.00044 0.00131 -0.00032
F16 0.00299 -0.00333 -0.00085
F17 -0.00053 -0.00004 -0.00027
F18 -0.00064 0.00192 -0.00034
F19 -0.00174 0.00070 0.00033
F20 0.00033 -0.00007 -0.00018
F21 -0.00019 -0.00010 0.00003
F22 0.00621 0.01060 -0.00271
F23 -0.00904 0.01112 -0.00878
F24 0.00040 -0.00040 -0.00002
F25 -0.00027 0.00090 0.00057
F26 0.00053 0.00038 -0.00100
F27 -0.00109 -0.00008 -0.00068
F28 0.00023 0.00035 -0.00014
F29 0.00027 0.00013 -0.00012
F30 0.00166 -0.00365 -0.00003
F31 -0.00189 0.00262 -0.00031
F32 0.00038 -0.00043 -0.00013
F33 -0.00029 0.00026 -0.00018
F34 0.00578 0.01080 0.00094
F35 0.00428 -0.00493 0.00022
F36 0.00012 0.00035 0.00003
K1 0.00058 0.00232 -0.00011
Zn1 -0.00048 0.00021 -0.00118
Zn2 0.00334 0.00189 -0.00118
Zn3 0.00042 -0.00061 -0.00076
Zn4 0.00276 0.02615 0.01430
Zn5 -0.00072 0.00042 0.00004
Zn6 0.00247 -0.00802 0.00014
Zn7 0.00095 0.00047 0.00015
Zn8 -0.00200 -0.00600 0.00127
Zn9 -0.00034 -0.00021 -0.00012
Zn10 0.00483 0.00184 0.00216
Zn11 -0.00002 -0.00102 0.00059
Zn12 0.00939 0.02342 -0.01418
Ag1 -0.00056 -0.00247 -0.00060
Ag2 0.00018 0.00103 0.00167
Ag3 0.00005 -0.00050 -0.00013
Ag4 -0.00008 0.00145 -0.00073
Ag5 0.00016 0.00006 0.00013
Ag6 0.00014 0.00031 -0.00063
Au1 0.00133 -0.00023 -0.00179
Au2 -0.00411 0.00123 -0.00124
Au3 0.00115 -0.00067 -0.00009
Tl1 0.00012 0.00046 -0.00031
Tl2 -0.00061 -0.00059 -0.00012

F10 moved by 0.00599 -0.01375 -0.00005; energy -178600.030337
F1 0.00065 0.00069 -0.00120
F2 0.00207 0.01156 -0.00376
F3 -0.00022 -0.00007 -0.00094
F4 -0.00147 -0.00014 -0.00072
F5 0.00003 -0.00026 -0.00019
F6 0.01130 -0.01169 -0.00396
F7 0.00849 -0.00152 -0.00189
F8 0.00028 -0.00044 -0.00015
F9 0.00002 0.00026 0.00016
F10 0.00330 0.07226 0.00012
F11 0.00061 -0.00208 -0.00067
F12 0.00014 0.00005 -0.00045
F13 0.00069 -0.00023 0.00105
F14 -0.00071 -0.00066 -0.00111
F15 0.00034 -0.00141 0.00004
F16 -0.00313 0.00322 0.00123
F17 -0.00047 0.00087 0.00008
F18 0.00067 -0.00184 -0.00009
F19 0.00152 -0.00055 -0.00007
F20 0.00040 -0.00006 0.00002
F21 -0.00019 0.00013 0.00040
F22 -0.00627 -0.01123 0.00240
F23 0.00922 -0.01084 0.00759
F24 0.00032 0.00002 0.00010
F25 0.00025 -0.00054 -0.00067
F26 -0.00055 0.00003 0.00135
F27 -0.00001 0.00080 0.00109
F28 -0.00010 -0.00007 0.00043
F29 0.00000 -0.00006 0.00033
F30 -0.00153 0.00402 0.00000
F31 0.00155 -0.00276 0.00020
F32 0.00028 -0.00029 -0.00053
F33 -0.00025 0.00000 -0.00080
F34 -0.00542 -0.01053 -0.00073
F35 -0.00418 0.00477 -0.00017
F36 0.00012 -0.00028 -0.00030
K1 -0.00102 -0.00243 0.00008
Zn1 -0.00005 0.00011 0.00061
Zn2 -0.00297 -0.00129 0.00140
Zn3 -0.00003 0.00013 0.00131
Zn4 -0.00374 -0.02670 -0.01548
Zn5 -0.00014 -0.00046 -0.00069
Zn6 -0.00204 0.00842 0.00024
Zn7 0.00001 -0.00123 -0.00009
Zn8 0.00216 0.00631 0.00045
Zn9 -0.00016 0.00028 -0.00033
Zn10 -0.00485 -0.00204 -0.00290
Zn11 0.00006 0.00057 0.00041
Zn12 -0.00900 -0.02358 0.01244
Ag1 0.00051 0.00255 -0.00038
Ag2 0.00058 0.00038 -0.00080
Ag3 -0.00003 0.00011 -0.00037
Ag4 0.00054 -0.00133 0.00099
Ag5 -0.00013 -0.00089 -0.00001
Ag6 -0.00002 0.00068 0.00091
Au1 -0.00108 0.00031 0.00171
Au2 0.00473 -0.00157 0.00123
Au3 -0.00103 0.00057 0.00003
Tl1 0.00050 -0.00038 0.00072
Tl2 -0.00055 0.00037 0.00032

F10 moved by -0.00059 -0.00371 0.01452; energy -178600.029955
F1 -0.00116 0.00038 0.00291
F2 -0.00128 0.00473 0.03254
F3 -0.00101 0.00047 0.00050
F4 0.00075 0.00061 0.00127
F5 -0.00007 0.00027 0.00111
F6 -0.00342 0.00332 -0.00203
F7 -0.00369 0.00111 -0.00414
F8 0.00050 0.00003 0.00196
F9 0.00002 0.00052 0.00265
F10 0.02437 0.03085 -0.11001
F11 -0.00051 -0.00034 -0.00132
F12 0.00022 0.00048 0.00167
F13 -0.00007 -0.00096 0.00312
F14 0.00030 0.00092 -0.00104
F15 0.00012 -0.00052 0.00073
F16 0.00051 -0.00044 0.00756
F17 -0.00019 0.00091 0.00149
F18 0.00074 -0.00054 -0.00172
F19 0.00200 -0.00125 -0.00410
F20 0.00023 -0.00041 0.00221
F21 -0.00030 -0.00037 0.00261
F22 0.00005 -0.00143 -0.00444
F23 0.01051 -0.01121 0.00268
F24 0.00019 -0.00075 0.00179
F25 -0.00013 0.00043 0.00127
F26 -0.00067 -0.00119 -0.00029
F27 -0.00021 0.00009 0.00138
F28 -0.00003 -0.00057 0.00130
F29 -0.00001 -0.00076 0.00168
F30 -0.01051 0.00153 -0.00109
F31 0.00027 0.00016 -0.00344
F32 0.00046 -0.00044 0.00264
F33 -0.00020 0.00029 0.00172
F34 -0.00099 -0.00605 -0.00716
F35 0.00776 0.00127 0.00015
F36 0.00019 -0.00001 0.00158
K1 -0.00694 -0.00371 0.00846
Zn1 -0.00054 -0.00056 -0.00365
Zn2 0.00085 -0.00258 0.00484
Zn3 0.00042 -0.00118 -0.00327
Zn4 0.00348 0.01550 0.02775
Zn5 -0.00065 0.00035 -0.00640
Zn6 -0.00040 0.00236 0.00364
Zn7 0.00064 -0.00041 -0.00416
Zn8 0.00065 0.00187 0.00373
Zn9 -0.00017 0.00074 -0.00412
Zn10 -0.00164 0.00125 0.00416
Zn11 -0.00002 0.00067 -0.00318
Zn12 -0.02257 -0.03353 0.04145
Ag1 -0.00026 0.00074 0.00079
Ag2 -0.00004 0.00187 -0.00230
Ag3 -0.00010 0.00006 -0.00152
Ag4 0.00017 -0.00246 0.00143
Ag5 0.00091 0.00019 -0.00224
Ag6 0.00029 -0.00086 -0.00188
Au1 0.00055 -0.00025 0.00065
Au2 0.00199 -0.00081 0.00149
Au3 -0.00050 0.00028 0.00086
Tl1 -0.00060 -0.00050 -0.00265
Tl2 -0.00024 -0.00019 -0.00162

F10 moved by 0.00059 0.00371 -0.01452; energy -178600.029932
F1 0.00094 -0.00082 -0.00252
F2 0.00168 -0.00494 -0.03311
F3 0.00001 -0.00115 -0.00045
F4 -0.00040 -0.00086 -0.00127
F5 0.00009 -0.00015 -0.00122
F6 0.00339 -0.00430 0.00187
F7 0.00282 -0.00076 0.00463
F8 0.00027 -0.00082 -0.00184
F9 -0.00006 0.00005 -0.00170
F10 -0.02627 -0.03352 0.11344
F11 0.00037 0.00021 0.00043
F12 0.00031 -0.00077 -0.00204
F13 0.00002 0.00172 -0.00311
F14 -0.00073 -0.00087 0.00067
F15 -0.00021 0.00042 -0.00096
F16 -0.00060 0.00033 -0.00697
F17 -0.00080 -0.00007 -0.00168
F18 -0.00072 0.00065 0.00130
F19 -0.00223 0.00138 0.00434
F20 0.00049 0.00029 -0.00237
F21 -0.00008 0.00040 -0.00218
F22 0.00004 0.00099 0.00402
F23 -0.01036 0.01145 -0.00368
F24 0.00053 0.00036 -0.00170
F25 0.00012 -0.00006 -0.00138
F26 0.00064 0.00159 0.00073
F27 -0.00088 0.00064 -0.00094
F28 0.00018 0.00083 -0.00101
F29 0.00028 0.00082 -0.00147
F30 0.01081 -0.00121 0.00108
F31 -0.00059 -0.00033 0.00331
F32 0.00020 -0.00028 -0.00332
F33 -0.00034 -0.00004 -0.00270
F34 0.00127 0.00623 0.00739
F35 -0.00770 -0.00147 -0.00008
F36 0.00004 0.00007 -0.00185
K1 0.00591 0.00328 -0.00791
Zn1 0.00000 0.00087 0.00309
Zn2 -0.00041 0.00324 -0.00464
Zn3 -0.00003 0.00069 0.00382
Zn4 -0.00399 -0.01567 -0.02777
Zn5 -0.00021 -0.00040 0.00570
Zn6 0.00084 -0.00202 -0.00328
Zn7 0.00034 -0.00037 0.00420
Zn8 -0.00050 -0.00158 -0.00207
Zn9 -0.00033 -0.00065 0.00369
Zn10 0.00156 -0.00148 -0.00494
Zn11 0.00006 -0.00111 0.00418
Zn12 0.02466 0.03649 -0.04518
Ag1 0.00020 -0.00064 -0.00173
Ag2 0.00082 -0.00049 0.00316
Ag3 0.00012 -0.00045 0.00101
Ag4 0.00030 0.00245 -0.00127
Ag5 -0.00090 -0.00103 0.00236
Ag6 -0.00017 0.00188 0.00217
Au1 -0.00031 0.00034 -0.00070
Au2 -0.00137 0.00045 -0.00156
Au3 0.00059 -0.00036 -0.00088
Tl1 0.00125 0.00059 0.00307
Tl2 -0.00091 -0.00003 0.00180

F11 moved by 0.01500 -0.00001 0.00003; energy -178600.029800
F1 -0.00004 -0.00011 0.00024
F2 0.00046 -0.00053 0.00069
F3 -0.00077 -0.00499 0.00686
F4 0.00047 -0.00032 0.00007
F5 0.00012 0.00007 -0.00007
F6 0.02452 -0.01574 -0.00351
F7 -0.00029 0.00048 0.00022
F8 0.00039 -0.00055 -0.00001
F9 -0.00064 0.00009 0.00080
F10 0.00036 -0.00075 -0.00051
F11 -0.13606 0.01699 -0.00222
F12 0.00034 -0.00014 -0.00062
F13 -0.00020 0.00045 -0.00004
F14 0.01555 0.00882 -0.00934
F15 0.00814 0.00400 0.01719
F16 0.00027 -0.00029 -0.00003
F17 -0.00042 0.00034 -0.00018
F18 0.00390 -0.00020 -0.00019
F19 -0.00213 -0.00097 -0.00399
F20 0.00034 -0.00007 -0.00048
F21 -0.00021 0.00018 0.00024
F22 0.01331 0.00947 0.01167
F23 -0.00106 0.00931 0.00005
F24 0.00030 -0.00020 0.00004
F25 -0.00016 0.00021 -0.00030
F26 -0.00008 -0.01199 -0.00697
F27 -0.00004 0.00099 0.00021
F28 0.00049 0.00002 0.00058
F29 0.00019 -0.00001 -0.00001
F30 0.00054 -0.00154 0.00006
F31 0.00335 0.00279 -0.01557
F32 0.00041 -0.00050 -0.00029
F33 -0.00050 0.00038 -0.00049
F34 -0.00238 -0.01065 0.00842
F35 -0.00109 0.00368 -0.00002
F36 0.00010 0.00006 -0.00018
K1 -0.00005 -0.00078 -0.00067
Zn1 -0.00046 0.00014 -0.00031
Zn2 0.01306 -0.01155 -0.00182
Zn3 0.00041 -0.00036 0.00045
Zn4 -0.01046 -0.00313 -0.00047
Zn5 -0.00052 0.00014 0.00007
Zn6 0.03855 0.01424 -0.00346
Zn7 0.00051 -0.00042 -0.00004
Zn8 0.02951 -0.01052 0.00442
Zn9 -0.00039 0.00007 -0.00027
Zn10 -0.00186 -0.00180 -0.00022
Zn11 0.00015 -0.00023 0.00060
Zn12 0.00306 0.00373 -0.00039
Ag1 0.00212 -0.00014 -0.00206
Ag2 0.00179 -0.00013 -0.00031
Ag3 -0.00216 -0.00020 -0.00018
Ag4 0.00141 -0.00041 -0.00006
Ag5 -0.00042 0.00078 0.00012
Ag6 -0.00173 0.00118 -0.00078
Au1 -0.00040 0.00034 -0.00023
Au2 -0.00031 0.00019 0.00065
Au3 -0.00310 0.00136 0.00123
Tl1 0.00090 -0.00095 0.00078
Tl2 0.00293 -0.00034 0.00059

F11 moved by -0.01500 0.00001 -0.00003; energy -178600.029798
F1 -0.00017 -0.00033 0.00014
F2 -0.00013 0.00057 -0.00028
F3 -0.00015 0.00426 -0.00671
F4 -0.00013 0.00006 -0.00007
F5 -0.00009 0.00005 -0.00003
F6 -0.02503 0.01521 0.00345
F7 -0.00063 -0.00011 0.00033
F8 0.00035 -0.00024 0.00011
F9 0.00062 0.00048 0.00014
F10 -0.00052 0.00034 0.00064
F11 0.13673 -0.01341 0.00013
F12 0.00019 -0.00016 0.00026
F13 0.00016 0.00033 0.00003
F14 -0.01557 -0.00857 0.00864
F15 -0.00836 -0.00421 -0.01778
F16 -0.00040 0.00019 0.00039
F17 -0.00057 0.00049 -0.00003
F18 -0.00385 0.00034 -0.00024
F19 0.00193 0.00105 0.00409
F20 0.00037 -0.00003 0.00032
F21 -0.00017 -0.00015 0.00017
F22 -0.01302 -0.00978 -0.01165
F23 0.00139 -0.00934 -0.00101
F24 0.00042 -0.00018 0.00004
F25 0.00014 0.00015 0.00022
F26 0.00002 0.01225 0.00721
F27 -0.00106 -0.00028 0.00021
F28 -0.00035 0.00025 -0.00028
F29 0.00008 0.00009 0.00022
F30 -0.00029 0.00185 -0.00009
F31 -0.00366 -0.00301 0.01567
F32 0.00025 -0.00022 -0.00038
F33 -0.00004 -0.00014 -0.00048
F34 0.00257 0.01075 -0.00809
F35 0.00097 -0.00388 0.00003
F36 0.00013 0.00000 -0.00011
K1 -0.00041 0.00062 0.00068
Zn1 -0.00007 0.00018 -0.00025
Zn2 -0.01260 0.01262 0.00208
Zn3 -0.00003 -0.00011 0.00010
Zn4 0.01029 0.00391 0.00089
Zn5 -0.00034 -0.00019 -0.00072
Zn6 -0.04278 -0.01627 0.00435
Zn7 0.00046 -0.00036 0.00010
Zn8 -0.02552 0.00887 -0.00219
Zn9 -0.00011 0.00000 -0.00017
Zn10 0.00180 0.00156 -0.00054
Zn11 -0.00010 -0.00021 0.00040
Zn12 -0.00343 -0.00434 -0.00058
Ag1 -0.00215 0.00022 0.00111
Ag2 -0.00103 0.00153 0.00118
Ag3 0.00219 -0.00018 -0.00030
Ag4 -0.00094 0.00034 0.00012
Ag5 0.00043 -0.00160 0.00001
Ag6 0.00181 -0.00020 0.00110
Au1 0.00065 -0.00026 0.00015
Au2 0.00081 -0.00052 -0.00073
Au3 0.00321 -0.00145 -0.00128
Tl1 -0.00024 0.00103 -0.00035
Tl2 -0.00404 0.00009 -0.00041

F11 moved by -0.00599 0.01375 0.00005; energy -178600.029880
F1 -0.00011 -0.00001 0.00016
F2 0.00011 0.00228 -0.00002
F3 -0.00606 0.00990 -0.02004
F4 -0.00027 0.00009 -0.00032
F5 -0.00005 -0.00012 -0.00013
F6 -0.02369 0.00170 0.00251
F7 -0.00015 0.00094 0.00038
F8 0.00020 -0.00084 0.00032
F9 0.00026 0.00026 0.00073
F10 0.00017 0.00220 0.00061
F11 0.06786 -0.10816 -0.00189
F12 0.00018 -0.00006 0.00032
F13 0.00020 0.00023 0.00057
F14 -0.00644 -0.00761 0.00341
F15 0.00068 -0.00273 -0.00014
F16 -0.00035 0.00028 0.00027
F17 -0.00055 0.00064 0.00008
F18 -0.00177 0.00002 -0.00038
F19 -0.00203 0.00454 0.01800
F20 0.00061 -0.00030 0.00044
F21 -0.00013 0.00035 0.00029
F22 -0.00439 -0.00836 -0.00455
F23 0.00390 0.00647 -0.00007
F24 0.00041 -0.00001 0.00013
F25 0.00009 -0.00006 -0.00045
F26 -0.00382 0.01492 0.00929
F27 -0.00022 0.00154 0.00021
F28 -0.00024 0.00005 0.00020
F29 0.00007 0.00005 0.00019
F30 -0.00154 0.00384 0.00000
F31 0.00214 -0.00210 -0.00194
F32 0.00019 0.00014 -0.00076
F33 0.00005 -0.00050 -0.00110
F34 -0.00135 0.01342 -0.01144
F35 0.00916 0.00848 -0.00041
F36 0.00015 -0.00020 -0.00039
K1 -0.00093 -0.00011 -0.00049
Zn1 -0.00005 0.00036 -0.00020
Zn2 -0.01443 0.04790 0.00609
Zn3 -0.00005 0.00011 0.00033
Zn4 0.00312 0.00176 0.00053
Zn5 -0.00032 -0.00041 -0.00096
Zn6 -0.00324 0.00946 0.00048
Zn7 0.00038 -0.00081 -0.00032
Zn8 -0.01866 0.01563 -0.00150
Zn9 -0.00020 0.00007 0.00006
Zn10 -0.00131 -0.00593 -0.00032
Zn11 0.00002 0.00001 0.00061
Zn12 0.00022 -0.00975 -0.00021
Ag1 -0.00095 0.00228 0.00092
Ag2 -0.00026 -0.00009 -0.00094
Ag3 0.00078 -0.00026 -0.00112
Ag4 -0.00065 -0.00081 0.00126
Ag5 0.00075 -0.00325 0.00043
Ag6 0.00198 0.00158 0.00149
Au1 0.00077 -0.00034 0.00035
Au2 0.00355 -0.00172 -0.00221
Au3 -0.00027 0.00038 0.00025
Tl1 -0.00134 -0.00008 0.00183
Tl2 -0.00216 0.00272 -0.00044

F11 moved by 0.00599 -0.01375 -0.00005; energy -178600.029902
F1 -0.00009 -0.00044 0.00023
F2 0.00021 -0.00226 0.00044
F3 0.00492 -0.01035 0.01958
F4 0.00060 -0.00035 0.00033
F5 0.00007 0.00023 0.00002
F6 0.02321 -0.00285 -0.00264
F7 -0.00075 -0.00056 0.00018
F8 0.00056 0.00004 -0.00021
F9 -0.00029 0.00031 0.00023
F10 -0.00033 -0.00263 -0.00048
F11 -0.06894 0.10308 -0.00020
F12 0.00034 -0.00024 -0.00068
F13 -0.00023 0.00055 -0.00058
F14 0.00599 0.00768 -0.00384
F15 -0.00067 0.00266 0.00008
F16 0.00022 -0.00038 0.00009
F17 -0.00044 0.00020 -0.00028
F18 0.00178 0.00012 -0.00004
F19 0.00178 -0.00435 -0.01739
F20 0.00011 0.00020 -0.00061
F21 -0.00025 -0.00031 0.00013
F22 0.00435 0.00784 0.00421
F23 -0.00369 -0.00640 -0.00088
F24 0.00032 -0.00037 -0.00005
F25 -0.00010 0.00043 0.00035
F26 0.00396 -0.01486 -0.00918
F27 -0.00086 -0.00079 0.00019
F28 0.00038 0.00022 0.00009
F29 0.00020 0.00002 0.00002
F30 0.00181 -0.00360 -0.00003
F31 -0.00240 0.00196 0.00164
F32 0.00046 -0.00086 0.00007
F33 -0.00059 0.00074 0.00011
F34 0.00168 -0.01351 0.01199
F35 -0.00896 -0.00851 0.00041
F36 0.00009 0.00027 0.00011
K1 0.00045 -0.00004 0.00050
Zn1 -0.00048 -0.00003 -0.00036
Zn2 0.01317 -0.04138 -0.00505
Zn3 0.00043 -0.00058 0.00023
Zn4 -0.00332 -0.00084 -0.00010
Zn5 -0.00053 0.00035 0.00031
Zn6 0.00385 -0.00892 -0.00013
Zn7 0.00059 0.00003 0.00037
Zn8 0.02143 -0.01615 0.00353
Zn9 -0.00030 0.00001 -0.00048
Zn10 0.00124 0.00560 -0.00044
Zn11 0.00002 -0.00045 0.00040
Zn12 -0.00055 0.00919 -0.00076
Ag1 0.00091 -0.00219 -0.00187
Ag2 0.00106 0.00146 0.00182
Ag3 -0.00078 -0.00014 0.00062
Ag4 0.00115 0.00073 -0.00120
Ag5 -0.00073 0.00239 -0.00027
Ag6 -0.00185 -0.00054 -0.00119
Au1 -0.00053 0.00043 -0.00044
Au2 -0.00298 0.00136 0.00210
Au3 0.00034 -0.00044 -0.00027
Tl1 0.00195 0.00017 -0.00138
Tl2 0.00104 -0.00294 0.00063

F11 moved by -0.00059 -0.00371 0.01452; energy -178600.030462
F1 -0.00011 -0.00030 0.00193
F2 0.00024 -0.00030 -0.00166
F3 0.00326 -0.00820 0.00660
F4 -0.00005 -0.00025 0.00190
F5 0.00006 -0.00016 0.00108
F6 -0.00156 0.00290 -0.00335
F7 -0.00036 -0.00023 -0.00048
F8 -0.00099 -0.00099 0.00121
F9 0.00138 0.00079 0.00259
F10 -0.00023 -0.00057 -0.00083
F11 0.00051 0.02509 -0.04251
F12 -0.00031 -0.00014 0.00332
F13 0.00001 0.00076 0.00177
F14 -0.00452 -0.00049 -0.00196
F15 0.00387 0.00224 -0.00010
F16 -0.00048 0.00008 0.00169
F17 -0.00068 0.00054 0.00100
F18 0.00002 -0.00026 -0.00159
F19 -0.00218 0.00565 0.00522
F20 -0.00100 0.00221 0.00114
F21 -0.00024 0.00005 0.00134
F22 0.00620 0.00361 0.00094
F23 -0.00070 -0.00367 -0.00294
F24 0.00047 0.00012 0.00104
F25 -0.00023 -0.00005 0.00236
F26 -0.00067 0.00142 -0.00312
F27 -0.00074 0.00014 -0.00153
F28 0.00005 0.00042 0.00160
F29 0.00009 0.00021 0.00123
F30 0.00056 -0.00035 -0.00139
F31 -0.00766 -0.00271 0.01140
F32 0.00035 -0.00038 0.00078
F33 -0.00011 -0.00096 0.00160
F34 0.00305 -0.00923 0.00370
F35 -0.00165 -0.00203 -0.00198
F36 0.00008 -0.00018 0.00095
K1 -0.00048 -0.00060 -0.00073
Zn1 0.00042 0.00072 -0.00362
Zn2 0.00101 -0.00660 0.00644
Zn3 -0.00051 0.00053 -0.00336
Zn4 0.00068 -0.00044 0.00472
Zn5 -0.00009 -0.00091 -0.00360
Zn6 -0.00713 -0.00521 0.00790
Zn7 0.00027 -0.00102 -0.00259
Zn8 0.00488 -0.00396 0.00818
Zn9 -0.00028 -0.00004 -0.00302
Zn10 0.00061 0.00148 0.00247
Zn11 0.00022 0.00001 -0.00239
Zn12 -0.00073 0.00225 0.00374
Ag1 -0.00108 0.00012 -0.00427
Ag2 0.00017 -0.00012 0.00149
Ag3 0.00021 -0.00071 0.00001
Ag4 0.00040 0.00114 -0.00157
Ag5 -0.00012 0.00034 0.00003
Ag6 -0.00096 0.00078 -0.00012
Au1 0.00003 0.00013 -0.00069
Au2 0.00206 -0.00077 -0.00141
Au3 0.00243 -0.00148 -0.00210
Tl1 0.00123 0.00127 -0.00018
Tl2 0.00102 -0.00172 0.00170

F11 moved by 0.00059 0.00371 -0.01452; energy -178600.030473
F1 -0.00010 -0.00015 -0.00157
F2 0.00009 0.00031 0.00211
F3 -0.00438 0.00773 -0.00663
F4 0.00039 -0.00001 -0.00191
F5 -0.00004 0.00029 -0.00119
F6 0.00179 -0.00402 0.00312
F7 -0.00054 0.00060 0.00102
F8 0.00179 0.00022 -0.00109
F9 -0.00145 -0.00024 -0.00166
F10 0.00007 0.00013 0.00094
F11 -0.00055 -0.02503 0.04216
F12 0.00086 -0.00017 -0.00377
F13 -0.00004 0.00002 -0.00179
F14 0.00414 0.00049 0.00162
F15 -0.00402 -0.00238 -0.00005
F16 0.00035 -0.00019 -0.00135
F17 -0.00031 0.00029 -0.00121
F18 0.00001 0.00037 0.00117
F19 0.00190 -0.00537 -0.00496
F20 0.00176 -0.00238 -0.00130
F21 -0.00014 -0.00002 -0.00092
F22 -0.00613 -0.00413 -0.00133
F23 0.00100 0.00378 0.00198
F24 0.00025 -0.00051 -0.00096
F25 0.00022 0.00042 -0.00246
F26 0.00065 -0.00090 0.00354
F27 -0.00035 0.00059 0.00197
F28 0.00010 -0.00015 -0.00132
F29 0.00018 -0.00014 -0.00102
F30 -0.00033 0.00067 0.00136
F31 0.00710 0.00245 -0.01132
F32 0.00031 -0.00035 -0.00145
F33 -0.00044 0.00124 -0.00260
F34 -0.00267 0.00926 -0.00343
F35 0.00161 0.00180 0.00201
F36 0.00016 0.00025 -0.00124
K1 0.00000 0.00045 0.00076
Zn1 -0.00097 -0.00041 0.00308
Zn2 -0.00050 0.00695 -0.00622
Zn3 0.00092 -0.00101 0.00396
Zn4 -0.00092 0.00136 -0.00430
Zn5 -0.00078 0.00089 0.00298
Zn6 0.00762 0.00566 -0.00776
Zn7 0.00071 0.00025 0.00267
Zn8 -0.00486 0.00435 -0.00668
Zn9 -0.00022 0.00012 0.00260
Zn10 -0.00068 -0.00174 -0.00323
Zn11 -0.00018 -0.00046 0.00341
Zn12 0.00037 -0.00286 -0.00469
Ag1 0.00101 -0.00004 0.00331
Ag2 0.00061 0.00152 -0.00065
Ag3 -0.00020 0.00032 -0.00053
Ag4 0.00007 -0.00120 0.00166
Ag5 0.00014 -0.00118 0.00008
Ag6 0.00109 0.00022 0.00038
Au1 0.00021 -0.00004 0.00063
Au2 -0.00153 0.00044 0.00133
Au3 -0.00231 0.00137 0.00206
Tl1 -0.00060 -0.00120 0.00059
Tl2 -0.00217 0.00149 -0.00188

F12 moved by 0.01500 -0.00001 0.00003; energy -178600.029797
F1 0.01274 0.00908 0.01122
F2 0.00018 0.00009 0.00026
F3 -0.00072 -0.00055 -0.00041
F4 0.00372 0.00275 -0.01582
F5 0.00394 -0.00023 -0.00007
F6 0.00014 -0.00063 -0.00017
F7 -0.00008 0.00009 0.00073
F8 0.01080 0.00253 0.01813
F9 0.01547 0.00866 -0.00877
F10 -0.00025 -0.00015 0.00003
F11 0.00000 -0.00012 -0.00107
F12 -0.13713 0.01289 0.00044
F13 0.00040 -0.00018 -0.00059
F14 -0.00077 -0.00012 0.00019
F15 0.00024 -0.00029 -0.00023
F16 -0.00218 -0.00103 -0.00365
F17 0.02473 -0.01540 -0.00325
F18 0.00013 0.00008 -0.00023
F19 0.00020 -0.00017 -0.00009
F20 -0.00117 -0.00360 0.00564
F21 0.00014 -0.00065 0.00074
F22 0.00007 -0.00018 -0.00011
F23 0.00014 0.00011 -0.00047
F24 -0.00047 0.00358 0.00007
F25 -0.00253 -0.01039 0.00815
F26 -0.00026 0.00062 0.00010
F27 -0.00056 0.00067 0.00029
F28 0.00025 0.00043 0.00007
F29 0.00048 -0.00165 0.00024
F30 0.00015 0.00013 -0.00013
F31 0.00013 -0.00026 0.00000
F32 0.00052 -0.00008 -0.00027
F33 -0.00005 -0.01186 -0.00743
F34 -0.00001 0.00014 -0.00017
F35 -0.00007 -0.00010 0.00010
F36 -0.00089 0.00977 0.00043
K1 -0.00006 -0.00077 -0.00067
Zn1 0.04272 0.01641 -0.00503
Zn2 0.00015 0.00058 0.00050
Zn3 0.02590 -0.00900 0.00349
Zn4 -0.00011 0.00043 0.00013
Zn5 0.01197 -0.01167 -0.00196
Zn6 -0.00005 0.00014 0.00024
Zn7 -0.00989 -0.00382 -0.00069
Zn8 0.00039 0.00005 0.00106
Zn9 -0.00212 -0.00167 -0.00015
Zn10 -0.00016 -0.00014 -0.00047
Zn11 0.00335 0.00381 0.00052
Zn12 -0.00009 -0.00036 -0.00036
Ag1 0.00115 -0.00032 -0.00057
Ag2 0.00081 0.00023 0.00067
Ag3 -0.00171 0.00089 -0.00134
Ag4 0.00234 -0.00024 -0.00148
Ag5 -0.00036 0.00055 0.00018
Ag6 -0.00232 0.00031 0.00024
Au1 -0.00306 0.00146 0.00119
Au2 -0.00025 0.00018 0.00064
Au3 -0.00046 0.00025 -0.00019
Tl1 0.00180 -0.00091 -0.00084
Tl2 0.00267 -0.00035 0.00102

F12 moved by -0.01500 0.00001 -0.00003; energy -178600.029793
F1 -0.01321 -0.00974 -0.01118
F2 0.00015 -0.00006 0.00016
F3 -0.00028 -0.00014 0.00043
F4 -0.00340 -0.00296 0.01560
F5 -0.00394 0.00031 -0.00003
F6 -0.00007 -0.00043 -0.00003
F7 -0.00082 0.00028 -0.00019
F8 -0.00985 -0.00324 -0.01765
F9 -0.01592 -0.00832 0.01002
F10 0.00009 -0.00028 0.00010
F11 -0.00015 -0.00002 0.00014
F12 0.13676 -0.01691 0.00038
F13 -0.00043 0.00093 0.00057
F14 0.00034 0.00015 -0.00059
F15 -0.00029 0.00018 0.00000
F16 0.00199 0.00100 0.00419
F17 -0.02514 0.01570 0.00292
F18 -0.00009 0.00002 -0.00019
F19 -0.00046 0.00032 0.00036
F20 0.00182 0.00354 -0.00595
F21 -0.00052 0.00066 -0.00030
F22 -0.00004 -0.00036 -0.00022
F23 0.00017 -0.00005 -0.00049
F24 0.00133 -0.00393 0.00000
F25 0.00260 0.01085 -0.00834
F26 0.00024 -0.00016 0.00024
F27 -0.00054 0.00006 0.00013
F28 -0.00010 -0.00016 0.00022
F29 -0.00024 0.00175 -0.00002
F30 0.00008 0.00021 0.00010
F31 -0.00046 0.00009 -0.00012
F32 0.00014 -0.00062 -0.00040
F33 -0.00044 0.01230 0.00656
F34 0.00028 0.00006 0.00041
F35 0.00008 -0.00008 -0.00009
F36 0.00110 -0.00961 -0.00070
K1 -0.00043 0.00063 0.00069
Zn1 -0.03857 -0.01370 0.00387
Zn2 0.00027 0.00010 -0.00029
Zn3 -0.02932 0.01046 -0.00349
Zn4 -0.00011 0.00046 0.00030
Zn5 -0.01288 0.01129 0.00127
Zn6 0.00047 0.00024 0.00013
Zn7 0.01080 0.00316 0.00075
Zn8 -0.00022 0.00026 0.00063
Zn9 0.00161 0.00171 -0.00028
Zn10 0.00009 -0.00014 -0.00028
Zn11 -0.00330 -0.00425 0.00049
Zn12 -0.00027 -0.00025 -0.00059
Ag1 -0.00121 0.00042 -0.00039
Ag2 -0.00006 0.00116 0.00020
Ag3 0.00176 -0.00125 0.00081
Ag4 -0.00189 0.00019 0.00154
Ag5 0.00040 -0.00141 -0.00006
Ag6 0.00242 0.00067 0.00002
Au1 0.00331 -0.00138 -0.00125
Au2 0.00084 -0.00054 -0.00075
Au3 0.00057 -0.00034 0.00016
Tl1 -0.00116 0.00100 0.00127
Tl2 -0.00386 0.00016 -0.00080

F12 moved by -0.00599 0.01375 0.00005; energy -178600.029895
F1 -0.00465 -0.00830 -0.00410
F2 0.00036 0.00032 0.00031
F3 -0.00018 -0.00068 0.00043
F4 0.00235 -0.00217 -0.00154
F5 -0.00178 0.00004 -0.00018
F6 -0.00001 -0.00030 0.00005
F7 -0.00078 0.00010 0.00035
F8 0.00020 -0.00329 -0.00074
F9 -0.00601 -0.00736 0.00424
F10 0.00014 -0.00038 0.00064
F11 -0.00009 0.00005 -0.00017
F12 0.06911 -0.10367 0.00012
F13 0.00027 0.00288 0.00058
F14 -0.00009 -0.00008 -0.00008
F15 -0.00026 -0.00023 0.00007
F16 -0.00207 0.00441 0.01790
F17 -0.02484 0.00306 0.00250
F18 -0.00006 -0.00008 -0.00027
F19 -0.00042 0.00040 0.00021
F20 -0.00237 0.00937 -0.01924
F21 -0.00012 0.00223 -0.00012
F22 -0.00001 -0.00006 -0.00023
F23 0.00020 -0.00016 -0.00057
F24 0.00917 0.00794 -0.00009
F25 -0.00155 0.01392 -0.01206
F26 0.00024 -0.00039 -0.00045
F27 -0.00107 0.00068 -0.00008
F28 0.00034 0.00088 0.00025
F29 -0.00154 0.00369 0.00008
F30 0.00003 0.00015 0.00008
F31 -0.00058 0.00013 -0.00041
F32 0.00058 0.00122 -0.00025
F33 -0.00449 0.01510 0.00885
F34 0.00024 -0.00012 -0.00028
F35 0.00002 0.00001 0.00019
F36 0.00411 0.00650 0.00031
K1 -0.00094 -0.00011 -0.00051
Zn1 -0.00445 0.00909 0.00004
Zn2 0.00032 0.00007 -0.00043
Zn3 -0.02091 0.01591 -0.00267
Zn4 -0.00024 0.00012 -0.00010
Zn5 -0.01320 0.04263 0.00422
Zn6 0.00037 0.00028 0.00031
Zn7 0.00374 0.00091 0.00040
Zn8 -0.00008 0.00040 0.00099
Zn9 -0.00146 -0.00577 -0.00028
Zn10 0.00005 -0.00010 -0.00025
Zn11 0.00027 -0.00978 0.00080
Zn12 -0.00021 -0.00007 -0.00038
Ag1 -0.00095 -0.00074 0.00077
Ag2 -0.00098 0.00060 0.00174
Ag3 0.00178 0.00049 0.00097
Ag4 -0.00071 0.00224 0.00143
Ag5 0.00101 -0.00283 0.00041
Ag6 0.00096 0.00052 -0.00076
Au1 -0.00012 0.00042 0.00023
Au2 0.00354 -0.00175 -0.00217
Au3 0.00069 -0.00040 0.00037
Tl1 -0.00055 -0.00093 -0.00121
Tl2 -0.00231 0.00299 -0.00023

F12 moved by 0.00599 -0.01375 -0.00005; energy -178600.029881
F1 0.00450 0.00784 0.00448
F2 -0.00003 -0.00031 0.00012
F3 -0.00082 -0.00002 -0.00040
F4 -0.00208 0.00188 0.00174
F5 0.00183 0.00004 0.00007
F6 0.00008 -0.00075 -0.00026
F7 -0.00013 0.00027 0.00021
F8 0.00045 0.00249 0.00067
F9 0.00600 0.00789 -0.00327
F10 -0.00030 -0.00005 -0.00053
F11 -0.00005 -0.00018 -0.00076
F12 -0.06757 0.10838 0.00064
F13 -0.00030 -0.00211 -0.00060
F14 -0.00034 0.00011 -0.00034
F15 0.00019 0.00014 -0.00033
F16 0.00194 -0.00455 -0.01788
F17 0.02445 -0.00215 -0.00279
F18 0.00010 0.00018 -0.00015
F19 0.00017 -0.00025 0.00006
F20 0.00316 -0.00971 0.01952
F21 -0.00025 -0.00219 0.00055
F22 0.00003 -0.00048 -0.00011
F23 0.00010 0.00022 -0.00038
F24 -0.00862 -0.00847 0.00017
F25 0.00147 -0.01325 0.01164
F26 -0.00026 0.00085 0.00082
F27 -0.00002 0.00005 0.00049
F28 -0.00020 -0.00062 0.00003
F29 0.00177 -0.00353 0.00014
F30 0.00020 0.00019 -0.00010
F31 0.00026 -0.00031 0.00029
F32 0.00006 -0.00196 -0.00042
F33 0.00379 -0.01445 -0.00958
F34 0.00003 0.00032 0.00052
F35 -0.00001 -0.00019 -0.00018
F36 -0.00377 -0.00646 -0.00061
K1 0.00046 -0.00004 0.00053
Zn1 0.00372 -0.00892 -0.00057
Zn2 0.00010 0.00061 0.00064
Zn3 0.01871 -0.01557 0.00288
Zn4 0.00002 0.00078 0.00053
Zn5 0.01394 -0.04862 -0.00560
Zn6 0.00005 0.00011 0.00007
Zn7 -0.00281 -0.00171 -0.00034
Zn8 0.00024 -0.00010 0.00070
Zn9 0.00096 0.00590 -0.00014
Zn10 -0.00012 -0.00017 -0.00052
Zn11 -0.00026 0.00929 0.00022
Zn12 -0.00015 -0.00054 -0.00058
Ag1 0.00088 0.00084 -0.00173
Ag2 0.00177 0.00079 -0.00088
Ag3 -0.00177 -0.00091 -0.00148
Ag4 0.00117 -0.00230 -0.00138
Ag5 -0.00099 0.00200 -0.00031
Ag6 -0.00082 0.00050 0.00105
Au1 0.00041 -0.00036 -0.00032
Au2 -0.00303 0.00142 0.00208
Au3 -0.00059 0.00032 -0.00040
Tl1 0.00117 0.00104 0.00164
Tl2 0.00113 -0.00321 0.00042

F12 moved by -0.00059 -0.00371 0.01452; energy -178600.030455
F1 0.00584 0.00359 0.00117
F2 0.00008 -0.00014 0.00135
F3 -0.00125 0.00158 0.00108
F4 -0.00700 -0.00255 0.01133
F5 0.00001 -0.00021 -0.00145
F6 -0.00019 -0.00032 0.00102
F7 -0.00047 0.00044 0.00176
F8 0.00458 0.00215 0.00004
F9 -0.00463 -0.00008 -0.00144
F10 -0.00005 0.00012 0.00185
F11 -0.00052 0.00024 0.00321
F12 0.00201 0.02611 -0.04361
F13 -0.00019 -0.00006 -0.00091
F14 0.00075 0.00068 0.00156
F15 -0.00255 -0.00058 0.00135
F16 -0.00223 0.00577 0.00543
F17 -0.00175 0.00405 -0.00357
F18 0.00000 -0.00017 0.00099
F19 -0.00055 0.00023 0.00168
F20 0.00338 -0.00782 0.00658
F21 -0.00011 -0.00032 -0.00169
F22 0.00002 -0.00031 0.00154
F23 0.00002 -0.00029 0.00083
F24 -0.00129 -0.00203 -0.00196
F25 0.00286 -0.00921 0.00370
F26 0.00055 -0.00100 0.00261
F27 -0.00048 0.00009 0.00128
F28 0.00015 -0.00029 -0.00058
F29 0.00063 -0.00044 -0.00126
F30 0.00014 0.00025 0.00111
F31 -0.00038 -0.00019 0.00192
F32 0.00015 -0.00093 -0.00214
F33 -0.00081 0.00128 -0.00387
F34 -0.00009 -0.00013 0.00264
F35 0.00011 0.00015 0.00087
F36 -0.00085 -0.00389 -0.00259
K1 -0.00048 -0.00060 -0.00070
Zn1 -0.00778 -0.00555 0.00775
Zn2 0.00044 -0.00065 -0.00303
Zn3 0.00480 -0.00447 0.00777
Zn4 -0.00021 -0.00011 -0.00231
Zn5 0.00045 -0.00767 0.00607
Zn6 0.00103 0.00061 -0.00356
Zn7 0.00135 -0.00115 0.00460
Zn8 -0.00078 0.00068 -0.00289
Zn9 0.00049 0.00179 0.00270
Zn10 0.00003 0.00000 -0.00322
Zn11 -0.00058 0.00247 0.00468
Zn12 -0.00005 0.00012 -0.00356
Ag1 0.00015 0.00122 -0.00215
Ag2 0.00115 0.00186 -0.00001
Ag3 -0.00092 0.00014 -0.00029
Ag4 -0.00083 0.00003 -0.00380
Ag5 -0.00039 0.00045 0.00002
Ag6 0.00028 -0.00017 0.00050
Au1 0.00250 -0.00135 -0.00214
Au2 0.00213 -0.00079 -0.00140
Au3 -0.00002 0.00002 -0.00072
Tl1 0.00004 -0.00078 0.00111
Tl2 0.00135 -0.00190 0.00272

F12 moved by 0.00059 0.00371 -0.01452; energy -178600.030463
F1 -0.00608 -0.00404 -0.00073
F2 0.00025 0.00015 -0.00093
F3 0.00023 -0.00222 -0.00107
F4 0.00756 0.00237 -0.01151
F5 0.00002 0.00032 0.00135
F6 0.00025 -0.00073 -0.00122
F7 -0.00044 -0.00007 -0.00120
F8 -0.00375 -0.00289 -0.00003
F9 0.00455 0.00068 0.00231
F10 -0.00011 -0.00055 -0.00172
F11 0.00036 -0.00037 -0.00404
F12 -0.00158 -0.02657 0.04264
F13 0.00016 0.00085 0.00091
F14 -0.00115 -0.00063 -0.00196
F15 0.00240 0.00047 -0.00159
F16 0.00213 -0.00600 -0.00507
F17 0.00060 -0.00315 0.00339
F18 0.00004 0.00026 -0.00140
F19 0.00029 -0.00007 -0.00139
F20 -0.00257 0.00748 -0.00670
F21 -0.00026 0.00036 0.00208
F22 0.00001 -0.00022 -0.00186
F23 0.00028 0.00034 -0.00178
F24 0.00205 0.00169 0.00202
F25 -0.00298 0.00975 -0.00383
F26 -0.00055 0.00142 -0.00223
F27 -0.00061 0.00063 -0.00087
F28 -0.00001 0.00056 0.00089
F29 -0.00036 0.00052 0.00147
F30 0.00009 0.00008 -0.00113
F31 0.00006 0.00002 -0.00202
F32 0.00051 0.00020 0.00144
F33 0.00028 -0.00109 0.00282
F34 0.00036 0.00032 -0.00239
F35 -0.00010 -0.00032 -0.00086
F36 0.00108 0.00390 0.00230
K1 0.00000 0.00044 0.00070
Zn1 0.00723 0.00583 -0.00808
Zn2 -0.00001 0.00130 0.00320
Zn3 -0.00428 0.00392 -0.00704
Zn4 -0.00002 0.00099 0.00273
Zn5 -0.00138 0.00792 -0.00675
Zn6 -0.00058 -0.00022 0.00390
Zn7 -0.00037 0.00035 -0.00452
Zn8 0.00092 -0.00037 0.00453
Zn9 -0.00098 -0.00172 -0.00312
Zn10 -0.00009 -0.00027 0.00245
Zn11 0.00061 -0.00291 -0.00370
Zn12 -0.00031 -0.00071 0.00259
Ag1 -0.00021 -0.00113 0.00118
Ag2 -0.00037 -0.00045 0.00090
Ag3 0.00093 -0.00053 -0.00019
Ag4 0.00132 -0.00009 0.00388
Ag5 0.00041 -0.00128 0.00013
Ag6 -0.00015 0.00116 -0.00018
Au1 -0.00227 0.00146 0.00207
Au2 -0.00158 0.00044 0.00129
Au3 0.00013 -0.00011 0.00066
Tl1 0.00059 0.00086 -0.00063
Tl2 -0.00251 0.00166 -0.00209

F13 moved by 0.01500 -0.00001 0.00003; energy -178600.030376
F1 0.00180 0.00624 -0.00056
F2 0.00021 -0.00001 0.00026
F3 -0.00056 -0.00026 0.00007
F4 0.00036 -0.00077 -0.00008
F5 0.00029 0.00027 0.00012
F6 0.00022 -0.00030 0.00016
F7 -0.00108 0.00077 0.00009
F8 0.00043 -0.00057 0.00007
F9 -0.00034 0.00079 0.00118
F10 0.00172 -0.00020 0.00009
F11 -0.00025 0.00009 -0.00039
F12 0.00068 0.00034 -0.00024
F13 -0.05939 -0.02833 0.01780
F14 -0.00016 0.00004 -0.00035
F15 -0.00008 -0.00003 -0.00003
F16 0.00343 -0.00116 -0.00122
F17 -0.00042 -0.00302 -0.00140
F18 0.00010 0.00002 -0.00023
F19 -0.00311 0.00149 0.00207
F20 0.00120 -0.00016 0.00024
F21 -0.00594 -0.00459 -0.00455
F22 0.00031 -0.00056 -0.00115
F23 0.00018 0.00003 -0.00048
F24 0.01587 0.00134 0.00783
F25 0.00140 0.00749 0.00251
F26 0.00002 0.00016 0.00018
F27 -0.00065 0.00040 0.00009
F28 0.00834 -0.00377 -0.00286
F29 0.01545 -0.00094 -0.00327
F30 -0.00008 -0.00009 0.00029
F31 -0.00049 0.00013 0.00013
F32 0.00093 -0.00068 -0.00013
F33 -0.00048 0.00051 -0.00073
F34 0.00006 -0.00013 0.00003
F35 -0.00021 -0.00008 -0.00008
F36 -0.00202 -0.00328 0.00220
K1 0.00554 0.00310 -0.00503
Zn1 -0.00059 0.00154 -0.00018
Zn2 0.00061 0.00021 -0.00061
Zn3 -0.00101 -0.00341 0.00004
Zn4 -0.00073 0.00022 0.00054
Zn5 -0.00629 0.00138 0.00107
Zn6 0.00022 0.00000 0.00006
Zn7 0.00922 0.00470 0.00146
Zn8 0.00015 0.00045 0.00118
Zn9 -0.00725 0.00301 -0.00243
Zn10 0.00022 -0.00011 -0.00011
Zn11 0.01802 0.01883 -0.01731
Zn12 -0.00043 0.00000 -0.00066
Ag1 0.00171 0.00086 0.00000
Ag2 0.00049 0.00074 -0.00008
Ag3 0.00005 0.00004 -0.00017
Ag4 -0.00024 -0.00050 -0.00001
Ag5 -0.00022 -0.00037 0.00039
Ag6 -0.00003 0.00040 0.00008
Au1 0.00059 -0.00002 0.00020
Au2 0.00415 -0.00241 0.00245
Au3 -0.00195 0.00056 0.00135
Tl1 0.00071 -0.00009 0.00013
Tl2 -0.00064 -0.00030 -0.00007

F13 moved by -0.01500 0.00001 -0.00003; energy -178600.030378
F1 -0.00204 -0.00670 0.00096
F2 0.00011 0.00002 0.00015
F3 -0.00046 -0.00041 -0.00006
F4 -0.00003 0.00052 0.00009
F5 -0.00027 -0.00016 -0.00021
F6 -0.00015 -0.00076 -0.00037
F7 0.00017 -0.00038 0.00046
F8 0.00034 -0.00022 0.00003
F9 0.00029 -0.00023 -0.00024
F10 -0.00187 -0.00023 0.00001
F11 0.00010 -0.00022 -0.00052
F12 -0.00015 -0.00064 -0.00015
F13 0.05925 0.02965 -0.01817
F14 -0.00026 -0.00001 -0.00007
F15 -0.00001 -0.00007 -0.00022
F16 -0.00358 0.00109 0.00160
F17 -0.00049 0.00387 0.00122
F18 -0.00006 0.00008 -0.00019
F19 0.00290 -0.00137 -0.00182
F20 -0.00046 0.00004 -0.00038
F21 0.00563 0.00464 0.00476
F22 -0.00029 0.00001 0.00081
F23 0.00013 0.00002 -0.00048
F24 -0.01491 -0.00159 -0.00750
F25 -0.00139 -0.00714 -0.00260
F26 -0.00003 0.00029 0.00017
F27 -0.00045 0.00034 0.00030
F28 -0.00798 0.00390 0.00304
F29 -0.01548 0.00097 0.00362
F30 0.00031 0.00043 -0.00032
F31 0.00018 -0.00030 -0.00025
F32 -0.00028 -0.00005 -0.00053
F33 -0.00004 -0.00024 -0.00027
F34 0.00021 0.00033 0.00021
F35 0.00021 -0.00010 0.00008
F36 0.00216 0.00335 -0.00247
K1 -0.00577 -0.00305 0.00466
Zn1 0.00006 -0.00122 -0.00039
Zn2 -0.00019 0.00046 0.00083
Zn3 0.00140 0.00293 0.00052
Zn4 0.00050 0.00068 -0.00010
Zn5 0.00540 -0.00149 -0.00174
Zn6 0.00020 0.00039 0.00031
Zn7 -0.00839 -0.00550 -0.00144
Zn8 0.00001 -0.00014 0.00051
Zn9 0.00677 -0.00286 0.00195
Zn10 -0.00029 -0.00017 -0.00063
Zn11 -0.01800 -0.02010 0.01908
Zn12 0.00007 -0.00061 -0.00028
Ag1 -0.00177 -0.00073 -0.00094
Ag2 0.00029 0.00066 0.00095
Ag3 -0.00003 -0.00042 -0.00032
Ag4 0.00071 0.00042 0.00007
Ag5 0.00022 -0.00047 -0.00026
Ag6 0.00015 0.00061 0.00021
Au1 -0.00033 0.00010 -0.00028
Au2 -0.00373 0.00216 -0.00268
Au3 0.00202 -0.00064 -0.00136
Tl1 -0.00007 0.00017 0.00032
Tl2 -0.00051 0.00008 0.00028

F13 moved by -0.00599 0.01375 0.00005; energy -178600.030354
F1 0.00596 0.01055 -0.00233
F2 0.00008 -0.00005 -0.00003
F3 -0.00046 -0.00029 -0.00009
F4 -0.00158 0.00255 -0.00019
F5 -0.00073 0.00191 -0.00016
F6 -0.00001 -0.00099 -0.00027
F7 -0.00025 0.00040 -0.00004
F8 0.00013 0.00089 -0.00002
F9 0.00050 0.00110 0.00138
F10 -0.00083 0.00039 -0.00106
F11 0.00005 -0.00026 -0.00015
F12 -0.00042 0.00192 -0.00004
F13 -0.00283 -0.06971 0.00257
F14 -0.00026 0.00007 0.00015
F15 0.00001 -0.00001 0.00015
F16 -0.00178 0.00066 0.00036
F17 -0.01171 0.01114 0.00379
F18 0.00000 0.00036 -0.00007
F19 0.00294 -0.00319 -0.00104
F20 0.00006 -0.00029 0.00082
F21 -0.00228 -0.01126 0.00428
F22 -0.00077 -0.00120 0.00127
F23 0.00016 0.00031 -0.00037
F24 0.00488 -0.00532 0.00009
F25 0.00575 0.01112 0.00088
F26 -0.00003 0.00032 0.00049
F27 -0.00037 0.00016 0.00038
F28 -0.00841 0.00162 0.00214
F29 0.00158 -0.00403 0.00020
F30 0.00025 0.00027 -0.00026
F31 0.00143 -0.00006 0.00071
F32 -0.00003 -0.00085 -0.00108
F33 0.00023 0.00024 -0.00167
F34 -0.00013 0.00082 0.00074
F35 0.00007 -0.00028 -0.00016
F36 -0.00918 0.01083 -0.00805
K1 0.00061 0.00228 -0.00008
Zn1 0.00191 -0.00808 -0.00020
Zn2 -0.00010 0.00075 0.00053
Zn3 -0.00194 -0.00642 0.00078
Zn4 0.00040 0.00128 0.00036
Zn5 0.00263 0.00151 -0.00160
Zn6 0.00001 0.00026 -0.00075
Zn7 0.00302 0.02407 0.01328
Zn8 0.00028 -0.00020 -0.00022
Zn9 0.00455 0.00223 0.00228
Zn10 -0.00015 -0.00035 -0.00021
Zn11 0.00913 0.02402 -0.01333
Zn12 -0.00019 -0.00110 -0.00035
Ag1 -0.00030 0.00146 -0.00141
Ag2 0.00031 0.00094 0.00010
Ag3 0.00011 -0.00035 -0.00109
Ag4 -0.00027 -0.00258 -0.00013
Ag5 0.00015 0.00000 0.00007
Ag6 0.00004 0.00015 0.00021
Au1 0.00122 -0.00062 -0.00009
Au2 -0.00406 0.00133 -0.00115
Au3 0.00119 -0.00029 -0.00174
Tl1 0.00008 0.00043 0.00160
Tl2 -0.00063 -0.00059 -0.00023

F13 moved by 0.00599 -0.01375 -0.00005; energy -178600.030346
F1 -0.00608 -0.01091 0.00268
F2 0.00025 0.00007 0.00045
F3 -0.00055 -0.00039 0.00010
F4 0.00193 -0.00283 0.00019
F5 0.00077 -0.00178 0.00006
F6 0.00008 -0.00006 0.00006
F7 -0.00066 -0.00003 0.00059
F8 0.00065 -0.00168 0.00015
F9 -0.00055 -0.00059 -0.00045
F10 0.00066 -0.00082 0.00117
F11 -0.00020 0.00013 -0.00075
F12 0.00093 -0.00223 -0.00033
F13 0.00290 0.06997 -0.00466
F14 -0.00016 -0.00003 -0.00056
F15 -0.00011 -0.00010 -0.00040
F16 0.00162 -0.00076 0.00002
F17 0.01049 -0.01007 -0.00385
F18 0.00003 -0.00026 -0.00035
F19 -0.00318 0.00335 0.00130
F20 0.00066 0.00015 -0.00098
F21 0.00193 0.01121 -0.00408
F22 0.00080 0.00067 -0.00162
F23 0.00015 -0.00025 -0.00060
F24 -0.00426 0.00492 -0.00006
F25 -0.00585 -0.01084 -0.00094
F26 0.00002 0.00013 -0.00014
F27 -0.00073 0.00058 0.00002
F28 0.00875 -0.00138 -0.00188
F29 -0.00119 0.00407 0.00002
F30 -0.00002 0.00006 0.00023
F31 -0.00176 -0.00012 -0.00084
F32 0.00069 0.00014 0.00040
F33 -0.00077 0.00004 0.00069
F34 0.00040 -0.00062 -0.00050
F35 -0.00007 0.00010 0.00017
F36 0.00955 -0.01099 0.00800
K1 -0.00112 -0.00248 0.00014
Zn1 -0.00244 0.00839 -0.00037
Zn2 0.00053 -0.00009 -0.00032
Zn3 0.00233 0.00594 -0.00026
Zn4 -0.00063 -0.00039 0.00008
Zn5 -0.00343 -0.00148 0.00093
Zn6 0.00042 0.00013 0.00113
Zn7 -0.00137 -0.02349 -0.01175
Zn8 -0.00013 0.00051 0.00191
Zn9 -0.00509 -0.00223 -0.00274
Zn10 0.00008 0.00008 -0.00053
Zn11 -0.00985 -0.02492 0.01514
Zn12 -0.00017 0.00049 -0.00060
Ag1 0.00027 -0.00157 0.00025
Ag2 0.00046 0.00045 0.00078
Ag3 -0.00009 -0.00003 0.00059
Ag4 0.00074 0.00252 0.00021
Ag5 -0.00014 -0.00085 0.00007
Ag6 0.00007 0.00085 0.00008
Au1 -0.00098 0.00072 0.00004
Au2 0.00451 -0.00168 0.00096
Au3 -0.00109 0.00021 0.00171
Tl1 0.00056 -0.00037 -0.00116
Tl2 -0.00052 0.00037 0.00044

F13 moved by -0.00059 -0.00371 0.01452; energy -178600.029928
F1 -0.00012 -0.00144 -0.00405
F2 0.00028 -0.00014 0.00260
F3 -0.00063 -0.00072 0.00222
F4 0.00061 0.00011 -0.00339
F5 0.00081 -0.00059 -0.00156
F6 0.00033 -0.00003 0.00146
F7 -0.00058 -0.00050 0.00147
F8 0.00050 -0.00073 0.00070
F9 0.00052 0.00136 -0.00039
F10 -0.00008 -0.00148 0.00319
F11 -0.00012 0.00054 0.00138
F12 -0.00018 -0.00041 -0.00106
F13 0.02806 0.03665 -0.11319
F14 -0.00016 -0.00004 0.00213
F15 0.00011 0.00023 0.00179
F16 0.00205 -0.00133 -0.00404
F17 -0.00397 0.00422 -0.00209
F18 -0.00006 0.00025 0.00096
F19 0.00045 -0.00037 0.00743
F20 -0.00022 0.00065 0.00060
F21 -0.00254 0.00553 0.03292
F22 -0.00110 0.00028 0.00267
F23 0.00031 -0.00002 0.00099
F24 0.00881 0.00136 -0.00013
F25 -0.00112 -0.00612 -0.00762
F26 -0.00012 0.00033 0.00227
F27 -0.00031 0.00021 0.00313
F28 -0.00313 0.00099 -0.00418
F29 -0.01087 0.00159 -0.00108
F30 -0.00004 -0.00058 0.00157
F31 0.00044 0.00063 0.00120
F32 0.00043 -0.00067 0.00082
F33 -0.00067 -0.00105 -0.00106
F34 0.00001 0.00034 0.00144
F35 -0.00027 -0.00058 0.00211
F36 0.01067 -0.01122 0.00317
K1 -0.00689 -0.00372 0.00839
Zn1 -0.00082 0.00230 0.00333
Zn2 0.00001 0.00071 -0.00599
Zn3 0.00074 0.00143 0.00320
Zn4 -0.00009 0.00045 -0.00412
Zn5 0.00011 -0.00299 0.00417
Zn6 -0.00005 -0.00048 -0.00318
Zn7 0.00371 0.01370 0.02685
Zn8 0.00036 -0.00068 -0.00274
Zn9 -0.00183 0.00144 0.00416
Zn10 0.00006 0.00047 -0.00428
Zn11 -0.02570 -0.03864 0.04699
Zn12 -0.00018 0.00048 -0.00408
Ag1 -0.00009 -0.00241 0.00090
Ag2 -0.00007 0.00043 -0.00153
Ag3 0.00030 -0.00159 -0.00240
Ag4 -0.00001 0.00065 0.00130
Ag5 0.00109 0.00014 -0.00232
Ag6 -0.00009 0.00066 -0.00105
Au1 -0.00040 0.00038 0.00080
Au2 0.00174 -0.00084 0.00141
Au3 0.00045 -0.00029 0.00064
Tl1 -0.00020 0.00140 -0.00332
Tl2 -0.00023 -0.00028 -0.00150

F13 moved by 0.00059 0.00371 -0.01452; energy -178600.029950
F1 -0.00014 0.00090 0.00451
F2 0.00005 0.00015 -0.00219
F3 -0.00038 0.00003 -0.00222
F4 -0.00028 -0.00037 0.00340
F5 -0.00077 0.00070 0.00145
F6 -0.00027 -0.00103 -0.00166
F7 -0.00034 0.00088 -0.00091
F8 0.00027 -0.00007 -0.00061
F9 -0.00056 -0.00081 0.00129
F10 -0.00006 0.00107 -0.00309
F11 -0.00003 -0.00069 -0.00230
F12 0.00070 0.00009 0.00067
F13 -0.02629 -0.03350 0.10980
F14 -0.00027 0.00007 -0.00255
F15 -0.00020 -0.00034 -0.00204
F16 -0.00220 0.00125 0.00443
F17 0.00307 -0.00347 0.00185
F18 0.00010 -0.00015 -0.00137
F19 -0.00075 0.00053 -0.00740
F20 0.00093 -0.00077 -0.00079
F21 0.00208 -0.00526 -0.03154
F22 0.00113 -0.00082 -0.00301
F23 0.00000 0.00007 -0.00195
F24 -0.00813 -0.00170 0.00014
F25 0.00110 0.00650 0.00753
F26 0.00010 0.00012 -0.00191
F27 -0.00078 0.00052 -0.00271
F28 0.00323 -0.00070 0.00454
F29 0.01108 -0.00149 0.00127
F30 0.00026 0.00093 -0.00160
F31 -0.00077 -0.00081 -0.00131
F32 0.00023 -0.00005 -0.00152
F33 0.00015 0.00135 0.00000
F34 0.00026 -0.00014 -0.00118
F35 0.00028 0.00041 -0.00211
F36 -0.01027 0.01111 -0.00341
K1 0.00698 0.00387 -0.00891
Zn1 0.00027 -0.00193 -0.00389
Zn2 0.00043 -0.00005 0.00624
Zn3 -0.00035 -0.00189 -0.00263
Zn4 -0.00014 0.00045 0.00457
Zn5 -0.00097 0.00295 -0.00482
Zn6 0.00049 0.00087 0.00356
Zn7 -0.00247 -0.01346 -0.02633
Zn8 -0.00020 0.00100 0.00443
Zn9 0.00134 -0.00141 -0.00457
Zn10 -0.00012 -0.00076 0.00352
Zn11 0.02321 0.03450 -0.04309
Zn12 -0.00018 -0.00110 0.00313
Ag1 0.00005 0.00244 -0.00196
Ag2 0.00083 0.00096 0.00241
Ag3 -0.00027 0.00118 0.00190
Ag4 0.00049 -0.00073 -0.00125
Ag5 -0.00105 -0.00097 0.00245
Ag6 0.00021 0.00034 0.00136
Au1 0.00066 -0.00030 -0.00089
Au2 -0.00128 0.00053 -0.00153
Au3 -0.00034 0.00020 -0.00070
Tl1 0.00082 -0.00130 0.00376
Tl2 -0.00092 0.00006 0.00172

F14 moved by 0.01500 -0.00001 0.00003; energy -178600.030498
F1 -0.00008 -0.00025 0.00023
F2 0.00157 0.00703 -0.00074
F3 0.00196 -0.00018 0.00059
F4 0.00006 -0.00009 0.00002
F5 0.00012 0.00008 -0.00030
F6 0.01397 -0.00023 0.00635
F7 -0.00041 0.00003 0.00024
F8 -0.00230 -0.00093 -0.00226
F9 0.00169 0.00014 0.00076
F10 -0.00043 0.00017 0.00068
F11 0.01531 -0.00009 -0.00420
F12 -0.00029 -0.00026 0.00073
F13 0.00003 0.00035 0.00004
F14 -0.04290 -0.02146 0.00572
F15 0.00621 -0.00344 -0.00132
F16 -0.00014 0.00001 0.00037
F17 -0.00051 0.00022 -0.00017
F18 -0.00164 -0.00303 0.00164
F19 0.00053 -0.00010 0.00014
F20 -0.00061 0.00066 0.00019
F21 0.00015 -0.00045 0.00043
F22 -0.00566 -0.00492 -0.00467
F23 0.00045 0.00031 -0.00033
F24 0.00034 -0.00002 0.00008
F25 0.00006 0.00016 -0.00006
F26 0.00161 0.00666 0.00196
F27 -0.00018 -0.00050 0.00015
F28 -0.00002 0.00016 0.00010
F29 0.00021 0.00012 0.00014
F30 0.00052 0.00074 0.00001
F31 0.00035 -0.00025 -0.00011
F32 -0.00066 0.00082 -0.00090
F33 0.00050 -0.00023 -0.00047
F34 0.00012 0.00070 -0.00036
F35 0.00018 -0.00430 -0.00168
F36 -0.00013 0.00027 0.00012
K1 -0.00012 0.00005 -0.00001
Zn1 0.00038 0.00020 0.00054
Zn2 -0.00602 0.00218 0.00100
Zn3 -0.00049 0.00015 0.00014
Zn4 0.01014 0.00898 0.00619
Zn5 -0.00016 -0.00028 -0.00072
Zn6 -0.00672 0.00298 -0.00168
Zn7 0.00033 -0.00032 -0.00005
Zn8 0.01273 0.01098 -0.00872
Zn9 -0.00002 -0.00027 0.00016
Zn10 -0.00048 0.00129 -0.00029
Zn11 -0.00012 -0.00023 0.00037
Zn12 -0.00128 -0.00354 -0.00074
Ag1 -0.00020 0.00006 -0.00002
Ag2 -0.00004 0.00038 0.00086
Ag3 0.00082 0.00031 0.00008
Ag4 0.00014 -0.00019 0.00000
Ag5 -0.00036 -0.00129 0.00027
Ag6 0.00088 0.00100 0.00135
Au1 0.00021 0.00001 -0.00004
Au2 0.00011 -0.00018 -0.00029
Au3 0.00011 0.00002 -0.00017
Tl1 0.00187 -0.00005 -0.00002
Tl2 -0.00166 -0.00015 -0.00134

F14 moved by -0.01500 0.00001 -0.00003; energy -178600.030504
F1 -0.00012 -0.00020 0.00013
F2 -0.00128 -0.00702 0.00121
F3 -0.00293 -0.00047 -0.00056
F4 0.00028 -0.00017 -0.00003
F5 -0.00010 0.00004 0.00019
F6 -0.01372 -0.00073 -0.00635
F7 -0.00050 0.00034 0.00031
F8 0.00304 0.00012 0.00238
F9 -0.00176 0.00041 0.00015
F10 0.00026 -0.00062 -0.00056
F11 -0.01577 -0.00013 0.00347
F12 0.00082 -0.00005 -0.00114
F13 -0.00006 0.00042 -0.00007
F14 0.04253 0.02182 -0.00661
F15 -0.00622 0.00323 0.00106
F16 0.00002 -0.00012 -0.00002
F17 -0.00049 0.00061 -0.00004
F18 0.00156 0.00315 -0.00204
F19 -0.00077 0.00025 0.00015
F20 0.00136 -0.00079 -0.00036
F21 -0.00053 0.00049 -0.00001
F22 0.00577 0.00439 0.00409
F23 -0.00014 -0.00027 -0.00061
F24 0.00039 -0.00037 -0.00001
F25 -0.00007 0.00021 -0.00005
F26 -0.00159 -0.00621 -0.00157
F27 -0.00092 0.00122 0.00028
F28 0.00016 0.00011 0.00018
F29 0.00006 -0.00006 0.00007
F30 -0.00029 -0.00039 -0.00004
F31 -0.00067 0.00008 0.00002
F32 0.00131 -0.00153 0.00021
F33 -0.00104 0.00050 -0.00053
F34 0.00017 -0.00049 0.00060
F35 -0.00008 0.00414 0.00173
F36 0.00036 -0.00021 -0.00041
K1 -0.00036 -0.00019 0.00004
Zn1 -0.00092 0.00012 -0.00108
Zn2 0.00642 -0.00158 -0.00084
Zn3 0.00088 -0.00064 0.00046
Zn4 -0.01051 -0.00795 -0.00570
Zn5 -0.00070 0.00024 0.00010
Zn6 0.00718 -0.00252 0.00198
Zn7 0.00064 -0.00044 0.00013
Zn8 -0.01254 -0.01116 0.01079
Zn9 -0.00047 0.00035 -0.00057
Zn10 0.00042 -0.00156 -0.00048
Zn11 0.00016 -0.00021 0.00065
Zn12 0.00092 0.00293 -0.00024
Ag1 0.00013 0.00002 -0.00093
Ag2 0.00081 0.00104 0.00000
Ag3 -0.00079 -0.00069 -0.00059
Ag4 0.00033 0.00012 0.00008
Ag5 0.00037 0.00044 -0.00015
Ag6 -0.00064 0.00006 -0.00116
Au1 0.00004 0.00007 -0.00002
Au2 0.00043 -0.00016 0.00019
Au3 0.00001 -0.00011 0.00013
Tl1 -0.00124 0.00017 0.00043
Tl2 0.00041 -0.00009 0.00152

F14 moved by -0.00599 0.01375 0.00005; energy -178600.030388
F1 -0.00018 -0.00014 0.00033
F2 0.00549 0.00991 -0.00230
F3 -0.00114 -0.00142 -0.00053
F4 0.00021 -0.00021 -0.00018
F5 -0.00004 -0.00032 -0.00008
F6 0.00314 -0.00518 -0.00033
F7 -0.00081 0.00118 0.00038
F8 0.00097 -0.00339 0.00183
F9 -0.00056 0.00013 0.00127
F10 0.00043 0.00047 0.00089
F11 0.00170 -0.00425 -0.00014
F12 0.00036 -0.00026 0.00002
F13 -0.00001 0.00047 -0.00006
F14 -0.00304 -0.06451 -0.00799
F15 -0.00504 0.00060 0.00081
F16 -0.00001 0.00000 0.00029
F17 -0.00054 0.00061 0.00017
F18 -0.00941 0.01054 -0.00647
F19 -0.00052 -0.00013 0.00087
F20 0.00162 0.00046 0.00065
F21 -0.00102 0.00229 -0.00052
F22 -0.00203 -0.01180 0.00221
F23 -0.00050 0.00196 -0.00037
F24 0.00050 0.00019 0.00002
F25 -0.00005 0.00004 -0.00034
F26 0.00559 0.01010 0.00239
F27 -0.00225 0.00420 0.00049
F28 0.00021 0.00006 0.00000
F29 0.00011 0.00026 0.00002
F30 -0.00066 0.00197 0.00014
F31 -0.00034 -0.00038 -0.00086
F32 0.00158 -0.00017 -0.00106
F33 -0.00096 -0.00062 -0.00108
F34 0.00075 0.00045 -0.00098
F35 -0.01093 0.01132 0.00434
F36 0.00047 -0.00059 -0.00146
K1 -0.00017 -0.00015 -0.00071
Zn1 -0.00052 0.00104 -0.00083
Zn2 0.00395 0.00220 -0.00095
Zn3 0.00030 0.00042 0.00024
Zn4 0.00441 0.02677 0.01682
Zn5 -0.00069 -0.00040 -0.00095
Zn6 0.00524 0.00163 0.00242
Zn7 0.00064 -0.00126 -0.00035
Zn8 0.00337 0.02001 -0.00858
Zn9 -0.00069 -0.00004 0.00057
Zn10 0.00216 -0.00846 -0.00093
Zn11 0.00056 -0.00037 0.00136
Zn12 -0.00211 -0.00587 -0.00034
Ag1 0.00007 0.00048 -0.00017
Ag2 0.00043 -0.00118 -0.00009
Ag3 0.00052 -0.00027 -0.00224
Ag4 0.00019 -0.00040 0.00015
Ag5 -0.00013 -0.00203 -0.00011
Ag6 -0.00001 0.00242 0.00037
Au1 0.00027 -0.00014 0.00026
Au2 0.00040 -0.00028 -0.00037
Au3 -0.00019 0.00022 0.00042
Tl1 0.00026 0.00014 0.00225
Tl2 -0.00131 0.00167 -0.00065

F14 moved by 0.00599 -0.01375 -0.00005; energy -178600.030387
F1 -0.00003 -0.00030 0.00004
F2 -0.00508 -0.00981 0.00271
F3 0.00011 0.00071 0.00056
F4 0.00013 -0.00005 0.00018
F5 0.00007 0.00044 -0.00003
F6 -0.00318 0.00414 0.00010
F7 -0.00010 -0.00080 0.00021
F8 -0.00019 0.00264 -0.00169
F9 0.00054 0.00045 -0.00033
F10 -0.00059 -0.00094 -0.00078
F11 -0.00174 0.00410 -0.00077
F12 0.00017 -0.00004 -0.00040
F13 -0.00002 0.00031 0.00003
F14 0.00251 0.06406 0.00540
F15 0.00507 -0.00069 -0.00106
F16 -0.00012 -0.00010 0.00006
F17 -0.00045 0.00023 -0.00038
F18 0.00959 -0.01064 0.00625
F19 0.00027 0.00027 -0.00059
F20 -0.00092 -0.00058 -0.00083
F21 0.00063 -0.00223 0.00090
F22 0.00210 0.01122 -0.00279
F23 0.00082 -0.00189 -0.00057
F24 0.00023 -0.00057 0.00005
F25 0.00003 0.00032 0.00024
F26 -0.00569 -0.00973 -0.00202
F27 0.00115 -0.00348 -0.00007
F28 -0.00007 0.00021 0.00027
F29 0.00015 -0.00019 0.00018
F30 0.00087 -0.00165 -0.00015
F31 0.00002 0.00022 0.00075
F32 -0.00090 -0.00057 0.00038
F33 0.00040 0.00086 0.00009
F34 -0.00047 -0.00021 0.00123
F35 0.01072 -0.01123 -0.00416
F36 -0.00023 0.00064 0.00114
K1 -0.00031 0.00002 0.00073
Zn1 -0.00002 -0.00071 0.00028
Zn2 -0.00347 -0.00146 0.00113
Zn3 0.00009 -0.00089 0.00033
Zn4 -0.00388 -0.02477 -0.01503
Zn5 -0.00017 0.00034 0.00032
Zn6 -0.00486 -0.00132 -0.00209
Zn7 0.00033 0.00048 0.00044
Zn8 -0.00388 -0.02035 0.01112
Zn9 0.00018 0.00012 -0.00098
Zn10 -0.00222 0.00818 0.00015
Zn11 -0.00050 -0.00007 -0.00033
Zn12 0.00176 0.00526 -0.00067
Ag1 -0.00013 -0.00040 -0.00078
Ag2 0.00032 0.00256 0.00096
Ag3 -0.00048 -0.00022 0.00169
Ag4 0.00028 0.00032 -0.00007
Ag5 0.00017 0.00120 0.00024
Ag6 0.00012 -0.00141 -0.00009
Au1 -0.00001 0.00022 -0.00034
Au2 0.00014 -0.00006 0.00028
Au3 0.00030 -0.00031 -0.00045
Tl1 0.00033 0.00005 -0.00186
Tl2 0.00015 -0.00192 0.00084

F14 moved by -0.00059 -0.00371 0.01452; energy -178600.030053
F1 -0.00020 -0.00013 0.00244
F2 0.00009 -0.00083 -0.00476
F3 -0.00181 -0.00045 -0.00433
F4 -0.00006 -0.00024 0.00222
F5 -0.00048 -0.00042 0.00178
F6 0.00841 0.00045 -0.00001
F7 -0.00039 0.00002 0.00102
F8 0.00304 -0.00045 0.00973
F9 0.00006 0.00097 0.00289
F10 0.00049 0.00078 -0.00078
F11 -0.01156 0.00112 -0.00212
F12 0.00069 0.00018 0.00146
F13 -0.00017 0.00068 0.00241
F14 0.01369 0.01754 -0.10129
F15 -0.00150 0.00177 -0.00597
F16 -0.00033 0.00017 0.00204
F17 -0.00046 0.00104 0.00157
F18 0.01050 -0.01049 0.00199
F19 -0.00110 0.00092 0.00116
F20 0.00057 0.00076 0.00080
F21 0.00038 -0.00090 0.00248
F22 -0.00412 0.00462 0.03311
F23 0.00064 -0.00057 -0.00247
F24 0.00021 -0.00011 0.00128
F25 -0.00007 0.00003 0.00243
F26 -0.00279 -0.00638 -0.00632
F27 0.00023 -0.00051 -0.00426
F28 -0.00001 0.00024 0.00286
F29 0.00019 0.00006 0.00147
F30 -0.00021 -0.00008 -0.00098
F31 -0.00012 -0.00039 0.00096
F32 -0.00038 -0.00163 0.00109
F33 -0.00015 -0.00017 0.00149
F34 -0.00049 -0.00167 -0.00003
F35 -0.00394 0.00443 -0.00238
F36 0.00006 -0.00046 0.00211
K1 -0.00004 -0.00130 -0.00217
Zn1 -0.00063 0.00026 -0.00627
Zn2 0.00085 -0.00267 0.00440
Zn3 0.00045 0.00004 -0.00362
Zn4 0.00532 0.01565 0.02892
Zn5 -0.00059 -0.00056 -0.00361
Zn6 -0.00149 0.00196 0.00524
Zn7 0.00079 -0.00083 -0.00356
Zn8 -0.01498 -0.02800 0.03747
Zn9 0.00008 0.00062 -0.00443
Zn10 -0.00083 0.00188 0.00363
Zn11 -0.00047 -0.00002 -0.00338
Zn12 0.00065 0.00159 0.00232
Ag1 0.00141 0.00095 -0.00376
Ag2 0.00108 0.00074 0.00224
Ag3 0.00034 -0.00190 0.00087
Ag4 0.00031 0.00026 -0.00145
Ag5 -0.00016 0.00011 0.00148
Ag6 0.00076 0.00089 0.00089
Au1 0.00059 0.00000 -0.00133
Au2 0.00109 -0.00069 -0.00147
Au3 -0.00019 0.00007 -0.00212
Tl1 -0.00109 0.00239 0.00185
Tl2 -0.00211 -0.00134 0.00276

F14 moved by 0.00059 0.00371 -0.01452; energy -178600.030078
F1 -0.00001 -0.00032 -0.00207
F2 0.00019 0.00076 0.00528
F3 0.00082 -0.00023 0.00438
F4 0.00040 -0.00003 -0.00223
F5 0.00052 0.00055 -0.00189
F6 -0.00838 -0.00147 -0.00023
F7 -0.00051 0.00035 -0.00048
F8 -0.00231 -0.00037 -0.01001
F9 -0.00009 -0.00041 -0.00195
F10 -0.00066 -0.00123 0.00086
F11 0.01135 -0.00122 0.00119
F12 -0.00018 -0.00049 -0.00185
F13 0.00013 0.00010 -0.00243
F14 -0.01275 -0.01556 0.09745
F15 0.00138 -0.00188 0.00578
F16 0.00021 -0.00027 -0.00169
F17 -0.00053 -0.00022 -0.00179
F18 -0.01032 0.01044 -0.00237
F19 0.00084 -0.00077 -0.00091
F20 0.00015 -0.00089 -0.00096
F21 -0.00076 0.00096 -0.00208
F22 0.00402 -0.00494 -0.03245
F23 -0.00032 0.00061 0.00152
F24 0.00051 -0.00027 -0.00121
F25 0.00005 0.00033 -0.00254
F26 0.00278 0.00684 0.00668
F27 -0.00134 0.00126 0.00471
F28 0.00015 0.00003 -0.00257
F29 0.00008 0.00001 -0.00126
F30 0.00044 0.00041 0.00095
F31 -0.00020 0.00022 -0.00109
F32 0.00104 0.00093 -0.00177
F33 -0.00039 0.00042 -0.00247
F34 0.00079 0.00190 0.00019
F35 0.00403 -0.00469 0.00235
F36 0.00017 0.00053 -0.00241
K1 -0.00043 0.00114 0.00220
Zn1 0.00010 0.00006 0.00577
Zn2 -0.00044 0.00335 -0.00419
Zn3 -0.00006 -0.00051 0.00419
Zn4 -0.00514 -0.01358 -0.02791
Zn5 -0.00026 0.00051 0.00298
Zn6 0.00193 -0.00162 -0.00486
Zn7 0.00018 0.00006 0.00364
Zn8 0.01334 0.02512 -0.03322
Zn9 -0.00059 -0.00055 0.00401
Zn10 0.00075 -0.00211 -0.00440
Zn11 0.00052 -0.00042 0.00439
Zn12 -0.00101 -0.00218 -0.00327
Ag1 -0.00144 -0.00084 0.00279
Ag2 -0.00031 0.00065 -0.00140
Ag3 -0.00031 0.00149 -0.00142
Ag4 0.00016 -0.00033 0.00153
Ag5 0.00019 -0.00095 -0.00137
Ag6 -0.00051 0.00016 -0.00072
Au1 -0.00034 0.00008 0.00127
Au2 -0.00055 0.00035 0.00139
Au3 0.00027 -0.00015 0.00209
Tl1 0.00173 -0.00226 -0.00150
Tl2 0.00095 0.00110 -0.00263

F15 moved by 0.01500 -0.00001 0.00003; energy -178600.030413
F1 -0.00032 -0.00027 0.00037
F2 0.00071 -0.00139 0.00036
F3 -0.00297 0.00091 -0.00086
F4 0.00033 -0.00013 -0.00018
F5 0.00001 -0.00013 0.00004
F6 -0.00190 -0.00181 -0.00142
F7 -0.00073 0.00032 0.00013
F8 0.01011 -0.00241 0.00210
F9 -0.00294 -0.00005 0.00260
F10 -0.00002 -0.00062 0.00013
F11 0.00821 0.00429 0.00516
F12 0.00053 -0.00027 -0.00279
F13 -0.00005 0.00044 0.00016
F14 0.00596 -0.00272 -0.00212
F15 -0.05433 -0.00845 -0.01540
F16 0.00006 -0.00014 -0.00009
F17 0.00015 0.00042 0.00017
F18 0.00363 0.00331 -0.00645
F19 -0.00032 0.00030 0.00049
F20 0.00207 -0.00283 -0.00147
F21 -0.00069 0.00163 0.00129
F22 0.00069 -0.00027 -0.00060
F23 -0.00096 -0.00589 0.00417
F24 -0.00005 -0.00025 -0.00025
F25 -0.00005 0.00030 -0.00025
F26 0.00283 0.00047 0.00009
F27 -0.00418 0.01061 -0.00174
F28 0.00013 0.00009 0.00001
F29 0.00030 -0.00010 -0.00004
F30 0.00062 0.00058 -0.00016
F31 -0.00075 0.00000 0.00001
F32 0.00114 -0.00076 -0.00068
F33 -0.00126 0.00112 -0.00109
F34 0.00073 0.00002 0.00025
F35 0.00018 0.00022 -0.00010
F36 0.00020 -0.00004 -0.00014
K1 -0.00022 -0.00007 0.00006
Zn1 -0.00162 0.00004 -0.00036
Zn2 0.00146 -0.00220 -0.00058
Zn3 0.00172 0.00002 0.00040
Zn4 -0.00052 0.00235 0.00151
Zn5 -0.00112 0.00061 0.00077
Zn6 0.00685 -0.00034 0.01209
Zn7 0.00117 -0.00085 -0.00105
Zn8 -0.00577 0.00100 0.00179
Zn9 -0.00031 0.00044 0.00008
Zn10 0.00230 -0.00235 0.00149
Zn11 -0.00022 -0.00087 0.00042
Zn12 -0.00181 0.00048 -0.00083
Ag1 -0.00014 0.00002 -0.00060
Ag2 0.00319 -0.00364 -0.00119
Ag3 0.01593 0.00667 0.00777
Ag4 0.00030 -0.00001 0.00003
Ag5 -0.00126 -0.00088 -0.00058
Ag6 0.00041 -0.00335 0.00102
Au1 0.00003 0.00002 0.00017
Au2 0.00029 -0.00017 -0.00002
Au3 0.00021 -0.00008 0.00009
Tl1 0.00021 -0.00069 -0.00036
Tl2 0.01191 0.00735 -0.00383

F15 moved by -0.01500 0.00001 -0.00003; energy -178600.030413
F1 0.00011 -0.00018 0.00000
F2 -0.00037 0.00140 0.00009
F3 0.00191 -0.00162 0.00089
F4 0.00001 -0.00013 0.00016
F5 0.00003 0.00025 -0.00016
F6 0.00203 0.00060 0.00114
F7 -0.00018 0.00006 0.00042
F8 -0.00925 0.00173 -0.00206
F9 0.00292 0.00063 -0.00161
F10 -0.00014 0.00019 -0.00002
F11 -0.00834 -0.00437 -0.00588
F12 -0.00001 -0.00004 0.00235
F13 0.00002 0.00034 -0.00019
F14 -0.00647 0.00286 0.00181
F15 0.05459 0.00858 0.01678
F16 -0.00018 0.00004 0.00043
F17 -0.00114 0.00040 -0.00039
F18 -0.00348 -0.00320 0.00613
F19 0.00006 -0.00015 -0.00022
F20 -0.00129 0.00271 0.00132
F21 0.00030 -0.00161 -0.00090
F22 -0.00066 -0.00026 0.00027
F23 0.00116 0.00608 -0.00513
F24 0.00078 -0.00013 0.00032
F25 0.00004 0.00007 0.00013
F26 -0.00287 -0.00004 0.00032
F27 0.00317 -0.00997 0.00224
F28 0.00002 0.00018 0.00026
F29 -0.00003 0.00017 0.00025
F30 -0.00039 -0.00026 0.00013
F31 0.00043 -0.00017 -0.00014
F32 -0.00047 0.00004 0.00001
F33 0.00070 -0.00085 0.00010
F34 -0.00046 0.00018 -0.00001
F35 -0.00018 -0.00039 0.00013
F36 0.00003 0.00012 -0.00015
K1 -0.00025 -0.00008 -0.00003
Zn1 0.00107 0.00027 -0.00014
Zn2 -0.00097 0.00290 0.00079
Zn3 -0.00131 -0.00049 0.00018
Zn4 0.00023 -0.00147 -0.00113
Zn5 0.00027 -0.00064 -0.00138
Zn6 -0.00663 0.00071 -0.01210
Zn7 -0.00021 0.00007 0.00113
Zn8 0.00593 -0.00068 -0.00018
Zn9 -0.00020 -0.00037 -0.00049
Zn10 -0.00240 0.00202 -0.00226
Zn11 0.00027 0.00043 0.00061
Zn12 0.00149 -0.00109 -0.00015
Ag1 0.00009 0.00007 -0.00035
Ag2 -0.00237 0.00477 0.00193
Ag3 -0.01718 -0.00756 -0.00914
Ag4 0.00018 -0.00006 0.00006
Ag5 0.00130 0.00007 0.00070
Ag6 -0.00028 0.00443 -0.00080
Au1 0.00021 0.00007 -0.00023
Au2 0.00024 -0.00017 -0.00007
Au3 -0.00012 0.00000 -0.00012
Tl1 0.00042 0.00074 0.00077
Tl2 -0.01215 -0.00720 0.00356

F15 moved by -0.00599 0.01375 0.00005; energy -178600.030554
F1 -0.00005 -0.00027 -0.00006
F2 -0.00084 0.00360 0.00067
F3 0.00709 0.00426 0.00190
F4 0.00010 -0.00015 -0.00012
F5 0.00005 0.00025 -0.00049
F6 -0.00059 0.00471 0.00572
F7 0.00002 0.00024 -0.00058
F8 -0.00565 -0.00022 -0.00268
F9 0.00110 -0.00275 -0.00063
F10 -0.00028 0.00123 -0.00009
F11 0.00037 -0.00287 -0.00059
F12 -0.00006 -0.00038 0.00028
F13 0.00001 0.00042 0.00021
F14 -0.00582 0.00043 0.00201
F15 0.01386 -0.03293 0.01322
F16 -0.00014 -0.00001 0.00028
F17 -0.00062 -0.00001 -0.00021
F18 0.00152 -0.00273 -0.00060
F19 0.00002 0.00017 0.00058
F20 -0.00109 -0.00085 0.00096
F21 0.00030 0.00026 0.00106
F22 -0.00039 -0.00053 0.00060
F23 -0.00385 0.01049 -0.01169
F24 0.00034 -0.00011 0.00056
F25 0.00009 0.00016 -0.00025
F26 -0.00179 -0.00101 -0.00035
F27 0.00729 0.00756 -0.00020
F28 0.00004 0.00020 0.00022
F29 0.00013 0.00028 0.00020
F30 0.00041 0.00145 -0.00008
F31 0.00014 -0.00076 -0.00035
F32 -0.00038 -0.00001 -0.00030
F33 0.00122 0.00039 -0.00120
F34 -0.00036 -0.00049 -0.00051
F35 0.00020 0.00153 -0.00001
F36 -0.00005 0.00047 -0.00005
K1 -0.00024 -0.00025 -0.00005
Zn1 0.00045 0.00022 0.00096
Zn2 -0.00274 -0.00128 -0.00213
Zn3 -0.00057 0.00013 0.00105
Zn4 0.00230 -0.00280 -0.00151
Zn5 -0.00002 0.00018 -0.00108
Zn6 -0.00283 0.00658 -0.00429
Zn7 0.00020 0.00048 -0.00032
Zn8 0.00137 0.00287 0.00003
Zn9 0.00001 -0.00087 -0.00023
Zn10 -0.00343 -0.00250 0.00287
Zn11 -0.00020 -0.00085 0.00040
Zn12 0.00300 -0.00278 0.00054
Ag1 0.00002 0.00025 -0.00048
Ag2 -0.00040 0.00476 0.00099
Ag3 -0.00230 -0.00165 -0.00189
Ag4 0.00031 -0.00003 0.00051
Ag5 -0.00050 -0.00275 0.00003
Ag6 -0.00438 0.01251 -0.00444
Au1 -0.00013 0.00017 0.00026
Au2 0.00040 -0.00030 -0.00030
Au3 -0.00013 0.00007 -0.00006
Tl1 0.00082 -0.00295 -0.00013
Tl2 -0.00333 -0.00123 0.00185

F15 moved by 0.00599 -0.01375 -0.00005; energy -178600.030556
F1 -0.00016 -0.00017 0.00043
F2 0.00117 -0.00358 -0.00021
F3 -0.00795 -0.00483 -0.00179
F4 0.00024 -0.00011 0.00012
F5 -0.00003 -0.00013 0.00038
F6 0.00069 -0.00584 -0.00581
F7 -0.00094 0.00014 0.00114
F8 0.00631 -0.00066 0.00278
F9 -0.00115 0.00329 0.00159
F10 0.00012 -0.00166 0.00022
F11 -0.00068 0.00265 -0.00035
F12 0.00059 0.00008 -0.00065
F13 -0.00005 0.00035 -0.00023
F14 0.00527 -0.00043 -0.00236
F15 -0.01387 0.03261 -0.01251
F16 0.00002 -0.00009 0.00008
F17 -0.00037 0.00085 0.00001
F18 -0.00133 0.00292 0.00009
F19 -0.00027 -0.00003 -0.00031
F20 0.00187 0.00075 -0.00116
F21 -0.00069 -0.00021 -0.00064
F22 0.00041 -0.00002 -0.00094
F23 0.00419 -0.01055 0.01113
F24 0.00038 -0.00028 -0.00050
F25 -0.00010 0.00021 0.00014
F26 0.00183 0.00150 0.00074
F27 -0.00861 -0.00694 0.00064
F28 0.00011 0.00007 0.00006
F29 0.00014 -0.00021 0.00001
F30 -0.00017 -0.00110 0.00007
F31 -0.00046 0.00059 0.00023
F32 0.00104 -0.00072 -0.00035
F33 -0.00175 -0.00013 0.00019
F34 0.00064 0.00070 0.00075
F35 -0.00020 -0.00171 0.00003
F36 0.00029 -0.00041 -0.00025
K1 -0.00023 0.00010 0.00007
Zn1 -0.00098 0.00011 -0.00151
Zn2 0.00316 0.00201 0.00228
Zn3 0.00096 -0.00059 -0.00046
Zn4 -0.00253 0.00371 0.00188
Zn5 -0.00084 -0.00023 0.00046
Zn6 0.00322 -0.00614 0.00407
Zn7 0.00078 -0.00126 0.00040
Zn8 -0.00123 -0.00256 0.00163
Zn9 -0.00051 0.00096 -0.00019
Zn10 0.00340 0.00217 -0.00366
Zn11 0.00024 0.00041 0.00063
Zn12 -0.00338 0.00216 -0.00154
Ag1 -0.00007 -0.00015 -0.00047
Ag2 0.00157 -0.00401 -0.00047
Ag3 0.00249 0.00127 0.00144
Ag4 0.00017 -0.00005 -0.00044
Ag5 0.00052 0.00188 0.00011
Ag6 0.00415 -0.01048 0.00415
Au1 0.00037 -0.00009 -0.00033
Au2 0.00013 -0.00004 0.00020
Au3 0.00022 -0.00015 0.00003
Tl1 -0.00018 0.00306 0.00058
Tl2 0.00210 0.00101 -0.00166

F15 moved by -0.00059 -0.00371 0.01452; energy -178600.029786
F1 -0.00028 -0.00030 0.00326
F2 0.00029 -0.00114 -0.00347
F3 -0.00362 -0.00206 -0.00594
F4 -0.00014 -0.00009 0.00207
F5 0.00007 -0.00076 0.00162
F6 -0.00338 0.01401 0.00466
F7 -0.00088 -0.00030 0.00226
F8 0.00150 -0.00314 0.00459
F9 -0.00179 0.00039 0.01187
F10 0.00000 -0.00073 0.00090
F11 0.01562 0.00736 0.00128
F12 0.00020 0.00008 0.00158
F13 0.00007 0.00069 0.00191
F14 -0.00075 0.00082 -0.00632
F15 -0.01169 0.01721 -0.14011
F16 -0.00053 0.00017 0.00212
F17 -0.00005 0.00084 0.00157
F18 -0.01713 -0.00812 0.00868
F19 -0.00012 0.00057 0.00159
F20 -0.00040 0.00127 0.00060
F21 0.00001 0.00128 0.00151
F22 0.00013 0.00067 0.00052
F23 0.00919 -0.02209 0.00563
F24 -0.00007 0.00042 0.00114
F25 -0.00015 0.00000 0.00229
F26 0.00048 0.00039 -0.00424
F27 -0.00245 -0.00083 -0.00694
F28 -0.00033 0.00036 0.00202
F29 0.00015 0.00016 0.00125
F30 -0.00009 -0.00028 -0.00086
F31 -0.00070 0.00039 0.00181
F32 0.00007 -0.00049 -0.00010
F33 -0.00106 -0.00113 0.00098
F34 0.00019 -0.00048 0.00138
F35 -0.00003 -0.00042 -0.00154
F36 0.00021 -0.00053 0.00083
K1 -0.00021 -0.00014 -0.00133
Zn1 -0.00064 0.00084 -0.00540
Zn2 -0.00183 -0.00475 0.00335
Zn3 0.00115 0.00164 -0.00430
Zn4 0.00278 -0.00110 0.00370
Zn5 -0.00045 -0.00083 -0.00343
Zn6 0.00832 0.00000 0.08930
Zn7 0.00008 -0.00250 -0.00426
Zn8 0.00131 -0.00091 0.00428
Zn9 -0.00016 0.00036 -0.00295
Zn10 0.00316 0.00740 0.00168
Zn11 -0.00010 -0.00017 -0.00234
Zn12 -0.00419 0.00212 0.00165
Ag1 -0.00035 -0.00004 -0.00254
Ag2 -0.00032 0.00231 0.00582
Ag3 0.01054 0.00274 0.00724
Ag4 0.00002 0.00041 -0.00224
Ag5 0.00017 -0.00026 0.00149
Ag6 0.00392 -0.00820 0.00683
Au1 0.00094 -0.00014 -0.00182
Au2 0.00096 -0.00063 -0.00155
Au3 0.00145 -0.00064 -0.00239
Tl1 -0.00050 0.00170 0.00244
Tl2 -0.00857 -0.00341 0.00637

F15 moved by 0.00059 0.00371 -0.01452; energy -178600.029831
F1 0.00008 -0.00015 -0.00290
F2 0.00004 0.00115 0.00386
F3 0.00263 0.00137 0.00596
F4 0.00047 -0.00017 -0.00207
F5 -0.00006 0.00090 -0.00172
F6 0.00340 -0.01485 -0.00481
F7 -0.00004 0.00067 -0.00169
F8 -0.00076 0.00234 -0.00448
F9 0.00176 0.00016 -0.01138
F10 -0.00016 0.00029 -0.00077
F11 -0.01556 -0.00738 -0.00219
F12 0.00034 -0.00039 -0.00194
F13 -0.00010 0.00008 -0.00192
F14 0.00036 -0.00079 0.00588
F15 0.01047 -0.01780 0.13103
F16 0.00041 -0.00027 -0.00176
F17 -0.00095 -0.00001 -0.00177
F18 0.01675 0.00804 -0.00887
F19 -0.00014 -0.00042 -0.00131
F20 0.00112 -0.00139 -0.00075
F21 -0.00039 -0.00125 -0.00107
F22 -0.00010 -0.00119 -0.00085
F23 -0.00865 0.02162 -0.00645
F24 0.00081 -0.00081 -0.00106
F25 0.00014 0.00037 -0.00238
F26 -0.00049 0.00006 0.00455
F27 0.00139 0.00164 0.00728
F28 0.00048 -0.00009 -0.00172
F29 0.00012 -0.00009 -0.00103
F30 0.00032 0.00062 0.00082
F31 0.00036 -0.00054 -0.00206
F32 0.00059 -0.00025 -0.00056
F33 0.00054 0.00139 -0.00195
F34 0.00007 0.00068 -0.00113
F35 0.00003 0.00024 0.00153
F36 0.00003 0.00060 -0.00110
K1 -0.00026 0.00000 0.00134
Zn1 0.00012 -0.00052 0.00482
Zn2 0.00225 0.00541 -0.00312
Zn3 -0.00079 -0.00214 0.00487
Zn4 -0.00299 0.00199 -0.00325
Zn5 -0.00041 0.00078 0.00276
Zn6 -0.00669 0.00077 -0.07974
Zn7 0.00090 0.00177 0.00433
Zn8 -0.00113 0.00120 -0.00256
Zn9 -0.00034 -0.00029 0.00250
Zn10 -0.00320 -0.00761 -0.00238
Zn11 0.00014 -0.00028 0.00333
Zn12 0.00379 -0.00271 -0.00259
Ag1 0.00030 0.00013 0.00157
Ag2 0.00111 -0.00095 -0.00494
Ag3 -0.01074 -0.00324 -0.00776
Ag4 0.00045 -0.00048 0.00231
Ag5 -0.00016 -0.00059 -0.00136
Ag6 -0.00401 0.00973 -0.00671
Au1 -0.00068 0.00022 0.00174
Au2 -0.00042 0.00029 0.00145
Au3 -0.00135 0.00055 0.00235
Tl1 0.00114 -0.00164 -0.00200
Tl2 0.00770 0.00323 -0.00621

F16 moved by 0.01500 -0.00001 0.00003; energy -178600.029872
F1 0.00860 -0.00344 -0.00329
F2 0.00009 0.00003 0.00004
F3 -0.00045 -0.00040 -0.00047
F4 -0.00443 0.00276 0.00217
F5 0.00064 -0.00021 0.00042
F6 -0.00022 -0.00054 -0.00080
F7 0.00466 -0.00123 -0.00119
F8 0.00020 -0.00032 0.00010
F9 0.00060 0.00008 -0.00053
F10 -0.00311 0.00181 0.00103
F11 0.00026 -0.00024 -0.00092
F12 -0.00178 -0.00328 -0.00334
F13 0.00348 0.00004 0.00226
F14 -0.00029 0.00004 -0.00048
F15 0.00007 -0.00009 -0.00061
F16 -0.12725 0.04168 0.04656
F17 0.00587 0.00290 0.00554
F18 -0.00013 0.00006 -0.00081
F19 -0.01170 0.00289 0.00290
F20 -0.00027 0.00000 -0.00097
F21 0.00033 0.00012 0.00033
F22 -0.00044 0.00065 0.00015
F23 0.00041 -0.00016 -0.00074
F24 0.00483 0.00450 -0.00617
F25 0.00017 -0.00184 -0.00008
F26 -0.00009 0.00027 -0.00017
F27 -0.00048 0.00036 -0.00021
F28 -0.00320 0.00341 0.00335
F29 -0.00111 -0.00187 0.00219
F30 0.00016 0.00044 -0.00088
F31 0.00269 -0.00147 -0.00214
F32 0.00012 0.00001 -0.00075
F33 -0.00021 -0.00025 -0.00068
F34 -0.00066 -0.00037 0.00050
F35 0.00034 -0.00019 -0.00009
F36 0.00021 0.00017 0.00011
K1 0.00994 0.00322 0.00449
Zn1 0.00156 -0.00057 -0.00177
Zn2 -0.00031 0.00041 0.00115
Zn3 -0.00117 0.00292 0.00200
Zn4 0.00045 0.00000 0.00018
Zn5 0.00741 -0.00334 0.01691
Zn6 -0.00001 0.00041 0.00152
Zn7 -0.00523 -0.00093 0.00114
Zn8 0.00039 -0.00002 0.00125
Zn9 0.00091 -0.00300 -0.00058
Zn10 -0.00050 0.00011 0.00051
Zn11 -0.00035 0.00066 -0.00028
Zn12 0.00054 -0.00042 -0.00044
Ag1 -0.00022 0.00022 -0.00065
Ag2 0.00026 0.00068 0.00113
Ag3 0.00004 -0.00019 -0.00009
Ag4 0.00036 0.00154 -0.00148
Ag5 0.00015 -0.00051 0.00035
Ag6 0.00005 0.00050 0.00043
Au1 0.00156 0.00270 -0.00081
Au2 0.10624 -0.04859 -0.06780
Au3 0.00044 -0.00226 -0.00110
Tl1 0.00020 0.00002 0.00056
Tl2 -0.00064 0.00011 0.00103

F16 moved by -0.01500 0.00001 -0.00003; energy -178600.029892
F1 -0.00910 0.00314 0.00380
F2 0.00024 -0.00001 0.00037
F3 -0.00056 -0.00028 0.00048
F4 0.00475 -0.00301 -0.00215
F5 -0.00063 0.00034 -0.00052
F6 0.00028 -0.00053 0.00059
F7 -0.00559 0.00163 0.00174
F8 0.00057 -0.00048 -0.00001
F9 -0.00064 0.00048 0.00148
F10 0.00296 -0.00222 -0.00093
F11 -0.00041 0.00009 -0.00001
F12 0.00239 0.00283 0.00287
F13 -0.00352 0.00072 -0.00221
F14 -0.00013 -0.00001 0.00006
F15 -0.00016 -0.00002 0.00036
F16 0.12341 -0.03836 -0.04096
F17 -0.00683 -0.00204 -0.00559
F18 0.00017 0.00004 0.00039
F19 0.01146 -0.00298 -0.00305
F20 0.00099 -0.00013 0.00079
F21 -0.00071 -0.00009 0.00008
F22 0.00048 -0.00121 -0.00050
F23 -0.00011 0.00022 -0.00022
F24 -0.00403 -0.00490 0.00635
F25 -0.00019 0.00222 0.00001
F26 0.00008 0.00018 0.00052
F27 -0.00061 0.00037 0.00061
F28 0.00335 -0.00317 -0.00304
F29 0.00132 0.00204 -0.00200
F30 0.00006 -0.00009 0.00084
F31 -0.00302 0.00129 0.00204
F32 0.00055 -0.00073 0.00006
F33 -0.00033 0.00051 -0.00031
F34 0.00094 0.00056 -0.00025
F35 -0.00033 0.00003 0.00008
F36 0.00003 -0.00012 -0.00039
K1 -0.01124 -0.00371 -0.00500
Zn1 -0.00206 0.00094 0.00124
Zn2 0.00077 0.00025 -0.00087
Zn3 0.00152 -0.00342 -0.00148
Zn4 -0.00068 0.00090 0.00027
Zn5 -0.00853 0.00330 -0.01773
Zn6 0.00045 -0.00001 -0.00115
Zn7 0.00624 0.00017 -0.00113
Zn8 -0.00024 0.00034 0.00044
Zn9 -0.00145 0.00306 0.00015
Zn10 0.00044 -0.00040 -0.00126
Zn11 0.00043 -0.00111 0.00127
Zn12 -0.00090 -0.00019 -0.00051
Ag1 0.00015 -0.00008 -0.00034
Ag2 0.00050 0.00071 -0.00026
Ag3 -0.00002 -0.00020 -0.00040
Ag4 0.00010 -0.00159 0.00151
Ag5 -0.00012 -0.00033 -0.00021
Ag6 0.00007 0.00050 -0.00013
Au1 -0.00128 -0.00263 0.00072
Au2 -0.10085 0.04527 0.06332
Au3 -0.00033 0.00221 0.00105
Tl1 0.00043 0.00007 -0.00011
Tl2 -0.00051 -0.00032 -0.00080

F16 moved by -0.00599 0.01375 0.00005; energy -178600.030093
F1 -0.00862 0.00044 0.00426
F2 0.00022 -0.00004 0.00018
F3 -0.00056 -0.00023 0.00036
F4 0.00972 0.00376 -0.00206
F5 -0.00021 0.00133 -0.00033
F6 0.00028 -0.00047 0.00069
F7 -0.00552 0.00114 0.00116
F8 0.00071 -0.00026 0.00056
F9 -0.00043 0.00007 0.00156
F10 0.00247 -0.00375 -0.00132
F11 -0.00043 0.00022 -0.00009
F12 0.00016 0.00517 0.00774
F13 -0.00244 0.00080 -0.00210
F14 -0.00012 0.00008 0.00014
F15 -0.00018 -0.00004 0.00028
F16 0.08494 -0.06845 -0.03849
F17 -0.00103 -0.00222 -0.00102
F18 0.00025 0.00024 0.00027
F19 0.00740 -0.01009 -0.00243
F20 0.00059 -0.00068 0.00040
F21 -0.00048 -0.00033 -0.00024
F22 0.00048 -0.00050 0.00016
F23 -0.00015 0.00021 -0.00045
F24 0.00192 -0.00259 -0.00023
F25 -0.00075 0.00378 0.00111
F26 0.00008 0.00012 0.00017
F27 -0.00061 0.00035 0.00043
F28 0.00355 0.00045 -0.00187
F29 -0.00215 0.00661 -0.00473
F30 0.00013 -0.00026 0.00053
F31 -0.00310 0.00144 0.00206
F32 0.00054 -0.00032 -0.00072
F33 -0.00045 0.00119 -0.00022
F34 0.00143 0.00111 -0.00147
F35 -0.00033 -0.00020 0.00021
F36 0.00037 0.00099 -0.00023
K1 0.00064 0.00143 0.00065
Zn1 -0.00335 -0.00153 -0.00172
Zn2 0.00060 0.00032 -0.00103
Zn3 0.00273 -0.00356 -0.00195
Zn4 -0.00040 0.00110 -0.00004
Zn5 -0.00553 0.00750 -0.01679
Zn6 0.00053 -0.00028 -0.00104
Zn7 0.00248 0.00251 -0.00081
Zn8 -0.00049 -0.00036 0.00068
Zn9 -0.00217 -0.00100 0.00189
Zn10 0.00035 -0.00016 -0.00069
Zn11 0.00161 -0.00258 0.00110
Zn12 -0.00083 0.00026 0.00023
Ag1 -0.00007 -0.00182 -0.00022
Ag2 0.00042 0.00084 0.00033
Ag3 -0.00001 -0.00002 -0.00046
Ag4 -0.00176 0.00399 -0.00088
Ag5 0.00000 -0.00035 0.00013
Ag6 0.00003 0.00032 -0.00011
Au1 -0.00210 -0.00071 0.00181
Au2 -0.08153 0.05329 0.05563
Au3 0.00124 0.00212 0.00007
Tl1 0.00034 -0.00015 0.00002
Tl2 -0.00039 -0.00022 -0.00108

F16 moved by 0.00599 -0.01375 -0.00005; energy -178600.030083
F1 0.00817 -0.00089 -0.00374
F2 0.00011 0.00006 0.00022
F3 -0.00045 -0.00045 -0.00035
F4 -0.00921 -0.00390 0.00211
F5 0.00023 -0.00120 0.00023
F6 -0.00022 -0.00059 -0.00090
F7 0.00455 -0.00076 -0.00062
F8 0.00007 -0.00054 -0.00046
F9 0.00038 0.00048 -0.00061
F10 -0.00262 0.00325 0.00140
F11 0.00028 -0.00037 -0.00082
F12 0.00041 -0.00551 -0.00795
F13 0.00242 -0.00001 0.00212
F14 -0.00030 -0.00005 -0.00056
F15 0.00009 -0.00007 -0.00054
F16 -0.08896 0.06882 0.04259
F17 -0.00011 0.00299 0.00077
F18 -0.00021 -0.00013 -0.00068
F19 -0.00739 0.01034 0.00233
F20 0.00013 0.00055 -0.00059
F21 0.00011 0.00038 0.00065
F22 -0.00044 -0.00004 -0.00048
F23 0.00046 -0.00015 -0.00051
F24 -0.00104 0.00228 0.00022
F25 0.00071 -0.00334 -0.00115
F26 -0.00010 0.00033 0.00017
F27 -0.00049 0.00039 -0.00003
F28 -0.00340 -0.00020 0.00216
F29 0.00244 -0.00661 0.00507
F30 0.00010 0.00060 -0.00056
F31 0.00276 -0.00163 -0.00214
F32 0.00012 -0.00039 0.00003
F33 -0.00009 -0.00093 -0.00076
F34 -0.00113 -0.00089 0.00166
F35 0.00035 0.00003 -0.00021
F36 -0.00012 -0.00091 -0.00005
K1 -0.00104 -0.00152 -0.00061
Zn1 0.00280 0.00189 0.00113
Zn2 -0.00015 0.00034 0.00128
Zn3 -0.00233 0.00308 0.00245
Zn4 0.00017 -0.00020 0.00047
Zn5 0.00458 -0.00726 0.01608
Zn6 -0.00009 0.00067 0.00140
Zn7 -0.00151 -0.00325 0.00084
Zn8 0.00064 0.00066 0.00102
Zn9 0.00167 0.00101 -0.00231
Zn10 -0.00041 -0.00013 -0.00005
Zn11 -0.00156 0.00210 -0.00011
Zn12 0.00047 -0.00086 -0.00116
Ag1 0.00000 0.00190 -0.00075
Ag2 0.00035 0.00056 0.00056
Ag3 0.00004 -0.00037 -0.00003
Ag4 0.00195 -0.00345 0.00055
Ag5 0.00003 -0.00049 0.00001
Ag6 0.00009 0.00068 0.00041
Au1 0.00232 0.00077 -0.00187
Au2 0.08600 -0.05512 -0.05895
Au3 -0.00112 -0.00220 -0.00012
Tl1 0.00029 0.00024 0.00043
Tl2 -0.00076 0.00001 0.00129

F16 moved by -0.00059 -0.00371 0.01452; energy -178600.029862
F1 -0.00131 0.00265 -0.00465
F2 0.00015 -0.00009 0.00293
F3 -0.00063 -0.00014 0.00194
F4 0.00048 -0.00228 -0.00624
F5 -0.00006 -0.00009 -0.00146
F6 -0.00024 0.00017 0.00153
F7 -0.00118 0.00059 0.00267
F8 0.00077 0.00031 0.00160
F9 -0.00004 0.00131 0.00151
F10 0.00156 0.00011 0.00748
F11 -0.00024 -0.00013 0.00104
F12 -0.00324 0.01625 0.00771
F13 -0.00125 -0.00006 -0.00420
F14 -0.00004 0.00019 0.00168
F15 -0.00029 -0.00007 0.00177
F16 0.03604 -0.01021 -0.13446
F17 0.01510 0.00614 0.00231
F18 0.00005 -0.00015 0.00098
F19 0.00225 0.00130 -0.01042
F20 0.00055 0.00002 0.00190
F21 -0.00040 -0.00094 0.00120
F22 0.00014 0.00009 0.00077
F23 0.00032 -0.00039 0.00115
F24 -0.01560 -0.00896 0.00820
F25 0.00040 -0.00057 -0.00407
F26 0.00000 0.00002 0.00244
F27 -0.00047 0.00030 0.00220
F28 0.00230 -0.00223 -0.00553
F29 0.00680 -0.01612 0.00233
F30 -0.00041 -0.00008 0.00180
F31 -0.00206 0.00088 0.00178
F32 0.00015 -0.00129 0.00152
F33 -0.00027 0.00011 0.00012
F34 -0.00072 -0.00090 0.00204
F35 0.00041 0.00021 0.00140
F36 -0.00008 -0.00019 -0.00086
K1 0.00551 0.00156 0.00548
Zn1 -0.00293 -0.00528 0.00311
Zn2 0.00101 -0.00033 -0.00359
Zn3 0.00316 -0.00291 0.00343
Zn4 -0.00094 -0.00115 -0.00373
Zn5 0.00480 -0.00734 0.05227
Zn6 0.00038 0.00019 -0.00311
Zn7 0.00205 -0.00054 0.00251
Zn8 -0.00001 0.00048 -0.00213
Zn9 0.00185 0.00684 0.00184
Zn10 -0.00006 0.00016 -0.00415
Zn11 -0.00309 0.00185 0.00312
Zn12 0.00047 0.00116 -0.00488
Ag1 0.00020 0.00063 0.00091
Ag2 0.00093 0.00080 -0.00207
Ag3 -0.00053 -0.00022 -0.00215
Ag4 0.00321 -0.00581 0.00563
Ag5 -0.00036 0.00016 -0.00191
Ag6 -0.00010 0.00042 -0.00127
Au1 -0.00196 -0.00139 0.00165
Au2 -0.05249 0.02394 0.06019
Au3 -0.00085 0.00192 0.00184
Tl1 0.00062 0.00001 -0.00175
Tl2 0.00018 -0.00093 -0.00335

F16 moved by 0.00059 0.00371 -0.01452; energy -178600.029883
F1 0.00112 -0.00309 0.00495
F2 0.00018 0.00010 -0.00250
F3 -0.00038 -0.00054 -0.00191
F4 -0.00010 0.00199 0.00621
F5 0.00009 0.00020 0.00133
F6 0.00030 -0.00123 -0.00172
F7 0.00022 -0.00020 -0.00207
F8 0.00001 -0.00110 -0.00148
F9 0.00000 -0.00073 -0.00056
F10 -0.00172 -0.00058 -0.00751
F11 0.00009 -0.00001 -0.00193
F12 0.00370 -0.01621 -0.00797
F13 0.00119 0.00084 0.00411
F14 -0.00038 -0.00015 -0.00207
F15 0.00019 -0.00004 -0.00200
F16 -0.03914 0.01198 0.12969
F17 -0.01580 -0.00517 -0.00250
F18 -0.00002 0.00024 -0.00138
F19 -0.00208 -0.00146 0.01067
F20 0.00017 -0.00012 -0.00218
F21 0.00001 0.00097 -0.00078
F22 -0.00010 -0.00063 -0.00109
F23 -0.00001 0.00045 -0.00209
F24 0.01590 0.00836 -0.00792
F25 -0.00042 0.00093 0.00392
F26 -0.00001 0.00043 -0.00206
F27 -0.00063 0.00044 -0.00177
F28 -0.00213 0.00249 0.00575
F29 -0.00638 0.01578 -0.00204
F30 0.00064 0.00042 -0.00181
F31 0.00171 -0.00106 -0.00185
F32 0.00050 0.00056 -0.00218
F33 -0.00027 0.00014 -0.00110
F34 0.00100 0.00110 -0.00178
F35 -0.00041 -0.00038 -0.00139
F36 0.00032 0.00025 0.00056
K1 -0.00607 -0.00175 -0.00544
Zn1 0.00237 0.00557 -0.00360
Zn2 -0.00058 0.00099 0.00380
Zn3 -0.00273 0.00243 -0.00282
Zn4 0.00071 0.00205 0.00413
Zn5 -0.00471 0.00659 -0.04664
Zn6 0.00006 0.00021 0.00343
Zn7 -0.00106 -0.00025 -0.00240
Zn8 0.00016 -0.00017 0.00378
Zn9 -0.00232 -0.00668 -0.00222
Zn10 0.00000 -0.00044 0.00335
Zn11 0.00308 -0.00227 -0.00208
Zn12 -0.00084 -0.00177 0.00389
Ag1 -0.00026 -0.00052 -0.00188
Ag2 -0.00016 0.00059 0.00292
Ag3 0.00055 -0.00017 0.00164
Ag4 -0.00293 0.00613 -0.00570
Ag5 0.00038 -0.00100 0.00202
Ag6 0.00021 0.00058 0.00155
Au1 0.00220 0.00145 -0.00171
Au2 0.05494 -0.02534 -0.06142
Au3 0.00096 -0.00197 -0.00187
Tl1 0.00001 0.00008 0.00217
Tl2 -0.00132 0.00071 0.00352

F17 moved by 0.01500 -0.00001 0.00003; energy -178600.029713
F1 0.01441 0.00862 -0.00830
F2 0.00029 0.00017 0.00019
F3 -0.00030 -0.00064 -0.00001
F4 -0.00060 -0.00325 0.00622
F5 -0.00091 0.00366 -0.00004
F6 0.00003 -0.00042 -0.00003
F7 -0.00049 0.00023 -0.00023
F8 -0.00249 -0.00180 -0.00432
F9 0.01338 0.00978 0.01146
F10 0.00011 -0.00017 0.00039
F11 0.00000 -0.00009 -0.00064
F12 0.02491 -0.01589 -0.00442
F13 0.00001 -0.01176 -0.00677
F14 -0.00022 -0.00004 -0.00018
F15 0.00059 0.00009 0.00041
F16 0.00620 0.00211 0.01677
F17 -0.14737 0.02327 -0.00046
F18 -0.00004 0.00014 -0.00024
F19 -0.00040 0.00025 -0.00009
F20 0.00398 0.00379 -0.01493
F21 -0.00202 -0.01156 0.00845
F22 0.00010 -0.00030 -0.00028
F23 0.00036 -0.00001 -0.00051
F24 0.00413 -0.00041 0.00004
F25 0.00020 -0.00042 0.00060
F26 -0.00014 0.00009 -0.00036
F27 -0.00069 0.00012 0.00053
F28 0.00078 0.00014 0.00013
F29 -0.00083 0.01050 0.00049
F30 -0.00007 0.00010 -0.00003
F31 -0.00036 0.00006 0.00001
F32 0.00081 0.00024 -0.00036
F33 0.00012 -0.00048 -0.00089
F34 -0.00012 0.00006 0.00014
F35 0.00003 -0.00016 0.00004
F36 0.00061 -0.00169 -0.00006
K1 -0.00178 0.00023 0.00114
Zn1 0.01194 -0.01100 -0.00133
Zn2 0.00032 0.00038 0.00011
Zn3 -0.00946 -0.00424 -0.00074
Zn4 -0.00028 0.00029 0.00011
Zn5 0.03790 0.01467 -0.00429
Zn6 0.00005 0.00011 0.00001
Zn7 0.04135 -0.01622 0.00299
Zn8 0.00031 0.00027 0.00100
Zn9 -0.00254 -0.00164 -0.00028
Zn10 -0.00003 -0.00007 -0.00026
Zn11 0.00425 0.00372 0.00046
Zn12 -0.00019 -0.00029 -0.00042
Ag1 -0.00032 0.00112 0.00002
Ag2 -0.00133 0.00079 0.00055
Ag3 0.00254 -0.00031 -0.00099
Ag4 -0.00161 0.00052 -0.00022
Ag5 0.00122 -0.00126 0.00046
Ag6 0.00046 -0.00026 -0.00035
Au1 0.00241 -0.00072 -0.00056
Au2 0.00387 -0.00203 -0.00201
Au3 0.00000 -0.00020 -0.00013
Tl1 -0.00018 0.00101 -0.00001
Tl2 -0.00289 0.00078 0.00202

F17 moved by -0.01500 0.00001 -0.00003; energy -178600.029727
F1 -0.01428 -0.00887 0.00842
F2 0.00004 -0.00016 0.00023
F3 -0.00071 -0.00003 0.00003
F4 0.00099 0.00296 -0.00612
F5 0.00081 -0.00358 -0.00006
F6 0.00004 -0.00063 -0.00017
F7 -0.00043 0.00015 0.00078
F8 0.00329 0.00092 0.00423
F9 -0.01316 -0.00901 -0.01020
F10 -0.00026 -0.00026 -0.00028
F11 -0.00015 -0.00004 -0.00026
F12 -0.02496 0.01611 0.00418
F13 -0.00007 0.01236 0.00666
F14 -0.00020 0.00007 -0.00023
F15 -0.00069 -0.00019 -0.00065
F16 -0.00645 -0.00227 -0.01678
F17 0.14650 -0.01809 -0.00089
F18 0.00007 -0.00004 -0.00017
F19 0.00013 -0.00009 0.00037
F20 -0.00326 -0.00398 0.01497
F21 0.00157 0.01148 -0.00794
F22 -0.00007 -0.00024 -0.00005
F23 -0.00005 0.00006 -0.00045
F24 -0.00340 0.00007 0.00003
F25 -0.00022 0.00082 -0.00071
F26 0.00013 0.00036 0.00073
F27 -0.00040 0.00061 -0.00012
F28 -0.00064 0.00012 0.00016
F29 0.00112 -0.01054 -0.00028
F30 0.00031 0.00024 0.00000
F31 0.00003 -0.00023 -0.00012
F32 -0.00016 -0.00097 -0.00032
F33 -0.00067 0.00076 -0.00008
F34 0.00040 0.00013 0.00011
F35 -0.00002 -0.00002 -0.00003
F36 -0.00035 0.00173 -0.00023
K1 0.00131 -0.00036 -0.00111
Zn1 -0.01243 0.01167 0.00082
Zn2 0.00011 0.00028 0.00008
Zn3 0.00990 0.00365 0.00131
Zn4 0.00005 0.00061 0.00032
Zn5 -0.04357 -0.01717 0.00423
Zn6 0.00039 0.00028 0.00035
Zn7 -0.03554 0.01296 -0.00241
Zn8 -0.00016 0.00003 0.00068
Zn9 0.00205 0.00176 -0.00014
Zn10 -0.00003 -0.00020 -0.00050
Zn11 -0.00421 -0.00417 0.00053
Zn12 -0.00018 -0.00032 -0.00055
Ag1 0.00026 -0.00101 -0.00098
Ag2 0.00211 0.00061 0.00031
Ag3 -0.00250 -0.00010 0.00052
Ag4 0.00206 -0.00061 0.00032
Ag5 -0.00120 0.00043 -0.00034
Ag6 -0.00032 0.00126 0.00064
Au1 -0.00213 0.00079 0.00048
Au2 -0.00338 0.00171 0.00193
Au3 0.00011 0.00011 0.00009
Tl1 0.00080 -0.00091 0.00045
Tl2 0.00171 -0.00100 -0.00185

F17 moved by -0.00599 0.01375 0.00005; energy -178600.029833
F1 -0.00645 -0.00766 0.00381
F2 0.00017 0.00019 0.00025
F3 -0.00056 -0.00005 -0.00002
F4 -0.00221 0.00652 -0.01711
F5 0.00886 0.00861 -0.00013
F6 0.00013 -0.00033 0.00010
F7 -0.00028 0.00000 0.00028
F8 0.00134 0.00529 0.01971
F9 -0.00513 -0.00760 -0.00409
F10 0.00006 -0.00060 0.00031
F11 -0.00017 0.00014 -0.00020
F12 -0.02426 0.00259 0.00347
F13 -0.00314 0.01427 0.00843
F14 -0.00039 0.00014 0.00041
F15 -0.00029 -0.00054 -0.00004
F16 -0.00027 -0.00256 -0.00140
F17 0.07631 -0.11195 -0.00374
F18 0.00011 0.00000 -0.00034
F19 -0.00002 0.00005 0.00089
F20 0.00197 -0.00193 -0.00147
F21 -0.00255 0.01423 -0.01110
F22 -0.00003 0.00001 0.00007
F23 0.00009 -0.00010 -0.00057
F24 -0.00125 -0.00035 -0.00012
F25 0.00007 0.00233 -0.00036
F26 0.00007 -0.00005 -0.00007
F27 -0.00101 0.00092 -0.00044
F28 -0.00030 0.00118 0.00033
F29 0.00412 0.00661 0.00046
F30 0.00013 -0.00006 -0.00006
F31 -0.00013 0.00008 -0.00018
F32 0.00052 0.00082 -0.00036
F33 0.00013 0.00246 -0.00003
F34 0.00007 0.00009 -0.00059
F35 -0.00006 -0.00006 0.00004
F36 -0.00168 0.00372 -0.00001
K1 0.00060 0.00008 -0.00133
Zn1 -0.01408 0.04930 0.00397
Zn2 0.00024 0.00017 -0.00045
Zn3 0.00272 0.00139 0.00085
Zn4 -0.00015 0.00015 -0.00014
Zn5 -0.00395 0.00909 -0.00023
Zn6 0.00025 0.00015 0.00014
Zn7 -0.02672 0.01839 -0.00199
Zn8 0.00002 0.00008 0.00090
Zn9 -0.00132 -0.00593 -0.00012
Zn10 -0.00003 0.00006 0.00013
Zn11 -0.00012 -0.00999 0.00077
Zn12 -0.00014 0.00010 -0.00025
Ag1 0.00079 -0.00233 -0.00076
Ag2 0.00073 0.00073 0.00122
Ag3 -0.00099 0.00281 0.00034
Ag4 0.00173 0.00046 0.00066
Ag5 -0.00075 -0.00104 0.00107
Ag6 -0.00146 0.00003 -0.00086
Au1 -0.00320 0.00157 0.00216
Au2 -0.00110 0.00078 -0.00023
Au3 0.00009 -0.00037 -0.00004
Tl1 0.00173 -0.00261 -0.00016
Tl2 0.00120 0.00050 -0.00177

F17 moved by 0.00599 -0.01375 -0.00005; energy -178600.029835
F1 0.00623 0.00723 -0.00344
F2 0.00016 -0.00017 0.00017
F3 -0.00045 -0.00063 0.00004
F4 0.00247 -0.00662 0.01670
F5 -0.00865 -0.00834 0.00003
F6 -0.00006 -0.00073 -0.00030
F7 -0.00063 0.00037 0.00028
F8 -0.00052 -0.00603 -0.01924
F9 0.00504 0.00817 0.00503
F10 -0.00022 0.00017 -0.00019
F11 0.00002 -0.00027 -0.00070
F12 0.02421 -0.00297 -0.00376
F13 0.00323 -0.01381 -0.00866
F14 -0.00003 -0.00011 -0.00081
F15 0.00020 0.00043 -0.00021
F16 0.00022 0.00246 0.00192
F17 -0.07895 0.10773 0.00239
F18 -0.00007 0.00010 -0.00007
F19 -0.00024 0.00011 -0.00061
F20 -0.00119 0.00186 0.00113
F21 0.00225 -0.01449 0.01180
F22 0.00006 -0.00054 -0.00041
F23 0.00022 0.00016 -0.00038
F24 0.00194 0.00001 0.00020
F25 -0.00010 -0.00197 0.00026
F26 -0.00008 0.00049 0.00042
F27 -0.00010 -0.00018 0.00086
F28 0.00046 -0.00091 -0.00004
F29 -0.00394 -0.00650 -0.00024
F30 0.00010 0.00039 0.00003
F31 -0.00020 -0.00025 0.00007
F32 0.00014 -0.00153 -0.00031
F33 -0.00067 -0.00221 -0.00094
F34 0.00020 0.00010 0.00083
F35 0.00007 -0.00011 -0.00003
F36 0.00196 -0.00375 -0.00028
K1 -0.00109 -0.00024 0.00135
Zn1 0.01194 -0.04292 -0.00384
Zn2 0.00019 0.00049 0.00064
Zn3 -0.00231 -0.00183 -0.00029
Zn4 -0.00008 0.00074 0.00057
Zn5 0.00328 -0.00898 -0.00044
Zn6 0.00018 0.00024 0.00023
Zn7 0.03096 -0.02013 0.00239
Zn8 0.00014 0.00023 0.00078
Zn9 0.00081 0.00595 -0.00032
Zn10 -0.00003 -0.00034 -0.00089
Zn11 0.00020 0.00960 0.00022
Zn12 -0.00022 -0.00071 -0.00071
Ag1 -0.00084 0.00242 -0.00017
Ag2 0.00003 0.00066 -0.00034
Ag3 0.00103 -0.00319 -0.00082
Ag4 -0.00125 -0.00051 -0.00059
Ag5 0.00079 0.00019 -0.00094
Ag6 0.00157 0.00097 0.00114
Au1 0.00340 -0.00146 -0.00221
Au2 0.00168 -0.00114 0.00011
Au3 0.00001 0.00028 0.00001
Tl1 -0.00110 0.00270 0.00058
Tl2 -0.00235 -0.00069 0.00197

F17 moved by -0.00059 -0.00371 0.01452; energy -178600.030528
F1 -0.00373 -0.00098 -0.00093
F2 0.00017 -0.00009 0.00156
F3 -0.00062 -0.00020 0.00120
F4 0.00302 -0.00579 0.00596
F5 -0.00218 -0.00269 -0.00195
F6 0.00008 -0.00035 0.00097
F7 -0.00122 0.00036 0.00208
F8 -0.00052 0.00616 0.00294
F9 0.00483 0.00341 0.00056
F10 0.00014 -0.00019 0.00152
F11 -0.00013 0.00004 0.00065
F12 0.00023 0.00292 -0.00377
F13 -0.00043 0.00189 -0.00243
F14 -0.00023 0.00025 0.00137
F15 0.00020 0.00005 0.00145
F16 0.00441 0.00168 0.00117
F17 0.00055 0.02405 -0.03403
F18 -0.00007 -0.00013 0.00106
F19 -0.00079 0.00060 0.00174
F20 -0.00579 -0.00296 0.00815
F21 0.00284 -0.00848 0.00274
F22 -0.00007 -0.00033 0.00103
F23 0.00013 -0.00005 0.00067
F24 0.00028 -0.00021 -0.00147
F25 0.00020 -0.00033 -0.00163
F26 -0.00021 0.00019 0.00212
F27 -0.00018 -0.00001 0.00203
F28 0.00049 -0.00039 -0.00128
F29 -0.00073 -0.00322 -0.00207
F30 0.00008 0.00017 0.00115
F31 -0.00068 0.00007 0.00124
F32 0.00007 -0.00091 -0.00134
F33 -0.00042 -0.00025 -0.00159
F34 0.00034 -0.00005 0.00193
F35 -0.00009 -0.00006 0.00103
F36 0.00058 -0.00065 -0.00159
K1 -0.00024 -0.00048 -0.00014
Zn1 -0.00008 -0.00433 0.00670
Zn2 0.00038 0.00022 -0.00264
Zn3 0.00122 -0.00058 0.00454
Zn4 -0.00032 0.00024 -0.00216
Zn5 -0.01102 -0.00763 0.00789
Zn6 0.00025 0.00012 -0.00256
Zn7 0.00844 -0.00609 0.00654
Zn8 0.00012 0.00034 -0.00190
Zn9 0.00029 0.00193 0.00262
Zn10 0.00012 -0.00007 -0.00366
Zn11 -0.00047 0.00211 0.00460
Zn12 -0.00029 -0.00012 -0.00319
Ag1 -0.00036 0.00073 -0.00080
Ag2 0.00081 0.00105 -0.00071
Ag3 -0.00092 -0.00049 -0.00315
Ag4 -0.00042 0.00036 -0.00064
Ag5 0.00007 0.00090 -0.00110
Ag6 -0.00047 -0.00011 -0.00041
Au1 0.00084 -0.00069 -0.00070
Au2 0.00077 0.00000 0.00010
Au3 0.00009 0.00003 0.00001
Tl1 0.00032 0.00018 -0.00045
Tl2 0.00041 -0.00115 -0.00108

F17 moved by 0.00059 0.00371 -0.01452; energy -178600.030532
F1 0.00356 0.00050 0.00136
F2 0.00016 0.00011 -0.00114
F3 -0.00039 -0.00048 -0.00118
F4 -0.00279 0.00571 -0.00601
F5 0.00218 0.00278 0.00186
F6 -0.00001 -0.00071 -0.00118
F7 0.00033 0.00002 -0.00154
F8 0.00126 -0.00681 -0.00288
F9 -0.00484 -0.00285 0.00033
F10 -0.00030 -0.00024 -0.00141
F11 -0.00001 -0.00017 -0.00156
F12 0.00044 -0.00329 0.00336
F13 0.00039 -0.00105 0.00247
F14 -0.00020 -0.00021 -0.00179
F15 -0.00029 -0.00015 -0.00170
F16 -0.00465 -0.00181 -0.00076
F17 -0.00129 -0.02314 0.03423
F18 0.00011 0.00023 -0.00148
F19 0.00054 -0.00046 -0.00147
F20 0.00633 0.00277 -0.00822
F21 -0.00311 0.00838 -0.00231
F22 0.00009 -0.00020 -0.00136
F23 0.00018 0.00010 -0.00163
F24 0.00045 -0.00017 0.00154
F25 -0.00022 0.00069 0.00156
F26 0.00019 0.00026 -0.00176
F27 -0.00091 0.00074 -0.00162
F28 -0.00035 0.00067 0.00159
F29 0.00100 0.00334 0.00227
F30 0.00015 0.00016 -0.00118
F31 0.00037 -0.00024 -0.00136
F32 0.00059 0.00019 0.00064
F33 -0.00012 0.00050 0.00059
F34 -0.00008 0.00024 -0.00169
F35 0.00010 -0.00012 -0.00103
F36 -0.00035 0.00071 0.00130
K1 -0.00023 0.00033 0.00014
Zn1 -0.00037 0.00430 -0.00721
Zn2 0.00005 0.00045 0.00284
Zn3 -0.00085 0.00013 -0.00399
Zn4 0.00010 0.00066 0.00259
Zn5 0.01023 0.00767 -0.00878
Zn6 0.00018 0.00026 0.00293
Zn7 -0.00776 0.00548 -0.00667
Zn8 0.00004 -0.00004 0.00359
Zn9 -0.00080 -0.00185 -0.00305
Zn10 -0.00019 -0.00020 0.00291
Zn11 0.00052 -0.00256 -0.00358
Zn12 -0.00007 -0.00048 0.00224
Ag1 0.00032 -0.00065 -0.00018
Ag2 -0.00003 0.00035 0.00158
Ag3 0.00094 0.00009 0.00266
Ag4 0.00090 -0.00043 0.00070
Ag5 -0.00004 -0.00173 0.00123
Ag6 0.00059 0.00111 0.00071
Au1 -0.00056 0.00079 0.00059
Au2 -0.00022 -0.00037 -0.00024
Au3 0.00002 -0.00012 -0.00007
Tl1 0.00031 -0.00008 0.00089
Tl2 -0.00155 0.00092 0.00130

F18 moved by 0.01500 -0.00001 0.00003; energy -178600.029725
F1 -0.00036 -0.00031 0.00011
F2 0.00063 -0.00063 -0.00022
F3 -0.00014 0.00005 -0.00011
F4 0.00017 -0.00010 -0.00053
F5 -0.00013 0.00003 -0.00011
F6 -0.00108 0.00971 0.00020
F7 -0.00134 -0.00325 0.00755
F8 0.00054 -0.00049 0.00007
F9 0.00011 0.00035 -0.00009
F10 0.00016 -0.00084 0.00067
F11 0.00379 -0.00033 -0.00035
F12 0.00037 -0.00019 -0.00022
F13 0.00006 0.00041 -0.00008
F14 -0.00179 -0.01104 0.00761
F15 0.00352 0.00314 -0.01676
F16 -0.00021 0.00013 0.00026
F17 -0.00055 0.00049 -0.00017
F18 -0.14636 0.01875 0.00501
F19 0.00051 0.00012 0.00012
F20 0.00060 -0.00024 0.00036
F21 -0.00026 -0.00010 0.00007
F22 0.00069 -0.01203 -0.00687
F23 0.02334 -0.01412 -0.00495
F24 0.00045 -0.00022 -0.00001
F25 0.00010 0.00018 0.00023
F26 0.01312 0.00942 0.01110
F27 -0.00304 -0.00151 -0.00464
F28 -0.00025 0.00016 -0.00012
F29 0.00010 0.00011 0.00017
F30 -0.00085 0.00399 -0.00005
F31 0.00697 0.00279 0.01636
F32 0.00049 -0.00028 -0.00029
F33 -0.00020 0.00015 -0.00043
F34 0.01448 0.00787 -0.00889
F35 0.00046 -0.00180 0.00015
F36 0.00017 -0.00001 -0.00019
K1 -0.00037 0.00063 0.00035
Zn1 -0.00027 0.00021 0.00008
Zn2 -0.00196 -0.00132 0.00002
Zn3 0.00017 -0.00025 0.00035
Zn4 0.00403 0.00451 0.00007
Zn5 -0.00051 -0.00006 -0.00047
Zn6 0.04546 0.01878 -0.00587
Zn7 0.00062 -0.00032 0.00028
Zn8 0.03395 -0.01306 0.00427
Zn9 -0.00019 0.00005 -0.00018
Zn10 0.01267 -0.01414 -0.00223
Zn11 -0.00005 -0.00029 0.00047
Zn12 -0.00946 -0.00406 -0.00140
Ag1 -0.00213 0.00039 0.00073
Ag2 -0.00154 0.00150 0.00192
Ag3 0.00242 -0.00024 -0.00061
Ag4 -0.00174 0.00032 -0.00017
Ag5 0.00051 -0.00111 -0.00047
Ag6 0.00097 -0.00037 0.00046
Au1 0.00271 -0.00079 -0.00080
Au2 0.00025 -0.00033 -0.00017
Au3 0.00341 -0.00151 -0.00178
Tl1 -0.00008 0.00100 0.00020
Tl2 -0.00318 0.00011 -0.00001

F18 moved by -0.01500 0.00001 -0.00003; energy -178600.029725
F1 0.00015 -0.00014 0.00026
F2 -0.00030 0.00062 0.00063
F3 -0.00086 -0.00072 0.00014
F4 0.00018 -0.00017 0.00053
F5 0.00016 0.00009 0.00000
F6 0.00112 -0.01067 -0.00039
F7 0.00037 0.00365 -0.00709
F8 0.00023 -0.00030 0.00004
F9 -0.00015 0.00021 0.00103
F10 -0.00032 0.00038 -0.00054
F11 -0.00396 0.00016 -0.00054
F12 0.00016 -0.00011 -0.00017
F13 -0.00010 0.00037 0.00007
F14 0.00144 0.01118 -0.00811
F15 -0.00363 -0.00320 0.01628
F16 0.00009 -0.00024 0.00010
F17 -0.00044 0.00034 -0.00003
F18 0.14617 -0.02302 -0.00395
F19 -0.00078 0.00004 0.00015
F20 0.00013 0.00011 -0.00053
F21 -0.00012 0.00014 0.00035
F22 -0.00064 0.01168 0.00663
F23 -0.02252 0.01372 0.00386
F24 0.00027 -0.00016 0.00009
F25 -0.00013 0.00019 -0.00032
F26 -0.01338 -0.00918 -0.01105
F27 0.00189 0.00230 0.00524
F28 0.00040 0.00011 0.00040
F29 0.00018 -0.00004 0.00003
F30 0.00122 -0.00362 0.00002
F31 -0.00716 -0.00288 -0.01613
F32 0.00017 -0.00044 -0.00039
F33 -0.00034 0.00011 -0.00055
F34 -0.01457 -0.00786 0.00941
F35 -0.00048 0.00165 -0.00014
F36 0.00007 0.00008 -0.00009
K1 -0.00010 -0.00078 -0.00034
Zn1 -0.00027 0.00012 -0.00063
Zn2 0.00238 0.00196 0.00018
Zn3 0.00023 -0.00022 0.00021
Zn4 -0.00425 -0.00361 0.00037
Zn5 -0.00035 0.00001 -0.00016
Zn6 -0.04019 -0.01585 0.00544
Zn7 0.00035 -0.00045 -0.00021
Zn8 -0.03844 0.01582 -0.00319
Zn9 -0.00031 0.00003 -0.00024
Zn10 -0.01279 0.01342 0.00140
Zn11 0.00009 -0.00016 0.00053
Zn12 0.00905 0.00357 0.00043
Ag1 0.00207 -0.00031 -0.00173
Ag2 0.00234 -0.00010 -0.00103
Ag3 -0.00242 -0.00014 0.00008
Ag4 0.00224 -0.00037 0.00021
Ag5 -0.00051 0.00028 0.00059
Ag6 -0.00086 0.00137 -0.00016
Au1 -0.00250 0.00089 0.00075
Au2 0.00029 -0.00001 0.00007
Au3 -0.00327 0.00140 0.00171
Tl1 0.00073 -0.00093 0.00023
Tl2 0.00203 -0.00034 0.00022

F18 moved by -0.00599 0.01375 0.00005; energy -178600.029831
F1 -0.00022 -0.00009 -0.00049
F2 0.00040 0.00229 0.00058
F3 -0.00010 0.00096 0.00002
F4 0.00043 -0.00039 0.00002
F5 0.00001 -0.00014 -0.00008
F6 0.00407 0.00619 0.00008
F7 -0.00305 0.00664 -0.01787
F8 -0.00001 0.00018 -0.00048
F9 -0.00015 0.00003 0.00018
F10 0.00001 0.00199 -0.00024
F11 -0.00186 -0.00015 -0.00084
F12 0.00025 -0.00025 -0.00041
F13 -0.00007 0.00068 0.00029
F14 -0.00240 0.01396 -0.01110
F15 0.00146 -0.00284 -0.00129
F16 0.00001 0.00007 0.00002
F17 -0.00039 0.00037 -0.00024
F18 0.07833 -0.10926 -0.00268
F19 -0.00063 0.00121 0.00033
F20 0.00060 -0.00037 -0.00007
F21 -0.00026 0.00015 0.00089
F22 -0.00399 0.01358 0.00849
F23 -0.02136 0.00186 0.00311
F24 0.00027 -0.00005 0.00013
F25 0.00016 -0.00018 0.00021
F26 -0.00503 -0.00764 -0.00440
F27 -0.00156 0.00523 0.01896
F28 0.00024 0.00019 0.00086
F29 0.00022 0.00022 0.00030
F30 0.00988 0.00948 -0.00030
F31 -0.00034 -0.00236 -0.00132
F32 0.00013 -0.00019 -0.00019
F33 -0.00021 0.00039 -0.00043
F34 -0.00638 -0.00714 0.00413
F35 -0.00185 0.00367 0.00010
F36 0.00004 0.00006 0.00006
K1 0.00026 -0.00183 -0.00022
Zn1 -0.00030 0.00028 0.00013
Zn2 -0.00090 -0.00577 0.00017
Zn3 0.00029 0.00010 0.00052
Zn4 -0.00025 -0.00949 0.00060
Zn5 -0.00044 -0.00005 -0.00025
Zn6 -0.00341 0.00891 0.00032
Zn7 0.00049 -0.00044 0.00006
Zn8 -0.02922 0.01992 -0.00238
Zn9 -0.00019 -0.00006 -0.00084
Zn10 -0.01401 0.04590 0.00476
Zn11 -0.00008 -0.00049 0.00004
Zn12 0.00179 0.00152 0.00002
Ag1 0.00105 0.00040 -0.00204
Ag2 0.00198 0.00111 -0.00115
Ag3 -0.00106 0.00219 -0.00003
Ag4 0.00193 0.00077 0.00068
Ag5 -0.00132 -0.00070 -0.00077
Ag6 -0.00068 -0.00016 0.00111
Au1 -0.00362 0.00171 0.00241
Au2 0.00039 -0.00053 -0.00012
Au3 -0.00122 0.00083 -0.00017
Tl1 0.00165 -0.00253 -0.00054
Tl2 0.00025 0.00006 0.00132

F18 moved by 0.00599 -0.01375 -0.00005; energy -178600.029809
F1 0.00001 -0.00036 0.00088
F2 -0.00007 -0.00228 -0.00017
F3 -0.00092 -0.00165 0.00000
F4 -0.00009 0.00013 -0.00003
F5 0.00002 0.00026 -0.00003
F6 -0.00391 -0.00728 -0.00029
F7 0.00223 -0.00644 0.01888
F8 0.00079 -0.00098 0.00059
F9 0.00011 0.00053 0.00077
F10 -0.00017 -0.00242 0.00037
F11 0.00174 -0.00003 -0.00006
F12 0.00028 -0.00005 0.00002
F13 0.00004 0.00010 -0.00030
F14 0.00191 -0.01365 0.01042
F15 -0.00163 0.00270 0.00125
F16 -0.00013 -0.00017 0.00034
F17 -0.00060 0.00046 0.00003
F18 -0.07682 0.11459 0.00352
F19 0.00036 -0.00107 -0.00005
F20 0.00013 0.00025 -0.00010
F21 -0.00012 -0.00011 -0.00049
F22 0.00388 -0.01379 -0.00860
F23 0.02217 -0.00172 -0.00415
F24 0.00046 -0.00033 -0.00005
F25 -0.00017 0.00055 -0.00031
F26 0.00507 0.00808 0.00476
F27 0.00046 -0.00454 -0.01890
F28 -0.00009 0.00008 -0.00057
F29 0.00005 -0.00015 -0.00009
F30 -0.00985 -0.00930 0.00028
F31 -0.00006 0.00217 0.00104
F32 0.00053 -0.00053 -0.00049
F33 -0.00034 -0.00014 -0.00055
F34 0.00667 0.00731 -0.00387
F35 0.00182 -0.00374 -0.00010
F36 0.00020 0.00000 -0.00034
K1 -0.00073 0.00168 0.00022
Zn1 -0.00024 0.00004 -0.00069
Zn2 0.00134 0.00649 0.00004
Zn3 0.00010 -0.00058 0.00004
Zn4 -0.00002 0.01033 -0.00016
Zn5 -0.00042 0.00001 -0.00039
Zn6 0.00363 -0.00870 0.00007
Zn7 0.00048 -0.00033 0.00000
Zn8 0.02610 -0.01860 0.00367
Zn9 -0.00031 0.00014 0.00042
Zn10 0.01581 -0.05245 -0.00641
Zn11 0.00013 0.00005 0.00097
Zn12 -0.00217 -0.00215 -0.00098
Ag1 -0.00108 -0.00029 0.00107
Ag2 -0.00121 0.00027 0.00202
Ag3 0.00107 -0.00259 -0.00049
Ag4 -0.00147 -0.00086 -0.00061
Ag5 0.00135 -0.00014 0.00091
Ag6 0.00079 0.00118 -0.00082
Au1 0.00392 -0.00165 -0.00252
Au2 0.00015 0.00019 0.00001
Au3 0.00128 -0.00090 0.00015
Tl1 -0.00102 0.00262 0.00100
Tl2 -0.00137 -0.00027 -0.00113

F18 moved by -0.00059 -0.00371 0.01452; energy -178600.030492
F1 0.00022 -0.00048 0.00199
F2 -0.00001 -0.00028 -0.00074
F3 -0.00083 -0.00072 -0.00087
F4 -0.00067 0.00006 0.00185
F5 -0.00003 0.00004 0.00111
F6 -0.00091 -0.00423 -0.00219
F7 0.00306 -0.00627 0.00665
F8 0.00047 -0.00081 0.00193
F9 -0.00018 0.00021 0.00245
F10 0.00003 -0.00077 -0.00148
F11 -0.00013 -0.00018 -0.00177
F12 0.00023 -0.00020 0.00105
F13 -0.00003 0.00045 0.00113
F14 0.00234 -0.00797 0.00227
F15 -0.00699 -0.00279 0.01032
F16 -0.00065 0.00013 0.00143
F17 -0.00056 0.00025 0.00118
F18 0.00480 0.02589 -0.03841
F19 0.00039 -0.00036 -0.00138
F20 0.00059 0.00012 0.00135
F21 -0.00023 0.00025 0.00179
F22 -0.00031 0.00107 -0.00281
F23 -0.00032 0.00303 -0.00383
F24 0.00031 -0.00009 0.00095
F25 0.00012 0.00020 0.00143
F26 0.00493 0.00343 0.00082
F27 -0.00180 0.00593 0.00360
F28 -0.00069 0.00062 0.00179
F29 0.00019 0.00024 0.00120
F30 -0.00218 -0.00263 -0.00196
F31 0.00392 0.00148 -0.00021
F32 0.00021 -0.00036 0.00079
F33 -0.00025 0.00000 0.00087
F34 -0.00333 -0.00040 -0.00114
F35 0.00053 -0.00079 -0.00138
F36 0.00001 0.00006 0.00097
K1 -0.00045 0.00043 -0.00012
Zn1 -0.00012 0.00024 -0.00366
Zn2 0.00088 0.00222 0.00287
Zn3 0.00007 -0.00002 -0.00245
Zn4 -0.00070 0.00285 0.00412
Zn5 -0.00038 -0.00010 -0.00298
Zn6 -0.01239 -0.00845 0.00915
Zn7 0.00054 -0.00022 -0.00267
Zn8 0.00837 -0.00574 0.00775
Zn9 -0.00007 -0.00010 -0.00291
Zn10 0.00004 -0.00363 0.00632
Zn11 -0.00022 -0.00044 -0.00188
Zn12 0.00099 -0.00081 0.00371
Ag1 -0.00012 -0.00042 -0.00061
Ag2 0.00126 -0.00022 -0.00026
Ag3 -0.00103 -0.00042 -0.00345
Ag4 -0.00052 0.00015 -0.00060
Ag5 -0.00045 -0.00097 -0.00048
Ag6 0.00020 0.00183 -0.00097
Au1 0.00078 -0.00092 -0.00038
Au2 0.00028 -0.00009 0.00005
Au3 0.00032 0.00044 0.00067
Tl1 0.00043 0.00004 -0.00063
Tl2 0.00006 0.00023 -0.00134

F18 moved by 0.00059 0.00371 -0.01452; energy -178600.030500
F1 -0.00042 0.00003 -0.00161
F2 0.00034 0.00031 0.00118
F3 -0.00018 0.00005 0.00091
F4 0.00099 -0.00032 -0.00183
F5 0.00006 0.00008 -0.00121
F6 0.00098 0.00314 0.00199
F7 -0.00383 0.00643 -0.00604
F8 0.00031 0.00003 -0.00182
F9 0.00015 0.00036 -0.00150
F10 -0.00018 0.00035 0.00158
F11 -0.00002 0.00004 0.00088
F12 0.00030 -0.00010 -0.00143
F13 0.00000 0.00033 -0.00114
F14 -0.00285 0.00813 -0.00269
F15 0.00712 0.00276 -0.01073
F16 0.00051 -0.00023 -0.00107
F17 -0.00044 0.00058 -0.00138
F18 -0.00515 -0.02593 0.03754
F19 -0.00063 0.00051 0.00163
F20 0.00013 -0.00025 -0.00151
F21 -0.00015 -0.00022 -0.00136
F22 0.00034 -0.00166 0.00243
F23 0.00049 -0.00292 0.00291
F24 0.00041 -0.00029 -0.00087
F25 -0.00014 0.00017 -0.00153
F26 -0.00498 -0.00298 -0.00041
F27 0.00074 -0.00531 -0.00316
F28 0.00082 -0.00035 -0.00148
F29 0.00008 -0.00017 -0.00099
F30 0.00245 0.00301 0.00191
F31 -0.00415 -0.00163 0.00002
F32 0.00045 -0.00036 -0.00146
F33 -0.00029 0.00026 -0.00185
F34 0.00358 0.00062 0.00132
F35 -0.00053 0.00061 0.00139
F36 0.00023 0.00001 -0.00125
K1 -0.00002 -0.00058 0.00015
Zn1 -0.00042 0.00008 0.00309
Zn2 -0.00044 -0.00155 -0.00267
Zn3 0.00032 -0.00046 0.00300
Zn4 0.00046 -0.00195 -0.00371
Zn5 -0.00048 0.00005 0.00233
Zn6 0.01288 0.00880 -0.00851
Zn7 0.00042 -0.00055 0.00273
Zn8 -0.00796 0.00589 -0.00584
Zn9 -0.00043 0.00018 0.00247
Zn10 -0.00022 0.00377 -0.00708
Zn11 0.00026 0.00000 0.00287
Zn12 -0.00133 0.00018 -0.00465
Ag1 0.00006 0.00052 -0.00034
Ag2 -0.00049 0.00162 0.00111
Ag3 0.00105 0.00004 0.00295
Ag4 0.00099 -0.00022 0.00068
Ag5 0.00047 0.00014 0.00059
Ag6 -0.00008 -0.00085 0.00125
Au1 -0.00056 0.00097 0.00037
Au2 0.00025 -0.00025 -0.00013
Au3 -0.00022 -0.00049 -0.00066
Tl1 0.00020 0.00004 0.00105
Tl2 -0.00121 -0.00045 0.00153

F19 moved by 0.01500 -0.00001 0.00003; energy -178600.029896
F1 -0.00059 0.00072 0.00047
F2 0.00063 0.00010 0.00035
F3 -0.00113 -0.00028 -0.00072
F4 0.00313 -0.00157 -0.00216
F5 -0.00013 0.00006 -0.00063
F6 0.00633 0.00208 0.00503
F7 -0.00375 0.00361 0.00349
F8 0.00046 -0.00047 -0.00041
F9 -0.00010 0.00030 0.00020
F10 0.00339 -0.00049 0.00228
F11 -0.00215 -0.00291 -0.00333
F12 0.00060 -0.00032 -0.00064
F13 -0.00303 0.00241 0.00104
F14 0.00044 -0.00012 -0.00122
F15 -0.00023 0.00003 -0.00009
F16 -0.01165 0.00308 0.00291
F17 -0.00075 0.00043 -0.00079
F18 0.00067 -0.00021 0.00028
F19 -0.12269 0.03879 0.03960
F20 0.00045 -0.00012 -0.00052
F21 -0.00028 0.00009 0.00004
F22 0.00936 -0.00383 -0.00403
F23 0.00023 0.00015 -0.00022
F24 0.00071 -0.00028 0.00001
F25 -0.00079 -0.00031 0.00032
F26 0.00005 -0.00014 0.00001
F27 -0.00071 0.00065 -0.00014
F28 0.00501 -0.00129 -0.00132
F29 0.00019 0.00031 -0.00077
F30 -0.00105 -0.00177 0.00193
F31 -0.00458 0.00253 0.00199
F32 0.00048 -0.00036 -0.00075
F33 -0.00037 0.00015 -0.00082
F34 0.00032 -0.00190 0.00010
F35 0.00404 0.00437 -0.00626
F36 0.00039 -0.00019 -0.00049
K1 0.00995 0.00312 0.00465
Zn1 -0.00048 0.00040 0.00109
Zn2 0.00860 -0.00293 0.01946
Zn3 0.00049 -0.00040 0.00068
Zn4 -0.00580 -0.00022 0.00144
Zn5 -0.00097 0.00003 0.00065
Zn6 0.00198 -0.00058 -0.00124
Zn7 0.00103 -0.00086 -0.00002
Zn8 -0.00120 0.00332 0.00263
Zn9 -0.00073 0.00029 0.00066
Zn10 0.00106 -0.00308 -0.00073
Zn11 0.00076 -0.00031 0.00054
Zn12 -0.00057 0.00057 -0.00126
Ag1 0.00003 0.00170 -0.00201
Ag2 0.00031 0.00068 0.00063
Ag3 0.00002 -0.00021 0.00002
Ag4 0.00003 0.00013 -0.00012
Ag5 0.00012 -0.00049 0.00029
Ag6 0.00007 0.00052 0.00032
Au1 0.00051 -0.00226 -0.00112
Au2 0.10103 -0.04543 -0.06267
Au3 0.00145 0.00264 -0.00074
Tl1 0.00008 0.00003 0.00125
Tl2 -0.00061 0.00007 0.00091

F19 moved by -0.01500 0.00001 -0.00003; energy -178600.029882
F1 0.00037 -0.00114 -0.00007
F2 -0.00030 -0.00008 0.00007
F3 0.00012 -0.00040 0.00075
F4 -0.00278 0.00132 0.00215
F5 0.00016 0.00006 0.00052
F6 -0.00629 -0.00316 -0.00537
F7 0.00283 -0.00321 -0.00296
F8 0.00031 -0.00032 0.00053
F9 0.00006 0.00027 0.00075
F10 -0.00354 0.00007 -0.00222
F11 0.00192 0.00292 0.00251
F12 -0.00007 0.00003 0.00028
F13 0.00298 -0.00164 -0.00103
F14 -0.00087 0.00016 0.00080
F15 0.00014 -0.00013 -0.00014
F16 0.01151 -0.00295 -0.00213
F17 -0.00023 0.00041 0.00060
F18 -0.00062 0.00031 -0.00069
F19 0.12606 -0.04198 -0.04453
F20 0.00028 0.00000 0.00037
F21 -0.00010 -0.00005 0.00039
F22 -0.00904 0.00315 0.00357
F23 0.00008 -0.00009 -0.00074
F24 0.00000 -0.00011 0.00009
F25 0.00078 0.00068 -0.00043
F26 -0.00007 0.00058 0.00037
F27 -0.00039 0.00009 0.00057
F28 -0.00484 0.00154 0.00161
F29 0.00009 -0.00026 0.00099
F30 0.00133 0.00201 -0.00193
F31 0.00427 -0.00270 -0.00212
F32 0.00018 -0.00037 0.00008
F33 -0.00017 0.00010 -0.00015
F34 -0.00004 0.00208 0.00012
F35 -0.00412 -0.00452 0.00617
F36 -0.00016 0.00025 0.00022
K1 -0.00964 -0.00296 -0.00414
Zn1 -0.00007 -0.00009 -0.00165
Zn2 -0.00787 0.00360 -0.01909
Zn3 -0.00009 -0.00010 -0.00013
Zn4 0.00554 0.00110 -0.00096
Zn5 0.00008 -0.00006 -0.00137
Zn6 -0.00159 0.00092 0.00158
Zn7 -0.00004 0.00009 0.00005
Zn8 0.00140 -0.00298 -0.00091
Zn9 0.00023 -0.00019 -0.00110
Zn10 -0.00109 0.00283 -0.00002
Zn11 -0.00072 -0.00012 0.00046
Zn12 0.00017 -0.00117 0.00032
Ag1 -0.00008 -0.00162 0.00108
Ag2 0.00046 0.00071 0.00023
Ag3 0.00001 -0.00018 -0.00053
Ag4 0.00045 -0.00025 0.00021
Ag5 -0.00010 -0.00035 -0.00018
Ag6 0.00004 0.00048 -0.00004
Au1 -0.00026 0.00231 0.00105
Au2 -0.10527 0.04803 0.06692
Au3 -0.00138 -0.00271 0.00072
Tl1 0.00055 0.00005 -0.00083
Tl2 -0.00053 -0.00030 -0.00074

F19 moved by -0.00599 0.01375 0.00005; energy -178600.030092
F1 0.00037 -0.00047 0.00055
F2 -0.00013 -0.00033 -0.00021
F3 -0.00025 -0.00102 0.00056
F4 -0.00287 0.00151 0.00214
F5 0.00024 0.00025 0.00040
F6 -0.00016 -0.00299 -0.00083
F7 0.00314 0.00057 -0.00181
F8 0.00033 -0.00040 0.00047
F9 0.00010 0.00035 0.00086
F10 -0.00251 0.00006 -0.00211
F11 -0.00024 0.00521 0.00688
F12 -0.00010 0.00015 0.00020
F13 0.00250 -0.00308 -0.00143
F14 -0.00063 -0.00019 0.00093
F15 0.00023 0.00011 0.00040
F16 0.00712 -0.01035 -0.00158
F17 -0.00023 0.00045 0.00070
F18 -0.00020 0.00130 -0.00052
F19 0.08867 -0.06786 -0.04154
F20 0.00025 0.00007 0.00029
F21 -0.00013 -0.00005 0.00021
F22 -0.00859 0.00053 0.00398
F23 0.00040 0.00094 -0.00060
F24 -0.00001 -0.00031 0.00025
F25 0.00124 0.00119 -0.00158
F26 -0.00019 0.00125 0.00043
F27 -0.00033 0.00047 -0.00012
F28 -0.00471 0.00108 0.00105
F29 0.00016 -0.00041 0.00066
F30 -0.00204 0.00654 -0.00476
F31 0.00876 0.00357 -0.00209
F32 0.00027 -0.00039 -0.00009
F33 -0.00019 0.00003 -0.00049
F34 -0.00057 0.00354 0.00112
F35 0.00130 -0.00253 -0.00011
F36 -0.00019 0.00024 -0.00009
K1 0.00048 0.00138 0.00060
Zn1 0.00002 -0.00032 -0.00154
Zn2 -0.00504 0.00715 -0.01709
Zn3 -0.00035 -0.00074 0.00008
Zn4 0.00190 0.00338 -0.00065
Zn5 -0.00008 0.00000 -0.00154
Zn6 -0.00274 -0.00156 -0.00117
Zn7 0.00022 0.00027 -0.00024
Zn8 0.00254 -0.00318 -0.00131
Zn9 0.00012 0.00003 -0.00054
Zn10 -0.00190 -0.00110 0.00175
Zn11 -0.00062 0.00029 0.00117
Zn12 0.00137 -0.00254 0.00016
Ag1 -0.00162 0.00334 -0.00084
Ag2 0.00041 0.00054 0.00029
Ag3 -0.00001 -0.00034 -0.00051
Ag4 0.00023 -0.00190 0.00032
Ag5 0.00000 -0.00036 0.00013
Ag6 0.00003 0.00064 -0.00011
Au1 0.00130 0.00221 0.00009
Au2 -0.08489 0.05454 0.05811
Au3 -0.00206 -0.00079 0.00177
Tl1 0.00037 0.00025 0.00000
Tl2 -0.00041 -0.00027 -0.00106

F19 moved by 0.00599 -0.01375 -0.00005; energy -178600.030098
F1 -0.00059 0.00002 -0.00018
F2 0.00045 0.00034 0.00064
F3 -0.00076 0.00035 -0.00052
F4 0.00322 -0.00175 -0.00217
F5 -0.00021 -0.00013 -0.00051
F6 0.00038 0.00199 0.00067
F7 -0.00406 -0.00018 0.00236
F8 0.00044 -0.00039 -0.00035
F9 -0.00014 0.00022 0.00009
F10 0.00234 -0.00050 0.00220
F11 0.00004 -0.00529 -0.00794
F12 0.00063 -0.00044 -0.00057
F13 -0.00254 0.00393 0.00146
F14 0.00021 0.00023 -0.00134
F15 -0.00033 -0.00021 -0.00064
F16 -0.00753 0.01015 0.00231
F17 -0.00075 0.00039 -0.00090
F18 0.00024 -0.00122 0.00011
F19 -0.08514 0.06756 0.03805
F20 0.00048 -0.00020 -0.00045
F21 -0.00025 0.00008 0.00023
F22 0.00887 -0.00105 -0.00445
F23 -0.00010 -0.00090 -0.00036
F24 0.00072 -0.00008 -0.00016
F25 -0.00128 -0.00085 0.00153
F26 0.00017 -0.00080 -0.00008
F27 -0.00076 0.00026 0.00055
F28 0.00490 -0.00082 -0.00074
F29 0.00012 0.00047 -0.00045
F30 0.00225 -0.00615 0.00460
F31 -0.00925 -0.00386 0.00194
F32 0.00039 -0.00033 -0.00057
F33 -0.00035 0.00022 -0.00047
F34 0.00087 -0.00341 -0.00093
F35 -0.00144 0.00228 0.00022
F36 0.00043 -0.00018 -0.00018
K1 -0.00101 -0.00158 -0.00061
Zn1 -0.00057 0.00064 0.00098
Zn2 0.00557 -0.00677 0.01740
Zn3 0.00076 0.00028 0.00046
Zn4 -0.00214 -0.00253 0.00110
Zn5 -0.00080 -0.00004 0.00085
Zn6 0.00318 0.00190 0.00157
Zn7 0.00075 -0.00105 0.00029
Zn8 -0.00240 0.00350 0.00304
Zn9 -0.00062 0.00005 0.00009
Zn10 0.00183 0.00089 -0.00252
Zn11 0.00066 -0.00074 -0.00021
Zn12 -0.00173 0.00197 -0.00111
Ag1 0.00183 -0.00384 0.00027
Ag2 0.00036 0.00086 0.00057
Ag3 0.00003 -0.00005 0.00001
Ag4 0.00027 0.00184 -0.00024
Ag5 0.00002 -0.00047 -0.00001
Ag6 0.00009 0.00035 0.00039
Au1 -0.00107 -0.00213 -0.00016
Au2 0.08157 -0.05343 -0.05502
Au3 0.00220 0.00073 -0.00182
Tl1 0.00027 -0.00016 0.00041
Tl2 -0.00074 0.00004 0.00125

F19 moved by -0.00059 -0.00371 0.01452; energy -178600.029863
F1 0.00003 0.00014 0.00113
F2 0.00009 -0.00081 0.00111
F3 -0.00042 -0.00035 0.00173
F4 -0.00183 0.00091 0.00191
F5 0.00005 -0.00011 0.00113
F6 0.01506 0.00526 0.00211
F7 0.00182 -0.00221 -0.00542
F8 0.00025 -0.00025 0.00189
F9 0.00020 0.00055 0.00234
F10 -0.00132 -0.00063 -0.00403
F11 -0.00363 0.01574 0.00719
F12 0.00009 -0.00023 0.00128
F13 0.00162 0.00061 0.00769
F14 -0.00020 0.00085 0.00086
F15 0.00025 0.00050 0.00135
F16 0.00236 0.00122 -0.01041
F17 -0.00075 0.00109 0.00156
F18 -0.00003 -0.00005 -0.00164
F19 0.03728 -0.01216 -0.13274
F20 0.00017 0.00018 0.00182
F21 -0.00030 -0.00017 0.00296
F22 -0.00127 0.00264 -0.00491
F23 0.00001 -0.00017 -0.00137
F24 0.00085 0.00007 0.00125
F25 -0.00088 -0.00081 0.00185
F26 -0.00004 0.00019 0.00079
F27 -0.00071 -0.00033 0.00191
F28 -0.00065 0.00051 0.00244
F29 -0.00044 -0.00025 0.00194
F30 0.00630 -0.01563 0.00234
F31 0.00019 -0.00204 -0.00617
F32 0.00015 -0.00053 0.00170
F33 -0.00025 -0.00004 0.00175
F34 0.00052 -0.00059 -0.00382
F35 -0.01519 -0.00848 0.00854
F36 0.00028 -0.00035 0.00173
K1 0.00538 0.00145 0.00534
Zn1 -0.00014 0.00012 -0.00355
Zn2 0.00625 -0.00620 0.05110
Zn3 0.00013 0.00005 -0.00265
Zn4 0.00125 0.00046 0.00266
Zn5 0.00036 -0.00066 -0.00396
Zn6 -0.00234 -0.00515 0.00328
Zn7 -0.00026 -0.00197 -0.00388
Zn8 0.00300 -0.00246 0.00387
Zn9 -0.00026 0.00036 -0.00398
Zn10 0.00215 0.00641 0.00177
Zn11 0.00064 0.00129 -0.00392
Zn12 -0.00324 0.00166 0.00220
Ag1 0.00298 -0.00591 0.00510
Ag2 0.00060 0.00067 -0.00082
Ag3 -0.00014 -0.00018 -0.00166
Ag4 0.00049 0.00050 0.00143
Ag5 -0.00028 0.00019 -0.00186
Ag6 -0.00046 0.00035 -0.00174
Au1 -0.00074 0.00201 0.00181
Au2 -0.05418 0.02499 0.06041
Au3 -0.00204 -0.00150 0.00170
Tl1 0.00119 0.00011 -0.00327
Tl2 0.00005 -0.00088 -0.00318

F19 moved by 0.00059 0.00371 -0.01452; energy -178600.029832
F1 -0.00025 -0.00058 -0.00077
F2 0.00024 0.00083 -0.00070
F3 -0.00057 -0.00034 -0.00158
F4 0.00219 -0.00116 -0.00195
F5 -0.00003 0.00023 -0.00125
F6 -0.01527 -0.00645 -0.00232
F7 -0.00276 0.00260 0.00604
F8 0.00052 -0.00054 -0.00180
F9 -0.00024 0.00001 -0.00141
F10 0.00118 0.00020 0.00422
F11 0.00355 -0.01621 -0.00821
F12 0.00044 -0.00007 -0.00168
F13 -0.00165 0.00020 -0.00755
F14 -0.00022 -0.00083 -0.00128
F15 -0.00034 -0.00061 -0.00161
F16 -0.00290 -0.00101 0.01078
F17 -0.00023 -0.00026 -0.00177
F18 0.00006 0.00015 0.00124
F19 -0.03438 0.01047 0.13850
F20 0.00056 -0.00030 -0.00200
F21 -0.00008 0.00021 -0.00256
F22 0.00128 -0.00318 0.00465
F23 0.00030 0.00022 0.00043
F24 -0.00012 -0.00046 -0.00118
F25 0.00085 0.00118 -0.00195
F26 0.00002 0.00027 -0.00044
F27 -0.00038 0.00107 -0.00151
F28 0.00084 -0.00025 -0.00219
F29 0.00071 0.00031 -0.00174
F30 -0.00621 0.01637 -0.00245
F31 -0.00055 0.00191 0.00609
F32 0.00051 -0.00019 -0.00239
F33 -0.00029 0.00030 -0.00275
F34 -0.00025 0.00080 0.00412
F35 0.01561 0.00851 -0.00874
F36 -0.00003 0.00041 -0.00203
K1 -0.00575 -0.00156 -0.00534
Zn1 -0.00040 0.00020 0.00303
Zn2 -0.00700 0.00752 -0.05757
Zn3 0.00027 -0.00053 0.00325
Zn4 -0.00150 0.00044 -0.00228
Zn5 -0.00122 0.00062 0.00331
Zn6 0.00279 0.00557 -0.00298
Zn7 0.00123 0.00119 0.00397
Zn8 -0.00287 0.00277 -0.00224
Zn9 -0.00025 -0.00027 0.00360
Zn10 -0.00225 -0.00677 -0.00258
Zn11 -0.00059 -0.00172 0.00496
Zn12 0.00294 -0.00229 -0.00320
Ag1 -0.00285 0.00563 -0.00593
Ag2 0.00017 0.00072 0.00170
Ag3 0.00017 -0.00021 0.00117
Ag4 -0.00001 -0.00058 -0.00135
Ag5 0.00030 -0.00103 0.00200
Ag6 0.00058 0.00065 0.00204
Au1 0.00099 -0.00196 -0.00190
Au2 0.05280 -0.02428 -0.05933
Au3 0.00216 0.00143 -0.00175
Tl1 -0.00056 -0.00003 0.00374
Tl2 -0.00120 0.00067 0.00341

F20 moved by 0.01500 -0.00001 0.00003; energy -178600.030531
F1 0.00045 -0.00053 0.00033
F2 -0.00058 0.00043 -0.00040
F3 0.00089 -0.00252 -0.00179
F4 -0.00002 0.00003 -0.00018
F5 0.00044 0.00068 -0.00003
F6 0.00028 -0.00052 -0.00031
F7 -0.00038 0.00017 0.00030
F8 -0.00178 0.00696 -0.00175
F9 0.00254 0.00024 0.00021
F10 -0.00012 -0.00027 -0.00008
F11 -0.00009 0.00021 -0.00181
F12 -0.00119 -0.00395 0.00189
F13 0.00081 0.00043 -0.00056
F14 -0.00119 0.00098 0.00023
F15 0.00160 -0.00091 -0.00107
F16 -0.00070 -0.00007 0.00035
F17 0.00305 0.00372 -0.00539
F18 0.00025 0.00041 0.00014
F19 -0.00005 -0.00001 -0.00007
F20 -0.03914 0.00687 -0.01493
F21 0.00569 -0.00313 -0.00297
F22 -0.00005 -0.00023 -0.00013
F23 0.00082 0.00032 -0.00082
F24 0.00965 0.00409 0.00909
F25 0.00002 -0.00010 0.00002
F26 -0.00369 0.00024 0.00171
F27 0.00448 -0.00298 0.00406
F28 -0.00016 0.00046 0.00066
F29 -0.00228 -0.00193 -0.00174
F30 -0.00009 -0.00035 0.00016
F31 -0.00007 -0.00007 -0.00025
F32 -0.00311 0.00718 -0.00019
F33 0.00014 -0.00175 0.00001
F34 0.00004 0.00022 0.00028
F35 0.00001 -0.00065 -0.00003
F36 0.00063 0.00046 -0.00016
K1 -0.00036 -0.00002 -0.00027
Zn1 0.00155 -0.00215 0.00118
Zn2 0.00017 0.00117 0.00124
Zn3 -0.00086 0.00036 -0.00014
Zn4 -0.00035 0.00021 0.00034
Zn5 0.00625 -0.00047 0.00528
Zn6 -0.00073 -0.00024 0.00086
Zn7 -0.00603 0.00044 0.00135
Zn8 0.00106 -0.00068 0.00037
Zn9 0.00103 -0.00306 -0.00218
Zn10 -0.00074 0.00022 -0.00197
Zn11 -0.00046 0.00200 0.00205
Zn12 0.00071 0.00001 -0.00039
Ag1 -0.00004 0.00001 -0.00042
Ag2 0.00569 0.00250 -0.00045
Ag3 0.01201 0.00439 0.00499
Ag4 0.00028 0.00000 -0.00002
Ag5 0.00395 -0.01069 0.00571
Ag6 -0.00131 -0.00052 -0.00037
Au1 0.00008 0.00001 0.00006
Au2 0.00039 -0.00020 0.00008
Au3 0.00019 -0.00008 -0.00006
Tl1 -0.00081 -0.00002 0.00000
Tl2 0.00124 -0.00731 -0.00203

F20 moved by -0.01500 0.00001 -0.00003; energy -178600.030522
F1 -0.00065 0.00008 0.00004
F2 0.00093 -0.00043 0.00084
F3 -0.00191 0.00183 0.00180
F4 0.00035 -0.00029 0.00019
F5 -0.00041 -0.00055 -0.00009
F6 -0.00021 -0.00053 0.00012
F7 -0.00054 0.00021 0.00026
F8 0.00253 -0.00764 0.00178
F9 -0.00257 0.00037 0.00069
F10 -0.00003 -0.00016 0.00021
F11 -0.00006 -0.00034 0.00090
F12 0.00180 0.00350 -0.00226
F13 -0.00085 0.00035 0.00054
F14 0.00077 -0.00093 -0.00062
F15 -0.00175 0.00085 0.00082
F16 0.00057 -0.00003 0.00001
F17 -0.00414 -0.00290 0.00510
F18 -0.00022 -0.00031 -0.00054
F19 -0.00021 0.00017 0.00036
F20 0.03947 -0.00696 0.01345
F21 -0.00598 0.00307 0.00330
F22 0.00007 -0.00031 -0.00019
F23 -0.00051 -0.00026 -0.00012
F24 -0.00895 -0.00452 -0.00928
F25 -0.00004 0.00047 -0.00011
F26 0.00367 0.00020 -0.00136
F27 -0.00553 0.00366 -0.00361
F28 0.00030 -0.00019 -0.00037
F29 0.00249 0.00215 0.00203
F30 0.00032 0.00069 -0.00018
F31 -0.00026 -0.00010 0.00015
F32 0.00386 -0.00798 -0.00053
F33 -0.00069 0.00200 -0.00101
F34 0.00024 -0.00003 -0.00003
F35 0.00000 0.00046 0.00005
F36 -0.00039 -0.00040 -0.00014
K1 -0.00012 -0.00013 0.00028
Zn1 -0.00204 0.00251 -0.00171
Zn2 0.00026 -0.00050 -0.00104
Zn3 0.00121 -0.00084 0.00072
Zn4 0.00012 0.00068 0.00006
Zn5 -0.00702 0.00039 -0.00542
Zn6 0.00116 0.00062 -0.00052
Zn7 0.00701 -0.00123 -0.00122
Zn8 -0.00090 0.00099 0.00128
Zn9 -0.00160 0.00310 0.00177
Zn10 0.00068 -0.00049 0.00119
Zn11 0.00056 -0.00243 -0.00101
Zn12 -0.00108 -0.00061 -0.00059
Ag1 -0.00001 0.00009 -0.00055
Ag2 -0.00559 -0.00130 0.00174
Ag3 -0.01103 -0.00435 -0.00494
Ag4 0.00019 -0.00007 0.00008
Ag5 -0.00400 0.00961 -0.00542
Ag6 0.00140 0.00150 0.00066
Au1 0.00018 0.00007 -0.00014
Au2 0.00016 -0.00014 -0.00019
Au3 -0.00008 -0.00001 0.00001
Tl1 0.00145 0.00012 0.00044
Tl2 -0.00236 0.00722 0.00232

F20 moved by -0.00599 0.01375 0.00005; energy -178600.030376
F1 -0.00048 -0.00054 -0.00031
F2 0.00158 0.00113 -0.00119
F3 -0.00289 0.00429 0.00266
F4 0.00047 -0.00001 -0.00057
F5 0.00001 0.00135 0.00009
F6 -0.00043 -0.00021 0.00021
F7 -0.00049 0.00017 0.00019
F8 0.00234 0.00151 0.00044
F9 -0.00138 -0.00057 -0.00012
F10 0.00000 -0.00017 -0.00018
F11 -0.00009 -0.00045 0.00223
F12 -0.00238 0.00944 -0.00641
F13 -0.00043 0.00013 0.00082
F14 0.00085 0.00044 0.00065
F15 -0.00327 -0.00163 0.00092
F16 0.00024 -0.00063 0.00005
F17 0.00150 -0.00131 -0.00060
F18 -0.00024 -0.00048 -0.00026
F19 -0.00022 0.00022 0.00049
F20 0.02221 -0.05485 0.01255
F21 -0.00545 -0.00010 0.00276
F22 0.00012 -0.00021 0.00018
F23 0.00003 -0.00069 -0.00058
F24 -0.00051 -0.00411 -0.00079
F25 -0.00016 0.00135 -0.00009
F26 0.00123 -0.00307 -0.00204
F27 -0.00556 0.00096 -0.00244
F28 0.00022 0.00024 0.00063
F29 -0.00056 0.00455 0.00678
F30 -0.00002 0.00081 -0.00030
F31 -0.00030 -0.00012 0.00026
F32 0.01130 0.00842 0.00166
F33 -0.00125 0.00457 -0.00063
F34 0.00020 -0.00015 -0.00015
F35 0.00028 0.00058 -0.00009
F36 0.00051 0.00129 0.00006
K1 -0.00022 0.00003 -0.00005
Zn1 -0.00312 -0.00200 0.00118
Zn2 0.00038 -0.00126 -0.00159
Zn3 0.00280 -0.00242 0.00123
Zn4 -0.00029 -0.00063 0.00029
Zn5 -0.00331 0.00619 -0.01017
Zn6 0.00118 0.00115 -0.00115
Zn7 0.00184 0.00216 -0.00085
Zn8 -0.00071 0.00171 0.00052
Zn9 -0.00322 -0.00131 -0.00353
Zn10 0.00039 -0.00021 0.00104
Zn11 0.00221 -0.00321 -0.00136
Zn12 -0.00074 -0.00008 0.00086
Ag1 -0.00008 -0.00009 -0.00072
Ag2 -0.00232 0.00088 0.00190
Ag3 -0.00042 -0.00113 -0.00028
Ag4 0.00028 -0.00005 0.00036
Ag5 -0.00893 0.01838 -0.00964
Ag6 0.00124 -0.00201 0.00104
Au1 -0.00001 0.00011 0.00015
Au2 0.00018 -0.00009 -0.00018
Au3 0.00022 -0.00018 -0.00039
Tl1 -0.00027 -0.00263 0.00121
Tl2 -0.00404 0.01451 0.00326

F20 moved by 0.00599 -0.01375 -0.00005; energy -178600.030378
F1 0.00026 0.00007 0.00069
F2 -0.00127 -0.00112 0.00165
F3 0.00181 -0.00477 -0.00263
F4 -0.00013 -0.00026 0.00058
F5 0.00001 -0.00123 -0.00020
F6 0.00049 -0.00084 -0.00040
F7 -0.00042 0.00020 0.00038
F8 -0.00154 -0.00235 -0.00033
F9 0.00132 0.00110 0.00104
F10 -0.00016 -0.00026 0.00032
F11 -0.00006 0.00030 -0.00308
F12 0.00290 -0.00966 0.00581
F13 0.00041 0.00067 -0.00083
F14 -0.00126 -0.00042 -0.00105
F15 0.00316 0.00149 -0.00117
F16 -0.00037 0.00053 0.00033
F17 -0.00263 0.00206 0.00047
F18 0.00027 0.00058 -0.00015
F19 -0.00004 -0.00007 -0.00020
F20 -0.02170 0.05543 -0.01439
F21 0.00518 0.00019 -0.00242
F22 -0.00009 -0.00032 -0.00050
F23 0.00029 0.00075 -0.00037
F24 0.00144 0.00380 0.00095
F25 0.00014 -0.00098 -0.00001
F26 -0.00125 0.00356 0.00235
F27 0.00451 -0.00018 0.00288
F28 -0.00008 0.00004 -0.00033
F29 0.00078 -0.00439 -0.00670
F30 0.00025 -0.00047 0.00029
F31 -0.00003 -0.00006 -0.00036
F32 -0.01089 -0.00928 -0.00242
F33 0.00072 -0.00433 -0.00042
F34 0.00007 0.00033 0.00041
F35 -0.00027 -0.00075 0.00011
F36 -0.00027 -0.00123 -0.00036
K1 -0.00025 -0.00018 0.00004
Zn1 0.00257 0.00239 -0.00173
Zn2 0.00005 0.00192 0.00174
Zn3 -0.00240 0.00199 -0.00063
Zn4 0.00006 0.00153 0.00011
Zn5 0.00253 -0.00642 0.00989
Zn6 -0.00073 -0.00075 0.00149
Zn7 -0.00088 -0.00294 0.00093
Zn8 0.00085 -0.00139 0.00114
Zn9 0.00272 0.00131 0.00314
Zn10 -0.00045 -0.00007 -0.00182
Zn11 -0.00217 0.00274 0.00242
Zn12 0.00039 -0.00055 -0.00184
Ag1 0.00002 0.00018 -0.00025
Ag2 0.00309 0.00044 -0.00099
Ag3 0.00039 0.00073 -0.00023
Ag4 0.00020 -0.00001 -0.00030
Ag5 0.00967 -0.02074 0.01084
Ag6 -0.00109 0.00304 -0.00074
Au1 0.00027 -0.00003 -0.00023
Au2 0.00037 -0.00026 0.00006
Au3 -0.00011 0.00009 0.00034
Tl1 0.00087 0.00268 -0.00076
Tl2 0.00252 -0.01382 -0.00258

F20 moved by -0.00059 -0.00371 0.01452; energy -178600.029851
F1 0.00001 -0.00123 0.00131
F2 -0.00094 -0.00188 0.00263
F3 -0.00106 0.00132 0.00072
F4 -0.00012 -0.00070 0.00177
F5 -0.00010 -0.00041 -0.00107
F6 0.00010 -0.00062 0.00106
F7 -0.00086 0.00034 0.00233
F8 -0.00047 -0.00080 -0.00530
F9 -0.00001 -0.00046 -0.00363
F10 -0.00006 -0.00032 0.00241
F11 -0.00046 0.00038 0.00032
F12 0.00672 -0.02002 0.00337
F13 0.00027 0.00153 0.00084
F14 -0.00009 0.00065 0.00061
F15 -0.00077 0.00104 0.00048
F16 -0.00090 0.00024 0.00230
F17 -0.01591 -0.00725 0.00638
F18 0.00048 0.00034 0.00126
F19 -0.00055 0.00024 0.00202
F20 -0.01306 0.02263 -0.12699
F21 0.00034 0.00171 -0.00560
F22 -0.00001 -0.00021 0.00166
F23 -0.00045 0.00033 0.00136
F24 0.01816 0.00796 0.00412
F25 -0.00003 -0.00018 0.00068
F26 0.00000 0.00301 0.01173
F27 0.00358 -0.00036 0.00281
F28 0.00017 0.00079 0.00163
F29 -0.00389 0.01638 0.00632
F30 0.00047 -0.00045 0.00173
F31 -0.00056 0.00015 0.00183
F32 -0.00366 -0.00528 -0.00890
F33 -0.00016 -0.00053 -0.00504
F34 -0.00015 0.00024 0.00330
F35 -0.00004 -0.00047 0.00104
F36 -0.00003 -0.00036 -0.00201
K1 -0.00049 -0.00015 -0.00188
Zn1 0.00283 0.00716 0.00188
Zn2 0.00018 0.00088 -0.00307
Zn3 -0.00336 0.00261 0.00281
Zn4 0.00001 0.00107 -0.00275
Zn5 0.00208 -0.00821 0.07592
Zn6 0.00026 -0.00058 -0.00277
Zn7 0.00082 -0.00088 0.00334
Zn8 -0.00041 -0.00206 -0.00322
Zn9 -0.00259 -0.00616 0.00446
Zn10 -0.00018 0.00023 -0.00450
Zn11 0.00310 -0.00261 0.00431
Zn12 0.00058 0.00114 -0.00569
Ag1 -0.00004 -0.00008 -0.00212
Ag2 -0.00479 -0.00102 0.00540
Ag3 0.00626 0.00229 0.00531
Ag4 0.00006 0.00046 -0.00218
Ag5 0.00851 -0.01817 0.01150
Ag6 0.00048 0.00165 0.00131
Au1 0.00087 -0.00014 -0.00170
Au2 0.00169 -0.00091 -0.00252
Au3 0.00076 -0.00043 -0.00151
Tl1 -0.00013 0.00145 0.00241
Tl2 -0.00241 0.00466 0.00581

F20 moved by 0.00059 0.00371 -0.01452; energy -178600.029811
F1 -0.00021 0.00079 -0.00094
F2 0.00125 0.00187 -0.00220
F3 0.00007 -0.00201 -0.00076
F4 0.00046 0.00044 -0.00178
F5 0.00013 0.00053 0.00098
F6 -0.00003 -0.00044 -0.00127
F7 -0.00005 0.00004 -0.00178
F8 0.00125 -0.00004 0.00547
F9 -0.00004 0.00102 0.00462
F10 -0.00010 -0.00011 -0.00230
F11 0.00031 -0.00050 -0.00125
F12 -0.00634 0.02016 -0.00384
F13 -0.00031 -0.00076 -0.00085
F14 -0.00034 -0.00062 -0.00105
F15 0.00070 -0.00111 -0.00074
F16 0.00079 -0.00036 -0.00181
F17 0.01528 0.00825 -0.00673
F18 -0.00044 -0.00024 -0.00168
F19 0.00030 -0.00009 -0.00175
F20 0.01424 -0.02279 0.13560
F21 -0.00074 -0.00165 0.00606
F22 0.00003 -0.00032 -0.00200
F23 0.00074 -0.00027 -0.00231
F24 -0.01773 -0.00848 -0.00405
F25 0.00001 0.00055 -0.00078
F26 0.00002 -0.00250 -0.01095
F27 -0.00464 0.00111 -0.00242
F28 -0.00003 -0.00053 -0.00135
F29 0.00424 -0.01660 -0.00618
F30 -0.00023 0.00077 -0.00176
F31 0.00024 -0.00032 -0.00195
F32 0.00431 0.00460 0.00818
F33 -0.00038 0.00078 0.00409
F34 0.00042 -0.00004 -0.00304
F35 0.00004 0.00028 -0.00104
F36 0.00027 0.00043 0.00174
K1 0.00002 0.00000 0.00190
Zn1 -0.00339 -0.00690 -0.00249
Zn2 0.00024 -0.00020 0.00331
Zn3 0.00379 -0.00310 -0.00227
Zn4 -0.00023 -0.00017 0.00319
Zn5 -0.00359 0.00884 -0.08591
Zn6 0.00016 0.00095 0.00316
Zn7 0.00014 0.00012 -0.00332
Zn8 0.00055 0.00232 0.00490
Zn9 0.00209 0.00625 -0.00493
Zn10 0.00012 -0.00050 0.00377
Zn11 -0.00308 0.00217 -0.00334
Zn12 -0.00093 -0.00172 0.00471
Ag1 -0.00001 0.00017 0.00116
Ag2 0.00521 0.00235 -0.00435
Ag3 -0.00614 -0.00261 -0.00583
Ag4 0.00042 -0.00053 0.00226
Ag5 -0.00804 0.01646 -0.01102
Ag6 -0.00037 -0.00064 -0.00102
Au1 -0.00063 0.00022 0.00163
Au2 -0.00114 0.00057 0.00243
Au3 -0.00066 0.00035 0.00148
Tl1 0.00076 -0.00135 -0.00198
Tl2 0.00123 -0.00489 -0.00564

F21 moved by 0.01500 -0.00001 0.00003; energy -178600.030522
F1 -0.00015 0.00051 -0.00041
F2 0.00101 0.00030 0.00011
F3 -0.00150 0.00075 -0.00083
F4 0.00023 -0.00030 -0.00012
F5 0.00043 0.00061 -0.00004
F6 0.00015 -0.00045 -0.00013
F7 -0.00052 0.00024 0.00022
F8 0.00084 -0.00173 -0.00006
F9 0.00161 0.00753 0.00213
F10 0.00001 -0.00018 -0.00003
F11 -0.00009 -0.00001 -0.00048
F12 0.00060 0.00007 -0.00006
F13 -0.00584 -0.00440 -0.00366
F14 0.00013 -0.00075 0.00021
F15 -0.00055 0.00027 0.00015
F16 0.00046 -0.00014 -0.00004
F17 -0.00222 -0.00302 0.00202
F18 -0.00005 -0.00005 -0.00027
F19 -0.00022 0.00010 0.00004
F20 0.00614 -0.00326 -0.00013
F21 -0.03979 -0.01902 0.00954
F22 0.00005 -0.00034 -0.00017
F23 0.00007 -0.00002 -0.00036
F24 0.01581 -0.00032 -0.00486
F25 -0.00037 0.00051 0.00061
F26 0.00066 -0.00028 -0.00050
F27 -0.00383 0.00028 -0.00050
F28 0.00069 -0.00008 -0.00009
F29 0.01216 0.00004 0.00552
F30 0.00001 0.00021 -0.00025
F31 -0.00021 -0.00007 -0.00001
F32 0.00302 -0.00071 0.00040
F33 0.00133 0.00721 -0.00136
F34 0.00016 0.00007 -0.00005
F35 -0.00025 0.00010 0.00051
F36 0.00030 -0.00459 -0.00199
K1 -0.00037 -0.00008 0.00061
Zn1 -0.00074 0.00176 -0.00007
Zn2 0.00058 0.00016 0.00052
Zn3 -0.00100 -0.00363 0.00006
Zn4 -0.00048 0.00038 -0.00001
Zn5 -0.00724 0.00234 -0.00255
Zn6 0.00029 0.00013 0.00001
Zn7 0.01329 0.01084 -0.00938
Zn8 0.00014 0.00062 0.00102
Zn9 -0.00639 0.00222 0.00086
Zn10 0.00036 -0.00031 0.00003
Zn11 0.01050 0.00731 0.00583
Zn12 -0.00070 -0.00032 -0.00009
Ag1 0.00009 0.00028 -0.00037
Ag2 -0.00161 0.00090 -0.00166
Ag3 0.00149 -0.00094 -0.00077
Ag4 0.00014 -0.00020 0.00010
Ag5 0.00081 0.00041 0.00047
Ag6 -0.00050 -0.00024 0.00018
Au1 0.00019 0.00001 0.00004
Au2 0.00027 -0.00007 -0.00014
Au3 -0.00020 -0.00002 -0.00015
Tl1 0.00206 -0.00045 0.00002
Tl2 -0.00123 -0.00020 0.00035

F21 moved by -0.01500 0.00001 -0.00003; energy -178600.030527
F1 -0.00007 -0.00097 0.00079
F2 -0.00068 -0.00029 0.00033
F3 0.00048 -0.00144 0.00087
F4 0.00011 0.00004 0.00012
F5 -0.00041 -0.00050 -0.00007
F6 -0.00008 -0.00061 -0.00006
F7 -0.00040 0.00013 0.00034
F8 -0.00007 0.00093 0.00016
F9 -0.00168 -0.00696 -0.00121
F10 -0.00017 -0.00026 0.00016
F11 -0.00006 -0.00012 -0.00041
F12 -0.00006 -0.00036 -0.00034
F13 0.00574 0.00518 0.00390
F14 -0.00055 0.00078 -0.00062
F15 0.00044 -0.00037 -0.00040
F16 -0.00058 0.00005 0.00038
F17 0.00134 0.00384 -0.00224
F18 0.00008 0.00015 -0.00014
F19 -0.00004 0.00005 0.00025
F20 -0.00551 0.00324 -0.00002
F21 0.03947 0.01879 -0.00860
F22 -0.00003 -0.00019 -0.00015
F23 0.00024 0.00007 -0.00059
F24 -0.01481 0.00001 0.00475
F25 0.00036 -0.00013 -0.00071
F26 -0.00067 0.00074 0.00088
F27 0.00274 0.00046 0.00090
F28 -0.00056 0.00034 0.00036
F29 -0.01203 -0.00005 -0.00548
F30 0.00022 0.00013 0.00023
F31 -0.00012 -0.00010 -0.00009
F32 -0.00238 -0.00006 -0.00108
F33 -0.00184 -0.00697 0.00033
F34 0.00012 0.00012 0.00031
F35 0.00026 -0.00028 -0.00049
F36 -0.00015 0.00463 0.00166
K1 -0.00010 -0.00007 -0.00061
Zn1 0.00020 -0.00143 -0.00048
Zn2 -0.00016 0.00051 -0.00035
Zn3 0.00139 0.00315 0.00052
Zn4 0.00026 0.00052 0.00043
Zn5 0.00635 -0.00246 0.00197
Zn6 0.00014 0.00025 0.00034
Zn7 -0.01236 -0.01114 0.00907
Zn8 0.00001 -0.00032 0.00065
Zn9 0.00591 -0.00208 -0.00124
Zn10 -0.00042 0.00004 -0.00080
Zn11 -0.01033 -0.00790 -0.00490
Zn12 0.00034 -0.00028 -0.00089
Ag1 -0.00013 -0.00020 -0.00062
Ag2 0.00239 0.00050 0.00248
Ag3 -0.00145 0.00056 0.00028
Ag4 0.00033 0.00013 -0.00004
Ag5 -0.00090 -0.00132 -0.00024
Ag6 0.00062 0.00125 0.00011
Au1 0.00006 0.00007 -0.00012
Au2 0.00026 -0.00027 0.00003
Au3 0.00030 -0.00006 0.00011
Tl1 -0.00142 0.00051 0.00044
Tl2 0.00008 -0.00004 -0.00015

F21 moved by -0.00599 0.01375 0.00005; energy -178600.030374
F1 0.00051 0.00025 -0.00091
F2 -0.00093 -0.00067 -0.00076
F3 0.00034 0.00042 -0.00055
F4 -0.00019 0.00080 0.00005
F5 -0.00062 0.00189 0.00012
F6 -0.00005 -0.00019 -0.00014
F7 -0.00040 0.00010 0.00006
F8 -0.00104 0.00432 0.00017
F9 0.00584 0.01026 0.00217
F10 -0.00015 -0.00037 -0.00029
F11 0.00008 0.00030 -0.00029
F12 -0.00047 0.00170 -0.00011
F13 -0.00198 -0.01074 0.00336
F14 -0.00077 0.00238 -0.00072
F15 0.00165 0.00070 0.00127
F16 -0.00017 -0.00033 -0.00072
F17 -0.01037 0.01164 -0.00696
F18 -0.00006 0.00017 0.00007
F19 -0.00003 0.00003 0.00001
F20 -0.00487 -0.00016 0.00103
F21 -0.00169 -0.06591 -0.00336
F22 0.00005 -0.00015 -0.00022
F23 0.00036 -0.00026 -0.00038
F24 0.00214 -0.00430 0.00025
F25 0.00039 0.00102 0.00100
F26 -0.00079 -0.00003 0.00099
F27 0.00108 -0.00314 0.00239
F28 -0.00034 0.00004 0.00090
F29 0.00300 -0.00408 0.00008
F30 0.00004 -0.00018 -0.00006
F31 -0.00009 -0.00006 0.00005
F32 -0.00072 -0.00124 -0.00063
F33 0.00512 0.01011 -0.00298
F34 0.00004 0.00016 0.00030
F35 0.00043 -0.00062 -0.00136
F36 -0.01046 0.01154 0.00376
K1 -0.00023 0.00027 0.00037
Zn1 0.00195 -0.00823 -0.00063
Zn2 -0.00026 0.00006 0.00076
Zn3 -0.00168 -0.00598 0.00052
Zn4 0.00048 -0.00001 0.00127
Zn5 0.00442 0.00158 0.00182
Zn6 -0.00006 -0.00009 -0.00071
Zn7 0.00526 0.02076 -0.01140
Zn8 0.00020 -0.00061 0.00037
Zn9 0.00340 0.00175 -0.00149
Zn10 -0.00031 0.00087 -0.00086
Zn11 0.00293 0.02135 0.01292
Zn12 0.00003 0.00049 -0.00035
Ag1 0.00005 -0.00005 -0.00113
Ag2 -0.00002 0.00208 0.00004
Ag3 -0.00086 0.00219 -0.00073
Ag4 0.00020 -0.00044 0.00013
Ag5 -0.00016 0.00108 0.00047
Ag6 -0.00006 -0.00145 -0.00002
Au1 0.00027 -0.00013 0.00025
Au2 -0.00004 0.00014 0.00038
Au3 0.00021 -0.00015 -0.00034
Tl1 -0.00021 0.00140 0.00148
Tl2 -0.00037 -0.00234 -0.00075

F21 moved by 0.00599 -0.01375 -0.00005; energy -178600.030370
F1 -0.00072 -0.00074 0.00129
F2 0.00128 0.00070 0.00120
F3 -0.00136 -0.00108 0.00057
F4 0.00053 -0.00106 -0.00008
F5 0.00067 -0.00176 -0.00024
F6 0.00012 -0.00087 -0.00005
F7 -0.00051 0.00027 0.00051
F8 0.00181 -0.00508 -0.00008
F9 -0.00580 -0.00963 -0.00125
F10 -0.00001 -0.00007 0.00042
F11 -0.00023 -0.00044 -0.00060
F12 0.00099 -0.00202 -0.00029
F13 0.00191 0.01159 -0.00312
F14 0.00035 -0.00237 0.00034
F15 -0.00172 -0.00080 -0.00149
F16 0.00005 0.00022 0.00107
F17 0.00923 -0.01060 0.00655
F18 0.00010 -0.00008 -0.00048
F19 -0.00023 0.00012 0.00028
F20 0.00550 0.00000 -0.00120
F21 0.00129 0.06622 0.00565
F22 -0.00002 -0.00039 -0.00010
F23 -0.00006 0.00031 -0.00057
F24 -0.00153 0.00394 -0.00016
F25 -0.00040 -0.00061 -0.00109
F26 0.00077 0.00047 -0.00062
F27 -0.00217 0.00383 -0.00203
F28 0.00047 0.00024 -0.00061
F29 -0.00262 0.00414 0.00015
F30 0.00019 0.00051 0.00003
F31 -0.00023 -0.00011 -0.00015
F32 0.00139 0.00054 -0.00006
F33 -0.00574 -0.00994 0.00201
F34 0.00023 0.00003 -0.00005
F35 -0.00043 0.00045 0.00140
F36 0.01093 -0.01176 -0.00422
K1 -0.00023 -0.00041 -0.00038
Zn1 -0.00248 0.00856 0.00009
Zn2 0.00069 0.00060 -0.00058
Zn3 0.00207 0.00550 0.00008
Zn4 -0.00071 0.00090 -0.00088
Zn5 -0.00522 -0.00155 -0.00243
Zn6 0.00048 0.00048 0.00105
Zn7 -0.00360 -0.02086 0.01056
Zn8 -0.00004 0.00093 0.00129
Zn9 -0.00395 -0.00175 0.00109
Zn10 0.00025 -0.00115 0.00010
Zn11 -0.00355 -0.02278 -0.01313
Zn12 -0.00039 -0.00110 -0.00062
Ag1 -0.00010 0.00013 0.00015
Ag2 0.00081 -0.00068 0.00086
Ag3 0.00081 -0.00234 0.00042
Ag4 0.00028 0.00037 -0.00006
Ag5 0.00017 -0.00192 -0.00033
Ag6 0.00016 0.00244 0.00031
Au1 -0.00003 0.00021 -0.00032
Au2 0.00057 -0.00048 -0.00048
Au3 -0.00010 0.00006 0.00029
Tl1 0.00092 -0.00149 -0.00094
Tl2 -0.00076 0.00213 0.00095

F21 moved by -0.00059 -0.00371 0.01452; energy -178600.030077
F1 -0.00071 -0.00192 0.00016
F2 0.00064 -0.00002 0.00235
F3 -0.00112 -0.00239 0.00183
F4 0.00015 -0.00022 0.00069
F5 -0.00023 -0.00014 -0.00108
F6 0.00010 -0.00057 0.00130
F7 -0.00083 0.00030 0.00252
F8 0.00080 -0.00151 -0.00439
F9 -0.00272 -0.00630 -0.00623
F10 0.00001 -0.00035 0.00253
F11 -0.00009 -0.00008 0.00067
F12 0.00091 -0.00081 -0.00214
F13 -0.00318 0.00629 0.03186
F14 0.00010 -0.00119 0.00200
F15 0.00063 0.00106 0.00114
F16 0.00001 -0.00038 0.00135
F17 0.01027 -0.01065 0.00203
F18 -0.00009 0.00070 0.00147
F19 -0.00032 -0.00001 0.00292
F20 -0.00212 0.00188 -0.00600
F21 0.01437 0.01918 -0.09660
F22 -0.00031 -0.00036 0.00229
F23 0.00077 0.00051 0.00123
F24 -0.01152 0.00116 -0.00071
F25 0.00073 0.00146 -0.00078
F26 -0.00051 0.00097 0.00217
F27 0.00151 -0.00035 0.01082
F28 -0.00091 0.00085 0.00113
F29 0.00775 0.00092 0.00030
F30 -0.00042 -0.00020 0.00184
F31 -0.00024 0.00017 0.00190
F32 -0.00010 -0.00044 -0.00501
F33 -0.00005 -0.00034 -0.00586
F34 -0.00001 0.00033 0.00242
F35 -0.00013 -0.00067 0.00242
F36 -0.00388 0.00455 -0.00290
K1 0.00073 0.00050 -0.00263
Zn1 -0.00080 0.00242 0.00375
Zn2 0.00061 0.00117 -0.00434
Zn3 0.00082 0.00156 0.00310
Zn4 -0.00074 0.00092 -0.00382
Zn5 -0.00209 0.00163 0.00459
Zn6 -0.00008 -0.00044 -0.00333
Zn7 -0.01283 -0.02520 0.03415
Zn8 0.00055 -0.00013 -0.00269
Zn9 0.00040 -0.00313 0.00456
Zn10 -0.00015 -0.00023 -0.00667
Zn11 0.00449 0.01088 0.02620
Zn12 -0.00011 -0.00040 -0.00435
Ag1 0.00030 -0.00173 -0.00337
Ag2 -0.00128 0.00012 0.00098
Ag3 -0.00011 -0.00045 0.00179
Ag4 0.00023 0.00006 -0.00150
Ag5 0.00032 -0.00108 0.00179
Ag6 -0.00019 0.00121 0.00155
Au1 0.00070 -0.00005 -0.00140
Au2 -0.00004 -0.00012 -0.00224
Au3 0.00085 -0.00045 -0.00142
Tl1 -0.00099 0.00136 0.00353
Tl2 0.00014 0.00014 0.00213

F21 moved by 0.00059 0.00371 -0.01452; energy -178600.030052
F1 0.00047 0.00143 0.00029
F2 -0.00030 0.00004 -0.00193
F3 0.00010 0.00168 -0.00180
F4 0.00019 -0.00004 -0.00068
F5 0.00026 0.00026 0.00098
F6 -0.00003 -0.00049 -0.00150
F7 -0.00008 0.00007 -0.00195
F8 -0.00002 0.00070 0.00447
F9 0.00268 0.00685 0.00718
F10 -0.00016 -0.00008 -0.00240
F11 -0.00006 -0.00005 -0.00157
F12 -0.00040 0.00051 0.00175
F13 0.00324 -0.00576 -0.03284
F14 -0.00052 0.00120 -0.00240
F15 -0.00072 -0.00115 -0.00139
F16 -0.00014 0.00028 -0.00097
F17 -0.01142 0.01164 -0.00226
F18 0.00012 -0.00059 -0.00188
F19 0.00006 0.00017 -0.00265
F20 0.00285 -0.00199 0.00577
F21 -0.01610 -0.02115 0.10035
F22 0.00033 -0.00018 -0.00261
F23 -0.00045 -0.00045 -0.00217
F24 0.01232 -0.00157 0.00082
F25 -0.00074 -0.00108 0.00072
F26 0.00048 -0.00051 -0.00181
F27 -0.00256 0.00110 -0.01000
F28 0.00106 -0.00058 -0.00082
F29 -0.00745 -0.00088 -0.00005
F30 0.00064 0.00054 -0.00185
F31 -0.00009 -0.00034 -0.00201
F32 0.00075 -0.00028 0.00429
F33 -0.00044 0.00067 0.00478
F34 0.00028 -0.00013 -0.00217
F35 0.00014 0.00048 -0.00240
F36 0.00403 -0.00439 0.00265
K1 -0.00121 -0.00065 0.00264
Zn1 0.00028 -0.00214 -0.00431
Zn2 -0.00017 -0.00049 0.00453
Zn3 -0.00043 -0.00204 -0.00256
Zn4 0.00050 -0.00002 0.00423
Zn5 0.00122 -0.00164 -0.00524
Zn6 0.00050 0.00082 0.00369
Zn7 0.01559 0.02764 -0.03665
Zn8 -0.00038 0.00043 0.00437
Zn9 -0.00088 0.00320 -0.00499
Zn10 0.00008 -0.00004 0.00585
Zn11 -0.00483 -0.01243 -0.02580
Zn12 -0.00025 -0.00021 0.00337
Ag1 -0.00036 0.00185 0.00241
Ag2 0.00205 0.00128 -0.00007
Ag3 0.00012 0.00013 -0.00222
Ag4 0.00025 -0.00013 0.00156
Ag5 -0.00045 0.00017 -0.00153
Ag6 0.00030 -0.00020 -0.00123
Au1 -0.00044 0.00013 0.00132
Au2 0.00060 -0.00023 0.00214
Au3 -0.00074 0.00036 0.00137
Tl1 0.00165 -0.00137 -0.00295
Tl2 -0.00128 -0.00035 -0.00190

F22 moved by 0.01500 -0.00001 0.00003; energy -178600.030461
F1 -0.00013 -0.00054 0.00001
F2 0.00010 0.00067 -0.00027
F3 0.00011 -0.00050 0.00001
F4 -0.00062 0.00073 -0.00050
F5 -0.00023 -0.00015 0.00018
F6 0.01475 -0.00142 -0.00352
F7 -0.00030 -0.00019 0.00028
F8 0.00021 -0.00042 -0.00018
F9 0.00003 0.00021 0.00038
F10 0.00205 0.00752 0.00211
F11 0.01300 0.00082 0.00658
F12 0.00032 -0.00015 -0.00018
F13 0.00028 -0.00032 -0.00131
F14 -0.00597 -0.00471 -0.00566
F15 0.00062 -0.00019 -0.00002
F16 -0.00053 0.00025 0.00037
F17 -0.00041 0.00040 -0.00018
F18 0.00063 -0.00395 -0.00156
F19 0.00895 -0.00535 -0.00219
F20 0.00030 0.00003 -0.00008
F21 -0.00015 0.00007 -0.00009
F22 -0.04816 -0.02002 0.00592
F23 0.00063 0.00056 -0.00044
F24 0.00018 -0.00007 -0.00002
F25 0.00142 -0.00008 0.00026
F26 -0.00038 0.00054 0.00098
F27 -0.00051 0.00020 0.00018
F28 -0.00441 0.00072 0.00155
F29 0.00024 0.00028 0.00031
F30 0.00032 0.00032 0.00021
F31 0.00432 -0.00095 -0.00095
F32 0.00029 -0.00028 -0.00041
F33 -0.00021 0.00009 -0.00051
F34 0.00195 0.00754 0.00025
F35 -0.00253 -0.00341 0.00241
F36 -0.00005 0.00003 -0.00031
K1 0.00133 -0.00067 -0.00134
Zn1 0.00003 0.00021 0.00024
Zn2 -0.00650 0.00299 -0.00242
Zn3 -0.00006 0.00013 0.00017
Zn4 0.01450 0.01323 -0.01112
Zn5 -0.00040 -0.00023 -0.00032
Zn6 -0.00541 0.00185 0.00129
Zn7 0.00057 -0.00004 0.00052
Zn8 0.00873 0.00917 0.00578
Zn9 0.00014 -0.00016 -0.00056
Zn10 -0.00036 0.00128 -0.00034
Zn11 -0.00064 -0.00057 0.00098
Zn12 -0.00154 -0.00385 -0.00091
Ag1 0.00100 0.00016 -0.00001
Ag2 0.00033 0.00054 0.00042
Ag3 0.00006 0.00002 -0.00007
Ag4 -0.00062 -0.00084 0.00020
Ag5 -0.00006 -0.00056 0.00008
Ag6 -0.00019 0.00051 0.00065
Au1 0.00077 -0.00005 0.00001
Au2 -0.00183 0.00083 0.00138
Au3 0.00374 -0.00206 0.00213
Tl1 0.00065 -0.00011 0.00036
Tl2 -0.00035 -0.00005 -0.00075

F22 moved by -0.01500 0.00001 -0.00003; energy -178600.030461
F1 -0.00007 0.00009 0.00036
F2 0.00021 -0.00067 0.00070
F3 -0.00111 -0.00017 -0.00001
F4 0.00096 -0.00100 0.00051
F5 0.00025 0.00027 -0.00027
F6 -0.01441 0.00041 0.00318
F7 -0.00060 0.00056 0.00025
F8 0.00057 -0.00037 0.00030
F9 -0.00007 0.00036 0.00057
F10 -0.00223 -0.00793 -0.00200
F11 -0.01333 -0.00106 -0.00770
F12 0.00021 -0.00016 -0.00020
F13 -0.00031 0.00111 0.00132
F14 0.00545 0.00471 0.00548
F15 -0.00072 0.00008 -0.00024
F16 0.00039 -0.00035 0.00000
F17 -0.00058 0.00043 -0.00002
F18 -0.00068 0.00403 0.00111
F19 -0.00944 0.00565 0.00254
F20 0.00042 -0.00015 -0.00008
F21 -0.00023 -0.00004 0.00052
F22 0.04808 0.01888 -0.00587
F23 -0.00033 -0.00052 -0.00052
F24 0.00054 -0.00031 0.00010
F25 -0.00142 0.00045 -0.00035
F26 0.00037 -0.00008 -0.00062
F27 -0.00059 0.00054 0.00024
F28 0.00452 -0.00042 -0.00122
F29 0.00003 -0.00020 -0.00009
F30 -0.00008 0.00003 -0.00025
F31 -0.00462 0.00074 0.00080
F32 0.00037 -0.00044 -0.00026
F33 -0.00033 0.00016 -0.00046
F34 -0.00163 -0.00736 -0.00006
F35 0.00264 0.00322 -0.00241
F36 0.00028 0.00003 0.00004
K1 -0.00178 0.00047 0.00133
Zn1 -0.00057 0.00012 -0.00082
Zn2 0.00689 -0.00239 0.00267
Zn3 0.00045 -0.00060 0.00037
Zn4 -0.01461 -0.01164 0.01091
Zn5 -0.00046 0.00018 -0.00034
Zn6 0.00586 -0.00140 -0.00090
Zn7 0.00039 -0.00074 -0.00047
Zn8 -0.00836 -0.00879 -0.00398
Zn9 -0.00064 0.00023 0.00011
Zn10 0.00029 -0.00154 -0.00041
Zn11 0.00068 0.00013 0.00001
Zn12 0.00118 0.00324 -0.00004
Ag1 -0.00117 -0.00015 -0.00080
Ag2 0.00044 0.00086 0.00044
Ag3 -0.00004 -0.00042 -0.00044
Ag4 0.00110 0.00079 -0.00013
Ag5 0.00009 -0.00028 0.00004
Ag6 0.00032 0.00049 -0.00037
Au1 -0.00053 0.00014 -0.00008
Au2 0.00240 -0.00118 -0.00151
Au3 -0.00352 0.00190 -0.00206
Tl1 -0.00002 0.00021 0.00006
Tl2 -0.00082 -0.00017 0.00095

F22 moved by -0.00599 0.01375 0.00005; energy -178600.030250
F1 -0.00039 0.00106 0.00109
F2 0.00076 0.00057 -0.00100
F3 -0.00098 -0.00072 -0.00094
F4 0.00008 0.00030 -0.00050
F5 0.00003 0.00023 -0.00036
F6 0.00194 -0.00432 -0.00014
F7 -0.00162 0.00213 0.00066
F8 0.00047 -0.00055 0.00008
F9 -0.00002 0.00036 0.00068
F10 0.00538 0.01036 0.00181
F11 0.00357 -0.00471 -0.00035
F12 0.00033 0.00009 -0.00016
F13 -0.00041 -0.00038 0.00078
F14 -0.00224 -0.01144 0.00320
F15 -0.00032 -0.00025 0.00065
F16 0.00098 -0.00003 0.00052
F17 -0.00055 0.00069 -0.00005
F18 -0.01103 0.01048 0.00339
F19 -0.00708 0.00167 0.00356
F20 0.00042 -0.00002 0.00000
F21 -0.00027 0.00008 0.00028
F22 0.00160 -0.08204 -0.01803
F23 -0.00042 0.00190 -0.00022
F24 0.00052 -0.00043 0.00020
F25 -0.00069 0.00057 -0.00098
F26 0.00042 0.00079 0.00107
F27 -0.00084 0.00155 0.00003
F28 0.00172 -0.00131 -0.00156
F29 0.00006 -0.00040 -0.00015
F30 -0.00069 0.00207 0.00003
F31 -0.00156 0.00018 0.00035
F32 0.00046 -0.00035 -0.00061
F33 -0.00032 0.00002 -0.00083
F34 0.00639 0.01071 -0.00268
F35 -0.00997 0.01238 -0.00858
F36 0.00024 -0.00013 -0.00052
K1 -0.00146 0.00726 0.00502
Zn1 -0.00035 -0.00005 0.00019
Zn2 0.00559 0.00204 0.00234
Zn3 0.00014 -0.00098 0.00050
Zn4 0.00389 0.01865 -0.00643
Zn5 -0.00064 0.00003 -0.00085
Zn6 0.00319 0.00202 -0.00121
Zn7 0.00076 -0.00059 -0.00072
Zn8 0.00501 0.03310 0.02250
Zn9 -0.00049 0.00047 0.00065
Zn10 0.00219 -0.00862 -0.00077
Zn11 0.00043 0.00044 0.00087
Zn12 -0.00219 -0.00629 -0.00031
Ag1 0.00023 0.00265 -0.00076
Ag2 0.00035 0.00030 0.00035
Ag3 0.00009 -0.00032 -0.00078
Ag4 -0.00033 -0.00204 0.00019
Ag5 0.00002 -0.00080 0.00024
Ag6 0.00019 0.00093 0.00034
Au1 0.00106 -0.00048 -0.00004
Au2 0.00110 -0.00066 -0.00180
Au3 -0.00406 0.00128 -0.00170
Tl1 0.00010 0.00025 0.00169
Tl2 -0.00073 0.00025 -0.00026

F22 moved by 0.00599 -0.01375 -0.00005; energy -178600.030255
F1 0.00019 -0.00149 -0.00069
F2 -0.00043 -0.00058 0.00142
F3 -0.00004 0.00003 0.00095
F4 0.00025 -0.00055 0.00051
F5 -0.00001 -0.00011 0.00026
F6 -0.00196 0.00328 -0.00006
F7 0.00070 -0.00174 -0.00009
F8 0.00031 -0.00024 0.00004
F9 -0.00002 0.00020 0.00028
F10 -0.00548 -0.01072 -0.00169
F11 -0.00364 0.00458 -0.00052
F12 0.00021 -0.00040 -0.00022
F13 0.00037 0.00114 -0.00079
F14 0.00179 0.01154 -0.00341
F15 0.00023 0.00016 -0.00090
F16 -0.00109 -0.00007 -0.00016
F17 -0.00044 0.00014 -0.00014
F18 0.01130 -0.01063 -0.00394
F19 0.00670 -0.00152 -0.00324
F20 0.00030 -0.00010 -0.00016
F21 -0.00010 -0.00005 0.00014
F22 -0.00122 0.08215 0.01971
F23 0.00075 -0.00184 -0.00075
F24 0.00020 0.00004 -0.00012
F25 0.00068 -0.00020 0.00088
F26 -0.00042 -0.00029 -0.00069
F27 -0.00026 -0.00081 0.00035
F28 -0.00162 0.00158 0.00185
F29 0.00021 0.00047 0.00036
F30 0.00090 -0.00174 -0.00007
F31 0.00127 -0.00035 -0.00048
F32 0.00020 -0.00037 -0.00006
F33 -0.00023 0.00023 -0.00015
F34 -0.00623 -0.01063 0.00296
F35 0.00982 -0.01229 0.00833
F36 0.00000 0.00020 0.00023
K1 0.00094 -0.00702 -0.00453
Zn1 -0.00018 0.00037 -0.00076
Zn2 -0.00511 -0.00131 -0.00212
Zn3 0.00025 0.00050 0.00006
Zn4 -0.00353 -0.01735 0.00621
Zn5 -0.00022 -0.00008 0.00019
Zn6 -0.00281 -0.00170 0.00159
Zn7 0.00021 -0.00018 0.00077
Zn8 -0.00572 -0.03435 -0.02269
Zn9 -0.00001 -0.00039 -0.00108
Zn10 -0.00225 0.00835 0.00002
Zn11 -0.00039 -0.00088 0.00013
Zn12 0.00183 0.00569 -0.00062
Ag1 -0.00026 -0.00255 -0.00024
Ag2 0.00041 0.00109 0.00052
Ag3 -0.00006 -0.00008 0.00027
Ag4 0.00080 0.00196 -0.00013
Ag5 0.00001 -0.00003 -0.00011
Ag6 -0.00006 0.00007 -0.00006
Au1 -0.00080 0.00055 -0.00005
Au2 -0.00057 0.00032 0.00170
Au3 0.00425 -0.00137 0.00174
Tl1 0.00052 -0.00015 -0.00125
Tl2 -0.00042 -0.00047 0.00045

F22 moved by -0.00059 -0.00371 0.01452; energy -178600.030053
F1 -0.00021 0.00037 0.00195
F2 -0.00043 -0.00155 0.00025
F3 -0.00051 -0.00073 0.00125
F4 0.00042 -0.00164 0.00172
F5 -0.00001 -0.00071 0.00160
F6 -0.01066 0.00101 -0.00107
F7 0.00036 -0.00020 -0.00336
F8 0.00069 -0.00055 0.00300
F9 0.00007 0.00048 0.00273
F10 -0.00268 -0.00725 -0.00576
F11 0.00833 0.00132 0.00017
F12 0.00029 -0.00027 0.00149
F13 -0.00092 0.00181 0.00308
F14 -0.00310 0.00435 0.03205
F15 -0.00049 0.00065 0.00050
F16 0.00004 0.00037 0.00112
F17 -0.00061 0.00054 0.00114
F18 -0.00365 0.00402 -0.00229
F19 -0.00328 0.00334 -0.00467
F20 0.00037 0.00027 0.00183
F21 -0.00019 -0.00009 0.00267
F22 0.01186 0.00692 -0.10284
F23 -0.00030 -0.00036 -0.00158
F24 0.00042 0.00043 0.00162
F25 0.00042 -0.00058 0.00244
F26 0.00047 0.00110 -0.00090
F27 -0.00041 0.00008 0.00090
F28 0.00208 0.00030 0.00757
F29 0.00048 0.00059 0.00165
F30 0.00102 -0.00051 -0.00158
F31 0.00062 -0.00137 -0.00451
F32 0.00012 -0.00061 0.00189
F33 -0.00025 -0.00008 0.00192
F34 0.00055 -0.00270 -0.00639
F35 0.01057 -0.01167 0.00320
F36 -0.00021 -0.00038 0.00220
K1 -0.00165 0.00357 0.00662
Zn1 -0.00024 0.00089 -0.00453
Zn2 -0.00159 0.00161 0.00482
Zn3 0.00010 0.00045 -0.00342
Zn4 -0.01603 -0.02363 0.03319
Zn5 -0.00066 -0.00065 -0.00358
Zn6 0.00103 -0.00272 0.00501
Zn7 0.00077 -0.00125 -0.00366
Zn8 0.00420 0.01871 0.03179
Zn9 -0.00057 0.00016 -0.00641
Zn10 -0.00066 0.00224 0.00304
Zn11 0.00023 -0.00016 -0.00393
Zn12 0.00077 0.00216 0.00257
Ag1 0.00026 0.00021 0.00141
Ag2 0.00066 0.00062 -0.00056
Ag3 0.00022 -0.00130 -0.00227
Ag4 0.00042 0.00148 0.00122
Ag5 -0.00011 -0.00017 -0.00114
Ag6 0.00113 0.00109 -0.00238
Au1 -0.00081 0.00043 0.00119
Au2 0.00092 -0.00054 0.00041
Au3 0.00176 -0.00039 0.00161
Tl1 0.00002 0.00126 -0.00325
Tl2 -0.00139 -0.00078 -0.00275

F22 moved by 0.00059 0.00371 -0.01452; energy -178600.030038
F1 0.00001 -0.00081 -0.00157
F2 0.00074 0.00152 0.00024
F3 -0.00050 0.00004 -0.00121
F4 -0.00007 0.00135 -0.00171
F5 0.00005 0.00082 -0.00170
F6 0.01078 -0.00209 0.00089
F7 -0.00126 0.00057 0.00389
F8 0.00008 -0.00024 -0.00290
F9 -0.00010 0.00008 -0.00178
F10 0.00251 0.00679 0.00588
F11 -0.00844 -0.00148 -0.00102
F12 0.00024 -0.00004 -0.00187
F13 0.00087 -0.00101 -0.00306
F14 0.00277 -0.00453 -0.03343
F15 0.00041 -0.00076 -0.00072
F16 -0.00016 -0.00047 -0.00077
F17 -0.00038 0.00029 -0.00134
F18 0.00359 -0.00384 0.00191
F19 0.00305 -0.00316 0.00486
F20 0.00035 -0.00040 -0.00198
F21 -0.00019 0.00012 -0.00224
F22 -0.01342 -0.00925 0.10568
F23 0.00061 0.00041 0.00063
F24 0.00031 -0.00080 -0.00153
F25 -0.00043 0.00095 -0.00255
F26 -0.00048 -0.00064 0.00130
F27 -0.00069 0.00066 -0.00047
F28 -0.00184 -0.00003 -0.00703
F29 -0.00020 -0.00051 -0.00143
F30 -0.00079 0.00086 0.00155
F31 -0.00094 0.00118 0.00437
F32 0.00054 -0.00011 -0.00256
F33 -0.00030 0.00034 -0.00289
F34 -0.00021 0.00295 0.00649
F35 -0.01072 0.01167 -0.00322
F36 0.00044 0.00044 -0.00247
K1 0.00113 -0.00348 -0.00641
Zn1 -0.00030 -0.00055 0.00396
Zn2 0.00199 -0.00090 -0.00464
Zn3 0.00029 -0.00092 0.00398
Zn4 0.01783 0.02750 -0.03515
Zn5 -0.00020 0.00060 0.00293
Zn6 -0.00058 0.00310 -0.00464
Zn7 0.00020 0.00046 0.00371
Zn8 -0.00438 -0.01968 -0.03061
Zn9 0.00006 -0.00008 0.00593
Zn10 0.00060 -0.00255 -0.00380
Zn11 -0.00018 -0.00028 0.00491
Zn12 -0.00113 -0.00277 -0.00354
Ag1 -0.00055 -0.00026 -0.00209
Ag2 0.00011 0.00078 0.00142
Ag3 -0.00020 0.00093 0.00176
Ag4 0.00006 -0.00154 -0.00113
Ag5 0.00014 -0.00067 0.00125
Ag6 -0.00103 -0.00010 0.00267
Au1 0.00104 -0.00035 -0.00124
Au2 -0.00039 0.00020 -0.00049
Au3 -0.00158 0.00029 -0.00162
Tl1 0.00062 -0.00118 0.00367
Tl2 0.00025 0.00057 0.00293

F23 moved by 0.01500 -0.00001 0.00003; energy -178600.029759
F1 -0.00027 -0.00019 -0.00010
F2 0.00009 -0.01279 -0.00710
F3 -0.00017 0.00003 0.00019
F4 0.00061 -0.00031 0.00045
F5 0.00005 -0.00003 -0.00017
F6 0.00055 -0.00239 -0.00004
F7 0.00351 0.00226 -0.01525
F8 0.00037 -0.00014 0.00018
F9 -0.00030 0.00017 0.00066
F10 -0.00243 -0.01128 0.00798
F11 -0.00137 0.00352 -0.00046
F12 0.00025 -0.00010 -0.00031
F13 0.00001 0.00040 0.00016
F14 0.00008 -0.00057 0.00013
F15 -0.00105 -0.00499 0.00787
F16 0.00020 -0.00027 0.00031
F17 -0.00029 0.00044 -0.00011
F18 0.02269 -0.01345 -0.00316
F19 -0.00006 0.00038 0.00006
F20 0.00102 0.00009 -0.00063
F21 -0.00027 0.00021 0.00088
F22 0.00049 -0.00068 -0.00072
F23 -0.14182 0.02095 -0.00712
F24 0.00020 -0.00015 -0.00007
F25 -0.00022 0.00024 -0.00002
F26 0.01717 0.00926 -0.00972
F27 0.01018 0.00406 0.02098
F28 0.00050 0.00005 -0.00004
F29 0.00023 -0.00005 0.00000
F30 0.00416 0.00011 0.00006
F31 -0.00239 -0.00126 -0.00422
F32 -0.00002 -0.00070 -0.00098
F33 -0.00030 0.00028 -0.00063
F34 0.01262 0.01023 0.01247
F35 -0.00081 0.00903 0.00033
F36 0.00006 0.00005 -0.00004
K1 0.00048 -0.00037 -0.00002
Zn1 -0.00046 0.00017 -0.00038
Zn2 -0.00165 -0.00111 -0.00001
Zn3 0.00043 -0.00011 0.00041
Zn4 0.00332 0.00463 0.00031
Zn5 -0.00054 -0.00002 -0.00013
Zn6 0.01302 -0.01223 -0.00161
Zn7 0.00062 -0.00045 -0.00006
Zn8 -0.00979 -0.00346 -0.00015
Zn9 -0.00022 0.00015 0.00023
Zn10 0.03748 0.01380 -0.00476
Zn11 -0.00006 -0.00041 0.00038
Zn12 0.03342 -0.01370 0.00433
Ag1 0.00044 -0.00096 -0.00147
Ag2 0.00412 0.00002 0.00138
Ag3 -0.00201 0.00072 -0.00125
Ag4 0.00246 -0.00017 -0.00142
Ag5 -0.00236 -0.00045 0.00049
Ag6 -0.00027 0.00177 0.00032
Au1 -0.00320 0.00143 0.00130
Au2 -0.00025 0.00014 -0.00032
Au3 -0.00048 0.00027 0.00066
Tl1 0.00200 -0.00102 -0.00082
Tl2 0.00027 -0.00108 0.00077

F23 moved by -0.01500 0.00001 -0.00003; energy -178600.029751
F1 0.00007 -0.00026 0.00048
F2 0.00017 0.01264 0.00740
F3 -0.00084 -0.00073 -0.00017
F4 -0.00028 0.00005 -0.00044
F5 -0.00003 0.00015 0.00006
F6 -0.00046 0.00131 -0.00016
F7 -0.00441 -0.00193 0.01603
F8 0.00040 -0.00065 -0.00007
F9 0.00026 0.00039 0.00029
F10 0.00218 0.01075 -0.00778
F11 0.00109 -0.00369 -0.00044
F12 0.00028 -0.00020 -0.00007
F13 -0.00004 0.00037 -0.00017
F14 -0.00050 0.00063 -0.00056
F15 0.00108 0.00482 -0.00799
F16 -0.00032 0.00017 0.00005
F17 -0.00070 0.00040 -0.00009
F18 -0.02317 0.01402 0.00286
F19 -0.00021 -0.00023 0.00021
F20 -0.00031 -0.00021 0.00046
F21 -0.00010 -0.00017 -0.00047
F22 -0.00047 0.00017 0.00040
F23 0.14270 -0.01712 0.00500
F24 0.00052 -0.00023 0.00015
F25 0.00020 0.00013 -0.00008
F26 -0.01674 -0.00858 0.00975
F27 -0.01144 -0.00343 -0.02103
F28 -0.00035 0.00022 0.00033
F29 0.00004 0.00012 0.00021
F30 -0.00391 0.00027 -0.00010
F31 0.00211 0.00103 0.00394
F32 0.00068 -0.00002 0.00031
F33 -0.00024 -0.00003 -0.00035
F34 -0.01211 -0.00981 -0.01187
F35 0.00083 -0.00930 -0.00033
F36 0.00018 0.00002 -0.00024
K1 -0.00095 0.00021 0.00003
Zn1 -0.00008 0.00015 -0.00019
Zn2 0.00208 0.00182 0.00021
Zn3 -0.00004 -0.00037 0.00015
Zn4 -0.00355 -0.00374 0.00012
Zn5 -0.00031 -0.00003 -0.00051
Zn6 -0.01257 0.01308 0.00205
Zn7 0.00034 -0.00033 0.00012
Zn8 0.01001 0.00365 0.00184
Zn9 -0.00028 -0.00008 -0.00066
Zn10 -0.04213 -0.01641 0.00462
Zn11 0.00011 -0.00003 0.00062
Zn12 -0.02978 0.01098 -0.00462
Ag1 -0.00047 0.00104 0.00049
Ag2 -0.00333 0.00135 -0.00054
Ag3 0.00200 -0.00114 0.00077
Ag4 -0.00197 0.00009 0.00150
Ag5 0.00240 -0.00037 -0.00034
Ag6 0.00038 -0.00075 -0.00003
Au1 0.00346 -0.00135 -0.00138
Au2 0.00079 -0.00048 0.00022
Au3 0.00054 -0.00035 -0.00069
Tl1 -0.00138 0.00111 0.00126
Tl2 -0.00139 0.00086 -0.00057

F23 moved by -0.00599 0.01375 0.00005; energy -178600.029843
F1 -0.00003 -0.00038 -0.00018
F2 -0.00428 0.01610 0.00993
F3 -0.00040 0.00113 -0.00015
F4 -0.00008 -0.00018 0.00008
F5 -0.00008 0.00020 0.00005
F6 -0.00174 0.00322 -0.00001
F7 0.00161 -0.00186 -0.00129
F8 0.00026 0.00029 -0.00040
F9 0.00014 0.00018 -0.00047
F10 -0.00196 0.01377 -0.01127
F11 0.00908 0.00874 -0.00105
F12 0.00034 -0.00033 -0.00047
F13 -0.00002 0.00066 -0.00003
F14 -0.00007 0.00230 -0.00038
F15 -0.00510 0.01018 -0.02237
F16 -0.00034 0.00015 -0.00024
F17 -0.00061 0.00026 -0.00020
F18 -0.02218 0.00172 0.00236
F19 -0.00005 0.00093 0.00023
F20 0.00036 -0.00073 0.00029
F21 -0.00020 -0.00036 0.00032
F22 0.00032 0.00199 0.00024
F23 0.07383 -0.11085 0.00386
F24 0.00046 -0.00030 0.00011
F25 0.00016 0.00005 0.00050
F26 -0.00662 -0.00779 0.00424
F27 -0.00007 -0.00331 -0.00053
F28 -0.00018 0.00026 0.00018
F29 0.00007 0.00020 0.00029
F30 -0.00179 0.00007 -0.00025
F31 -0.00127 0.00468 0.01727
F32 0.00037 -0.00004 0.00064
F33 -0.00008 0.00054 -0.00019
F34 -0.00379 -0.00809 -0.00449
F35 0.00370 0.00567 0.00027
F36 0.00013 0.00021 0.00020
K1 -0.00086 -0.00073 0.00101
Zn1 -0.00021 0.00004 -0.00005
Zn2 -0.00080 -0.00551 0.00013
Zn3 0.00015 -0.00031 0.00041
Zn4 -0.00015 -0.00939 0.00036
Zn5 -0.00035 0.00020 -0.00019
Zn6 -0.01548 0.04765 0.00507
Zn7 0.00044 0.00001 0.00031
Zn8 0.00303 0.00154 0.00127
Zn9 -0.00019 -0.00017 -0.00105
Zn10 -0.00377 0.00870 0.00010
Zn11 -0.00008 -0.00045 0.00008
Zn12 -0.02265 0.01706 -0.00389
Ag1 -0.00109 0.00024 -0.00089
Ag2 -0.00171 0.00382 -0.00035
Ag3 0.00190 0.00073 0.00089
Ag4 -0.00071 0.00213 0.00117
Ag5 0.00101 -0.00029 -0.00096
Ag6 0.00086 -0.00231 0.00029
Au1 -0.00013 0.00041 0.00016
Au2 0.00103 -0.00059 0.00038
Au3 0.00313 -0.00123 -0.00204
Tl1 -0.00055 -0.00080 -0.00130
Tl2 -0.00266 -0.00001 0.00201

F23 moved by 0.00599 -0.01375 -0.00005; energy -178600.029864
F1 -0.00017 -0.00006 0.00055
F2 0.00479 -0.01651 -0.00980
F3 -0.00060 -0.00179 0.00017
F4 0.00042 -0.00008 -0.00008
F5 0.00011 -0.00008 -0.00015
F6 0.00185 -0.00437 -0.00020
F7 -0.00245 0.00226 0.00166
F8 0.00050 -0.00107 0.00050
F9 -0.00017 0.00038 0.00141
F10 0.00186 -0.01451 0.01170
F11 -0.00902 -0.00871 0.00013
F12 0.00019 0.00002 0.00009
F13 -0.00001 0.00011 0.00003
F14 -0.00037 -0.00226 -0.00003
F15 0.00489 -0.01008 0.02156
F16 0.00021 -0.00025 0.00060
F17 -0.00038 0.00057 0.00000
F18 0.02170 -0.00171 -0.00270
F19 -0.00021 -0.00077 0.00005
F20 0.00036 0.00060 -0.00045
F21 -0.00018 0.00040 0.00010
F22 -0.00029 -0.00252 -0.00057
F23 -0.07464 0.10611 -0.00577
F24 0.00026 -0.00009 -0.00003
F25 -0.00017 0.00031 -0.00059
F26 0.00655 0.00827 -0.00391
F27 -0.00086 0.00406 0.00116
F28 0.00032 0.00001 0.00011
F29 0.00021 -0.00012 -0.00008
F30 0.00199 0.00031 0.00022
F31 0.00096 -0.00480 -0.01705
F32 0.00028 -0.00067 -0.00132
F33 -0.00045 -0.00028 -0.00079
F34 0.00400 0.00829 0.00472
F35 -0.00378 -0.00580 -0.00025
F36 0.00010 -0.00014 -0.00048
K1 0.00039 0.00057 -0.00100
Zn1 -0.00033 0.00029 -0.00050
Zn2 0.00122 0.00612 0.00006
Zn3 0.00024 -0.00016 0.00015
Zn4 -0.00004 0.01033 0.00006
Zn5 -0.00051 -0.00024 -0.00046
Zn6 0.01408 -0.04143 -0.00403
Zn7 0.00053 -0.00078 -0.00025
Zn8 -0.00285 -0.00120 0.00042
Zn9 -0.00031 0.00024 0.00061
Zn10 0.00389 -0.00882 -0.00087
Zn11 0.00012 0.00000 0.00092
Zn12 0.02512 -0.01857 0.00337
Ag1 0.00103 -0.00014 -0.00008
Ag2 0.00250 -0.00242 0.00120
Ag3 -0.00187 -0.00109 -0.00138
Ag4 0.00120 -0.00220 -0.00108
Ag5 -0.00101 -0.00056 0.00109
Ag6 -0.00074 0.00330 0.00003
Au1 0.00035 -0.00030 -0.00021
Au2 -0.00050 0.00025 -0.00049
Au3 -0.00300 0.00113 0.00199
Tl1 0.00120 0.00086 0.00173
Tl2 0.00149 -0.00019 -0.00179

F23 moved by -0.00059 -0.00371 0.01452; energy -178600.030460
F1 -0.00024 -0.00049 0.00234
F2 -0.00115 0.00282 -0.00392
F3 -0.00073 -0.00067 -0.00179
F4 0.00018 0.00007 0.00137
F5 -0.00003 0.00013 0.00103
F6 0.00052 -0.00110 -0.00170
F7 -0.00847 -0.00192 0.01181
F8 0.00016 -0.00049 0.00158
F9 -0.00003 0.00006 0.00248
F10 0.00304 -0.01019 0.00332
F11 -0.00184 -0.00231 -0.00255
F12 0.00025 -0.00021 0.00118
F13 -0.00002 0.00043 0.00147
F14 -0.00016 -0.00034 -0.00215
F15 0.00586 -0.01199 0.00823
F16 -0.00028 -0.00016 0.00186
F17 -0.00053 0.00033 0.00105
F18 -0.00162 0.00357 -0.00350
F19 0.00010 -0.00022 -0.00078
F20 -0.00007 -0.00017 0.00165
F21 -0.00007 0.00024 0.00182
F22 -0.00010 -0.00052 -0.00122
F23 -0.00464 0.02925 -0.04189
F24 0.00033 -0.00020 0.00123
F25 -0.00013 0.00048 0.00180
F26 -0.00606 -0.00056 -0.00235
F27 0.00852 0.00432 0.00119
F28 -0.00027 0.00026 0.00144
F29 0.00006 0.00010 0.00116
F30 0.00002 -0.00004 -0.00163
F31 -0.00173 0.00494 0.00400
F32 0.00008 0.00013 0.00106
F33 -0.00021 -0.00001 0.00097
F34 0.00636 0.00423 0.00125
F35 -0.00103 -0.00391 -0.00230
F36 0.00014 0.00010 0.00099
K1 -0.00004 0.00084 -0.00108
Zn1 -0.00025 0.00022 -0.00338
Zn2 0.00099 0.00206 0.00328
Zn3 0.00026 -0.00009 -0.00271
Zn4 -0.00082 0.00304 0.00501
Zn5 -0.00031 0.00010 -0.00355
Zn6 0.00151 -0.00777 0.00768
Zn7 0.00040 -0.00019 -0.00295
Zn8 0.00100 -0.00047 0.00590
Zn9 -0.00018 -0.00018 -0.00306
Zn10 -0.00743 -0.00585 0.00883
Zn11 -0.00007 -0.00048 -0.00211
Zn12 0.00603 -0.00514 0.00758
Ag1 -0.00034 -0.00061 -0.00133
Ag2 0.00026 -0.00003 0.00118
Ag3 -0.00115 0.00008 -0.00125
Ag4 -0.00088 -0.00015 -0.00362
Ag5 -0.00013 -0.00102 -0.00015
Ag6 -0.00024 0.00151 -0.00024
Au1 0.00267 -0.00143 -0.00204
Au2 0.00005 -0.00005 -0.00059
Au3 0.00161 -0.00043 -0.00116
Tl1 0.00018 -0.00098 0.00021
Tl2 0.00073 0.00107 -0.00098

F23 moved by 0.00059 0.00371 -0.01452; energy -178600.030472
F1 0.00003 0.00004 -0.00197
F2 0.00148 -0.00276 0.00443
F3 -0.00028 -0.00001 0.00184
F4 0.00016 -0.00032 -0.00137
F5 0.00006 -0.00001 -0.00114
F6 -0.00045 0.00004 0.00150
F7 0.00732 0.00222 -0.01105
F8 0.00062 -0.00029 -0.00148
F9 -0.00001 0.00051 -0.00155
F10 -0.00310 0.00959 -0.00317
F11 0.00165 0.00213 0.00167
F12 0.00028 -0.00009 -0.00157
F13 -0.00001 0.00035 -0.00149
F14 -0.00027 0.00037 0.00176
F15 -0.00615 0.01227 -0.00858
F16 0.00016 0.00005 -0.00151
F17 -0.00046 0.00050 -0.00125
F18 0.00181 -0.00352 0.00306
F19 -0.00035 0.00036 0.00104
F20 0.00081 0.00005 -0.00183
F21 -0.00031 -0.00020 -0.00141
F22 0.00012 -0.00003 0.00088
F23 0.00519 -0.02910 0.04152
F24 0.00040 -0.00019 -0.00115
F25 0.00012 -0.00011 -0.00191
F26 0.00613 0.00100 0.00280
F27 -0.00981 -0.00367 -0.00068
F28 0.00042 0.00001 -0.00115
F29 0.00021 -0.00003 -0.00096
F30 0.00021 0.00039 0.00160
F31 0.00139 -0.00500 -0.00414
F32 0.00058 -0.00086 -0.00175
F33 -0.00034 0.00027 -0.00195
F34 -0.00604 -0.00403 -0.00106
F35 0.00103 0.00378 0.00230
F36 0.00010 -0.00003 -0.00127
K1 -0.00043 -0.00099 0.00110
Zn1 -0.00029 0.00010 0.00283
Zn2 -0.00058 -0.00139 -0.00309
Zn3 0.00014 -0.00039 0.00328
Zn4 0.00061 -0.00215 -0.00458
Zn5 -0.00055 -0.00015 0.00293
Zn6 -0.00100 0.00786 -0.00728
Zn7 0.00057 -0.00058 0.00302
Zn8 -0.00087 0.00080 -0.00425
Zn9 -0.00032 0.00025 0.00265
Zn10 0.00738 0.00562 -0.00982
Zn11 0.00011 0.00004 0.00312
Zn12 -0.00652 0.00463 -0.00876
Ag1 0.00029 0.00071 0.00038
Ag2 0.00061 0.00137 -0.00075
Ag3 0.00118 -0.00047 0.00074
Ag4 0.00134 0.00007 0.00368
Ag5 0.00015 0.00019 0.00027
Ag6 0.00036 -0.00053 0.00053
Au1 -0.00240 0.00149 0.00196
Au2 0.00048 -0.00029 0.00050
Au3 -0.00151 0.00035 0.00113
Tl1 0.00046 0.00107 0.00021
Tl2 -0.00189 -0.00130 0.00117

F24 moved by 0.01500 -0.00001 0.00003; energy -178600.029674
F1 -0.00263 -0.01274 0.00832
F2 -0.00007 -0.00013 0.00042
F3 -0.00054 -0.00009 0.00014
F4 0.00029 0.00024 -0.00005
F5 0.00049 -0.00178 0.00001
F6 0.00006 -0.00062 -0.00018
F7 -0.00019 0.00004 0.00043
F8 0.00076 -0.00006 0.00017
F9 -0.00024 -0.01225 -0.00689
F10 -0.00030 -0.00027 -0.00013
F11 -0.00013 -0.00005 -0.00033
F12 -0.00064 0.00919 0.00043
F13 0.01522 0.01190 0.01215
F14 -0.00023 0.00016 -0.00032
F15 -0.00046 -0.00025 -0.00064
F16 0.00438 0.00359 -0.01507
F17 0.00326 0.00030 -0.00006
F18 0.00011 -0.00001 -0.00027
F19 0.00023 -0.00017 0.00059
F20 0.00970 0.00288 0.01977
F21 0.01496 0.00863 -0.00911
F22 -0.00017 -0.00017 -0.00009
F23 0.00000 0.00007 -0.00051
F24 -0.15349 0.01859 -0.00564
F25 0.00046 -0.00024 -0.00061
F26 -0.00005 0.00039 0.00086
F27 -0.00011 0.00045 -0.00014
F28 -0.00237 -0.00119 -0.00348
F29 0.02596 -0.01589 -0.00303
F30 0.00030 0.00019 -0.00002
F31 0.00025 -0.00026 -0.00013
F32 -0.00084 -0.00454 0.00661
F33 0.00002 -0.00055 -0.00014
F34 0.00022 0.00018 0.00024
F35 -0.00001 -0.00006 -0.00007
F36 -0.00090 0.00369 -0.00034
K1 0.00157 -0.00011 -0.00193
Zn1 -0.00218 -0.00138 -0.00036
Zn2 0.00004 0.00036 -0.00004
Zn3 0.00366 0.00414 0.00064
Zn4 0.00011 0.00059 0.00027
Zn5 0.04678 0.01859 -0.00354
Zn6 0.00025 0.00026 0.00045
Zn7 0.03575 -0.01389 0.00235
Zn8 -0.00002 -0.00007 0.00067
Zn9 0.01300 -0.01413 -0.00154
Zn10 -0.00013 -0.00012 -0.00032
Zn11 -0.01061 -0.00381 0.00016
Zn12 -0.00007 -0.00033 -0.00062
Ag1 0.00040 -0.00099 -0.00145
Ag2 0.00297 0.00034 0.00070
Ag3 -0.00237 -0.00018 0.00038
Ag4 0.00140 -0.00055 -0.00011
Ag5 -0.00198 0.00049 -0.00079
Ag6 -0.00023 0.00166 0.00037
Au1 -0.00043 0.00034 -0.00034
Au2 -0.00302 0.00153 0.00125
Au3 -0.00040 0.00029 0.00064
Tl1 0.00110 -0.00098 0.00111
Tl2 0.00115 -0.00125 -0.00085

F24 moved by -0.01500 0.00001 -0.00003; energy -178600.029665
F1 0.00252 0.01239 -0.00803
F2 0.00040 0.00015 -0.00001
F3 -0.00047 -0.00059 -0.00012
F4 0.00005 -0.00050 0.00005
F5 -0.00048 0.00193 -0.00011
F6 0.00000 -0.00044 -0.00003
F7 -0.00072 0.00033 0.00013
F8 0.00001 -0.00072 -0.00007
F9 0.00025 0.01298 0.00794
F10 0.00014 -0.00016 0.00025
F11 -0.00001 -0.00009 -0.00057
F12 0.00116 -0.00941 -0.00080
F13 -0.01555 -0.01139 -0.01254
F14 -0.00019 -0.00012 -0.00008
F15 0.00037 0.00015 0.00040
F16 -0.00451 -0.00363 0.01521
F17 -0.00426 0.00049 -0.00013
F18 -0.00007 0.00011 -0.00015
F19 -0.00048 0.00032 -0.00032
F20 -0.00886 -0.00294 -0.01954
F21 -0.01569 -0.00881 0.00982
F22 0.00020 -0.00036 -0.00024
F23 0.00031 -0.00002 -0.00045
F24 0.15380 -0.02327 0.00646
F25 -0.00047 0.00059 0.00051
F26 0.00003 0.00006 -0.00049
F27 -0.00097 0.00028 0.00056
F28 0.00246 0.00154 0.00396
F29 -0.02509 0.01542 0.00312
F30 -0.00007 0.00015 -0.00001
F31 -0.00058 0.00008 0.00001
F32 0.00140 0.00389 -0.00743
F33 -0.00056 0.00078 -0.00083
F34 0.00006 0.00002 0.00001
F35 0.00001 -0.00012 0.00007
F36 0.00126 -0.00358 0.00005
K1 -0.00207 -0.00003 0.00191
Zn1 0.00164 0.00167 -0.00020
Zn2 0.00039 0.00031 0.00024
Zn3 -0.00327 -0.00460 -0.00007
Zn4 -0.00034 0.00031 0.00016
Zn5 -0.04262 -0.01603 0.00254
Zn6 0.00018 0.00012 -0.00009
Zn7 -0.03944 0.01556 -0.00266
Zn8 0.00017 0.00037 0.00100
Zn9 -0.01356 0.01376 0.00107
Zn10 0.00006 -0.00015 -0.00044
Zn11 0.01060 0.00348 0.00084
Zn12 -0.00029 -0.00027 -0.00034
Ag1 -0.00048 0.00110 0.00049
Ag2 -0.00221 0.00107 0.00022
Ag3 0.00239 -0.00023 -0.00090
Ag4 -0.00092 0.00048 0.00018
Ag5 0.00204 -0.00131 0.00090
Ag6 0.00036 -0.00068 -0.00007
Au1 0.00068 -0.00026 0.00027
Au2 0.00355 -0.00188 -0.00133
Au3 0.00055 -0.00039 -0.00070
Tl1 -0.00051 0.00107 -0.00066
Tl2 -0.00229 0.00103 0.00105

F24 moved by -0.00599 0.01375 0.00005; energy -178600.029785
F1 -0.00235 0.01664 -0.01190
F2 0.00029 -0.00007 -0.00074
F3 -0.00058 0.00030 -0.00047
F4 0.00041 0.00069 0.00003
F5 -0.00181 0.00390 -0.00001
F6 -0.00005 -0.00042 -0.00003
F7 -0.00083 0.00032 -0.00016
F8 0.00048 0.00105 0.00000
F9 -0.00382 0.01594 0.01041
F10 0.00001 -0.00040 -0.00043
F11 -0.00006 0.00010 -0.00015
F12 0.00411 0.00581 0.00041
F13 -0.00474 -0.00879 -0.00458
F14 -0.00004 0.00041 0.00005
F15 0.00006 0.00008 0.00068
F16 0.00242 -0.00205 -0.00180
F17 -0.00220 0.00016 -0.00022
F18 -0.00005 0.00020 -0.00006
F19 -0.00035 0.00002 0.00017
F20 0.00056 -0.00349 -0.00066
F21 -0.00647 -0.00768 0.00421
F22 0.00019 -0.00049 0.00035
F23 0.00025 -0.00008 -0.00049
F24 0.08157 -0.11416 0.00435
F25 0.00029 0.00259 0.00043
F26 -0.00005 -0.00014 0.00023
F27 -0.00045 -0.00024 0.00046
F28 -0.00134 0.00633 0.01745
F29 -0.02397 0.00239 0.00258
F30 0.00002 0.00003 -0.00013
F31 -0.00049 0.00012 -0.00010
F32 -0.00403 0.00829 -0.02105
F33 -0.00012 0.00246 -0.00065
F34 0.00010 0.00036 0.00009
F35 0.00006 -0.00025 -0.00026
F36 0.00898 0.00851 -0.00089
K1 -0.00097 0.00186 0.00162
Zn1 -0.00133 -0.00564 -0.00020
Zn2 0.00027 0.00022 0.00038
Zn3 0.00015 -0.01041 0.00007
Zn4 -0.00015 0.00042 0.00041
Zn5 -0.00439 0.00892 0.00012
Zn6 0.00029 0.00002 -0.00050
Zn7 -0.02965 0.01990 -0.00207
Zn8 -0.00003 -0.00005 0.00048
Zn9 -0.01512 0.04719 0.00261
Zn10 0.00004 0.00005 -0.00012
Zn11 0.00342 0.00103 0.00067
Zn12 -0.00023 0.00001 -0.00010
Ag1 -0.00121 0.00002 -0.00092
Ag2 -0.00100 0.00305 0.00031
Ag3 0.00108 -0.00003 -0.00140
Ag4 -0.00071 -0.00096 0.00132
Ag5 0.00184 0.00042 0.00111
Ag6 0.00080 -0.00214 0.00025
Au1 0.00090 -0.00041 0.00049
Au2 -0.00008 0.00035 0.00028
Au3 0.00346 -0.00126 -0.00223
Tl1 -0.00177 -0.00003 0.00205
Tl2 -0.00159 -0.00097 -0.00175

F24 moved by 0.00599 -0.01375 -0.00005; energy -178600.029773
F1 0.00206 -0.01672 0.01194
F2 0.00004 0.00009 0.00117
F3 -0.00043 -0.00098 0.00049
F4 -0.00008 -0.00097 -0.00004
F5 0.00180 -0.00367 -0.00008
F6 0.00012 -0.00064 -0.00017
F7 -0.00008 0.00005 0.00071
F8 0.00027 -0.00186 0.00012
F9 0.00364 -0.01502 -0.00921
F10 -0.00017 -0.00003 0.00056
F11 -0.00009 -0.00023 -0.00075
F12 -0.00350 -0.00615 -0.00080
F13 0.00480 0.00956 0.00458
F14 -0.00038 -0.00038 -0.00046
F15 -0.00015 -0.00019 -0.00092
F16 -0.00262 0.00190 0.00235
F17 0.00124 0.00063 0.00002
F18 0.00008 -0.00010 -0.00036
F19 0.00009 0.00013 0.00011
F20 0.00004 0.00335 0.00027
F21 0.00613 0.00769 -0.00377
F22 -0.00017 -0.00004 -0.00068
F23 0.00006 0.00013 -0.00047
F24 -0.07945 0.11907 -0.00361
F25 -0.00030 -0.00222 -0.00054
F26 0.00003 0.00059 0.00012
F27 -0.00065 0.00098 -0.00005
F28 0.00147 -0.00614 -0.01750
F29 0.02482 -0.00223 -0.00245
F30 0.00021 0.00031 0.00010
F31 0.00017 -0.00029 -0.00001
F32 0.00478 -0.00917 0.02086
F33 -0.00042 -0.00220 -0.00032
F34 0.00017 -0.00017 0.00015
F35 -0.00006 0.00007 0.00027
F36 -0.00893 -0.00859 0.00063
K1 0.00048 -0.00200 -0.00164
Zn1 0.00080 0.00602 -0.00035
Zn2 0.00015 0.00045 -0.00019
Zn3 0.00021 0.00988 0.00050
Zn4 -0.00007 0.00047 0.00001
Zn5 0.00332 -0.00915 -0.00075
Zn6 0.00014 0.00036 0.00086
Zn7 0.02737 -0.01967 0.00189
Zn8 0.00019 0.00036 0.00120
Zn9 0.01650 -0.05355 -0.00347
Zn10 -0.00011 -0.00033 -0.00063
Zn11 -0.00341 -0.00150 0.00033
Zn12 -0.00013 -0.00062 -0.00086
Ag1 0.00116 0.00007 -0.00004
Ag2 0.00176 -0.00166 0.00060
Ag3 -0.00103 -0.00034 0.00090
Ag4 0.00116 0.00091 -0.00124
Ag5 -0.00183 -0.00129 -0.00098
Ag6 -0.00068 0.00315 0.00002
Au1 -0.00064 0.00050 -0.00055
Au2 0.00065 -0.00071 -0.00040
Au3 -0.00338 0.00119 0.00220
Tl1 0.00242 0.00011 -0.00162
Tl2 0.00042 0.00078 0.00195

F24 moved by -0.00059 -0.00371 0.01452; energy -178600.030523
F1 0.00325 -0.01051 0.00300
F2 0.00014 -0.00027 0.00208
F3 -0.00059 -0.00051 0.00141
F4 0.00030 -0.00051 -0.00096
F5 0.00053 -0.00058 -0.00151
F6 0.00001 -0.00050 0.00084
F7 -0.00064 0.00014 0.00176
F8 0.00010 -0.00073 -0.00133
F9 -0.00099 0.00294 -0.00217
F10 -0.00017 -0.00026 0.00194
F11 -0.00007 -0.00002 0.00048
F12 -0.00059 -0.00327 -0.00246
F13 0.00642 0.00446 0.00046
F14 -0.00021 -0.00012 0.00099
F15 -0.00030 0.00038 0.00094
F16 -0.00738 -0.00292 0.00997
F17 -0.00058 0.00033 -0.00162
F18 -0.00003 0.00009 0.00069
F19 -0.00017 0.00032 0.00133
F20 0.00790 0.00341 0.00233
F21 -0.00543 -0.00098 -0.00092
F22 -0.00007 -0.00009 0.00130
F23 0.00004 0.00008 0.00072
F24 -0.00472 0.03002 -0.03377
F25 -0.00012 -0.00024 -0.00114
F26 0.00016 0.00050 0.00167
F27 -0.00090 0.00032 0.00158
F28 -0.00131 0.00526 0.00337
F29 -0.00069 0.00344 -0.00343
F30 0.00010 0.00012 0.00100
F31 -0.00042 -0.00004 0.00104
F32 0.00533 -0.01069 0.00925
F33 -0.00023 -0.00029 -0.00216
F34 0.00004 0.00008 0.00151
F35 -0.00001 -0.00013 0.00113
F36 -0.00203 -0.00265 -0.00197
K1 -0.00129 -0.00008 -0.00407
Zn1 0.00034 0.00193 0.00257
Zn2 0.00022 0.00040 -0.00261
Zn3 -0.00035 0.00219 0.00477
Zn4 -0.00005 0.00058 -0.00236
Zn5 -0.00806 -0.00577 0.00776
Zn6 0.00028 0.00001 -0.00223
Zn7 0.00612 -0.00505 0.00733
Zn8 0.00002 -0.00003 -0.00141
Zn9 0.00113 -0.00927 0.00659
Zn10 0.00007 -0.00006 -0.00317
Zn11 0.00098 -0.00075 0.00518
Zn12 -0.00029 -0.00016 -0.00322
Ag1 -0.00028 -0.00043 -0.00112
Ag2 0.00094 -0.00011 -0.00409
Ag3 -0.00029 -0.00073 -0.00049
Ag4 0.00037 0.00109 -0.00116
Ag5 -0.00109 -0.00016 -0.00094
Ag6 -0.00023 0.00153 -0.00036
Au1 -0.00008 0.00020 -0.00052
Au2 0.00242 -0.00169 -0.00189
Au3 0.00139 -0.00037 -0.00100
Tl1 0.00164 0.00113 -0.00099
Tl2 -0.00057 -0.00097 0.00005

F24 moved by 0.00059 0.00371 -0.01452; energy -178600.030521
F1 -0.00357 0.01024 -0.00266
F2 0.00018 0.00028 -0.00165
F3 -0.00042 -0.00017 -0.00139
F4 0.00004 0.00025 0.00098
F5 -0.00050 0.00071 0.00140
F6 0.00006 -0.00056 -0.00104
F7 -0.00028 0.00024 -0.00120
F8 0.00067 -0.00007 0.00142
F9 0.00095 -0.00243 0.00304
F10 0.00001 -0.00017 -0.00182
F11 -0.00008 -0.00011 -0.00138
F12 0.00112 0.00291 0.00208
F13 -0.00649 -0.00369 -0.00041
F14 -0.00021 0.00015 -0.00140
F15 0.00020 -0.00047 -0.00118
F16 0.00746 0.00291 -0.00977
F17 -0.00042 0.00050 0.00142
F18 0.00006 0.00001 -0.00111
F19 -0.00010 -0.00017 -0.00104
F20 -0.00701 -0.00345 -0.00255
F21 0.00498 0.00104 0.00128
F22 0.00010 -0.00045 -0.00162
F23 0.00027 -0.00002 -0.00168
F24 0.00517 -0.03034 0.03370
F25 0.00011 0.00062 0.00105
F26 -0.00018 -0.00005 -0.00131
F27 -0.00021 0.00041 -0.00116
F28 0.00147 -0.00508 -0.00306
F29 0.00081 -0.00331 0.00367
F30 0.00013 0.00022 -0.00102
F31 0.00009 -0.00013 -0.00115
F32 -0.00451 0.00964 -0.00979
F33 -0.00031 0.00055 0.00115
F34 0.00023 0.00012 -0.00126
F35 0.00001 -0.00004 -0.00112
F36 0.00230 0.00275 0.00166
K1 0.00083 -0.00007 0.00409
Zn1 -0.00086 -0.00161 -0.00313
Zn2 0.00021 0.00027 0.00280
Zn3 0.00074 -0.00267 -0.00422
Zn4 -0.00018 0.00032 0.00278
Zn5 0.00699 0.00558 -0.00818
Zn6 0.00015 0.00037 0.00258
Zn7 -0.00479 0.00409 -0.00709
Zn8 0.00014 0.00034 0.00308
Zn9 -0.00171 0.00965 -0.00713
Zn10 -0.00014 -0.00021 0.00241
Zn11 -0.00092 0.00029 -0.00416
Zn12 -0.00008 -0.00045 0.00225
Ag1 0.00023 0.00053 0.00015
Ag2 -0.00018 0.00150 0.00493
Ag3 0.00031 0.00033 0.00000
Ag4 0.00010 -0.00117 0.00123
Ag5 0.00111 -0.00068 0.00107
Ag6 0.00034 -0.00052 0.00065
Au1 0.00034 -0.00012 0.00044
Au2 -0.00190 0.00137 0.00179
Au3 -0.00128 0.00028 0.00095
Tl1 -0.00099 -0.00103 0.00143
Tl2 -0.00059 0.00075 0.00017

F25 moved by 0.01500 -0.00001 0.00003; energy -178600.030449
F1 0.00189 0.00753 0.00262
F2 0.00020 -0.00008 0.00004
F3 -0.00070 -0.00035 -0.00028
F4 0.00937 -0.00546 -0.00214
F5 0.01378 -0.00089 -0.00316
F6 -0.00024 -0.00072 0.00008
F7 -0.00082 0.00038 0.00050
F8 0.00096 -0.00053 0.00004
F9 -0.00002 0.00095 -0.00005
F10 -0.00015 -0.00053 -0.00015
F11 -0.00022 -0.00003 -0.00068
F12 -0.00233 -0.00294 0.00202
F13 0.00136 0.00732 0.00069
F14 -0.00015 0.00000 -0.00027
F15 -0.00009 0.00003 -0.00025
F16 0.00011 -0.00076 0.00042
F17 -0.00029 0.00059 0.00017
F18 0.00013 0.00028 -0.00001
F19 -0.00091 0.00111 -0.00053
F20 0.00039 -0.00021 -0.00014
F21 -0.00056 0.00029 0.00102
F22 0.00142 -0.00040 0.00030
F23 -0.00006 0.00011 -0.00059
F24 0.00083 0.00034 0.00007
F25 -0.04964 -0.02046 0.01099
F26 0.00003 0.00026 -0.00027
F27 -0.00061 0.00045 0.00016
F28 0.00483 -0.00061 -0.00058
F29 0.00086 -0.00371 -0.00102
F30 0.00024 0.00014 -0.00012
F31 -0.00474 0.00094 0.00109
F32 0.00097 -0.00051 -0.00026
F33 -0.00558 -0.00458 -0.00643
F34 0.00085 -0.00048 -0.00187
F35 0.00008 -0.00008 -0.00003
F36 0.01250 0.00117 0.00697
K1 -0.00082 -0.00061 0.00002
Zn1 -0.00645 0.00251 -0.00279
Zn2 0.00048 0.00034 0.00074
Zn3 0.01449 0.01267 -0.01212
Zn4 -0.00032 0.00085 0.00016
Zn5 -0.00067 0.00125 -0.00045
Zn6 0.00066 0.00001 0.00000
Zn7 -0.00091 -0.00386 -0.00041
Zn8 -0.00068 -0.00036 0.00143
Zn9 -0.00553 0.00161 0.00074
Zn10 0.00000 -0.00032 -0.00033
Zn11 0.00793 0.00789 0.00446
Zn12 -0.00007 0.00020 0.00022
Ag1 0.00348 0.00238 -0.00316
Ag2 0.00035 0.00062 0.00053
Ag3 -0.00007 -0.00034 -0.00019
Ag4 0.00136 -0.00177 -0.00154
Ag5 0.00006 -0.00016 0.00032
Ag6 -0.00020 0.00050 0.00068
Au1 -0.00206 0.00083 0.00140
Au2 0.00086 -0.00033 0.00000
Au3 0.00405 -0.00232 0.00219
Tl1 0.00060 0.00013 -0.00057
Tl2 -0.00020 -0.00029 0.00035

F25 moved by -0.01500 0.00001 -0.00003; energy -178600.030449
F1 -0.00206 -0.00801 -0.00224
F2 0.00013 0.00010 0.00037
F3 -0.00032 -0.00032 0.00029
F4 -0.00879 0.00503 0.00206
F5 -0.01402 0.00097 0.00318
F6 0.00030 -0.00033 -0.00029
F7 -0.00007 -0.00001 0.00005
F8 -0.00019 -0.00027 0.00009
F9 0.00000 -0.00037 0.00098
F10 -0.00001 0.00010 0.00027
F11 0.00007 -0.00011 -0.00023
F12 0.00276 0.00265 -0.00240
F13 -0.00144 -0.00654 -0.00064
F14 -0.00028 0.00004 -0.00015
F15 0.00000 -0.00014 0.00000
F16 -0.00025 0.00068 -0.00005
F17 -0.00071 0.00023 -0.00037
F18 -0.00010 -0.00018 -0.00041
F19 0.00066 -0.00096 0.00079
F20 0.00033 0.00009 -0.00003
F21 0.00017 -0.00026 -0.00060
F22 -0.00141 -0.00013 -0.00063
F23 0.00037 -0.00006 -0.00037
F24 -0.00010 -0.00071 0.00001
F25 0.04970 0.02142 -0.01138
F26 -0.00005 0.00019 0.00062
F27 -0.00049 0.00029 0.00024
F28 -0.00471 0.00092 0.00090
F29 -0.00051 0.00380 0.00127
F30 -0.00001 0.00019 0.00008
F31 0.00446 -0.00115 -0.00125
F32 -0.00030 -0.00021 -0.00040
F33 0.00513 0.00485 0.00524
F34 -0.00058 0.00066 0.00210
F35 -0.00007 -0.00009 0.00004
F36 -0.01210 -0.00100 -0.00703
K1 0.00035 0.00045 -0.00001
Zn1 0.00595 -0.00212 0.00219
Zn2 -0.00006 0.00032 -0.00053
Zn3 -0.01419 -0.01384 0.01334
Zn4 0.00009 0.00004 0.00028
Zn5 -0.00018 -0.00131 -0.00020
Zn6 -0.00023 0.00038 0.00038
Zn7 0.00187 0.00309 0.00046
Zn8 0.00084 0.00067 0.00027
Zn9 0.00501 -0.00159 -0.00120
Zn10 -0.00006 0.00005 -0.00041
Zn11 -0.00807 -0.00841 -0.00357
Zn12 -0.00029 -0.00080 -0.00117
Ag1 -0.00337 -0.00216 0.00194
Ag2 0.00042 0.00077 0.00035
Ag3 0.00009 -0.00004 -0.00030
Ag4 -0.00093 0.00175 0.00166
Ag5 -0.00004 -0.00067 -0.00018
Ag6 0.00030 0.00049 -0.00039
Au1 0.00228 -0.00074 -0.00144
Au2 -0.00032 -0.00001 -0.00010
Au3 -0.00406 0.00231 -0.00235
Tl1 0.00005 -0.00004 0.00101
Tl2 -0.00094 0.00006 -0.00013

F25 moved by -0.00599 0.01375 0.00005; energy -178600.030319
F1 0.00597 0.01000 0.00030
F2 0.00019 0.00012 0.00056
F3 -0.00041 -0.00051 0.00025
F4 -0.00829 0.00102 0.00217
F5 0.00130 -0.00362 -0.00010
F6 0.00012 -0.00049 -0.00030
F7 0.00134 0.00032 0.00115
F8 -0.00005 -0.00083 -0.00068
F9 0.00052 0.00061 -0.00085
F10 -0.00025 0.00055 0.00053
F11 0.00001 -0.00032 -0.00063
F12 -0.00833 0.01019 -0.00793
F13 0.00621 0.01160 -0.00246
F14 -0.00026 -0.00012 -0.00035
F15 0.00008 -0.00006 -0.00023
F16 -0.00198 0.00298 -0.00002
F17 -0.00114 0.00225 -0.00023
F18 -0.00003 -0.00040 -0.00037
F19 -0.00026 0.00048 -0.00034
F20 0.00009 0.00105 -0.00013
F21 0.00024 0.00083 0.00133
F22 -0.00079 0.00007 -0.00100
F23 0.00029 -0.00012 -0.00018
F24 -0.00021 0.00184 0.00018
F25 0.00057 -0.07310 -0.01187
F26 -0.00009 0.00030 0.00056
F27 -0.00048 0.00044 0.00047
F28 -0.00145 0.00037 0.00029
F29 -0.01062 0.01040 0.00339
F30 0.00009 0.00053 0.00013
F31 0.00264 -0.00309 -0.00107
F32 0.00006 -0.00049 0.00052
F33 -0.00251 -0.01111 0.00434
F34 -0.00068 -0.00050 0.00189
F35 0.00003 0.00022 0.00017
F36 0.00412 -0.00453 0.00010
K1 -0.00073 -0.00204 0.00007
Zn1 0.00428 0.00207 0.00214
Zn2 0.00012 0.00016 0.00031
Zn3 0.00643 0.01954 -0.00927
Zn4 -0.00013 -0.00019 0.00026
Zn5 0.00162 -0.00793 -0.00033
Zn6 -0.00010 0.00064 0.00052
Zn7 -0.00164 -0.00674 0.00037
Zn8 0.00061 0.00101 0.00084
Zn9 0.00258 0.00154 -0.00147
Zn10 -0.00026 -0.00015 -0.00134
Zn11 0.00401 0.02885 0.01920
Zn12 0.00001 -0.00082 -0.00157
Ag1 -0.00069 0.00117 0.00041
Ag2 0.00040 0.00039 0.00019
Ag3 0.00000 -0.00059 -0.00021
Ag4 -0.00027 0.00509 0.00290
Ag5 0.00011 -0.00062 -0.00067
Ag6 0.00022 0.00097 0.00014
Au1 0.00106 -0.00019 -0.00168
Au2 0.00152 -0.00083 -0.00021
Au3 -0.00450 0.00115 -0.00118
Tl1 0.00010 0.00041 -0.00046
Tl2 -0.00078 0.00021 0.00142

F25 moved by 0.00599 -0.01375 -0.00005; energy -178600.030317
F1 -0.00627 -0.01054 0.00011
F2 0.00014 -0.00011 -0.00014
F3 -0.00060 -0.00016 -0.00024
F4 0.00882 -0.00129 -0.00220
F5 -0.00118 0.00372 -0.00001
F6 -0.00006 -0.00056 0.00010
F7 -0.00226 0.00005 -0.00062
F8 0.00083 0.00005 0.00079
F9 -0.00055 -0.00002 0.00180
F10 0.00008 -0.00098 -0.00042
F11 -0.00016 0.00019 -0.00027
F12 0.00899 -0.01071 0.00778
F13 -0.00613 -0.01071 0.00242
F14 -0.00016 0.00016 -0.00006
F15 -0.00017 -0.00004 -0.00002
F16 0.00188 -0.00311 0.00037
F17 0.00016 -0.00141 0.00003
F18 0.00007 0.00051 -0.00005
F19 0.00001 -0.00034 0.00061
F20 0.00064 -0.00117 -0.00001
F21 -0.00063 -0.00084 -0.00093
F22 0.00082 -0.00060 0.00067
F23 0.00002 0.00017 -0.00078
F24 0.00092 -0.00223 -0.00009
F25 -0.00078 0.07270 0.00979
F26 0.00007 0.00015 -0.00020
F27 -0.00061 0.00029 -0.00006
F28 0.00155 -0.00010 0.00001
F29 0.01066 -0.01010 -0.00305
F30 0.00014 -0.00020 -0.00016
F31 -0.00294 0.00294 0.00093
F32 0.00060 -0.00025 -0.00120
F33 0.00199 0.01128 -0.00553
F34 0.00095 0.00070 -0.00166
F35 -0.00002 -0.00040 -0.00017
F36 -0.00397 0.00458 -0.00043
K1 0.00026 0.00190 -0.00004
Zn1 -0.00486 -0.00182 -0.00272
Zn2 0.00031 0.00051 -0.00010
Zn3 -0.00664 -0.02038 0.01046
Zn4 -0.00010 0.00109 0.00017
Zn5 -0.00248 0.00787 -0.00033
Zn6 0.00052 -0.00026 -0.00015
Zn7 0.00261 0.00597 -0.00035
Zn8 -0.00045 -0.00071 0.00085
Zn9 -0.00303 -0.00140 0.00102
Zn10 0.00019 -0.00012 0.00060
Zn11 -0.00322 -0.02776 -0.01648
Zn12 -0.00037 0.00022 0.00062
Ag1 0.00058 -0.00111 -0.00132
Ag2 0.00037 0.00100 0.00068
Ag3 0.00002 0.00020 -0.00029
Ag4 0.00078 -0.00544 -0.00320
Ag5 -0.00010 -0.00021 0.00080
Ag6 -0.00011 0.00003 0.00016
Au1 -0.00082 0.00028 0.00162
Au2 -0.00100 0.00051 0.00013
Au3 0.00453 -0.00125 0.00105
Tl1 0.00054 -0.00032 0.00091
Tl2 -0.00036 -0.00044 -0.00122

F25 moved by -0.00059 -0.00371 0.01452; energy -178600.030035
F1 -0.00205 -0.00712 -0.00727
F2 0.00026 0.00017 0.00254
F3 -0.00020 -0.00054 0.00302
F4 -0.00395 0.00257 -0.00573
F5 -0.01096 0.00155 -0.00098
F6 0.00006 -0.00131 0.00153
F7 0.00039 0.00092 0.00166
F8 0.00038 -0.00078 0.00135
F9 -0.00065 -0.00128 0.00046
F10 -0.00011 0.00024 0.00145
F11 -0.00033 -0.00054 0.00189
F12 0.01104 -0.01171 0.00340
F13 0.00057 -0.00160 -0.00633
F14 -0.00022 -0.00026 0.00225
F15 -0.00026 -0.00036 0.00217
F16 0.00039 0.00043 -0.00349
F17 0.00029 -0.00016 -0.00169
F18 0.00027 0.00052 0.00139
F19 0.00037 -0.00167 0.00189
F20 0.00049 -0.00036 0.00066
F21 0.00039 0.00113 -0.00061
F22 0.00031 -0.00120 0.00228
F23 0.00017 0.00063 0.00146
F24 -0.00009 -0.00054 -0.00105
F25 0.01895 0.01770 -0.10354
F26 0.00007 0.00023 0.00293
F27 -0.00049 0.00076 0.00223
F28 0.00067 -0.00120 -0.00437
F29 -0.00355 0.00406 -0.00195
F30 0.00002 0.00040 0.00127
F31 0.00210 -0.00060 0.00668
F32 -0.00011 0.00035 0.00037
F33 -0.00301 0.00553 0.03253
F34 -0.00166 0.00137 0.00458
F35 -0.00001 -0.00015 0.00166
F36 0.00863 0.00141 0.00060
K1 -0.00021 0.00082 0.00103
Zn1 -0.00207 0.00175 0.00467
Zn2 0.00022 0.00104 -0.00422
Zn3 -0.01858 -0.02735 0.03656
Zn4 -0.00016 0.00115 -0.00346
Zn5 -0.00108 0.00206 0.00339
Zn6 -0.00010 0.00047 -0.00604
Zn7 0.00140 0.00171 0.00294
Zn8 0.00041 0.00057 -0.00385
Zn9 0.00062 -0.00286 0.00466
Zn10 -0.00024 -0.00081 -0.00400
Zn11 0.00276 0.01452 0.02651
Zn12 -0.00006 -0.00156 -0.00454
Ag1 -0.00404 -0.00301 0.00498
Ag2 0.00063 0.00054 -0.00108
Ag3 -0.00012 0.00005 -0.00150
Ag4 -0.00032 0.00350 0.00554
Ag5 0.00022 -0.00163 -0.00214
Ag6 0.00107 0.00108 -0.00242
Au1 0.00085 -0.00035 0.00064
Au2 -0.00054 0.00022 0.00117
Au3 0.00261 -0.00096 0.00221
Tl1 -0.00057 -0.00065 -0.00271
Tl2 -0.00085 0.00111 -0.00358

F25 moved by 0.00059 0.00371 -0.01452; energy -178600.030055
F1 0.00184 0.00668 0.00765
F2 0.00006 -0.00016 -0.00212
F3 -0.00081 -0.00014 -0.00300
F4 0.00427 -0.00285 0.00581
F5 0.01092 -0.00140 0.00085
F6 0.00000 0.00027 -0.00174
F7 -0.00131 -0.00055 -0.00110
F8 0.00039 0.00000 -0.00126
F9 0.00063 0.00188 0.00041
F10 -0.00005 -0.00067 -0.00132
F11 0.00019 0.00041 -0.00280
F12 -0.01035 0.01122 -0.00374
F13 -0.00067 0.00231 0.00644
F14 -0.00021 0.00030 -0.00266
F15 0.00017 0.00025 -0.00242
F16 -0.00052 -0.00053 0.00386
F17 -0.00127 0.00098 0.00149
F18 -0.00025 -0.00042 -0.00181
F19 -0.00065 0.00185 -0.00163
F20 0.00023 0.00023 -0.00084
F21 -0.00077 -0.00111 0.00098
F22 -0.00029 0.00067 -0.00260
F23 0.00013 -0.00059 -0.00243
F24 0.00082 0.00015 0.00113
F25 -0.01743 -0.01539 0.10041
F26 -0.00008 0.00022 -0.00258
F27 -0.00060 -0.00003 -0.00183
F28 -0.00053 0.00149 0.00468
F29 0.00391 -0.00406 0.00212
F30 0.00021 -0.00006 -0.00129
F31 -0.00251 0.00043 -0.00703
F32 0.00077 -0.00107 -0.00108
F33 0.00237 -0.00504 -0.03256
F34 0.00195 -0.00120 -0.00437
F35 0.00002 -0.00003 -0.00166
F36 -0.00843 -0.00131 -0.00093
K1 -0.00027 -0.00098 -0.00103
Zn1 0.00155 -0.00147 -0.00521
Zn2 0.00021 -0.00038 0.00443
Zn3 0.01686 0.02382 -0.03348
Zn4 -0.00006 -0.00026 0.00389
Zn5 0.00022 -0.00206 -0.00402
Zn6 0.00054 -0.00009 0.00645
Zn7 -0.00043 -0.00247 -0.00286
Zn8 -0.00026 -0.00027 0.00554
Zn9 -0.00114 0.00295 -0.00508
Zn10 0.00017 0.00055 0.00325
Zn11 -0.00244 -0.01387 -0.02506
Zn12 -0.00030 0.00097 0.00359
Ag1 0.00446 0.00338 -0.00639
Ag2 0.00014 0.00085 0.00196
Ag3 0.00015 -0.00044 0.00102
Ag4 0.00083 -0.00386 -0.00566
Ag5 -0.00019 0.00077 0.00227
Ag6 -0.00093 -0.00008 0.00272
Au1 -0.00059 0.00043 -0.00073
Au2 0.00109 -0.00057 -0.00129
Au3 -0.00260 0.00090 -0.00229
Tl1 0.00119 0.00073 0.00316
Tl2 -0.00031 -0.00131 0.00379

F26 moved by 0.01500 -0.00001 0.00003; energy -178600.030507
F1 -0.00001 -0.00018 0.00017
F2 0.00168 0.00710 0.00154
F3 -0.00006 -0.00164 -0.00022
F4 0.00007 -0.00010 0.00000
F5 0.00011 0.00018 -0.00002
F6 0.00040 0.00007 -0.00013
F7 0.00013 0.00004 0.00010
F8 -0.00058 0.00074 -0.00071
F9 0.00082 0.00058 0.00042
F10 -0.00028 0.00029 -0.00050
F11 -0.00009 -0.00430 -0.00221
F12 0.00001 0.00000 0.00040
F13 0.00001 0.00037 -0.00012
F14 0.00137 0.00687 -0.00125
F15 0.00281 -0.00076 0.00030
F16 -0.00015 0.00001 0.00020
F17 -0.00063 0.00044 -0.00031
F18 0.01336 0.00034 0.00560
F19 -0.00007 -0.00010 0.00006
F20 -0.00331 -0.00032 -0.00028
F21 0.00047 -0.00055 -0.00042
F22 -0.00037 0.00002 0.00038
F23 0.01691 0.00021 -0.00592
F24 0.00033 -0.00025 0.00020
F25 0.00003 0.00011 0.00001
F26 -0.04198 -0.01863 0.00859
F27 0.00581 -0.00278 0.00002
F28 0.00001 0.00016 0.00027
F29 0.00004 -0.00004 0.00011
F30 -0.00130 -0.00336 0.00211
F31 0.00046 -0.00025 -0.00018
F32 -0.00028 0.00027 0.00021
F33 0.00003 -0.00058 -0.00008
F34 -0.00527 -0.00452 -0.00333
F35 0.00040 0.00017 0.00006
F36 0.00013 0.00010 -0.00012
K1 -0.00032 -0.00020 0.00003
Zn1 0.00010 -0.00002 0.00003
Zn2 -0.00025 0.00190 0.00044
Zn3 -0.00015 -0.00029 -0.00001
Zn4 -0.00131 -0.00295 0.00014
Zn5 -0.00003 -0.00016 -0.00016
Zn6 -0.00587 0.00224 0.00144
Zn7 -0.00008 -0.00038 0.00035
Zn8 0.00985 0.00679 0.00538
Zn9 -0.00019 -0.00006 -0.00063
Zn10 -0.00733 0.00237 -0.00228
Zn11 0.00008 0.00020 0.00059
Zn12 0.01256 0.01116 -0.01072
Ag1 0.00008 0.00028 -0.00042
Ag2 0.00022 0.00150 -0.00121
Ag3 0.00000 0.00023 0.00077
Ag4 0.00013 0.00003 0.00047
Ag5 0.00113 -0.00045 0.00027
Ag6 -0.00044 -0.00027 0.00022
Au1 0.00012 0.00015 -0.00021
Au2 0.00035 -0.00020 -0.00003
Au3 -0.00016 -0.00005 -0.00022
Tl1 -0.00056 -0.00040 0.00050
Tl2 0.00106 -0.00113 0.00032

F26 moved by -0.01500 0.00001 -0.00003; energy -178600.030506
F1 -0.00020 -0.00026 0.00020
F2 -0.00132 -0.00709 -0.00108
F3 -0.00095 0.00096 0.00025
F4 0.00026 -0.00016 -0.00001
F5 -0.00008 -0.00006 -0.00009
F6 -0.00033 -0.00112 -0.00006
F7 -0.00105 0.00034 0.00047
F8 0.00136 -0.00152 0.00080
F9 -0.00086 -0.00001 0.00052
F10 0.00014 -0.00071 0.00062
F11 0.00003 0.00419 0.00135
F12 0.00052 -0.00031 -0.00079
F13 -0.00004 0.00041 0.00010
F14 -0.00183 -0.00684 0.00089
F15 -0.00289 0.00071 -0.00054
F16 0.00002 -0.00011 0.00015
F17 -0.00036 0.00039 0.00009
F18 -0.01316 -0.00015 -0.00583
F19 -0.00019 0.00024 0.00021
F20 0.00404 0.00019 0.00012
F21 -0.00085 0.00057 0.00082
F22 0.00038 -0.00057 -0.00071
F23 -0.01697 -0.00025 0.00520
F24 0.00040 -0.00013 -0.00013
F25 -0.00004 0.00025 -0.00012
F26 0.04209 0.01939 -0.00872
F27 -0.00680 0.00342 0.00036
F28 0.00013 0.00010 0.00002
F29 0.00024 0.00011 0.00009
F30 0.00141 0.00371 -0.00212
F31 -0.00077 0.00008 0.00008
F32 0.00096 -0.00101 -0.00089
F33 -0.00058 0.00083 -0.00090
F34 0.00562 0.00471 0.00332
F35 -0.00040 -0.00036 -0.00004
F36 0.00011 -0.00004 -0.00018
K1 -0.00016 0.00005 -0.00001
Zn1 -0.00063 0.00034 -0.00056
Zn2 0.00068 -0.00123 -0.00025
Zn3 0.00054 -0.00019 0.00059
Zn4 0.00108 0.00384 0.00027
Zn5 -0.00083 0.00011 -0.00046
Zn6 0.00627 -0.00193 -0.00112
Zn7 0.00105 -0.00039 -0.00026
Zn8 -0.00980 -0.00634 -0.00363
Zn9 -0.00032 0.00013 0.00022
Zn10 0.00730 -0.00257 0.00146
Zn11 -0.00004 -0.00064 0.00043
Zn12 -0.01286 -0.01219 0.01010
Ag1 -0.00013 -0.00017 -0.00052
Ag2 0.00041 -0.00016 0.00200
Ag3 0.00010 -0.00058 -0.00132
Ag4 0.00032 -0.00010 -0.00038
Ag5 -0.00112 -0.00039 -0.00015
Ag6 0.00056 0.00126 0.00007
Au1 0.00015 -0.00007 0.00015
Au2 0.00018 -0.00014 -0.00006
Au3 0.00027 -0.00004 0.00018
Tl1 0.00120 0.00051 -0.00007
Tl2 -0.00222 0.00094 -0.00014

F26 moved by -0.00599 0.01375 0.00005; energy -178600.030379
F1 -0.00016 -0.00032 -0.00013
F2 0.00621 0.00993 0.00231
F3 -0.00180 0.00406 -0.00011
F4 0.00030 -0.00016 -0.00011
F5 -0.00006 0.00039 -0.00008
F6 -0.00063 0.00128 0.00008
F7 -0.00061 -0.00019 -0.00047
F8 0.00110 0.00033 -0.00044
F9 -0.00113 -0.00039 -0.00051
F10 0.00037 -0.00006 -0.00094
F11 -0.01131 0.01184 0.00355
F12 0.00073 -0.00068 -0.00169
F13 -0.00009 0.00046 0.00016
F14 0.00510 0.00983 -0.00264
F15 -0.00096 -0.00093 -0.00044
F16 0.00001 -0.00016 -0.00004
F17 -0.00057 0.00008 -0.00014
F18 0.00324 -0.00420 -0.00018
F19 -0.00049 0.00103 0.00036
F20 0.00184 -0.00327 0.00183
F21 -0.00093 -0.00020 0.00103
F22 0.00045 0.00025 0.00061
F23 0.00158 -0.00454 0.00018
F24 0.00053 -0.00046 0.00017
F25 0.00001 0.00030 -0.00004
F26 -0.00067 -0.06488 -0.00571
F27 -0.00556 0.00036 0.00120
F28 0.00013 0.00018 0.00027
F29 0.00007 0.00014 0.00037
F30 -0.00948 0.01052 -0.00647
F31 -0.00051 -0.00022 0.00074
F32 0.00184 0.00036 0.00094
F33 -0.00074 0.00235 -0.00087
F34 -0.00192 -0.01090 0.00330
F35 -0.00076 0.00175 0.00008
F36 0.00025 0.00039 0.00004
K1 -0.00027 -0.00036 0.00010
Zn1 -0.00073 -0.00011 0.00030
Zn2 0.00234 -0.00797 -0.00032
Zn3 0.00075 -0.00070 0.00125
Zn4 -0.00198 -0.00528 0.00044
Zn5 -0.00069 0.00096 -0.00077
Zn6 0.00384 0.00191 -0.00093
Zn7 0.00069 0.00043 0.00013
Zn8 0.00380 0.02389 0.01485
Zn9 -0.00049 -0.00024 -0.00108
Zn10 0.00476 0.00158 0.00170
Zn11 0.00013 -0.00094 -0.00001
Zn12 0.00321 0.01986 -0.01115
Ag1 0.00004 0.00002 -0.00112
Ag2 -0.00052 0.00189 -0.00031
Ag3 -0.00020 0.00133 0.00004
Ag4 0.00038 0.00042 0.00027
Ag5 -0.00083 0.00113 -0.00102
Ag6 -0.00012 -0.00138 0.00003
Au1 -0.00011 0.00030 0.00036
Au2 0.00045 -0.00035 0.00022
Au3 0.00019 -0.00014 -0.00035
Tl1 0.00073 -0.00206 -0.00044
Tl2 -0.00075 0.00154 0.00162

F26 moved by 0.00599 -0.01375 -0.00005; energy -178600.030375
F1 -0.00005 -0.00012 0.00049
F2 -0.00597 -0.01000 -0.00188
F3 0.00080 -0.00476 0.00014
F4 0.00004 -0.00010 0.00009
F5 0.00008 -0.00027 -0.00004
F6 0.00068 -0.00235 -0.00027
F7 -0.00029 0.00057 0.00102
F8 -0.00032 -0.00114 0.00055
F9 0.00107 0.00094 0.00144
F10 -0.00052 -0.00032 0.00105
F11 0.01093 -0.01168 -0.00428
F12 -0.00019 0.00037 0.00127
F13 0.00006 0.00031 -0.00018
F14 -0.00545 -0.00971 0.00222
F15 0.00086 0.00080 0.00020
F16 -0.00013 0.00006 0.00039
F17 -0.00042 0.00075 -0.00007
F18 -0.00330 0.00431 -0.00026
F19 0.00023 -0.00088 -0.00006
F20 -0.00113 0.00318 -0.00195
F21 0.00055 0.00025 -0.00062
F22 -0.00042 -0.00084 -0.00095
F23 -0.00116 0.00457 -0.00114
F24 0.00019 0.00008 -0.00009
F25 -0.00002 0.00006 -0.00007
F26 0.00060 0.06492 0.00408
F27 0.00457 0.00040 -0.00078
F28 0.00001 0.00009 0.00001
F29 0.00020 -0.00007 -0.00016
F30 0.00985 -0.01038 0.00664
F31 0.00019 0.00003 -0.00085
F32 -0.00120 -0.00108 -0.00164
F33 0.00019 -0.00208 -0.00013
F34 0.00223 0.01103 -0.00329
F35 0.00078 -0.00191 -0.00006
F36 -0.00001 -0.00033 -0.00033
K1 -0.00021 0.00021 -0.00008
Zn1 0.00019 0.00043 -0.00084
Zn2 -0.00192 0.00863 0.00050
Zn3 -0.00035 0.00023 -0.00065
Zn4 0.00176 0.00618 -0.00005
Zn5 -0.00018 -0.00100 0.00013
Zn6 -0.00336 -0.00145 0.00127
Zn7 0.00028 -0.00120 -0.00006
Zn8 -0.00294 -0.02250 -0.01189
Zn9 -0.00001 0.00031 0.00067
Zn10 -0.00488 -0.00192 -0.00248
Zn11 -0.00009 0.00049 0.00103
Zn12 -0.00421 -0.02109 0.01106
Ag1 -0.00010 0.00010 0.00017
Ag2 0.00128 -0.00052 0.00115
Ag3 0.00023 -0.00172 -0.00055
Ag4 0.00009 -0.00050 -0.00017
Ag5 0.00091 -0.00215 0.00102
Ag6 0.00025 0.00239 0.00026
Au1 0.00036 -0.00022 -0.00042
Au2 0.00010 0.00001 -0.00032
Au3 -0.00009 0.00006 0.00032
Tl1 -0.00012 0.00213 0.00088
Tl2 -0.00045 -0.00162 -0.00149

F26 moved by -0.00059 -0.00371 0.01452; energy -178600.030078
F1 -0.00009 -0.00056 0.00259
F2 -0.00292 -0.00624 -0.00711
F3 -0.00021 -0.00115 -0.00435
F4 0.00023 -0.00026 0.00270
F5 0.00006 0.00006 0.00135
F6 -0.00020 -0.00071 -0.00115
F7 -0.00049 -0.00002 0.00129
F8 -0.00016 -0.00232 0.00175
F9 0.00044 0.00028 0.00260
F10 -0.00040 -0.00165 -0.00050
F11 -0.00388 0.00412 -0.00314
F12 0.00010 -0.00074 0.00235
F13 0.00000 0.00070 0.00214
F14 -0.00017 -0.00056 -0.00499
F15 -0.00032 -0.00032 -0.00464
F16 -0.00041 -0.00019 0.00243
F17 -0.00098 0.00001 0.00172
F18 0.00790 0.00101 -0.00008
F19 -0.00022 0.00003 0.00074
F20 0.00194 -0.00089 0.01021
F21 -0.00075 0.00071 0.00218
F22 0.00073 0.00081 -0.00123
F23 -0.01218 0.00145 -0.00276
F24 0.00096 0.00022 0.00158
F25 -0.00046 0.00037 0.00273
F26 0.01565 0.02056 -0.09734
F27 -0.00292 0.00205 -0.00551
F28 -0.00002 0.00050 0.00210
F29 0.00000 0.00068 0.00180
F30 0.01094 -0.01060 0.00238
F31 -0.00117 0.00066 0.00066
F32 0.00093 0.00092 0.00110
F33 -0.00002 -0.00090 0.00175
F34 -0.00390 0.00643 0.03283
F35 0.00070 -0.00073 -0.00181
F36 0.00014 0.00006 0.00103
K1 -0.00022 0.00007 -0.00118
Zn1 0.00006 0.00095 -0.00468
Zn2 -0.00029 0.00265 0.00410
Zn3 -0.00030 0.00030 -0.00383
Zn4 0.00048 0.00223 0.00313
Zn5 -0.00053 0.00002 -0.00662
Zn6 0.00064 -0.00261 0.00491
Zn7 0.00059 -0.00043 -0.00370
Zn8 0.00490 0.01282 0.02605
Zn9 -0.00054 -0.00062 -0.00378
Zn10 -0.00194 0.00125 0.00447
Zn11 0.00041 -0.00068 -0.00309
Zn12 -0.01449 -0.02876 0.03702
Ag1 0.00035 -0.00176 -0.00345
Ag2 -0.00067 0.00019 0.00288
Ag3 0.00128 -0.00047 0.00075
Ag4 0.00165 0.00073 -0.00323
Ag5 -0.00023 -0.00098 0.00179
Ag6 -0.00015 0.00112 0.00153
Au1 -0.00008 0.00012 -0.00206
Au2 0.00074 -0.00031 -0.00137
Au3 0.00088 -0.00046 -0.00137
Tl1 0.00077 -0.00006 0.00182
Tl2 -0.00213 0.00093 0.00252

F26 moved by 0.00059 0.00371 -0.01452; energy -178600.030093
F1 -0.00011 0.00012 -0.00223
F2 0.00325 0.00626 0.00752
F3 -0.00081 0.00049 0.00440
F4 0.00012 0.00000 -0.00270
F5 -0.00003 0.00006 -0.00146
F6 0.00027 -0.00035 0.00095
F7 -0.00042 0.00039 -0.00075
F8 0.00093 0.00157 -0.00164
F9 -0.00049 0.00028 -0.00166
F10 0.00028 0.00127 0.00054
F11 0.00383 -0.00434 0.00220
F12 0.00042 0.00044 -0.00275
F13 -0.00003 0.00008 -0.00216
F14 -0.00030 0.00051 0.00467
F15 0.00024 0.00021 0.00443
F16 0.00029 0.00008 -0.00208
F17 0.00000 0.00083 -0.00194
F18 -0.00790 -0.00087 -0.00038
F19 -0.00004 0.00011 -0.00048
F20 -0.00127 0.00075 -0.01078
F21 0.00038 -0.00068 -0.00177
F22 -0.00070 -0.00135 0.00085
F23 0.01240 -0.00135 0.00177
F24 -0.00025 -0.00061 -0.00151
F25 0.00044 0.00000 -0.00283
F26 -0.01425 -0.01798 0.09437
F27 0.00182 -0.00132 0.00597
F28 0.00017 -0.00023 -0.00181
F29 0.00027 -0.00062 -0.00160
F30 -0.01055 0.01078 -0.00237
F31 0.00084 -0.00083 -0.00080
F32 -0.00028 -0.00165 -0.00177
F33 -0.00053 0.00117 -0.00274
F34 0.00407 -0.00599 -0.03164
F35 -0.00068 0.00055 0.00183
F36 0.00010 0.00001 -0.00131
K1 -0.00025 -0.00022 0.00121
Zn1 -0.00060 -0.00064 0.00413
Zn2 0.00071 -0.00194 -0.00390
Zn3 0.00070 -0.00077 0.00441
Zn4 -0.00071 -0.00132 -0.00269
Zn5 -0.00033 -0.00007 0.00604
Zn6 -0.00023 0.00301 -0.00454
Zn7 0.00037 -0.00034 0.00377
Zn8 -0.00440 -0.01148 -0.02387
Zn9 0.00004 0.00070 0.00336
Zn10 0.00188 -0.00156 -0.00521
Zn11 -0.00037 0.00024 0.00410
Zn12 0.01235 0.02495 -0.03529
Ag1 -0.00040 0.00183 0.00249
Ag2 0.00140 0.00118 -0.00208
Ag3 -0.00115 0.00014 -0.00135
Ag4 -0.00115 -0.00079 0.00330
Ag5 0.00026 0.00007 -0.00173
Ag6 0.00027 -0.00013 -0.00126
Au1 0.00031 -0.00003 0.00200
Au2 -0.00021 -0.00003 0.00128
Au3 -0.00077 0.00038 0.00134
Tl1 -0.00014 0.00013 -0.00141
Tl2 0.00097 -0.00109 -0.00244

F27 moved by 0.01500 -0.00001 0.00003; energy -178600.030511
F1 -0.00016 -0.00030 0.00015
F2 0.00278 -0.00084 0.00034
F3 -0.00251 0.00696 -0.00185
F4 0.00025 -0.00022 -0.00016
F5 0.00027 0.00002 -0.00024
F6 0.00050 0.00000 -0.00007
F7 -0.00117 0.00017 0.00061
F8 0.00191 -0.00263 -0.00156
F9 -0.00076 0.00028 0.00011
F10 0.00045 -0.00058 0.00034
F11 0.00044 0.00051 -0.00048
F12 0.00026 -0.00073 -0.00027
F13 -0.00012 0.00054 0.00027
F14 0.00015 -0.00168 0.00018
F15 -0.00378 0.00705 -0.00044
F16 0.00000 -0.00009 0.00025
F17 -0.00064 -0.00015 0.00013
F18 -0.00242 -0.00216 -0.00220
F19 -0.00029 0.00024 0.00001
F20 0.00534 -0.00337 0.00351
F21 -0.00347 0.00037 0.00230
F22 0.00006 -0.00056 -0.00010
F23 0.01102 0.00518 0.01092
F24 0.00079 0.00010 -0.00023
F25 -0.00006 0.00023 0.00002
F26 0.00626 -0.00248 -0.00269
F27 -0.04085 0.00686 -0.01655
F28 0.00017 0.00015 -0.00001
F29 0.00042 0.00040 0.00045
F30 0.00359 0.00330 -0.00502
F31 -0.00042 0.00023 0.00056
F32 0.00191 -0.00130 -0.00144
F33 -0.00134 0.00110 -0.00016
F34 0.00099 0.00020 -0.00027
F35 -0.00148 -0.00369 0.00195
F36 0.00011 0.00033 -0.00159
K1 -0.00019 -0.00003 -0.00011
Zn1 -0.00037 0.00106 0.00077
Zn2 0.00190 -0.00197 0.00160
Zn3 0.00004 -0.00036 0.00034
Zn4 -0.00100 0.00122 -0.00023
Zn5 -0.00111 0.00037 -0.00191
Zn6 0.00181 -0.00314 -0.00173
Zn7 0.00140 0.00003 -0.00021
Zn8 -0.00060 0.00220 0.00228
Zn9 -0.00114 -0.00046 0.00046
Zn10 0.00667 -0.00043 0.00611
Zn11 0.00092 -0.00125 -0.00007
Zn12 -0.00683 0.00073 0.00036
Ag1 -0.00005 -0.00002 -0.00047
Ag2 0.00535 0.00319 -0.00132
Ag3 0.00375 -0.00973 0.00512
Ag4 0.00011 0.00002 -0.00028
Ag5 0.01133 0.00379 0.00510
Ag6 -0.00128 -0.00041 -0.00030
Au1 0.00029 -0.00001 0.00003
Au2 0.00023 -0.00020 0.00002
Au3 0.00022 -0.00009 -0.00009
Tl1 0.00196 -0.00753 -0.00249
Tl2 -0.00157 -0.00047 0.00024

F27 moved by -0.01500 0.00001 -0.00003; energy -178600.030526
F1 -0.00004 -0.00015 0.00021
F2 -0.00246 0.00079 0.00015
F3 0.00152 -0.00776 0.00195
F4 0.00009 -0.00004 0.00015
F5 -0.00025 0.00009 0.00013
F6 -0.00043 -0.00107 -0.00012
F7 0.00026 0.00020 -0.00006
F8 -0.00113 0.00185 0.00169
F9 0.00070 0.00029 0.00083
F10 -0.00062 0.00014 -0.00022
F11 -0.00059 -0.00064 -0.00041
F12 0.00028 0.00043 -0.00012
F13 0.00009 0.00023 -0.00029
F14 -0.00058 0.00172 -0.00058
F15 0.00358 -0.00708 0.00024
F16 -0.00012 -0.00001 0.00009
F17 -0.00035 0.00098 -0.00034
F18 0.00252 0.00209 0.00170
F19 0.00003 -0.00009 0.00026
F20 -0.00467 0.00330 -0.00369
F21 0.00311 -0.00031 -0.00186
F22 -0.00003 0.00003 -0.00024
F23 -0.01065 -0.00504 -0.01151
F24 -0.00006 -0.00049 0.00029
F25 0.00005 0.00014 -0.00012
F26 -0.00636 0.00303 0.00313
F27 0.03992 -0.00612 0.01817
F28 -0.00002 0.00012 0.00028
F29 -0.00015 -0.00033 -0.00025
F30 -0.00325 -0.00295 0.00506
F31 0.00008 -0.00040 -0.00067
F32 -0.00119 0.00053 0.00075
F33 0.00079 -0.00086 -0.00085
F34 -0.00071 0.00000 0.00053
F35 0.00141 0.00366 -0.00196
F36 0.00013 -0.00027 0.00131
K1 -0.00028 -0.00012 0.00014
Zn1 -0.00017 -0.00074 -0.00133
Zn2 -0.00151 0.00260 -0.00143
Zn3 0.00036 -0.00011 0.00024
Zn4 0.00083 -0.00031 0.00063
Zn5 0.00024 -0.00042 0.00130
Zn6 -0.00131 0.00355 0.00208
Zn7 -0.00042 -0.00081 0.00029
Zn8 0.00069 -0.00190 -0.00063
Zn9 0.00064 0.00055 -0.00087
Zn10 -0.00683 0.00017 -0.00736
Zn11 -0.00089 0.00080 0.00110
Zn12 0.00645 -0.00132 -0.00139
Ag1 -0.00001 0.00012 -0.00049
Ag2 -0.00374 -0.00160 0.00180
Ag3 -0.00365 0.00955 -0.00576
Ag4 0.00037 -0.00009 0.00035
Ag5 -0.01225 -0.00507 -0.00556
Ag6 0.00142 0.00143 0.00059
Au1 -0.00005 0.00009 -0.00009
Au2 0.00031 -0.00014 -0.00011
Au3 -0.00011 0.00000 0.00006
Tl1 -0.00137 0.00749 0.00283
Tl2 0.00041 0.00024 -0.00004

F27 moved by -0.00599 0.01375 0.00005; energy -178600.030391
F1 0.00000 -0.00014 -0.00006
F2 -0.00108 -0.00062 -0.00043
F3 0.00149 0.00169 0.00036
F4 0.00010 0.00001 0.00034
F5 -0.00045 0.00039 0.00026
F6 0.00006 0.00077 0.00004
F7 -0.00015 -0.00038 0.00028
F8 -0.00214 0.00423 0.00247
F9 0.00147 0.00149 -0.00094
F10 -0.00046 -0.00058 -0.00045
F11 0.00030 0.00113 -0.00026
F12 0.00055 0.00052 -0.00030
F13 0.00005 0.00013 -0.00031
F14 -0.00115 0.00420 -0.00032
F15 0.01096 0.00854 0.00214
F16 -0.00009 -0.00006 0.00008
F17 -0.00066 0.00108 -0.00044
F18 -0.00075 0.00504 0.00697
F19 0.00019 0.00023 -0.00040
F20 -0.00468 0.00049 -0.00253
F21 0.00104 -0.00365 -0.00214
F22 -0.00016 0.00096 -0.00019
F23 -0.00077 -0.00423 -0.00162
F24 0.00027 -0.00089 -0.00004
F25 0.00009 0.00027 0.00033
F26 -0.00543 0.00004 0.00251
F27 0.02152 -0.05399 0.01320
F28 -0.00008 0.00012 0.00048
F29 -0.00012 -0.00049 0.00005
F30 0.00211 -0.00147 -0.00058
F31 0.00002 -0.00003 0.00043
F32 -0.00289 -0.00182 0.00074
F33 0.00087 0.00055 0.00047
F34 -0.00032 -0.00018 0.00094
F35 -0.00252 0.00878 -0.00584
F36 0.00006 -0.00033 0.00274
K1 -0.00020 -0.00008 0.00036
Zn1 -0.00005 -0.00154 -0.00194
Zn2 -0.00252 -0.00185 0.00156
Zn3 0.00001 -0.00134 0.00035
Zn4 0.00239 -0.00177 0.00104
Zn5 0.00002 -0.00010 0.00110
Zn6 -0.00296 -0.00111 -0.00306
Zn7 -0.00017 -0.00014 0.00152
Zn8 0.00245 -0.00282 -0.00099
Zn9 0.00074 0.00100 -0.00157
Zn10 -0.00310 0.00597 -0.01081
Zn11 -0.00075 0.00139 0.00019
Zn12 0.00115 0.00208 -0.00130
Ag1 -0.00007 -0.00008 -0.00074
Ag2 -0.00302 0.00106 0.00176
Ag3 -0.00893 0.01922 -0.01073
Ag4 0.00025 0.00008 -0.00004
Ag5 0.00011 -0.00127 0.00013
Ag6 0.00116 -0.00200 0.00101
Au1 0.00008 0.00011 -0.00018
Au2 0.00014 -0.00009 0.00015
Au3 0.00021 -0.00018 -0.00039
Tl1 -0.00285 0.01409 0.00375
Tl2 -0.00129 -0.00243 0.00086

F27 moved by 0.00599 -0.01375 -0.00005; energy -178600.030378
F1 -0.00020 -0.00030 0.00042
F2 0.00142 0.00066 0.00087
F3 -0.00254 -0.00232 -0.00035
F4 0.00024 -0.00028 -0.00036
F5 0.00048 -0.00027 -0.00038
F6 0.00001 -0.00182 -0.00023
F7 -0.00075 0.00075 0.00026
F8 0.00299 -0.00521 -0.00238
F9 -0.00149 -0.00092 0.00185
F10 0.00031 0.00016 0.00056
F11 -0.00045 -0.00126 -0.00062
F12 -0.00002 -0.00082 -0.00010
F13 -0.00009 0.00065 0.00028
F14 0.00072 -0.00414 -0.00003
F15 -0.01082 -0.00850 -0.00229
F16 -0.00003 -0.00005 0.00027
F17 -0.00033 -0.00026 0.00023
F18 0.00083 -0.00501 -0.00725
F19 -0.00045 -0.00007 0.00067
F20 0.00536 -0.00066 0.00234
F21 -0.00142 0.00364 0.00260
F22 0.00018 -0.00150 -0.00014
F23 0.00086 0.00420 0.00059
F24 0.00046 0.00050 0.00011
F25 -0.00010 0.00010 -0.00045
F26 0.00531 0.00036 -0.00208
F27 -0.02245 0.05406 -0.01104
F28 0.00023 0.00015 -0.00021
F29 0.00040 0.00056 0.00015
F30 -0.00175 0.00189 0.00048
F31 -0.00034 -0.00015 -0.00055
F32 0.00357 0.00113 -0.00141
F33 -0.00143 -0.00028 -0.00146
F34 0.00059 0.00036 -0.00071
F35 0.00253 -0.00902 0.00605
F36 0.00018 0.00040 -0.00308
K1 -0.00028 -0.00007 -0.00033
Zn1 -0.00049 0.00188 0.00143
Zn2 0.00296 0.00246 -0.00137
Zn3 0.00038 0.00087 0.00024
Zn4 -0.00263 0.00263 -0.00064
Zn5 -0.00088 0.00006 -0.00171
Zn6 0.00338 0.00157 0.00339
Zn7 0.00113 -0.00062 -0.00143
Zn8 -0.00229 0.00314 0.00261
Zn9 -0.00125 -0.00093 0.00117
Zn10 0.00296 -0.00606 0.00964
Zn11 0.00081 -0.00185 0.00083
Zn12 -0.00150 -0.00267 0.00033
Ag1 0.00002 0.00017 -0.00022
Ag2 0.00384 0.00042 -0.00094
Ag3 0.00829 -0.01816 0.00919
Ag4 0.00023 -0.00015 0.00013
Ag5 -0.00003 0.00045 0.00001
Ag6 -0.00108 0.00298 -0.00073
Au1 0.00016 -0.00002 0.00013
Au2 0.00040 -0.00025 -0.00023
Au3 -0.00012 0.00010 0.00036
Tl1 0.00382 -0.01490 -0.00381
Tl2 0.00018 0.00224 -0.00067

F27 moved by -0.00059 -0.00371 0.01452; energy -178600.029796
F1 -0.00019 -0.00056 0.00249
F2 0.00015 -0.00030 -0.00402
F3 -0.00155 -0.00052 -0.00558
F4 -0.00017 0.00000 0.00184
F5 0.00004 -0.00001 0.00110
F6 -0.00010 -0.00094 -0.00112
F7 -0.00125 0.00068 0.00208
F8 -0.00033 0.00157 0.00085
F9 -0.00127 -0.00126 0.00264
F10 0.00011 -0.00093 0.00110
F11 -0.00025 -0.00045 -0.00225
F12 0.00026 -0.00052 0.00086
F13 -0.00013 0.00057 0.00298
F14 -0.00007 -0.00057 -0.00466
F15 -0.00435 -0.00466 -0.00817
F16 -0.00047 0.00002 0.00218
F17 -0.00013 -0.00023 0.00165
F18 -0.00424 0.01705 0.00596
F19 -0.00054 -0.00050 0.00187
F20 0.00468 -0.00094 0.00251
F21 -0.00075 0.00290 0.01124
F22 0.00002 -0.00075 0.00047
F23 0.01929 0.00845 0.00195
F24 -0.00001 0.00006 0.00148
F25 -0.00007 0.00040 0.00194
F26 0.00037 0.00167 -0.00553
F27 -0.01733 0.02004 -0.13855
F28 -0.00039 0.00043 0.00201
F29 0.00060 0.00033 0.00160
F30 -0.01516 -0.00760 0.00693
F31 0.00001 0.00042 0.00136
F32 -0.00032 0.00056 0.00033
F33 -0.00009 0.00090 0.00048
F34 0.00022 0.00109 0.00106
F35 0.00646 -0.01972 0.00416
F36 -0.00029 0.00046 0.00073
K1 -0.00038 0.00029 -0.00190
Zn1 -0.00033 0.00068 -0.00349
Zn2 0.00342 0.00733 0.00238
Zn3 0.00031 0.00028 -0.00273
Zn4 -0.00386 0.00317 0.00298
Zn5 -0.00072 0.00039 -0.00448
Zn6 -0.00221 -0.00562 0.00470
Zn7 0.00150 0.00111 -0.00494
Zn8 0.00320 -0.00203 0.00462
Zn9 -0.00023 -0.00062 -0.00310
Zn10 0.00398 -0.00848 0.08908
Zn11 -0.00051 -0.00242 -0.00363
Zn12 0.00064 -0.00090 0.00256
Ag1 -0.00004 -0.00008 -0.00210
Ag2 -0.00272 -0.00105 0.00629
Ag3 0.00744 -0.01650 0.01084
Ag4 -0.00011 -0.00014 -0.00203
Ag5 0.00652 0.00199 0.00585
Ag6 0.00049 0.00155 0.00134
Au1 0.00156 -0.00054 -0.00245
Au2 0.00094 -0.00043 -0.00172
Au3 0.00074 -0.00043 -0.00149
Tl1 -0.00121 0.00422 0.00540
Tl2 -0.00116 0.00108 0.00203

F27 moved by 0.00059 0.00371 -0.01452; energy -178600.029835
F1 -0.00001 0.00011 -0.00211
F2 0.00019 0.00032 0.00440
F3 0.00053 -0.00011 0.00555
F4 0.00051 -0.00026 -0.00183
F5 -0.00002 0.00014 -0.00120
F6 0.00017 -0.00012 0.00091
F7 0.00032 -0.00030 -0.00167
F8 0.00108 -0.00235 -0.00068
F9 0.00125 0.00185 -0.00170
F10 -0.00027 0.00050 -0.00098
F11 0.00010 0.00032 0.00133
F12 0.00027 0.00022 -0.00124
F13 0.00010 0.00020 -0.00301
F14 -0.00035 0.00061 0.00422
F15 0.00428 0.00452 0.00796
F16 0.00034 -0.00012 -0.00182
F17 -0.00088 0.00108 -0.00185
F18 0.00420 -0.01666 -0.00630
F19 0.00028 0.00065 -0.00159
F20 -0.00398 0.00080 -0.00266
F21 0.00035 -0.00294 -0.01124
F22 0.00001 0.00020 -0.00079
F23 -0.01868 -0.00826 -0.00293
F24 0.00075 -0.00045 -0.00140
F25 0.00005 -0.00004 -0.00203
F26 -0.00037 -0.00124 0.00585
F27 0.01580 -0.01941 0.12994
F28 0.00053 -0.00016 -0.00171
F29 -0.00034 -0.00026 -0.00138
F30 0.01504 0.00778 -0.00679
F31 -0.00033 -0.00060 -0.00147
F32 0.00096 -0.00131 -0.00099
F33 -0.00044 -0.00065 -0.00144
F34 0.00005 -0.00089 -0.00081
F35 -0.00630 0.01911 -0.00405
F36 0.00053 -0.00041 -0.00097
K1 -0.00010 -0.00044 0.00191
Zn1 -0.00021 -0.00037 0.00289
Zn2 -0.00296 -0.00661 -0.00214
Zn3 0.00008 -0.00077 0.00328
Zn4 0.00359 -0.00226 -0.00253
Zn5 -0.00013 -0.00044 0.00383
Zn6 0.00263 0.00600 -0.00429
Zn7 -0.00055 -0.00192 0.00502
Zn8 -0.00302 0.00233 -0.00291
Zn9 -0.00027 0.00072 0.00264
Zn10 -0.00326 0.00768 -0.08029
Zn11 0.00056 0.00203 0.00463
Zn12 -0.00097 0.00027 -0.00348
Ag1 -0.00002 0.00018 0.00113
Ag2 0.00368 0.00247 -0.00548
Ag3 -0.00785 0.01700 -0.01174
Ag4 0.00059 0.00007 0.00209
Ag5 -0.00661 -0.00291 -0.00571
Ag6 -0.00037 -0.00056 -0.00104
Au1 -0.00131 0.00062 0.00237
Au2 -0.00040 0.00009 0.00162
Au3 -0.00063 0.00034 0.00145
Tl1 0.00186 -0.00412 -0.00493
Tl2 0.00000 -0.00131 -0.00183

F28 moved by 0.01500 -0.00001 0.00003; energy -178600.029897
F1 0.00008 -0.00144 0.00074
F2 0.00005 0.00000 -0.00018
F3 -0.00039 -0.00031 -0.00040
F4 -0.00461 0.00752 0.00268
F5 -0.00095 -0.00307 0.00265
F6 -0.00001 -0.00029 -0.00091
F7 0.00316 -0.00186 -0.00217
F8 0.00016 -0.00011 -0.00027
F9 0.00003 -0.00011 0.00042
F10 -0.00069 -0.00031 -0.00009
F11 0.00035 -0.00022 -0.00051
F12 0.00044 0.00021 -0.00001
F13 0.00804 -0.00529 -0.00437
F14 -0.00030 0.00013 -0.00026
F15 0.00001 -0.00007 -0.00055
F16 -0.00334 0.00229 0.00293
F17 0.00021 0.00031 0.00033
F18 -0.00031 0.00009 -0.00099
F19 0.00478 -0.00298 -0.00122
F20 0.00013 0.00000 0.00002
F21 0.00044 -0.00014 -0.00082
F22 -0.00442 -0.00038 0.00163
F23 0.00058 -0.00007 -0.00084
F24 -0.00202 -0.00282 -0.00218
F25 0.00474 0.00061 0.00092
F26 -0.00007 0.00027 0.00008
F27 -0.00045 0.00024 -0.00030
F28 -0.12416 0.04143 0.04925
F29 0.00645 0.00288 0.00509
F30 -0.00008 0.00017 -0.00067
F31 -0.01351 0.00227 0.00313
F32 -0.00026 -0.00032 -0.00106
F33 0.00025 0.00018 -0.00051
F34 -0.00023 0.00184 0.00140
F35 0.00030 -0.00040 -0.00036
F36 0.00413 0.00411 -0.00727
K1 0.00168 -0.00243 0.00087
Zn1 0.00115 -0.00289 0.00005
Zn2 -0.00029 0.00062 0.00099
Zn3 -0.00063 0.00016 -0.00033
Zn4 0.00069 0.00069 0.00039
Zn5 0.00122 -0.00098 -0.00205
Zn6 -0.00037 0.00022 0.00112
Zn7 -0.00042 0.00285 0.00158
Zn8 0.00087 -0.00030 0.00029
Zn9 0.00889 -0.00112 0.01808
Zn10 -0.00023 0.00009 0.00118
Zn11 -0.00582 -0.00048 0.00209
Zn12 0.00000 -0.00088 -0.00017
Ag1 0.00238 0.00049 -0.00036
Ag2 0.00038 0.00080 0.00089
Ag3 0.00002 -0.00019 0.00000
Ag4 -0.00074 -0.00081 -0.00024
Ag5 0.00000 -0.00042 0.00023
Ag6 0.00017 0.00045 0.00035
Au1 0.00113 -0.00341 -0.00184
Au2 0.00107 0.00283 -0.00041
Au3 0.11097 -0.03962 -0.06986
Tl1 0.00008 0.00009 0.00140
Tl2 -0.00069 -0.00014 0.00038

F28 moved by -0.01500 0.00001 -0.00003; energy -178600.029919
F1 -0.00029 0.00099 -0.00035
F2 0.00028 0.00002 0.00059
F3 -0.00062 -0.00037 0.00040
F4 0.00500 -0.00788 -0.00263
F5 0.00090 0.00331 -0.00278
F6 0.00007 -0.00075 0.00070
F7 -0.00408 0.00223 0.00273
F8 0.00062 -0.00068 0.00037
F9 -0.00007 0.00067 0.00051
F10 0.00054 -0.00013 0.00021
F11 -0.00049 0.00010 -0.00041
F12 0.00009 -0.00053 -0.00038
F13 -0.00828 0.00627 0.00452
F14 -0.00013 -0.00010 -0.00016
F15 -0.00010 -0.00004 0.00028
F16 0.00321 -0.00241 -0.00256
F17 -0.00121 0.00052 -0.00053
F18 0.00033 0.00000 0.00057
F19 -0.00507 0.00319 0.00148
F20 0.00059 -0.00013 -0.00020
F21 -0.00082 0.00018 0.00125
F22 0.00450 -0.00011 -0.00202
F23 -0.00027 0.00010 -0.00013
F24 0.00282 0.00227 0.00217
F25 -0.00480 -0.00027 -0.00092
F26 0.00005 0.00018 0.00026
F27 -0.00064 0.00049 0.00070
F28 0.11960 -0.03833 -0.04367
F29 -0.00617 -0.00277 -0.00476
F30 0.00031 0.00016 0.00065
F31 0.01327 -0.00263 -0.00366
F32 0.00092 -0.00039 0.00036
F33 -0.00080 0.00007 -0.00047
F34 0.00051 -0.00169 -0.00119
F35 -0.00029 0.00023 0.00036
F36 -0.00380 -0.00405 0.00711
K1 -0.00215 0.00234 -0.00091
Zn1 -0.00174 0.00318 -0.00062
Zn2 0.00073 0.00003 -0.00077
Zn3 0.00107 -0.00064 0.00087
Zn4 -0.00092 0.00019 0.00005
Zn5 -0.00203 0.00098 0.00143
Zn6 0.00083 0.00015 -0.00069
Zn7 0.00133 -0.00364 -0.00155
Zn8 -0.00073 0.00061 0.00143
Zn9 -0.00967 0.00116 -0.01850
Zn10 0.00017 -0.00036 -0.00194
Zn11 0.00591 0.00004 -0.00116
Zn12 -0.00036 0.00030 -0.00077
Ag1 -0.00303 -0.00059 -0.00098
Ag2 0.00038 0.00060 0.00000
Ag3 0.00001 -0.00020 -0.00049
Ag4 0.00122 0.00079 0.00029
Ag5 0.00003 -0.00042 -0.00009
Ag6 -0.00005 0.00055 -0.00005
Au1 -0.00089 0.00354 0.00177
Au2 -0.00051 -0.00320 0.00029
Au3 -0.10530 0.03693 0.06506
Tl1 0.00054 0.00000 -0.00095
Tl2 -0.00047 -0.00007 -0.00016

F28 moved by -0.00599 0.01375 0.00005; energy -178600.030101
F1 -0.00054 0.00207 0.00001
F2 0.00023 0.00000 0.00045
F3 -0.00058 -0.00037 0.00035
F4 0.00463 0.00092 -0.00179
F5 -0.00264 0.00625 -0.00603
F6 0.00007 -0.00081 0.00036
F7 -0.00378 0.00282 0.00206
F8 0.00059 -0.00036 -0.00024
F9 -0.00019 0.00140 0.00060
F10 0.00069 0.00026 -0.00041
F11 -0.00034 -0.00013 -0.00020
F12 0.00047 0.00057 -0.00044
F13 -0.00689 0.00268 0.00243
F14 -0.00016 -0.00010 -0.00010
F15 -0.00011 0.00000 0.00027
F16 0.00430 0.00067 -0.00263
F17 -0.00077 0.00151 -0.00051
F18 0.00016 0.00009 0.00058
F19 -0.00341 0.00169 0.00110
F20 0.00076 0.00014 0.00057
F21 -0.00064 -0.00010 0.00125
F22 0.00232 -0.00145 -0.00100
F23 -0.00010 0.00014 -0.00019
F24 0.00007 0.00656 0.00731
F25 -0.00261 -0.00005 -0.00174
F26 0.00004 0.00026 0.00058
F27 -0.00057 0.00041 0.00069
F28 0.08408 -0.06803 -0.03281
F29 0.00113 -0.00171 -0.00045
F30 0.00025 0.00036 0.00052
F31 0.00701 -0.00929 -0.00266
F32 0.00062 -0.00100 0.00045
F33 -0.00063 -0.00034 -0.00080
F34 0.00045 -0.00040 0.00035
F35 -0.00024 0.00013 0.00014
F36 0.00039 -0.00288 0.00050
K1 -0.00525 0.01192 -0.00525
Zn1 -0.00213 -0.00026 0.00200
Zn2 0.00056 0.00026 -0.00038
Zn3 0.00174 -0.00184 0.00107
Zn4 -0.00064 0.00066 0.00040
Zn5 -0.00359 -0.00230 -0.00086
Zn6 0.00058 0.00023 -0.00073
Zn7 0.00316 -0.00393 -0.00143
Zn8 -0.00027 0.00072 0.00060
Zn9 -0.00564 0.00551 -0.01378
Zn10 0.00025 -0.00055 -0.00164
Zn11 0.00208 0.00223 -0.00028
Zn12 -0.00057 -0.00052 -0.00095
Ag1 0.00280 0.00198 0.00126
Ag2 0.00048 0.00061 -0.00036
Ag3 -0.00003 -0.00038 -0.00055
Ag4 0.00029 -0.00081 0.00006
Ag5 -0.00007 -0.00030 -0.00032
Ag6 0.00004 0.00061 0.00013
Au1 0.00140 0.00290 0.00012
Au2 -0.00094 -0.00128 0.00108
Au3 -0.07820 0.04264 0.05174
Tl1 0.00045 0.00026 -0.00030
Tl2 -0.00052 -0.00030 -0.00021

F28 moved by 0.00599 -0.01375 -0.00005; energy -178600.030095
F1 0.00032 -0.00249 0.00039
F2 0.00010 0.00002 -0.00004
F3 -0.00043 -0.00031 -0.00034
F4 -0.00432 -0.00124 0.00178
F5 0.00272 -0.00622 0.00611
F6 -0.00001 -0.00024 -0.00056
F7 0.00283 -0.00241 -0.00150
F8 0.00018 -0.00043 0.00034
F9 0.00015 -0.00083 0.00034
F10 -0.00083 -0.00068 0.00051
F11 0.00020 0.00001 -0.00072
F12 0.00007 -0.00087 0.00005
F13 0.00669 -0.00188 -0.00238
F14 -0.00027 0.00013 -0.00032
F15 0.00002 -0.00011 -0.00052
F16 -0.00438 -0.00074 0.00300
F17 -0.00023 -0.00067 0.00031
F18 -0.00014 0.00000 -0.00101
F19 0.00313 -0.00154 -0.00081
F20 -0.00003 -0.00027 -0.00074
F21 0.00025 0.00013 -0.00083
F22 -0.00230 0.00089 0.00066
F23 0.00041 -0.00010 -0.00077
F24 0.00069 -0.00694 -0.00707
F25 0.00260 0.00043 0.00167
F26 -0.00006 0.00019 -0.00023
F27 -0.00052 0.00032 -0.00028
F28 -0.08678 0.06781 0.03654
F29 -0.00098 0.00172 0.00063
F30 -0.00002 -0.00003 -0.00054
F31 -0.00707 0.00923 0.00221
F32 0.00004 0.00028 -0.00113
F33 0.00009 0.00061 -0.00019
F34 -0.00017 0.00060 -0.00010
F35 0.00024 -0.00030 -0.00014
F36 -0.00002 0.00300 -0.00087
K1 0.00441 -0.01116 0.00470
Zn1 0.00159 0.00053 -0.00254
Zn2 -0.00013 0.00040 0.00059
Zn3 -0.00134 0.00135 -0.00051
Zn4 0.00041 0.00024 0.00005
Zn5 0.00271 0.00228 0.00020
Zn6 -0.00013 0.00015 0.00114
Zn7 -0.00217 0.00314 0.00146
Zn8 0.00043 -0.00041 0.00108
Zn9 0.00502 -0.00522 0.01303
Zn10 -0.00030 0.00028 0.00090
Zn11 -0.00203 -0.00264 0.00126
Zn12 0.00020 -0.00009 0.00000
Ag1 -0.00279 -0.00183 -0.00220
Ag2 0.00029 0.00079 0.00123
Ag3 0.00006 -0.00001 0.00005
Ag4 0.00017 0.00074 -0.00001
Ag5 0.00009 -0.00054 0.00045
Ag6 0.00008 0.00039 0.00016
Au1 -0.00113 -0.00283 -0.00021
Au2 0.00145 0.00091 -0.00117
Au3 0.08143 -0.04345 -0.05432
Tl1 0.00017 -0.00017 0.00076
Tl2 -0.00063 0.00008 0.00042

F28 moved by -0.00059 -0.00371 0.01452; energy -178600.029847
F1 -0.00004 -0.00020 -0.00342
F2 0.00026 -0.00014 0.00236
F3 -0.00060 -0.00054 0.00205
F4 0.00194 -0.00257 -0.00647
F5 0.00793 -0.01788 0.00406
F6 -0.00050 -0.00078 0.00168
F7 -0.00252 0.00069 0.00272
F8 0.00017 -0.00127 0.00192
F9 0.00002 0.00026 0.00125
F10 -0.00037 -0.00071 0.00127
F11 0.00035 0.00021 0.00103
F12 0.00011 -0.00032 -0.00088
F13 -0.00222 0.00151 -0.00429
F14 -0.00026 -0.00014 0.00246
F15 -0.00016 -0.00005 0.00171
F16 0.00237 -0.00135 -0.00520
F17 -0.00054 0.00033 -0.00145
F18 -0.00023 0.00067 0.00149
F19 -0.00140 0.00042 0.00244
F20 0.00079 0.00059 0.00142
F21 -0.00038 0.00078 0.00123
F22 0.00137 -0.00118 0.00677
F23 -0.00002 -0.00004 0.00078
F24 -0.00284 0.01539 0.00583
F25 -0.00072 0.00005 -0.00436
F26 0.00010 0.00039 0.00210
F27 -0.00070 0.00067 0.00209
F28 0.03847 -0.00332 -0.13445
F29 0.01376 0.00553 0.00109
F30 0.00023 0.00008 0.00122
F31 0.00245 0.00072 -0.01112
F32 0.00041 -0.00034 0.00157
F33 -0.00028 -0.00057 0.00039
F34 0.00030 0.00097 0.00149
F35 0.00009 -0.00043 0.00175
F36 -0.01584 -0.00828 0.00980
K1 0.00387 -0.00998 0.00735
Zn1 0.00234 0.00706 0.00196
Zn2 0.00020 0.00066 -0.00368
Zn3 -0.00341 0.00155 0.00292
Zn4 0.00041 0.00205 -0.00396
Zn5 -0.00313 -0.00493 0.00260
Zn6 0.00104 -0.00039 -0.00328
Zn7 0.00374 -0.00283 0.00255
Zn8 -0.00061 -0.00121 -0.00315
Zn9 0.00660 -0.00157 0.04912
Zn10 0.00014 -0.00026 -0.00388
Zn11 0.00157 -0.00014 0.00339
Zn12 -0.00039 -0.00031 -0.00335
Ag1 0.00423 0.00066 0.00427
Ag2 0.00075 0.00021 -0.00176
Ag3 -0.00016 -0.00015 -0.00161
Ag4 0.00040 0.00002 0.00151
Ag5 -0.00048 -0.00047 -0.00176
Ag6 -0.00026 0.00099 -0.00184
Au1 -0.00067 0.00270 0.00198
Au2 -0.00176 -0.00156 0.00186
Au3 -0.05694 0.01893 0.06182
Tl1 0.00133 0.00000 -0.00352
Tl2 -0.00029 -0.00020 -0.00188

F28 moved by 0.00059 0.00371 -0.01452; energy -178600.029866
F1 -0.00017 -0.00025 0.00376
F2 0.00007 0.00016 -0.00192
F3 -0.00041 -0.00014 -0.00202
F4 -0.00158 0.00232 0.00640
F5 -0.00771 0.01754 -0.00403
F6 0.00057 -0.00026 -0.00188
F7 0.00158 -0.00030 -0.00214
F8 0.00060 0.00047 -0.00179
F9 -0.00006 0.00030 -0.00030
F10 0.00021 0.00028 -0.00113
F11 -0.00050 -0.00034 -0.00192
F12 0.00042 0.00001 0.00048
F13 0.00221 -0.00075 0.00420
F14 -0.00017 0.00017 -0.00285
F15 0.00007 -0.00006 -0.00195
F16 -0.00247 0.00122 0.00551
F17 -0.00046 0.00049 0.00123
F18 0.00026 -0.00057 -0.00189
F19 0.00112 -0.00025 -0.00213
F20 -0.00006 -0.00071 -0.00158
F21 0.00000 -0.00073 -0.00081
F22 -0.00135 0.00065 -0.00723
F23 0.00033 0.00009 -0.00173
F24 0.00351 -0.01547 -0.00569
F25 0.00070 0.00033 0.00418
F26 -0.00012 0.00006 -0.00172
F27 -0.00040 0.00007 -0.00166
F28 -0.04172 0.00460 0.13032
F29 -0.01326 -0.00534 -0.00088
F30 0.00000 0.00025 -0.00123
F31 -0.00233 -0.00115 0.01099
F32 0.00025 -0.00038 -0.00236
F33 -0.00027 0.00082 -0.00137
F34 -0.00001 -0.00078 -0.00123
F35 -0.00009 0.00026 -0.00172
F36 0.01563 0.00813 -0.00981
K1 -0.00456 0.01031 -0.00747
Zn1 -0.00284 -0.00665 -0.00246
Zn2 0.00023 0.00000 0.00384
Zn3 0.00373 -0.00200 -0.00232
Zn4 -0.00064 -0.00116 0.00435
Zn5 0.00225 0.00485 -0.00318
Zn6 -0.00060 0.00078 0.00365
Zn7 -0.00274 0.00205 -0.00244
Zn8 0.00076 0.00153 0.00480
Zn9 -0.00597 0.00167 -0.04379
Zn10 -0.00019 -0.00001 0.00308
Zn11 -0.00150 -0.00032 -0.00232
Zn12 0.00002 -0.00029 0.00235
Ag1 -0.00440 -0.00062 -0.00525
Ag2 0.00002 0.00118 0.00262
Ag3 0.00019 -0.00024 0.00111
Ag4 0.00006 -0.00008 -0.00145
Ag5 0.00051 -0.00037 0.00188
Ag6 0.00037 0.00001 0.00211
Au1 0.00093 -0.00257 -0.00204
Au2 0.00228 0.00119 -0.00194
Au3 0.05928 -0.02005 -0.06320
Tl1 -0.00069 0.00008 0.00391
Tl2 -0.00086 -0.00001 0.00207

F29 moved by 0.01500 -0.00001 0.00003; energy -178600.029735
F1 0.00011 -0.00099 0.00091
F2 0.00026 0.00010 -0.00036
F3 -0.00037 -0.00044 0.00000
F4 0.00087 -0.00009 0.00005
F5 -0.00095 0.01024 0.00011
F6 -0.00012 -0.00057 -0.00015
F7 -0.00064 0.00025 0.00040
F8 0.00074 -0.00001 -0.00012
F9 0.00043 -0.00038 -0.00008
F10 -0.00028 -0.00016 -0.00008
F11 -0.00002 -0.00011 -0.00051
F12 0.00064 -0.00181 -0.00009
F13 0.01566 0.00878 -0.00874
F14 -0.00014 0.00002 -0.00014
F15 0.00012 0.00001 -0.00008
F16 -0.00126 -0.00314 0.00621
F17 -0.00154 0.00437 -0.00002
F18 -0.00002 0.00013 -0.00013
F19 -0.00008 0.00012 -0.00044
F20 -0.00200 -0.00183 -0.00490
F21 0.01201 0.00840 0.01082
F22 0.00012 -0.00030 0.00018
F23 0.00025 -0.00001 -0.00055
F24 0.02560 -0.01540 -0.00360
F25 0.00068 -0.01117 -0.00681
F26 -0.00011 0.00011 0.00001
F27 -0.00027 0.00020 0.00067
F28 0.00630 0.00392 0.01517
F29 -0.14506 0.02199 0.00512
F30 0.00009 0.00026 -0.00010
F31 -0.00053 0.00003 -0.00031
F32 0.00366 0.00255 -0.01633
F33 -0.00184 -0.01109 0.00761
F34 0.00026 0.00012 0.00001
F35 0.00011 -0.00012 0.00000
F36 0.00416 -0.00026 -0.00007
K1 -0.00158 0.00025 -0.00049
Zn1 -0.00235 -0.00158 -0.00029
Zn2 0.00021 0.00038 0.00047
Zn3 0.00413 0.00361 0.00036
Zn4 -0.00014 0.00047 0.00029
Zn5 0.01239 -0.01227 -0.00207
Zn6 0.00028 0.00021 0.00021
Zn7 -0.00953 -0.00418 -0.00104
Zn8 -0.00001 0.00008 0.00080
Zn9 0.03843 0.01506 -0.00535
Zn10 -0.00013 -0.00019 -0.00056
Zn11 0.03769 -0.01516 0.00459
Zn12 -0.00003 -0.00027 -0.00020
Ag1 -0.00209 0.00047 0.00068
Ag2 -0.00086 0.00149 0.00178
Ag3 0.00056 -0.00098 -0.00083
Ag4 -0.00007 0.00106 0.00058
Ag5 0.00245 -0.00051 -0.00046
Ag6 0.00091 -0.00032 0.00049
Au1 0.00008 -0.00013 -0.00018
Au2 0.00266 -0.00108 -0.00066
Au3 0.00346 -0.00146 -0.00191
Tl1 -0.00232 0.00044 -0.00001
Tl2 -0.00096 0.00091 0.00013

F29 moved by -0.01500 0.00001 -0.00003; energy -178600.029730
F1 -0.00031 0.00057 -0.00055
F2 0.00007 -0.00008 0.00079
F3 -0.00064 -0.00024 0.00003
F4 -0.00053 -0.00018 -0.00005
F5 0.00100 -0.01021 -0.00022
F6 0.00018 -0.00049 -0.00004
F7 -0.00027 0.00013 0.00015
F8 0.00003 -0.00079 0.00022
F9 -0.00047 0.00097 0.00103
F10 0.00013 -0.00027 0.00020
F11 -0.00013 -0.00002 -0.00040
F12 -0.00008 0.00148 -0.00030
F13 -0.01531 -0.00781 0.00845
F14 -0.00029 0.00001 -0.00027
F15 -0.00021 -0.00011 -0.00016
F16 0.00118 0.00300 -0.00576
F17 0.00041 -0.00357 -0.00017
F18 0.00006 -0.00003 -0.00028
F19 -0.00019 0.00003 0.00071
F20 0.00277 0.00165 0.00456
F21 -0.01217 -0.00819 -0.01010
F22 -0.00009 -0.00023 -0.00052
F23 0.00006 0.00006 -0.00040
F24 -0.02546 0.01554 0.00381
F25 -0.00071 0.01137 0.00661
F26 0.00009 0.00033 0.00034
F27 -0.00083 0.00053 -0.00025
F28 -0.00628 -0.00375 -0.01520
F29 0.14554 -0.01768 -0.00641
F30 0.00014 0.00008 0.00008
F31 0.00020 -0.00020 0.00020
F32 -0.00299 -0.00330 0.01587
F33 0.00123 0.01123 -0.00850
F34 0.00001 0.00007 0.00023
F35 -0.00011 -0.00005 0.00002
F36 -0.00390 0.00036 -0.00021
K1 0.00109 -0.00041 0.00052
Zn1 0.00182 0.00194 -0.00027
Zn2 0.00022 0.00028 -0.00028
Zn3 -0.00374 -0.00409 0.00020
Zn4 -0.00009 0.00043 0.00014
Zn5 -0.01320 0.01262 0.00149
Zn6 0.00015 0.00018 0.00014
Zn7 0.01056 0.00329 0.00110
Zn8 0.00016 0.00023 0.00088
Zn9 -0.04361 -0.01746 0.00573
Zn10 0.00006 -0.00008 -0.00020
Zn11 -0.03309 0.01231 -0.00298
Zn12 -0.00033 -0.00033 -0.00077
Ag1 0.00204 -0.00036 -0.00161
Ag2 0.00161 -0.00010 -0.00092
Ag3 -0.00051 0.00059 0.00033
Ag4 0.00054 -0.00111 -0.00050
Ag5 -0.00241 -0.00035 0.00061
Ag6 -0.00079 0.00133 -0.00021
Au1 0.00017 0.00021 0.00011
Au2 -0.00209 0.00072 0.00056
Au3 -0.00339 0.00139 0.00189
Tl1 0.00295 -0.00034 0.00043
Tl2 -0.00020 -0.00111 0.00008

F29 moved by -0.00599 0.01375 0.00005; energy -178600.029836
F1 0.00000 0.00207 -0.00030
F2 0.00006 -0.00026 -0.00004
F3 -0.00086 0.00022 -0.00049
F4 -0.00023 0.00102 0.00003
F5 0.00384 0.00688 0.00006
F6 0.00002 -0.00075 -0.00012
F7 -0.00037 0.00036 0.00016
F8 0.00078 0.00091 0.00011
F9 0.00025 0.00263 0.00098
F10 -0.00025 -0.00025 -0.00064
F11 -0.00014 -0.00006 -0.00026
F12 -0.00141 0.00339 -0.00001
F13 -0.00710 -0.00735 0.00370
F14 -0.00016 0.00027 -0.00013
F15 -0.00024 0.00011 0.00003
F16 -0.00135 0.00714 -0.01607
F17 0.00965 0.00966 -0.00011
F18 0.00011 0.00024 0.00002
F19 0.00011 -0.00027 0.00004
F20 -0.00060 0.00425 0.01845
F21 -0.00498 -0.00737 -0.00416
F22 0.00019 -0.00060 0.00015
F23 0.00004 0.00017 -0.00035
F24 -0.02449 0.00200 0.00315
F25 -0.00368 0.01327 0.00845
F26 -0.00004 0.00034 0.00089
F27 -0.00032 0.00005 0.00022
F28 0.00019 -0.00199 -0.00074
F29 0.07564 -0.11107 -0.00524
F30 0.00023 0.00016 -0.00016
F31 -0.00001 -0.00012 0.00070
F32 0.00180 -0.00303 -0.00164
F33 -0.00247 0.01377 -0.01136
F34 0.00006 0.00043 0.00046
F35 -0.00001 -0.00018 -0.00019
F36 -0.00165 0.00006 -0.00054
K1 0.00087 0.00048 0.00079
Zn1 -0.00149 -0.00599 -0.00018
Zn2 0.00018 0.00046 0.00054
Zn3 0.00033 -0.00978 0.00043
Zn4 0.00000 0.00082 0.00042
Zn5 -0.01545 0.04995 0.00601
Zn6 0.00029 0.00011 -0.00050
Zn7 0.00320 0.00135 0.00050
Zn8 -0.00004 -0.00012 0.00034
Zn9 -0.00373 0.00946 -0.00012
Zn10 -0.00004 -0.00019 -0.00034
Zn11 -0.02501 0.01791 -0.00237
Zn12 -0.00019 -0.00040 -0.00046
Ag1 0.00094 0.00013 -0.00202
Ag2 0.00162 0.00124 -0.00089
Ag3 -0.00133 -0.00039 -0.00108
Ag4 0.00110 -0.00260 -0.00028
Ag5 -0.00108 0.00199 0.00046
Ag6 -0.00062 -0.00015 0.00103
Au1 0.00014 -0.00035 -0.00002
Au2 -0.00313 0.00168 0.00214
Au3 -0.00105 0.00077 -0.00021
Tl1 0.00119 0.00013 0.00148
Tl2 0.00073 -0.00264 -0.00075

F29 moved by 0.00599 -0.01375 -0.00005; energy -178600.029858
F1 -0.00022 -0.00252 0.00067
F2 0.00027 0.00027 0.00046
F3 -0.00015 -0.00089 0.00051
F4 0.00059 -0.00128 -0.00004
F5 -0.00391 -0.00672 -0.00016
F6 0.00004 -0.00031 -0.00008
F7 -0.00055 0.00002 0.00040
F8 -0.00001 -0.00169 0.00000
F9 -0.00029 -0.00206 -0.00003
F10 0.00009 -0.00019 0.00075
F11 -0.00001 -0.00008 -0.00064
F12 0.00198 -0.00379 -0.00038
F13 0.00705 0.00816 -0.00373
F14 -0.00026 -0.00023 -0.00027
F15 0.00015 -0.00022 -0.00027
F16 0.00117 -0.00706 0.01603
F17 -0.01043 -0.00868 -0.00010
F18 -0.00007 -0.00014 -0.00043
F19 -0.00037 0.00042 0.00024
F20 0.00132 -0.00435 -0.01829
F21 0.00455 0.00742 0.00458
F22 -0.00016 0.00006 -0.00048
F23 0.00027 -0.00011 -0.00060
F24 0.02464 -0.00246 -0.00299
F25 0.00379 -0.01321 -0.00876
F26 0.00002 0.00011 -0.00052
F27 -0.00077 0.00068 0.00019
F28 0.00002 0.00228 0.00119
F29 -0.07681 0.10603 0.00404
F30 0.00000 0.00018 0.00014
F31 -0.00032 -0.00005 -0.00082
F32 -0.00107 0.00234 0.00077
F33 0.00200 -0.01379 0.01065
F34 0.00022 -0.00024 -0.00022
F35 0.00001 0.00000 0.00019
F36 0.00187 0.00004 0.00025
K1 -0.00134 -0.00061 -0.00077
Zn1 0.00095 0.00626 -0.00038
Zn2 0.00025 0.00020 -0.00034
Zn3 0.00010 0.00935 0.00012
Zn4 -0.00022 0.00008 0.00001
Zn5 0.01285 -0.04389 -0.00568
Zn6 0.00014 0.00027 0.00086
Zn7 -0.00221 -0.00209 -0.00044
Zn8 0.00020 0.00042 0.00133
Zn9 0.00342 -0.00921 -0.00033
Zn10 -0.00002 -0.00008 -0.00041
Zn11 0.02825 -0.01935 0.00376
Zn12 -0.00017 -0.00020 -0.00050
Ag1 -0.00101 -0.00005 0.00106
Ag2 -0.00085 0.00018 0.00176
Ag3 0.00134 0.00000 0.00057
Ag4 -0.00062 0.00252 0.00038
Ag5 0.00112 -0.00282 -0.00031
Ag6 0.00075 0.00113 -0.00074
Au1 0.00010 0.00044 -0.00005
Au2 0.00361 -0.00200 -0.00220
Au3 0.00120 -0.00087 0.00015
Tl1 -0.00058 -0.00005 -0.00103
Tl2 -0.00188 0.00242 0.00094

F29 moved by -0.00059 -0.00371 0.01452; energy -178600.030511
F1 0.00005 -0.00056 -0.00132
F2 0.00003 -0.00012 0.00219
F3 -0.00042 -0.00075 0.00192
F4 0.00063 -0.00062 -0.00156
F5 -0.00097 -0.00371 -0.00213
F6 0.00002 -0.00054 0.00105
F7 -0.00112 0.00042 0.00158
F8 0.00007 -0.00079 -0.00080
F9 -0.00018 -0.00011 -0.00047
F10 0.00031 -0.00032 0.00183
F11 -0.00018 -0.00003 0.00063
F12 0.00080 -0.00085 -0.00161
F13 -0.00370 -0.00010 -0.00137
F14 -0.00021 -0.00013 0.00111
F15 -0.00016 -0.00007 0.00097
F16 0.00244 -0.00572 0.00479
F17 -0.00270 -0.00212 -0.00212
F18 0.00006 0.00022 0.00088
F19 -0.00105 0.00037 0.00210
F20 -0.00089 0.00539 0.00343
F21 0.00467 0.00308 0.00080
F22 0.00014 -0.00037 0.00120
F23 0.00007 0.00014 0.00059
F24 0.00034 0.00283 -0.00358
F25 -0.00021 0.00122 -0.00270
F26 0.00002 0.00049 0.00179
F27 -0.00031 0.00056 0.00166
F28 0.00385 0.00164 -0.00022
F29 0.00673 0.02421 -0.03633
F30 0.00002 -0.00001 0.00132
F31 -0.00091 0.00044 0.00153
F32 -0.00650 -0.00296 0.01004
F33 0.00241 -0.00800 0.00216
F34 0.00004 0.00009 0.00134
F35 -0.00005 -0.00014 0.00117
F36 0.00008 -0.00008 -0.00149
K1 -0.00074 0.00013 -0.00040
Zn1 0.00043 0.00203 0.00251
Zn2 0.00038 0.00040 -0.00333
Zn3 -0.00040 0.00217 0.00420
Zn4 -0.00025 0.00065 -0.00244
Zn5 -0.00049 -0.00301 0.00665
Zn6 0.00040 0.00004 -0.00249
Zn7 0.00144 -0.00088 0.00411
Zn8 -0.00012 -0.00001 -0.00152
Zn9 -0.01274 -0.00863 0.00884
Zn10 0.00007 -0.00020 -0.00306
Zn11 0.00800 -0.00585 0.00738
Zn12 -0.00022 -0.00012 -0.00325
Ag1 -0.00012 -0.00038 -0.00060
Ag2 0.00120 -0.00013 -0.00087
Ag3 -0.00047 -0.00076 -0.00074
Ag4 -0.00011 0.00067 -0.00019
Ag5 -0.00105 -0.00064 -0.00315
Ag6 0.00019 0.00180 -0.00097
Au1 0.00023 0.00013 0.00005
Au2 0.00048 -0.00118 0.00003
Au3 0.00024 0.00047 0.00060
Tl1 0.00088 0.00043 -0.00111
Tl2 -0.00043 -0.00010 -0.00062

F29 moved by 0.00059 0.00371 -0.01452; energy -178600.030507
F1 -0.00026 0.00010 0.00171
F2 0.00030 0.00014 -0.00177
F3 -0.00059 0.00007 -0.00190
F4 -0.00031 0.00037 0.00158
F5 0.00100 0.00387 0.00201
F6 0.00004 -0.00052 -0.00126
F7 0.00022 -0.00004 -0.00103
F8 0.00070 0.00000 0.00090
F9 0.00013 0.00066 0.00140
F10 -0.00047 -0.00011 -0.00171
F11 0.00003 -0.00011 -0.00154
F12 -0.00027 0.00054 0.00123
F13 0.00370 0.00085 0.00142
F14 -0.00022 0.00016 -0.00153
F15 0.00007 -0.00003 -0.00122
F16 -0.00267 0.00581 -0.00445
F17 0.00167 0.00291 0.00194
F18 -0.00003 -0.00012 -0.00130
F19 0.00081 -0.00022 -0.00184
F20 0.00158 -0.00539 -0.00363
F21 -0.00502 -0.00304 -0.00043
F22 -0.00012 -0.00017 -0.00153
F23 0.00024 -0.00009 -0.00155
F24 0.00053 -0.00327 0.00364
F25 0.00019 -0.00080 0.00265
F26 -0.00004 -0.00003 -0.00143
F27 -0.00078 0.00017 -0.00125
F28 -0.00380 -0.00139 0.00059
F29 -0.00614 -0.02391 0.03697
F30 0.00021 0.00035 -0.00136
F31 0.00060 -0.00062 -0.00165
F32 0.00694 0.00217 -0.01055
F33 -0.00286 0.00813 -0.00312
F34 0.00023 0.00010 -0.00110
F35 0.00006 -0.00004 -0.00116
F36 0.00016 0.00016 0.00119
K1 0.00027 -0.00028 0.00040
Zn1 -0.00098 -0.00170 -0.00307
Zn2 0.00005 0.00027 0.00354
Zn3 0.00079 -0.00265 -0.00362
Zn4 0.00003 0.00025 0.00287
Zn5 -0.00026 0.00255 -0.00731
Zn6 0.00003 0.00035 0.00287
Zn7 -0.00049 0.00014 -0.00405
Zn8 0.00028 0.00031 0.00320
Zn9 0.01216 0.00872 -0.00955
Zn10 -0.00014 -0.00007 0.00231
Zn11 -0.00818 0.00555 -0.00660
Zn12 -0.00013 -0.00049 0.00230
Ag1 0.00007 0.00048 -0.00038
Ag2 -0.00043 0.00152 0.00175
Ag3 0.00050 0.00037 0.00026
Ag4 0.00059 -0.00075 0.00025
Ag5 0.00107 -0.00021 0.00327
Ag6 -0.00007 -0.00079 0.00126
Au1 0.00002 -0.00005 -0.00013
Au2 0.00010 0.00087 -0.00020
Au3 -0.00012 -0.00060 -0.00069
Tl1 -0.00024 -0.00035 0.00156
Tl2 -0.00072 -0.00011 0.00084

F30 moved by 0.01500 -0.00001 0.00003; energy -178600.029725
F1 0.00000 -0.00026 0.00054
F2 0.01234 0.00821 0.01032
F3 -0.00339 -0.00152 -0.00390
F4 -0.00017 -0.00002 -0.00027
F5 0.00000 0.00015 0.00002
F6 -0.00064 0.00317 -0.00003
F7 0.00585 0.00384 0.01558
F8 0.00059 -0.00070 0.00001
F9 0.00012 0.00042 0.00045
F10 0.01458 0.00793 -0.00813
F11 0.00033 -0.00170 -0.00039
F12 0.00030 -0.00023 -0.00018
F13 -0.00021 0.00045 -0.00015
F14 0.00020 -0.00065 -0.00070
F15 0.00046 0.00049 -0.00018
F16 -0.00001 -0.00001 -0.00035
F17 -0.00069 0.00035 -0.00016
F18 -0.00102 0.01040 -0.00001
F19 -0.00135 -0.00280 0.00577
F20 0.00016 -0.00029 0.00021
F21 -0.00029 -0.00011 -0.00037
F22 0.00021 -0.00106 0.00058
F23 0.00418 -0.00030 -0.00049
F24 0.00054 -0.00021 0.00002
F25 0.00011 0.00021 -0.00013
F26 -0.00135 -0.01091 0.00832
F27 0.00289 0.00405 -0.01440
F28 -0.00012 0.00019 0.00027
F29 0.00011 0.00015 0.00004
F30 -0.14640 0.01785 0.00426
F31 0.00056 -0.00003 -0.00001
F32 0.00089 -0.00019 0.00013
F33 -0.00030 0.00006 -0.00049
F34 0.00082 -0.01147 -0.00676
F35 0.02685 -0.01729 -0.00448
F36 0.00018 0.00000 -0.00037
K1 -0.00150 0.00026 -0.00046
Zn1 -0.00016 0.00024 -0.00018
Zn2 0.01244 -0.01048 -0.00106
Zn3 0.00003 -0.00037 0.00020
Zn4 -0.01005 -0.00322 -0.00099
Zn5 -0.00044 0.00002 -0.00013
Zn6 -0.00203 -0.00159 0.00014
Zn7 0.00048 -0.00035 0.00017
Zn8 0.00415 0.00405 0.00092
Zn9 -0.00041 -0.00007 -0.00039
Zn10 0.04252 0.01692 -0.00590
Zn11 0.00023 -0.00016 0.00073
Zn12 0.03519 -0.01330 0.00260
Ag1 -0.00032 0.00112 0.00008
Ag2 -0.00184 0.00112 -0.00013
Ag3 0.00112 -0.00104 0.00025
Ag4 -0.00184 0.00031 0.00111
Ag5 0.00228 -0.00046 -0.00056
Ag6 0.00041 -0.00024 -0.00032
Au1 0.00355 -0.00141 -0.00191
Au2 0.00250 -0.00099 -0.00069
Au3 0.00001 -0.00021 -0.00017
Tl1 -0.00165 0.00095 0.00212
Tl2 -0.00096 0.00073 -0.00003

F30 moved by -0.01500 0.00001 -0.00003; energy -178600.029722
F1 -0.00022 -0.00019 -0.00016
F2 -0.01224 -0.00837 -0.01019
F3 0.00236 0.00092 0.00412
F4 0.00052 -0.00025 0.00027
F5 0.00003 -0.00003 -0.00012
F6 0.00083 -0.00419 -0.00017
F7 -0.00664 -0.00338 -0.01470
F8 0.00018 -0.00009 0.00010
F9 -0.00016 0.00015 0.00049
F10 -0.01510 -0.00855 0.00850
F11 -0.00050 0.00159 -0.00051
F12 0.00023 -0.00007 -0.00020
F13 0.00017 0.00032 0.00013
F14 -0.00062 0.00066 0.00028
F15 -0.00055 -0.00059 -0.00006
F16 -0.00011 -0.00010 0.00071
F17 -0.00031 0.00048 -0.00004
F18 0.00104 -0.01021 -0.00040
F19 0.00105 0.00299 -0.00560
F20 0.00057 0.00017 -0.00038
F21 -0.00009 0.00014 0.00078
F22 -0.00019 0.00050 -0.00090
F23 -0.00389 0.00031 -0.00045
F24 0.00018 -0.00017 0.00005
F25 -0.00013 0.00016 0.00004
F26 0.00140 0.01147 -0.00806
F27 -0.00398 -0.00326 0.01461
F28 0.00027 0.00007 0.00002
F29 0.00016 -0.00008 0.00017
F30 0.14656 -0.02189 -0.00295
F31 -0.00090 -0.00013 -0.00011
F32 -0.00023 -0.00053 -0.00081
F33 -0.00025 0.00019 -0.00048
F34 -0.00053 0.01184 0.00710
F35 -0.02621 0.01654 0.00434
F36 0.00005 0.00006 0.00008
K1 0.00104 -0.00040 0.00046
Zn1 -0.00038 0.00009 -0.00037
Zn2 -0.01208 0.01084 0.00121
Zn3 0.00036 -0.00011 0.00036
Zn4 0.00977 0.00423 0.00142
Zn5 -0.00042 -0.00007 -0.00051
Zn6 0.00246 0.00194 0.00022
Zn7 0.00050 -0.00042 -0.00010
Zn8 -0.00399 -0.00373 0.00076
Zn9 -0.00009 0.00015 -0.00004
Zn10 -0.03789 -0.01471 0.00442
Zn11 -0.00019 -0.00028 0.00028
Zn12 -0.04035 0.01516 -0.00412
Ag1 0.00028 -0.00104 -0.00105
Ag2 0.00261 0.00026 0.00101
Ag3 -0.00109 0.00065 -0.00075
Ag4 0.00231 -0.00040 -0.00107
Ag5 -0.00227 -0.00036 0.00066
Ag6 -0.00031 0.00124 0.00061
Au1 -0.00326 0.00148 0.00181
Au2 -0.00199 0.00067 0.00060
Au3 0.00010 0.00012 0.00013
Tl1 0.00231 -0.00085 -0.00166
Tl2 -0.00017 -0.00096 0.00022

F30 moved by -0.00599 0.01375 0.00005; energy -178600.029856
F1 0.00008 -0.00056 0.00051
F2 -0.00468 -0.00728 -0.00414
F3 0.00058 0.00488 0.01913
F4 0.00035 -0.00018 0.00074
F5 0.00009 0.00027 0.00018
F6 0.00874 0.00764 -0.00005
F7 -0.00054 -0.00194 -0.00082
F8 0.00033 -0.00012 0.00007
F9 -0.00001 0.00044 0.00056
F10 -0.00677 -0.00769 0.00359
F11 -0.00181 0.00368 -0.00025
F12 0.00021 -0.00016 -0.00012
F13 -0.00017 0.00037 -0.00066
F14 0.00015 0.00231 0.00029
F15 0.00014 0.00116 -0.00015
F16 0.00016 -0.00039 0.00008
F17 -0.00049 0.00019 -0.00014
F18 0.00397 0.00682 -0.00004
F19 -0.00131 0.00678 -0.01570
F20 -0.00003 0.00046 -0.00068
F21 -0.00011 -0.00026 0.00002
F22 0.00007 0.00201 -0.00061
F23 -0.00152 -0.00002 -0.00072
F24 0.00031 -0.00032 -0.00003
F25 -0.00008 0.00053 0.00030
F26 -0.00271 0.01388 -0.01116
F27 0.00091 -0.00153 -0.00115
F28 0.00016 0.00031 0.00007
F29 0.00023 0.00002 -0.00003
F30 0.07766 -0.10604 -0.00386
F31 -0.00059 0.00103 0.00003
F32 0.00013 -0.00086 -0.00024
F33 -0.00044 0.00026 0.00014
F34 -0.00371 0.01372 0.00901
F35 -0.02541 0.00284 0.00369
F36 0.00003 0.00024 0.00013
K1 0.00082 0.00043 0.00073
Zn1 -0.00024 0.00001 -0.00089
Zn2 -0.01170 0.04233 0.00397
Zn3 0.00016 -0.00051 -0.00017
Zn4 0.00267 0.00197 0.00081
Zn5 -0.00045 0.00017 0.00016
Zn6 -0.00103 -0.00569 0.00027
Zn7 0.00055 0.00002 0.00019
Zn8 0.00019 -0.00937 0.00104
Zn9 -0.00023 -0.00003 -0.00032
Zn10 -0.00330 0.00923 -0.00036
Zn11 -0.00004 -0.00036 0.00050
Zn12 -0.03012 0.01890 -0.00340
Ag1 0.00081 -0.00247 -0.00087
Ag2 0.00115 0.00076 0.00167
Ag3 -0.00066 -0.00075 0.00064
Ag4 0.00122 0.00009 -0.00148
Ag5 -0.00085 0.00236 0.00046
Ag6 -0.00143 0.00005 -0.00086
Au1 -0.00105 0.00092 -0.00015
Au2 -0.00306 0.00160 0.00213
Au3 0.00010 -0.00043 -0.00005
Tl1 0.00193 0.00069 -0.00158
Tl2 0.00067 -0.00245 -0.00044

F30 moved by 0.00599 -0.01375 -0.00005; energy -178600.029833
F1 -0.00028 0.00011 -0.00014
F2 0.00506 0.00729 0.00457
F3 -0.00163 -0.00560 -0.01946
F4 -0.00001 -0.00009 -0.00073
F5 -0.00007 -0.00015 -0.00028
F6 -0.00884 -0.00883 -0.00015
F7 -0.00044 0.00229 0.00122
F8 0.00044 -0.00067 0.00004
F9 -0.00003 0.00012 0.00038
F10 0.00662 0.00724 -0.00345
F11 0.00163 -0.00372 -0.00065
F12 0.00032 -0.00015 -0.00027
F13 0.00014 0.00041 0.00066
F14 -0.00057 -0.00228 -0.00071
F15 -0.00023 -0.00129 -0.00010
F16 -0.00028 0.00029 0.00027
F17 -0.00051 0.00064 -0.00007
F18 -0.00384 -0.00675 -0.00038
F19 0.00111 -0.00681 0.01637
F20 0.00076 -0.00059 0.00051
F21 -0.00027 0.00030 0.00041
F22 -0.00004 -0.00254 0.00028
F23 0.00185 0.00003 -0.00023
F24 0.00042 -0.00007 0.00011
F25 0.00006 -0.00016 -0.00039
F26 0.00262 -0.01316 0.01124
F27 -0.00206 0.00222 0.00174
F28 0.00000 -0.00004 0.00022
F29 0.00004 0.00005 0.00024
F30 -0.07577 0.11138 0.00508
F31 0.00024 -0.00121 -0.00014
F32 0.00052 0.00014 -0.00044
F33 -0.00010 0.00000 -0.00112
F34 0.00385 -0.01322 -0.00856
F35 0.02604 -0.00294 -0.00378
F36 0.00021 -0.00017 -0.00042
K1 -0.00130 -0.00060 -0.00072
Zn1 -0.00030 0.00031 0.00034
Zn2 0.01365 -0.04762 -0.00456
Zn3 0.00024 0.00004 0.00074
Zn4 -0.00292 -0.00111 -0.00039
Zn5 -0.00041 -0.00022 -0.00080
Zn6 0.00147 0.00613 0.00010
Zn7 0.00042 -0.00080 -0.00013
Zn8 -0.00007 0.00963 0.00065
Zn9 -0.00028 0.00011 -0.00011
Zn10 0.00305 -0.00967 -0.00037
Zn11 0.00008 -0.00009 0.00050
Zn12 0.02651 -0.01856 0.00209
Ag1 -0.00087 0.00257 -0.00012
Ag2 -0.00036 0.00064 -0.00081
Ag3 0.00067 0.00038 -0.00114
Ag4 -0.00072 -0.00015 0.00155
Ag5 0.00086 -0.00321 -0.00036
Ag6 0.00156 0.00095 0.00116
Au1 0.00126 -0.00082 0.00009
Au2 0.00365 -0.00197 -0.00226
Au3 0.00001 0.00034 0.00000
Tl1 -0.00130 -0.00062 0.00201
Tl2 -0.00182 0.00224 0.00067

F30 moved by -0.00059 -0.00371 0.01452; energy -178600.030528
F1 0.00006 -0.00032 0.00157
F2 0.00470 0.00294 0.00055
F3 -0.00126 0.00584 0.00331
F4 -0.00060 0.00041 0.00161
F5 0.00005 0.00024 0.00104
F6 -0.00207 -0.00304 -0.00207
F7 0.00332 0.00165 -0.00016
F8 0.00025 -0.00022 0.00124
F9 -0.00003 0.00026 0.00180
F10 -0.00366 -0.00080 -0.00127
F11 0.00040 -0.00077 -0.00187
F12 0.00016 -0.00010 0.00092
F13 0.00035 0.00025 0.00176
F14 -0.00034 -0.00033 -0.00118
F15 -0.00031 -0.00060 -0.00098
F16 -0.00098 0.00024 0.00212
F17 -0.00049 0.00043 0.00107
F18 -0.00091 -0.00363 -0.00230
F19 0.00229 -0.00556 0.00506
F20 0.00066 -0.00042 0.00172
F21 -0.00043 -0.00005 0.00214
F22 0.00020 -0.00061 -0.00169
F23 0.00010 -0.00013 -0.00207
F24 0.00035 -0.00028 0.00104
F25 -0.00011 0.00019 0.00117
F26 0.00291 -0.00776 0.00291
F27 -0.00627 -0.00235 0.00865
F28 -0.00057 0.00036 0.00142
F29 0.00002 -0.00018 0.00144
F30 0.00437 0.02346 -0.03420
F31 0.00028 -0.00057 -0.00162
F32 0.00049 -0.00025 0.00126
F33 -0.00027 0.00035 0.00112
F34 -0.00011 0.00125 -0.00252
F35 -0.00033 0.00333 -0.00371
F36 0.00005 0.00013 0.00101
K1 -0.00073 0.00013 -0.00042
Zn1 -0.00011 0.00001 -0.00304
Zn2 0.00021 -0.00326 0.00721
Zn3 0.00000 -0.00042 -0.00210
Zn4 0.00090 0.00001 0.00429
Zn5 -0.00026 0.00004 -0.00368
Zn6 0.00088 0.00214 0.00305
Zn7 0.00040 -0.00022 -0.00260
Zn8 -0.00053 0.00256 0.00476
Zn9 -0.00017 0.00001 -0.00294
Zn10 -0.01152 -0.00840 0.00842
Zn11 -0.00001 -0.00001 -0.00227
Zn12 0.00775 -0.00588 0.00630
Ag1 -0.00037 0.00075 -0.00070
Ag2 0.00073 0.00097 -0.00033
Ag3 0.00002 0.00106 -0.00149
Ag4 0.00015 -0.00048 -0.00007
Ag5 -0.00090 -0.00064 -0.00312
Ag6 -0.00047 -0.00009 -0.00045
Au1 0.00026 0.00058 0.00073
Au2 0.00058 -0.00122 -0.00003
Au3 0.00014 0.00004 0.00008
Tl1 0.00132 -0.00102 -0.00118
Tl2 -0.00054 -0.00006 -0.00072

F30 moved by 0.00059 0.00371 -0.01452; energy -178600.030532
F1 -0.00026 -0.00012 -0.00120
F2 -0.00440 -0.00292 -0.00007
F3 0.00027 -0.00666 -0.00325
F4 0.00093 -0.00067 -0.00160
F5 -0.00002 -0.00011 -0.00114
F6 0.00216 0.00202 0.00185
F7 -0.00414 -0.00125 0.00064
F8 0.00052 -0.00057 -0.00113
F9 -0.00001 0.00031 -0.00085
F10 0.00348 0.00040 0.00133
F11 -0.00055 0.00064 0.00097
F12 0.00037 -0.00021 -0.00130
F13 -0.00038 0.00052 -0.00177
F14 -0.00008 0.00038 0.00078
F15 0.00022 0.00050 0.00075
F16 0.00084 -0.00034 -0.00174
F17 -0.00050 0.00040 -0.00127
F18 0.00095 0.00368 0.00189
F19 -0.00245 0.00554 -0.00476
F20 0.00006 0.00030 -0.00189
F21 0.00006 0.00008 -0.00173
F22 -0.00017 0.00008 0.00133
F23 0.00021 0.00017 0.00113
F24 0.00038 -0.00010 -0.00096
F25 0.00009 0.00018 -0.00127
F26 -0.00303 0.00834 -0.00256
F27 0.00534 0.00315 -0.00834
F28 0.00070 -0.00009 -0.00113
F29 0.00024 0.00025 -0.00122
F30 -0.00440 -0.02326 0.03374
F31 -0.00059 0.00039 0.00148
F32 0.00016 -0.00048 -0.00193
F33 -0.00027 -0.00010 -0.00210
F34 0.00039 -0.00112 0.00271
F35 0.00018 -0.00344 0.00375
F36 0.00018 -0.00006 -0.00129
K1 0.00025 -0.00029 0.00045
Zn1 -0.00042 0.00031 0.00247
Zn2 0.00013 0.00429 -0.00703
Zn3 0.00039 -0.00005 0.00266
Zn4 -0.00111 0.00086 -0.00386
Zn5 -0.00060 -0.00009 0.00303
Zn6 -0.00044 -0.00176 -0.00268
Zn7 0.00056 -0.00056 0.00266
Zn8 0.00068 -0.00225 -0.00310
Zn9 -0.00033 0.00007 0.00251
Zn10 0.01148 0.00809 -0.00891
Zn11 0.00005 -0.00043 0.00326
Zn12 -0.00784 0.00512 -0.00705
Ag1 0.00031 -0.00064 -0.00025
Ag2 0.00004 0.00043 0.00119
Ag3 0.00000 -0.00146 0.00099
Ag4 0.00032 0.00041 0.00015
Ag5 0.00093 -0.00019 0.00325
Ag6 0.00059 0.00109 0.00073
Au1 -0.00002 -0.00046 -0.00075
Au2 -0.00008 0.00085 0.00000
Au3 -0.00004 -0.00013 -0.00011
Tl1 -0.00069 0.00111 0.00159
Tl2 -0.00060 -0.00016 0.00091

F31 moved by 0.01500 -0.00001 0.00003; energy -178600.029922
F1 -0.00091 -0.00064 0.00027
F2 0.00022 -0.00041 0.00012
F3 -0.00074 -0.00010 -0.00019
F4 0.00642 -0.00282 -0.00100
F5 0.00000 0.00036 -0.00079
F6 -0.00061 -0.00392 0.00249
F7 -0.00527 0.00290 0.00249
F8 0.00049 -0.00038 -0.00024
F9 -0.00014 0.00025 0.00022
F10 0.00010 -0.00202 0.00003
F11 0.00336 0.00395 -0.00693
F12 0.00056 -0.00048 -0.00048
F13 -0.00036 0.00200 0.00104
F14 0.00030 0.00004 -0.00014
F15 -0.00064 0.00002 -0.00066
F16 0.00280 -0.00199 -0.00215
F17 -0.00069 0.00037 -0.00066
F18 0.00710 0.00295 0.00493
F19 -0.00458 0.00801 0.00232
F20 0.00046 -0.00016 -0.00051
F21 -0.00023 0.00008 0.00016
F22 0.00450 0.00015 0.00087
F23 -0.00214 -0.00204 -0.00268
F24 0.00078 -0.00036 -0.00025
F25 -0.00464 0.00120 0.00245
F26 0.00061 0.00012 -0.00087
F27 -0.00079 0.00046 0.00040
F28 -0.01337 0.00207 0.00274
F29 -0.00022 0.00006 -0.00068
F30 0.00085 0.00003 0.00043
F31 -0.11914 0.03376 0.04116
F32 0.00038 -0.00038 -0.00071
F33 -0.00037 0.00023 -0.00038
F34 0.00938 -0.00529 -0.00517
F35 0.00012 0.00025 0.00019
F36 0.00058 -0.00004 -0.00014
K1 -0.00072 -0.00040 -0.00015
Zn1 -0.00079 0.00045 0.00035
Zn2 0.00170 -0.00219 0.00025
Zn3 0.00109 0.00003 0.00010
Zn4 -0.00099 0.00118 -0.00029
Zn5 -0.00064 0.00024 0.00109
Zn6 0.00866 -0.00179 0.01714
Zn7 0.00065 -0.00077 0.00024
Zn8 -0.00566 -0.00036 0.00251
Zn9 -0.00080 0.00002 0.00078
Zn10 0.00142 -0.00144 -0.00210
Zn11 0.00076 -0.00089 -0.00012
Zn12 -0.00103 0.00291 0.00142
Ag1 0.00763 0.00328 0.00243
Ag2 0.00042 0.00080 0.00092
Ag3 -0.00002 -0.00019 -0.00017
Ag4 0.00088 -0.00301 0.00020
Ag5 0.00000 -0.00042 0.00026
Ag6 0.00015 0.00048 0.00025
Au1 0.00130 0.00323 -0.00031
Au2 0.00142 -0.00325 -0.00171
Au3 0.10092 -0.03605 -0.06219
Tl1 0.00023 0.00001 0.00040
Tl2 -0.00073 -0.00007 0.00103

F31 moved by -0.01500 0.00001 -0.00003; energy -178600.029906
F1 0.00070 0.00019 0.00010
F2 0.00011 0.00043 0.00031
F3 -0.00028 -0.00058 0.00023
F4 -0.00604 0.00251 0.00102
F5 0.00004 -0.00025 0.00070
F6 0.00074 0.00276 -0.00267
F7 0.00438 -0.00253 -0.00196
F8 0.00028 -0.00041 0.00036
F9 0.00010 0.00032 0.00073
F10 -0.00026 0.00158 0.00007
F11 -0.00362 -0.00408 0.00592
F12 -0.00003 0.00017 0.00011
F13 0.00032 -0.00119 -0.00101
F14 -0.00072 -0.00001 -0.00027
F15 0.00055 -0.00013 0.00044
F16 -0.00292 0.00189 0.00250
F17 -0.00031 0.00046 0.00046
F18 -0.00709 -0.00289 -0.00547
F19 0.00427 -0.00776 -0.00209
F20 0.00027 0.00004 0.00036
F21 -0.00015 -0.00004 0.00027
F22 -0.00443 -0.00065 -0.00129
F23 0.00236 0.00226 0.00181
F24 -0.00005 0.00000 0.00034
F25 0.00457 -0.00087 -0.00249
F26 -0.00063 0.00033 0.00122
F27 -0.00030 0.00028 0.00002
F28 0.01340 -0.00161 -0.00201
F29 0.00050 0.00002 0.00089
F30 -0.00061 0.00030 -0.00046
F31 0.12305 -0.03667 -0.04653
F32 0.00028 -0.00034 0.00006
F33 -0.00018 0.00002 -0.00058
F34 -0.00882 0.00527 0.00523
F35 -0.00011 -0.00041 -0.00018
F36 -0.00036 0.00009 -0.00012
K1 0.00024 0.00021 0.00018
Zn1 0.00025 -0.00011 -0.00092
Zn2 -0.00123 0.00289 -0.00004
Zn3 -0.00069 -0.00048 0.00045
Zn4 0.00072 -0.00029 0.00073
Zn5 -0.00023 -0.00030 -0.00173
Zn6 -0.00797 0.00221 -0.01675
Zn7 0.00032 -0.00002 -0.00020
Zn8 0.00578 0.00065 -0.00077
Zn9 0.00027 0.00007 -0.00128
Zn10 -0.00154 0.00112 0.00132
Zn11 -0.00070 0.00044 0.00109
Zn12 0.00072 -0.00349 -0.00233
Ag1 -0.00697 -0.00292 -0.00292
Ag2 0.00036 0.00059 -0.00008
Ag3 0.00003 -0.00019 -0.00034
Ag4 -0.00041 0.00284 -0.00005
Ag5 0.00002 -0.00042 -0.00014
Ag6 -0.00004 0.00053 0.00002
Au1 -0.00108 -0.00312 0.00026
Au2 -0.00087 0.00287 0.00161
Au3 -0.10600 0.03847 0.06671
Tl1 0.00040 0.00007 0.00001
Tl2 -0.00041 -0.00014 -0.00085

F31 moved by -0.00599 0.01375 0.00005; energy -178600.030160
F1 0.00100 0.00067 -0.00097
F2 -0.00001 0.00110 0.00037
F3 -0.00029 -0.00022 -0.00044
F4 -0.00479 0.00160 0.00059
F5 0.00006 -0.00033 0.00037
F6 -0.00289 0.00654 -0.00584
F7 0.00852 0.00320 -0.00162
F8 0.00032 -0.00041 0.00026
F9 0.00004 0.00027 0.00047
F10 -0.00071 0.00291 0.00086
F11 0.00106 -0.00260 -0.00035
F12 -0.00002 0.00012 -0.00013
F13 0.00031 -0.00013 0.00030
F14 -0.00057 -0.00037 -0.00061
F15 0.00027 -0.00073 0.00039
F16 -0.00247 0.00172 0.00222
F17 -0.00029 0.00065 0.00034
F18 -0.00008 -0.00220 -0.00097
F19 0.00407 0.00172 -0.00132
F20 0.00033 -0.00005 0.00032
F21 -0.00016 0.00003 0.00050
F22 -0.00255 -0.00049 -0.00188
F23 -0.00004 0.00523 0.00613
F24 0.00004 0.00003 0.00024
F25 0.00279 -0.00278 -0.00209
F26 -0.00041 0.00008 0.00124
F27 -0.00016 0.00052 0.00068
F28 0.00754 -0.00894 -0.00182
F29 0.00039 0.00005 0.00094
F30 -0.00013 0.00136 -0.00036
F31 0.08212 -0.06047 -0.03580
F32 0.00027 -0.00029 0.00000
F33 -0.00019 0.00006 -0.00062
F34 -0.00816 0.00125 0.00420
F35 0.00028 0.00075 -0.00015
F36 -0.00025 -0.00009 0.00004
K1 -0.00027 -0.00130 0.00010
Zn1 0.00008 0.00007 -0.00049
Zn2 -0.00179 -0.00071 0.00245
Zn3 -0.00046 -0.00001 0.00095
Zn4 0.00159 -0.00160 0.00078
Zn5 -0.00016 -0.00047 -0.00157
Zn6 -0.00473 0.00541 -0.01234
Zn7 0.00007 -0.00079 -0.00018
Zn8 0.00214 0.00286 -0.00014
Zn9 0.00012 0.00012 -0.00124
Zn10 -0.00276 -0.00171 -0.00142
Zn11 -0.00030 0.00061 0.00049
Zn12 0.00206 -0.00360 -0.00241
Ag1 -0.00044 -0.00030 -0.00015
Ag2 0.00047 0.00062 -0.00050
Ag3 -0.00004 -0.00007 -0.00049
Ag4 -0.00285 0.00821 -0.00253
Ag5 -0.00001 -0.00060 -0.00016
Ag6 0.00006 0.00056 0.00028
Au1 -0.00189 -0.00087 0.00146
Au2 0.00151 0.00229 -0.00005
Au3 -0.07747 0.04157 0.05173
Tl1 0.00034 -0.00015 0.00003
Tl2 -0.00051 0.00010 -0.00013

F31 moved by 0.00599 -0.01375 -0.00005; energy -178600.030165
F1 -0.00123 -0.00114 0.00139
F2 0.00034 -0.00108 0.00005
F3 -0.00072 -0.00047 0.00047
F4 0.00518 -0.00188 -0.00058
F5 -0.00003 0.00044 -0.00048
F6 0.00292 -0.00751 0.00547
F7 -0.00960 -0.00293 0.00213
F8 0.00046 -0.00039 -0.00014
F9 -0.00008 0.00029 0.00048
F10 0.00057 -0.00340 -0.00079
F11 -0.00135 0.00240 -0.00045
F12 0.00055 -0.00043 -0.00025
F13 -0.00036 0.00091 -0.00033
F14 0.00014 0.00039 0.00021
F15 -0.00036 0.00062 -0.00062
F16 0.00236 -0.00180 -0.00189
F17 -0.00071 0.00018 -0.00054
F18 0.00026 0.00236 0.00059
F19 -0.00429 -0.00150 0.00161
F20 0.00039 -0.00008 -0.00048
F21 -0.00022 0.00001 -0.00007
F22 0.00257 -0.00005 0.00153
F23 0.00031 -0.00515 -0.00724
F24 0.00068 -0.00040 -0.00015
F25 -0.00282 0.00323 0.00204
F26 0.00040 0.00038 -0.00089
F27 -0.00094 0.00022 -0.00026
F28 -0.00767 0.00909 0.00245
F29 -0.00011 0.00003 -0.00072
F30 0.00036 -0.00104 0.00033
F31 -0.07955 0.06047 0.03239
F32 0.00039 -0.00043 -0.00066
F33 -0.00035 0.00020 -0.00035
F34 0.00869 -0.00105 -0.00409
F35 -0.00028 -0.00094 0.00016
F36 0.00047 0.00015 -0.00031
K1 -0.00019 0.00117 -0.00008
Zn1 -0.00062 0.00026 -0.00009
Zn2 0.00222 0.00144 -0.00227
Zn3 0.00085 -0.00046 -0.00042
Zn4 -0.00182 0.00253 -0.00034
Zn5 -0.00071 0.00042 0.00093
Zn6 0.00526 -0.00526 0.01293
Zn7 0.00092 0.00002 0.00023
Zn8 -0.00199 -0.00259 0.00184
Zn9 -0.00064 -0.00004 0.00076
Zn10 0.00271 0.00140 0.00069
Zn11 0.00034 -0.00107 0.00051
Zn12 -0.00244 0.00301 0.00151
Ag1 0.00033 0.00037 -0.00082
Ag2 0.00030 0.00077 0.00136
Ag3 0.00006 -0.00032 -0.00002
Ag4 0.00364 -0.00899 0.00308
Ag5 0.00003 -0.00024 0.00028
Ag6 0.00006 0.00045 0.00001
Au1 0.00217 0.00098 -0.00155
Au2 -0.00098 -0.00263 -0.00004
Au3 0.07451 -0.04085 -0.04921
Tl1 0.00029 0.00024 0.00039
Tl2 -0.00063 -0.00032 0.00031

F31 moved by -0.00059 -0.00371 0.01452; energy -178600.029861
F1 -0.00077 -0.00113 0.00197
F2 0.00014 0.00002 0.00086
F3 -0.00070 -0.00125 0.00183
F4 -0.00038 -0.00006 0.00278
F5 -0.00049 -0.00011 0.00168
F6 0.00739 -0.01746 0.00308
F7 0.00030 -0.00176 -0.00605
F8 0.00029 -0.00056 0.00207
F9 0.00007 0.00023 0.00269
F10 0.00002 -0.00107 -0.00359
F11 -0.01586 -0.00841 0.00893
F12 0.00035 -0.00053 0.00171
F13 0.00012 0.00119 0.00124
F14 -0.00025 -0.00076 0.00070
F15 0.00003 -0.00016 0.00175
F16 -0.00185 0.00109 0.00202
F17 -0.00046 0.00025 0.00113
F18 0.01464 0.00578 0.00120
F19 0.00139 -0.00276 -0.00613
F20 0.00016 0.00018 0.00181
F21 -0.00016 0.00012 0.00212
F22 -0.00079 -0.00018 -0.00428
F23 -0.00340 0.01517 0.00610
F24 0.00032 -0.00030 0.00110
F25 0.00104 0.00026 0.00698
F26 -0.00011 0.00105 0.00097
F27 -0.00003 0.00108 0.00168
F28 0.00308 0.00133 -0.01084
F29 -0.00013 0.00072 0.00175
F30 0.00013 -0.00001 -0.00149
F31 0.04024 -0.00653 -0.13160
F32 0.00020 -0.00030 0.00154
F33 -0.00030 -0.00001 0.00221
F34 -0.00093 0.00204 -0.00571
F35 -0.00018 -0.00037 -0.00075
F36 0.00054 0.00032 0.00138
K1 -0.00021 0.00033 0.00111
Zn1 -0.00030 0.00047 -0.00420
Zn2 0.00262 0.00720 0.00231
Zn3 0.00074 0.00116 -0.00403
Zn4 -0.00349 0.00242 0.00276
Zn5 -0.00028 -0.00007 -0.00358
Zn6 0.00620 -0.00300 0.04523
Zn7 0.00043 -0.00024 -0.00290
Zn8 0.00135 -0.00007 0.00385
Zn9 0.00048 -0.00052 -0.00362
Zn10 -0.00256 -0.00531 0.00290
Zn11 -0.00064 -0.00165 -0.00345
Zn12 0.00283 -0.00249 0.00282
Ag1 0.00780 0.00249 0.00563
Ag2 0.00091 0.00011 -0.00198
Ag3 -0.00050 -0.00025 -0.00211
Ag4 0.00487 -0.01084 0.00739
Ag5 -0.00014 -0.00038 -0.00131
Ag6 -0.00026 0.00101 -0.00182
Au1 -0.00226 -0.00164 0.00173
Au2 -0.00070 0.00232 0.00190
Au3 -0.06153 0.02202 0.06394
Tl1 0.00058 -0.00006 -0.00179
Tl2 0.00042 -0.00014 -0.00364

F31 moved by 0.00059 0.00371 -0.01452; energy -178600.029838
F1 0.00055 0.00068 -0.00161
F2 0.00019 0.00000 -0.00044
F3 -0.00031 0.00058 -0.00183
F4 0.00075 -0.00022 -0.00281
F5 0.00051 0.00022 -0.00180
F6 -0.00750 0.01684 -0.00339
F7 -0.00125 0.00216 0.00664
F8 0.00048 -0.00023 -0.00198
F9 -0.00011 0.00033 -0.00177
F10 -0.00018 0.00065 0.00376
F11 0.01615 0.00850 -0.01010
F12 0.00018 0.00022 -0.00211
F13 -0.00016 -0.00041 -0.00127
F14 -0.00017 0.00080 -0.00111
F15 -0.00011 0.00006 -0.00188
F16 0.00174 -0.00118 -0.00170
F17 -0.00053 0.00058 -0.00135
F18 -0.01486 -0.00581 -0.00161
F19 -0.00167 0.00289 0.00648
F20 0.00057 -0.00031 -0.00199
F21 -0.00022 -0.00008 -0.00172
F22 0.00082 -0.00037 0.00403
F23 0.00378 -0.01543 -0.00715
F24 0.00041 -0.00007 -0.00103
F25 -0.00104 0.00013 -0.00692
F26 0.00010 -0.00062 -0.00061
F27 -0.00107 -0.00035 -0.00128
F28 -0.00338 -0.00082 0.01113
F29 0.00041 -0.00064 -0.00154
F30 0.00011 0.00035 0.00149
F31 -0.03714 0.00500 0.13608
F32 0.00046 -0.00042 -0.00223
F33 -0.00024 0.00026 -0.00320
F34 0.00118 -0.00184 0.00604
F35 0.00019 0.00020 0.00078
F36 -0.00030 -0.00026 -0.00167
K1 -0.00026 -0.00048 -0.00109
Zn1 -0.00023 -0.00013 0.00369
Zn2 -0.00223 -0.00662 -0.00217
Zn3 -0.00034 -0.00163 0.00462
Zn4 0.00333 -0.00155 -0.00237
Zn5 -0.00059 0.00001 0.00299
Zn6 -0.00695 0.00362 -0.05091
Zn7 0.00055 -0.00053 0.00300
Zn8 -0.00122 0.00040 -0.00223
Zn9 -0.00098 0.00060 0.00318
Zn10 0.00251 0.00508 -0.00372
Zn11 0.00068 0.00119 0.00449
Zn12 -0.00323 0.00190 -0.00383
Ag1 -0.00768 -0.00231 -0.00658
Ag2 -0.00014 0.00128 0.00286
Ag3 0.00053 -0.00014 0.00162
Ag4 -0.00416 0.01029 -0.00715
Ag5 0.00017 -0.00046 0.00144
Ag6 0.00038 -0.00001 0.00213
Au1 0.00253 0.00175 -0.00181
Au2 0.00123 -0.00271 -0.00201
Au3 0.05937 -0.02104 -0.06255
Tl1 0.00005 0.00014 0.00224
Tl2 -0.00158 -0.00007 0.00388

F32 moved by 0.01500 -0.00001 0.00003; energy -178600.030431
F1 -0.00004 -0.00059 0.00022
F2 -0.00260 0.00012 0.00200
F3 0.00903 -0.00226 0.00203
F4 0.00002 0.00009 0.00036
F5 -0.00200 -0.00105 -0.00130
F6 0.00001 -0.00069 -0.00002
F7 -0.00037 0.00009 0.00002
F8 -0.00204 0.00089 -0.00084
F9 0.00047 -0.00085 0.00055
F10 -0.00027 -0.00024 0.00019
F11 0.00001 -0.00019 -0.00045
F12 0.00046 0.00021 -0.00029
F13 0.00059 0.00026 0.00009
F14 -0.00119 0.00093 -0.00073
F15 0.00075 -0.00047 -0.00047
F16 -0.00028 0.00008 0.00003
F17 -0.00001 0.00084 -0.00025
F18 0.00018 -0.00010 -0.00035
F19 0.00001 0.00008 -0.00002
F20 -0.00316 0.01058 -0.00170
F21 0.00253 0.00006 -0.00015
F22 -0.00003 -0.00015 -0.00034
F23 -0.00020 -0.00008 -0.00077
F24 -0.00070 -0.00562 0.00374
F25 0.00062 0.00017 -0.00048
F26 -0.00063 0.00162 0.00115
F27 0.00098 -0.00248 -0.00113
F28 -0.00052 0.00020 0.00023
F29 0.00339 0.00306 -0.00595
F30 0.00067 0.00020 0.00020
F31 -0.00011 -0.00013 -0.00019
F32 -0.05248 -0.00914 -0.01527
F33 0.00603 -0.00272 -0.00244
F34 0.00010 0.00014 0.00025
F35 0.00024 -0.00013 -0.00203
F36 0.00821 0.00440 0.00526
K1 -0.00020 -0.00004 -0.00003
Zn1 0.00095 -0.00247 -0.00094
Zn2 -0.00097 0.00021 0.00002
Zn3 -0.00017 0.00150 0.00160
Zn4 0.00126 0.00064 0.00034
Zn5 0.00172 -0.00218 0.00165
Zn6 0.00015 0.00061 0.00045
Zn7 -0.00106 0.00042 -0.00013
Zn8 -0.00014 -0.00042 0.00078
Zn9 0.00670 -0.00031 0.01109
Zn10 -0.00067 0.00040 0.00069
Zn11 -0.00567 0.00071 0.00150
Zn12 0.00046 -0.00071 -0.00130
Ag1 -0.00014 0.00003 -0.00061
Ag2 0.00318 -0.00341 -0.00120
Ag3 -0.00125 -0.00064 -0.00093
Ag4 0.00025 -0.00004 0.00010
Ag5 0.01660 0.00616 0.00804
Ag6 0.00044 -0.00341 0.00104
Au1 0.00015 0.00004 -0.00001
Au2 0.00019 -0.00019 0.00014
Au3 0.00021 -0.00008 0.00008
Tl1 0.01118 0.00682 -0.00281
Tl2 -0.00084 -0.00079 -0.00073

F32 moved by -0.01500 0.00001 -0.00003; energy -178600.030423
F1 -0.00017 0.00014 0.00017
F2 0.00290 -0.00011 -0.00163
F3 -0.01013 0.00147 -0.00193
F4 0.00032 -0.00035 -0.00035
F5 0.00197 0.00133 0.00126
F6 0.00005 -0.00037 -0.00018
F7 -0.00055 0.00028 0.00056
F8 0.00287 -0.00166 0.00094
F9 -0.00052 0.00142 0.00037
F10 0.00011 -0.00019 -0.00006
F11 -0.00015 0.00004 -0.00044
F12 0.00008 -0.00052 -0.00011
F13 -0.00062 0.00052 -0.00010
F14 0.00078 -0.00091 0.00033
F15 -0.00086 0.00037 0.00022
F16 0.00015 -0.00019 0.00034
F17 -0.00098 0.00000 0.00004
F18 -0.00014 0.00020 -0.00005
F19 -0.00028 0.00008 0.00032
F20 0.00379 -0.01061 0.00144
F21 -0.00287 0.00000 0.00052
F22 0.00005 -0.00039 0.00002
F23 0.00051 0.00013 -0.00018
F24 0.00153 0.00510 -0.00364
F25 -0.00065 0.00020 0.00038
F26 0.00061 -0.00115 -0.00076
F27 -0.00213 0.00321 0.00152
F28 0.00066 0.00008 0.00008
F29 -0.00323 -0.00300 0.00607
F30 -0.00045 0.00014 -0.00021
F31 -0.00022 -0.00004 0.00009
F32 0.05274 0.00828 0.01304
F33 -0.00649 0.00287 0.00135
F34 0.00017 0.00006 0.00001
F35 -0.00023 -0.00003 0.00209
F36 -0.00797 -0.00439 -0.00572
K1 -0.00028 -0.00011 0.00003
Zn1 -0.00154 0.00275 0.00038
Zn2 0.00141 0.00046 0.00011
Zn3 0.00062 -0.00197 -0.00100
Zn4 -0.00150 0.00025 0.00007
Zn5 -0.00253 0.00219 -0.00227
Zn6 0.00029 -0.00022 -0.00011
Zn7 0.00198 -0.00119 0.00022
Zn8 0.00029 0.00073 0.00088
Zn9 -0.00700 0.00040 -0.01118
Zn10 0.00060 -0.00070 -0.00147
Zn11 0.00570 -0.00117 -0.00043
Zn12 -0.00081 0.00011 0.00032
Ag1 0.00008 0.00006 -0.00036
Ag2 -0.00240 0.00501 0.00220
Ag3 0.00126 0.00023 0.00044
Ag4 0.00022 -0.00003 -0.00004
Ag5 -0.01531 -0.00653 -0.00708
Ag6 -0.00033 0.00432 -0.00068
Au1 0.00010 0.00004 -0.00008
Au2 0.00036 -0.00016 -0.00025
Au3 -0.00010 -0.00001 -0.00014
Tl1 -0.01145 -0.00709 0.00369
Tl2 -0.00031 0.00062 0.00096

F32 moved by -0.00599 0.01375 0.00005; energy -178600.030552
F1 -0.00031 0.00117 0.00012
F2 0.00151 -0.00369 -0.00049
F3 -0.00629 -0.00001 -0.00270
F4 0.00034 -0.00001 0.00044
F5 -0.00063 0.00548 0.00571
F6 0.00011 -0.00038 -0.00050
F7 -0.00054 0.00023 0.00044
F8 0.00782 0.00410 0.00180
F9 -0.00091 0.00339 0.00091
F10 -0.00004 -0.00029 -0.00007
F11 -0.00024 0.00042 -0.00035
F12 0.00044 0.00140 -0.00026
F13 -0.00055 -0.00019 -0.00050
F14 0.00125 0.00032 -0.00097
F15 -0.00073 0.00032 -0.00007
F16 0.00037 0.00008 -0.00056
F17 -0.00014 0.00166 -0.00019
F18 0.00003 0.00031 -0.00008
F19 -0.00018 0.00005 0.00005
F20 0.00883 0.00766 -0.00087
F21 -0.00158 -0.00103 -0.00004
F22 0.00010 -0.00028 -0.00030
F23 -0.00002 0.00026 0.00015
F24 -0.00301 0.00898 -0.00953
F25 -0.00040 0.00002 0.00075
F26 0.00084 0.00064 0.00130
F27 -0.00204 -0.00035 0.00113
F28 0.00033 -0.00051 -0.00001
F29 0.00136 -0.00276 -0.00012
F30 0.00005 -0.00027 -0.00008
F31 -0.00021 -0.00001 0.00008
F32 0.01320 -0.03288 0.00895
F33 -0.00565 0.00059 0.00147
F34 0.00015 0.00015 0.00044
F35 -0.00031 -0.00037 0.00035
F36 0.00087 -0.00259 -0.00028
K1 -0.00016 -0.00008 0.00045
Zn1 -0.00326 -0.00156 -0.00240
Zn2 0.00087 0.00039 0.00126
Zn3 0.00266 -0.00328 -0.00133
Zn4 -0.00077 0.00095 0.00086
Zn5 -0.00363 -0.00229 0.00295
Zn6 0.00051 -0.00079 0.00011
Zn7 0.00345 -0.00278 0.00074
Zn8 -0.00018 -0.00061 0.00062
Zn9 -0.00331 0.00633 -0.00334
Zn10 0.00043 0.00009 -0.00124
Zn11 0.00129 0.00225 -0.00030
Zn12 -0.00057 0.00054 -0.00115
Ag1 0.00000 0.00020 -0.00055
Ag2 -0.00229 0.00664 0.00109
Ag3 -0.00057 -0.00245 -0.00021
Ag4 0.00024 -0.00024 -0.00009
Ag5 -0.00264 -0.00183 -0.00157
Ag6 -0.00396 0.01077 -0.00351
Au1 0.00025 -0.00008 -0.00031
Au2 0.00007 -0.00004 0.00020
Au3 -0.00005 0.00003 -0.00013
Tl1 -0.00223 -0.00068 0.00174
Tl2 0.00007 -0.00310 -0.00005

F32 moved by 0.00599 -0.01375 -0.00005; energy -178600.030565
F1 0.00010 -0.00161 0.00025
F2 -0.00117 0.00372 0.00091
F3 0.00539 -0.00059 0.00273
F4 -0.00001 -0.00024 -0.00044
F5 0.00063 -0.00530 -0.00593
F6 -0.00003 -0.00068 0.00030
F7 -0.00037 0.00015 0.00012
F8 -0.00720 -0.00499 -0.00178
F9 0.00087 -0.00284 -0.00001
F10 -0.00012 -0.00015 0.00020
F11 0.00009 -0.00055 -0.00054
F12 0.00009 -0.00170 -0.00014
F13 0.00051 0.00095 0.00049
F14 -0.00169 -0.00029 0.00059
F15 0.00064 -0.00041 -0.00019
F16 -0.00049 -0.00019 0.00092
F17 -0.00086 -0.00084 -0.00003
F18 0.00001 -0.00021 -0.00032
F19 -0.00008 0.00010 0.00023
F20 -0.00787 -0.00766 0.00067
F21 0.00116 0.00103 0.00043
F22 -0.00007 -0.00026 -0.00002
F23 0.00032 -0.00020 -0.00110
F24 0.00372 -0.00930 0.00932
F25 0.00039 0.00037 -0.00084
F26 -0.00083 -0.00020 -0.00093
F27 0.00090 0.00106 -0.00069
F28 -0.00020 0.00078 0.00031
F29 -0.00123 0.00275 0.00042
F30 0.00018 0.00061 0.00006
F31 -0.00012 -0.00016 -0.00019
F32 -0.01272 0.03236 -0.01073
F33 0.00523 -0.00031 -0.00251
F34 0.00012 0.00004 -0.00019
F35 0.00032 0.00020 -0.00035
F36 -0.00047 0.00274 0.00003
K1 -0.00031 -0.00007 -0.00044
Zn1 0.00274 0.00183 0.00190
Zn2 -0.00045 0.00027 -0.00107
Zn3 -0.00227 0.00279 0.00194
Zn4 0.00055 -0.00007 -0.00046
Zn5 0.00275 0.00231 -0.00356
Zn6 -0.00008 0.00118 0.00024
Zn7 -0.00247 0.00203 -0.00064
Zn8 0.00033 0.00092 0.00103
Zn9 0.00285 -0.00630 0.00348
Zn10 -0.00049 -0.00036 0.00046
Zn11 -0.00124 -0.00271 0.00132
Zn12 0.00020 -0.00114 0.00017
Ag1 -0.00006 -0.00010 -0.00042
Ag2 0.00271 -0.00465 0.00019
Ag3 0.00059 0.00209 -0.00031
Ag4 0.00024 0.00017 0.00015
Ag5 0.00250 0.00099 0.00165
Ag6 0.00440 -0.01072 0.00436
Au1 0.00000 0.00017 0.00023
Au2 0.00047 -0.00030 -0.00030
Au3 0.00017 -0.00013 0.00007
Tl1 0.00295 0.00077 -0.00130
Tl2 -0.00122 0.00286 0.00024

F32 moved by -0.00059 -0.00371 0.01452; energy -178600.029864
F1 -0.00007 -0.00094 0.00104
F2 -0.00131 0.00002 0.01175
F3 0.00060 -0.00290 0.00461
F4 0.00031 0.00033 0.00141
F5 -0.00340 0.01467 0.00465
F6 0.00011 -0.00135 0.00157
F7 -0.00093 0.00048 0.00226
F8 -0.00263 -0.00220 -0.00591
F9 0.00001 -0.00082 -0.00327
F10 -0.00015 -0.00003 0.00311
F11 0.00000 -0.00061 0.00053
F12 0.00026 -0.00050 -0.00191
F13 0.00023 -0.00014 0.00111
F14 -0.00102 -0.00121 0.00123
F15 -0.00032 -0.00020 0.00008
F16 -0.00054 -0.00068 0.00208
F17 -0.00068 -0.00001 -0.00105
F18 0.00004 0.00017 0.00095
F19 -0.00054 0.00015 0.00223
F20 -0.00121 -0.00146 -0.00757
F21 0.00051 0.00033 -0.00428
F22 -0.00008 -0.00062 0.00204
F23 -0.00038 0.00074 0.00097
F24 0.00812 -0.02085 0.00686
F25 0.00008 0.00116 0.00077
F26 0.00039 0.00150 0.00159
F27 -0.00144 0.00164 0.00094
F28 -0.00060 0.00082 0.00232
F29 -0.01613 -0.00769 0.00856
F30 0.00051 0.00058 0.00166
F31 -0.00053 0.00008 0.00184
F32 -0.00836 0.01500 -0.12674
F33 -0.00108 0.00088 -0.00671
F34 0.00008 0.00036 0.00223
F35 -0.00009 0.00011 0.00159
F36 0.01553 0.00754 0.00140
K1 -0.00041 0.00031 -0.00205
Zn1 -0.00243 -0.00503 0.00307
Zn2 -0.00014 0.00100 -0.00494
Zn3 0.00319 -0.00176 0.00369
Zn4 0.00085 0.00231 -0.00427
Zn5 0.00311 0.00766 0.00197
Zn6 0.00035 0.00045 -0.00261
Zn7 -0.00387 0.00228 0.00258
Zn8 -0.00002 0.00026 -0.00203
Zn9 0.00621 -0.00045 0.07490
Zn10 0.00004 -0.00090 -0.00358
Zn11 0.00118 -0.00134 0.00392
Zn12 -0.00073 -0.00231 -0.00492
Ag1 -0.00038 -0.00009 -0.00257
Ag2 -0.00101 0.00337 0.00525
Ag3 0.00016 -0.00004 0.00128
Ag4 0.00022 -0.00011 -0.00166
Ag5 0.01082 0.00225 0.00731
Ag6 0.00415 -0.00845 0.00701
Au1 0.00082 -0.00033 -0.00153
Au2 0.00101 -0.00045 -0.00184
Au3 0.00156 -0.00066 -0.00248
Tl1 -0.00854 -0.00356 0.00693
Tl2 -0.00140 0.00125 0.00264

F32 moved by 0.00059 0.00371 -0.01452; energy -178600.029832
F1 -0.00014 0.00050 -0.00067
F2 0.00163 0.00001 -0.01089
F3 -0.00158 0.00223 -0.00459
F4 0.00003 -0.00059 -0.00141
F5 0.00348 -0.01477 -0.00480
F6 -0.00003 0.00029 -0.00177
F7 0.00002 -0.00010 -0.00172
F8 0.00338 0.00142 0.00602
F9 -0.00005 0.00139 0.00425
F10 -0.00001 -0.00040 -0.00298
F11 -0.00015 0.00048 -0.00144
F12 0.00028 0.00019 0.00154
F13 -0.00026 0.00092 -0.00113
F14 0.00057 0.00124 -0.00165
F15 0.00022 0.00011 -0.00035
F16 0.00042 0.00058 -0.00174
F17 -0.00031 0.00084 0.00086
F18 0.00000 -0.00008 -0.00137
F19 0.00029 0.00000 -0.00196
F20 0.00191 0.00125 0.00748
F21 -0.00090 -0.00029 0.00474
F22 0.00010 0.00008 -0.00237
F23 0.00068 -0.00068 -0.00193
F24 -0.00760 0.02095 -0.00694
F25 -0.00009 -0.00080 -0.00086
F26 -0.00040 -0.00104 -0.00125
F27 0.00035 -0.00092 -0.00054
F28 0.00076 -0.00056 -0.00190
F29 0.01679 0.00794 -0.00856
F30 -0.00027 -0.00024 -0.00169
F31 0.00021 -0.00025 -0.00196
F32 0.01011 -0.01519 0.13453
F33 0.00050 -0.00061 0.00577
F34 0.00019 -0.00016 -0.00199
F35 0.00008 -0.00029 -0.00161
F36 -0.01550 -0.00758 -0.00167
K1 -0.00006 -0.00046 0.00207
Zn1 0.00190 0.00536 -0.00366
Zn2 0.00056 -0.00033 0.00516
Zn3 -0.00282 0.00128 -0.00315
Zn4 -0.00105 -0.00138 0.00469
Zn5 -0.00400 -0.00777 -0.00267
Zn6 0.00008 -0.00006 0.00300
Zn7 0.00488 -0.00307 -0.00254
Zn8 0.00018 0.00005 0.00373
Zn9 -0.00785 0.00009 -0.08420
Zn10 -0.00011 0.00063 0.00285
Zn11 -0.00117 0.00092 -0.00296
Zn12 0.00035 0.00166 0.00396
Ag1 0.00033 0.00019 0.00162
Ag2 0.00174 -0.00187 -0.00433
Ag3 -0.00013 -0.00034 -0.00178
Ag4 0.00026 0.00004 0.00173
Ag5 -0.01059 -0.00299 -0.00718
Ag6 -0.00383 0.00892 -0.00653
Au1 -0.00058 0.00042 0.00146
Au2 -0.00047 0.00011 0.00176
Au3 -0.00145 0.00057 0.00244
Tl1 0.00889 0.00360 -0.00647
Tl2 0.00024 -0.00145 -0.00244

F33 moved by 0.01500 -0.00001 0.00003; energy -178600.030491
F1 -0.00053 0.00003 0.00080
F2 0.00184 -0.00017 0.00051
F3 -0.00297 -0.00073 -0.00228
F4 0.00079 -0.00028 0.00002
F5 0.01411 0.00045 0.00622
F6 0.00016 -0.00051 -0.00033
F7 -0.00056 0.00024 0.00048
F8 0.00269 -0.00028 0.00052
F9 0.00145 0.00716 -0.00054
F10 -0.00005 -0.00022 0.00015
F11 -0.00031 0.00018 -0.00022
F12 0.00041 -0.00458 -0.00190
F13 -0.00024 0.00083 -0.00032
F14 0.00055 -0.00040 -0.00015
F15 -0.00102 0.00114 -0.00067
F16 0.00000 -0.00022 0.00014
F17 -0.00010 0.00102 -0.00009
F18 0.00009 0.00015 -0.00016
F19 -0.00023 0.00011 0.00018
F20 0.00078 -0.00095 -0.00020
F21 0.00138 0.00662 0.00214
F22 0.00007 -0.00029 -0.00013
F23 0.00013 0.00022 -0.00035
F24 0.00066 0.00010 0.00015
F25 -0.00541 -0.00457 -0.00406
F26 0.00030 -0.00015 0.00037
F27 -0.00163 0.00117 0.00055
F28 0.00059 -0.00003 0.00011
F29 -0.00132 -0.00311 0.00197
F30 0.00009 -0.00003 -0.00006
F31 -0.00025 -0.00004 -0.00006
F32 0.00655 -0.00350 -0.00172
F33 -0.04385 -0.02127 0.00673
F34 0.00020 0.00007 0.00017
F35 -0.00050 -0.00020 0.00086
F36 0.01597 -0.00004 -0.00405
K1 -0.00030 -0.00019 -0.00005
Zn1 -0.00640 0.00197 0.00059
Zn2 0.00086 0.00039 0.00087
Zn3 0.01022 0.00727 0.00538
Zn4 -0.00080 0.00086 0.00000
Zn5 -0.00088 0.00142 -0.00017
Zn6 0.00043 -0.00015 0.00050
Zn7 -0.00066 -0.00370 -0.00020
Zn8 -0.00004 0.00014 0.00068
Zn9 -0.00723 0.00272 -0.00192
Zn10 0.00025 -0.00039 -0.00086
Zn11 0.01292 0.01182 -0.01044
Zn12 -0.00035 -0.00024 -0.00061
Ag1 -0.00017 0.00009 -0.00007
Ag2 -0.00008 0.00057 0.00084
Ag3 -0.00032 -0.00109 -0.00004
Ag4 0.00032 0.00021 0.00006
Ag5 0.00077 -0.00006 0.00029
Ag6 0.00036 0.00083 0.00170
Au1 -0.00003 0.00002 -0.00029
Au2 0.00035 -0.00020 -0.00006
Au3 0.00009 0.00004 -0.00023
Tl1 -0.00019 0.00020 -0.00084
Tl2 0.00113 -0.00041 0.00010

F33 moved by -0.01500 0.00001 -0.00003; energy -178600.030499
F1 0.00034 -0.00046 -0.00043
F2 -0.00148 0.00020 -0.00005
F3 0.00199 0.00007 0.00229
F4 -0.00046 0.00001 -0.00003
F5 -0.01428 -0.00043 -0.00654
F6 -0.00008 -0.00055 0.00013
F7 -0.00035 0.00014 0.00009
F8 -0.00196 -0.00054 -0.00043
F9 -0.00145 -0.00659 0.00143
F10 -0.00011 -0.00021 -0.00001
F11 0.00016 -0.00031 -0.00068
F12 0.00003 0.00425 0.00147
F13 0.00019 -0.00007 0.00031
F14 -0.00098 0.00041 -0.00025
F15 0.00093 -0.00125 0.00044
F16 -0.00013 0.00012 0.00022
F17 -0.00089 -0.00020 -0.00012
F18 -0.00005 -0.00005 -0.00025
F19 -0.00003 0.00003 0.00011
F20 -0.00005 0.00084 0.00001
F21 -0.00179 -0.00658 -0.00175
F22 -0.00005 -0.00025 -0.00019
F23 0.00018 -0.00016 -0.00059
F24 0.00007 -0.00047 -0.00009
F25 0.00531 0.00494 0.00422
F26 -0.00031 0.00060 0.00000
F27 0.00050 -0.00042 -0.00013
F28 -0.00045 0.00030 0.00016
F29 0.00171 0.00316 -0.00177
F30 0.00014 0.00037 0.00004
F31 -0.00007 -0.00013 -0.00004
F32 -0.00597 0.00288 0.00106
F33 0.04324 0.02118 -0.00721
F34 0.00007 0.00012 0.00008
F35 0.00050 0.00003 -0.00083
F36 -0.01541 0.00019 0.00359
K1 -0.00017 0.00004 0.00006
Zn1 0.00589 -0.00158 -0.00111
Zn2 -0.00043 0.00029 -0.00069
Zn3 -0.00970 -0.00786 -0.00487
Zn4 0.00058 0.00004 0.00040
Zn5 0.00001 -0.00147 -0.00046
Zn6 0.00000 0.00053 -0.00016
Zn7 0.00163 0.00293 0.00027
Zn8 0.00020 0.00017 0.00099
Zn9 0.00670 -0.00272 0.00156
Zn10 -0.00031 0.00011 0.00008
Zn11 -0.01292 -0.01178 0.01104
Zn12 -0.00001 -0.00037 -0.00037
Ag1 0.00014 0.00001 -0.00091
Ag2 0.00084 0.00080 0.00003
Ag3 0.00034 0.00071 -0.00045
Ag4 0.00016 -0.00029 -0.00002
Ag5 -0.00075 -0.00078 -0.00016
Ag6 -0.00035 0.00012 -0.00133
Au1 0.00028 0.00006 0.00022
Au2 0.00020 -0.00014 -0.00004
Au3 0.00000 -0.00012 0.00018
Tl1 0.00094 -0.00009 0.00132
Tl2 -0.00228 0.00017 0.00013

F33 moved by -0.00599 0.01375 0.00005; energy -178600.030383
F1 0.00031 0.00024 0.00093
F2 -0.00041 -0.00013 0.00099
F3 0.00007 -0.00340 0.00185
F4 -0.00019 -0.00025 0.00077
F5 0.00342 -0.00467 -0.00025
F6 -0.00004 -0.00091 -0.00011
F7 -0.00038 0.00023 0.00038
F8 -0.00019 -0.00150 -0.00053
F9 0.00526 0.01008 -0.00203
F10 -0.00015 -0.00010 0.00022
F11 0.00026 -0.00067 -0.00168
F12 -0.01079 0.01143 0.00360
F13 0.00041 0.00044 -0.00094
F14 -0.00084 -0.00070 -0.00073
F15 0.00124 0.00014 -0.00088
F16 -0.00044 0.00093 0.00039
F17 -0.00121 0.00226 0.00004
F18 0.00001 0.00029 -0.00027
F19 -0.00007 -0.00003 -0.00004
F20 -0.00152 0.00400 0.00019
F21 0.00572 0.01025 0.00246
F22 -0.00004 -0.00037 -0.00039
F23 0.00030 0.00042 -0.00052
F24 -0.00037 0.00176 0.00008
F25 -0.00224 -0.01095 0.00335
F26 -0.00077 0.00230 -0.00038
F27 0.00079 0.00086 0.00106
F28 -0.00009 -0.00026 -0.00061
F29 -0.00951 0.01069 -0.00640
F30 0.00007 0.00035 0.00025
F31 -0.00003 -0.00013 -0.00016
F32 -0.00481 0.00024 0.00063
F33 -0.00230 -0.06496 -0.00572
F34 0.00014 0.00018 0.00010
F35 0.00012 -0.00020 0.00019
F36 0.00159 -0.00425 0.00027
K1 -0.00026 -0.00038 0.00009
Zn1 0.00335 0.00186 -0.00129
Zn2 -0.00003 0.00119 -0.00049
Zn3 0.00365 0.02425 0.01479
Zn4 0.00000 0.00108 0.00015
Zn5 0.00173 -0.00836 -0.00102
Zn6 -0.00021 0.00012 0.00093
Zn7 -0.00153 -0.00623 0.00023
Zn8 0.00060 -0.00003 0.00162
Zn9 0.00476 0.00170 0.00203
Zn10 -0.00032 -0.00051 -0.00105
Zn11 0.00436 0.02075 -0.01063
Zn12 0.00000 -0.00110 -0.00088
Ag1 0.00014 0.00052 -0.00028
Ag2 0.00067 -0.00098 -0.00011
Ag3 -0.00019 -0.00193 -0.00044
Ag4 0.00032 -0.00008 -0.00060
Ag5 0.00033 0.00026 -0.00147
Ag6 -0.00003 0.00231 0.00040
Au1 0.00025 -0.00005 -0.00036
Au2 0.00046 -0.00038 0.00024
Au3 -0.00021 0.00022 0.00039
Tl1 -0.00056 0.00206 -0.00059
Tl2 -0.00059 0.00009 0.00221

F33 moved by 0.00599 -0.01375 -0.00005; energy -178600.030374
F1 -0.00051 -0.00064 -0.00055
F2 0.00072 0.00013 -0.00057
F3 -0.00109 0.00268 -0.00186
F4 0.00053 0.00000 -0.00077
F5 -0.00329 0.00478 0.00017
F6 0.00010 -0.00015 -0.00008
F7 -0.00053 0.00014 0.00018
F8 0.00098 0.00074 0.00063
F9 -0.00538 -0.00960 0.00299
F10 -0.00001 -0.00033 -0.00010
F11 -0.00041 0.00055 0.00081
F12 0.01156 -0.01203 -0.00416
F13 -0.00045 0.00030 0.00093
F14 0.00043 0.00075 0.00033
F15 -0.00135 -0.00022 0.00064
F16 0.00031 -0.00103 -0.00006
F17 0.00025 -0.00142 -0.00025
F18 0.00003 -0.00018 -0.00014
F19 -0.00019 0.00018 0.00033
F20 0.00224 -0.00411 -0.00037
F21 -0.00601 -0.01013 -0.00206
F22 0.00007 -0.00016 0.00007
F23 0.00000 -0.00037 -0.00043
F24 0.00107 -0.00215 -0.00002
F25 0.00219 0.01139 -0.00321
F26 0.00076 -0.00187 0.00077
F27 -0.00186 -0.00013 -0.00063
F28 0.00023 0.00052 0.00090
F29 0.00965 -0.01043 0.00642
F30 0.00017 -0.00002 -0.00027
F31 -0.00029 -0.00004 0.00007
F32 0.00534 -0.00098 -0.00130
F33 0.00182 0.06572 0.00688
F34 0.00012 0.00001 0.00016
F35 -0.00012 0.00002 -0.00019
F36 -0.00146 0.00433 -0.00055
K1 -0.00021 0.00023 -0.00008
Zn1 -0.00394 -0.00161 0.00076
Zn2 0.00046 -0.00053 0.00068
Zn3 -0.00399 -0.02587 -0.01559
Zn4 -0.00022 -0.00019 0.00027
Zn5 -0.00258 0.00832 0.00041
Zn6 0.00064 0.00026 -0.00059
Zn7 0.00249 0.00546 -0.00012
Zn8 -0.00045 0.00033 0.00003
Zn9 -0.00520 -0.00155 -0.00243
Zn10 0.00025 0.00024 0.00028
Zn11 -0.00366 -0.02056 0.01076
Zn12 -0.00036 0.00051 -0.00010
Ag1 -0.00018 -0.00042 -0.00071
Ag2 0.00012 0.00239 0.00097
Ag3 0.00020 0.00153 -0.00006
Ag4 0.00016 0.00000 0.00065
Ag5 -0.00033 -0.00097 0.00168
Ag6 0.00015 -0.00131 -0.00011
Au1 0.00000 0.00013 0.00028
Au2 0.00007 0.00004 -0.00033
Au3 0.00031 -0.00030 -0.00044
Tl1 0.00120 -0.00195 0.00104
Tl2 -0.00052 -0.00042 -0.00196

F33 moved by -0.00059 -0.00371 0.01452; energy -178600.030090
F1 0.00060 0.00080 -0.00091
F2 0.00023 0.00065 0.00270
F3 0.00217 -0.00059 0.00908
F4 -0.00087 0.00063 0.00077
F5 0.00832 0.00107 0.00001
F6 -0.00043 -0.00101 0.00174
F7 -0.00056 0.00055 0.00227
F8 -0.00090 -0.00061 -0.00428
F9 -0.00004 -0.00056 -0.00455
F10 -0.00008 0.00007 0.00230
F11 -0.00013 -0.00059 0.00179
F12 -0.00357 0.00417 -0.00286
F13 -0.00034 -0.00106 -0.00055
F14 -0.00013 -0.00034 0.00175
F15 -0.00083 -0.00128 0.00136
F16 -0.00015 -0.00008 0.00079
F17 -0.00075 0.00014 -0.00117
F18 0.00006 0.00005 0.00119
F19 -0.00046 -0.00006 0.00239
F20 0.00132 -0.00091 -0.00468
F21 -0.00281 -0.00667 -0.00680
F22 -0.00001 -0.00061 0.00221
F23 -0.00002 0.00014 0.00104
F24 0.00084 -0.00078 -0.00164
F25 -0.00429 0.00637 0.03222
F26 0.00055 -0.00052 0.00252
F27 -0.00041 0.00128 0.00120
F28 0.00001 -0.00007 0.00116
F29 0.01067 -0.01051 0.00240
F30 0.00012 0.00081 0.00171
F31 -0.00010 -0.00019 0.00266
F32 -0.00104 0.00128 -0.00640
F33 0.01293 0.01661 -0.09487
F34 -0.00029 0.00033 0.00294
F35 0.00039 0.00025 0.00164
F36 -0.01145 0.00136 -0.00193
K1 -0.00021 0.00009 -0.00117
Zn1 0.00022 -0.00285 0.00414
Zn2 -0.00010 0.00048 -0.00589
Zn3 0.00489 0.01309 0.02666
Zn4 0.00009 0.00072 -0.00370
Zn5 -0.00113 0.00211 0.00393
Zn6 0.00055 0.00079 -0.00418
Zn7 0.00121 0.00155 0.00290
Zn8 -0.00035 0.00051 -0.00314
Zn9 -0.00192 0.00173 0.00496
Zn10 -0.00015 -0.00073 -0.00387
Zn11 -0.01380 -0.02614 0.03543
Zn12 0.00003 -0.00087 -0.00434
Ag1 0.00139 0.00082 -0.00380
Ag2 0.00087 0.00068 0.00115
Ag3 -0.00025 0.00035 0.00127
Ag4 0.00060 -0.00186 -0.00299
Ag5 -0.00001 -0.00159 0.00153
Ag6 0.00074 0.00095 0.00084
Au1 0.00096 -0.00038 -0.00140
Au2 0.00074 -0.00030 -0.00138
Au3 -0.00010 0.00000 -0.00206
Tl1 -0.00094 -0.00115 0.00356
Tl2 -0.00184 0.00188 0.00235

F33 moved by 0.00059 0.00371 -0.01452; energy -178600.030085
F1 -0.00080 -0.00124 0.00133
F2 0.00009 -0.00063 -0.00227
F3 -0.00313 -0.00006 -0.00872
F4 0.00122 -0.00089 -0.00074
F5 -0.00825 -0.00099 -0.00007
F6 0.00048 -0.00005 -0.00193
F7 -0.00036 -0.00017 -0.00171
F8 0.00165 -0.00018 0.00436
F9 0.00005 0.00120 0.00539
F10 -0.00008 -0.00050 -0.00217
F11 -0.00001 0.00045 -0.00269
F12 0.00400 -0.00438 0.00251
F13 0.00027 0.00179 0.00062
F14 -0.00029 0.00038 -0.00217
F15 0.00074 0.00115 -0.00160
F16 0.00002 -0.00001 -0.00041
F17 -0.00024 0.00070 0.00097
F18 -0.00003 0.00004 -0.00160
F19 0.00020 0.00022 -0.00210
F20 -0.00058 0.00076 0.00448
F21 0.00243 0.00670 0.00722
F22 0.00004 0.00008 -0.00253
F23 0.00033 -0.00009 -0.00199
F24 -0.00013 0.00040 0.00172
F25 0.00439 -0.00626 -0.03326
F26 -0.00055 0.00095 -0.00215
F27 -0.00068 -0.00054 -0.00079
F28 0.00012 0.00034 -0.00085
F29 -0.01055 0.01073 -0.00222
F30 0.00011 -0.00046 -0.00172
F31 -0.00023 0.00002 -0.00278
F32 0.00172 -0.00199 0.00567
F33 -0.01492 -0.01843 0.09734
F34 0.00057 -0.00014 -0.00269
F35 -0.00037 -0.00042 -0.00163
F36 0.01175 -0.00133 0.00168
K1 -0.00026 -0.00024 0.00118
Zn1 -0.00074 0.00316 -0.00471
Zn2 0.00051 0.00019 0.00603
Zn3 -0.00486 -0.01466 -0.02663
Zn4 -0.00031 0.00017 0.00411
Zn5 0.00028 -0.00221 -0.00456
Zn6 -0.00011 -0.00040 0.00454
Zn7 -0.00024 -0.00234 -0.00285
Zn8 0.00050 -0.00021 0.00481
Zn9 0.00141 -0.00160 -0.00540
Zn10 0.00009 0.00045 0.00310
Zn11 0.01569 0.02894 -0.03710
Zn12 -0.00039 0.00027 0.00337
Ag1 -0.00147 -0.00073 0.00284
Ag2 -0.00009 0.00073 -0.00026
Ag3 0.00027 -0.00073 -0.00175
Ag4 -0.00013 0.00182 0.00306
Ag5 0.00002 0.00079 -0.00134
Ag6 -0.00073 0.00000 -0.00044
Au1 -0.00071 0.00047 0.00132
Au2 -0.00019 -0.00005 0.00127
Au3 0.00022 -0.00009 0.00201
Tl1 0.00160 0.00125 -0.00304
Tl2 0.00069 -0.00215 -0.00204

F34 moved by 0.01500 -0.00001 0.00003; energy -178600.030449
F1 0.00137 -0.00035 0.00069
F2 -0.00017 0.00034 0.00102
F3 -0.00047 -0.00051 -0.00008
F4 -0.00447 0.00095 0.00124
F5 0.00013 0.00028 0.00014
F6 0.00027 -0.00028 0.00017
F7 0.00432 -0.00059 -0.00043
F8 0.00033 -0.00030 -0.00006
F9 0.00002 0.00029 0.00042
F10 0.00137 0.00650 0.00063
F11 -0.00249 -0.00284 0.00170
F12 0.00012 -0.00010 -0.00041
F13 -0.00009 0.00007 -0.00022
F14 -0.00024 0.00066 -0.00069
F15 0.00055 -0.00033 -0.00011
F16 -0.00086 0.00099 -0.00046
F17 -0.00076 0.00023 0.00006
F18 0.01467 -0.00070 -0.00346
F19 0.00006 -0.00064 0.00035
F20 0.00026 -0.00003 -0.00036
F21 -0.00017 -0.00008 0.00005
F22 0.00179 0.00739 0.00223
F23 0.01244 0.00109 0.00660
F24 0.00044 -0.00019 -0.00005
F25 0.00071 -0.00038 -0.00201
F26 -0.00548 -0.00438 -0.00516
F27 0.00030 0.00024 0.00029
F28 -0.00031 0.00031 0.00034
F29 0.00026 0.00001 0.00001
F30 0.00074 -0.00365 -0.00124
F31 0.00881 -0.00521 -0.00208
F32 0.00030 -0.00036 -0.00038
F33 -0.00021 0.00017 -0.00091
F34 -0.04986 -0.02131 0.01029
F35 0.00047 0.00040 0.00001
F36 -0.00010 0.00011 -0.00024
K1 -0.00080 -0.00057 0.00003
Zn1 0.00018 -0.00002 -0.00051
Zn2 -0.00003 0.00164 0.00000
Zn3 -0.00058 -0.00076 0.00085
Zn4 -0.00151 -0.00301 -0.00020
Zn5 -0.00020 -0.00003 0.00030
Zn6 -0.00606 0.00241 -0.00214
Zn7 0.00032 0.00000 -0.00002
Zn8 0.01423 0.01351 -0.01206
Zn9 -0.00022 -0.00011 -0.00016
Zn10 -0.00537 0.00158 0.00069
Zn11 0.00012 0.00029 0.00118
Zn12 0.00786 0.00831 0.00399
Ag1 0.00121 -0.00170 -0.00208
Ag2 0.00064 0.00078 -0.00029
Ag3 -0.00022 -0.00016 0.00020
Ag4 0.00345 0.00203 -0.00221
Ag5 0.00005 -0.00016 0.00030
Ag6 -0.00003 0.00037 0.00020
Au1 0.00413 -0.00224 0.00215
Au2 0.00085 -0.00033 0.00000
Au3 -0.00207 0.00074 0.00139
Tl1 0.00025 -0.00011 0.00025
Tl2 -0.00022 -0.00024 0.00027

F34 moved by -0.01500 0.00001 -0.00003; energy -178600.030445
F1 -0.00156 -0.00010 -0.00030
F2 0.00051 -0.00032 -0.00059
F3 -0.00054 -0.00017 0.00010
F4 0.00477 -0.00117 -0.00120
F5 -0.00010 -0.00015 -0.00023
F6 -0.00020 -0.00076 -0.00038
F7 -0.00521 0.00093 0.00095
F8 0.00044 -0.00050 0.00017
F9 -0.00006 0.00027 0.00053
F10 -0.00148 -0.00694 -0.00056
F11 0.00243 0.00269 -0.00261
F12 0.00041 -0.00020 0.00003
F13 0.00006 0.00071 0.00021
F14 -0.00020 -0.00064 0.00030
F15 -0.00064 0.00024 -0.00015
F16 0.00073 -0.00110 0.00083
F17 -0.00024 0.00060 -0.00026
F18 -0.01435 0.00084 0.00291
F19 -0.00030 0.00078 -0.00009
F20 0.00046 -0.00009 0.00021
F21 -0.00021 0.00011 0.00038
F22 -0.00179 -0.00790 -0.00257
F23 -0.01230 -0.00114 -0.00777
F24 0.00028 -0.00019 0.00013
F25 -0.00072 0.00075 0.00193
F26 0.00539 0.00482 0.00573
F27 -0.00140 0.00049 0.00011
F28 0.00043 -0.00004 -0.00005
F29 0.00001 0.00006 0.00020
F30 -0.00059 0.00397 0.00118
F31 -0.00938 0.00521 0.00205
F32 0.00036 -0.00036 -0.00028
F33 -0.00033 0.00009 -0.00006
F34 0.05004 0.02094 -0.00975
F35 -0.00046 -0.00058 0.00000
F36 0.00034 -0.00005 -0.00004
K1 0.00033 0.00043 -0.00001
Zn1 -0.00072 0.00034 -0.00007
Zn2 0.00045 -0.00096 0.00021
Zn3 0.00096 0.00029 -0.00031
Zn4 0.00129 0.00390 0.00063
Zn5 -0.00065 -0.00001 -0.00096
Zn6 0.00646 -0.00208 0.00256
Zn7 0.00065 -0.00077 0.00007
Zn8 -0.01400 -0.01254 0.01312
Zn9 -0.00028 0.00019 -0.00029
Zn10 0.00533 -0.00180 -0.00141
Zn11 -0.00008 -0.00073 -0.00018
Zn12 -0.00803 -0.00885 -0.00484
Ag1 -0.00122 0.00175 0.00108
Ag2 0.00012 0.00062 0.00116
Ag3 0.00025 -0.00022 -0.00070
Ag4 -0.00313 -0.00223 0.00253
Ag5 -0.00002 -0.00069 -0.00018
Ag6 0.00015 0.00063 0.00009
Au1 -0.00377 0.00224 -0.00210
Au2 -0.00032 -0.00001 -0.00009
Au3 0.00221 -0.00084 -0.00146
Tl1 0.00038 0.00020 0.00018
Tl2 -0.00094 0.00003 -0.00008

F34 moved by -0.00599 0.01375 0.00005; energy -178600.030317
F1 -0.00093 0.00014 -0.00070
F2 0.00067 0.00084 0.00130
F3 -0.00076 0.00089 -0.00007
F4 0.00296 -0.00312 -0.00104
F5 -0.00004 -0.00038 -0.00019
F6 -0.00060 0.00126 -0.00021
F7 -0.00194 0.00042 0.00038
F8 0.00042 -0.00036 -0.00001
F9 -0.00011 0.00021 0.00028
F10 0.00595 0.01062 -0.00227
F11 -0.00891 0.01033 -0.00822
F12 0.00036 -0.00038 -0.00036
F13 -0.00020 0.00114 0.00046
F14 0.00034 0.00031 -0.00154
F15 -0.00036 -0.00057 -0.00084
F16 -0.00017 0.00035 -0.00031
F17 -0.00042 0.00047 -0.00030
F18 0.00134 -0.00371 -0.00017
F19 -0.00203 0.00306 -0.00001
F20 0.00052 -0.00027 0.00014
F21 -0.00022 0.00011 0.00052
F22 0.00618 0.01035 -0.00009
F23 0.00448 -0.00461 -0.00011
F24 0.00040 0.00011 0.00014
F25 -0.00083 -0.00043 0.00175
F26 -0.00210 -0.01070 0.00503
F27 -0.00080 0.00019 0.00106
F28 0.00184 0.00027 0.00103
F29 0.00011 0.00039 0.00024
F30 -0.01075 0.01040 0.00334
F31 -0.00876 0.00104 0.00216
F32 0.00038 -0.00029 -0.00004
F33 -0.00032 0.00018 -0.00007
F34 0.00084 -0.07286 -0.00983
F35 -0.00067 0.00199 0.00015
F36 0.00025 -0.00014 0.00020
K1 -0.00072 -0.00203 0.00003
Zn1 -0.00056 0.00060 0.00004
Zn2 0.00228 -0.00762 0.00015
Zn3 0.00071 0.00061 0.00028
Zn4 -0.00232 -0.00597 0.00067
Zn5 -0.00054 -0.00022 -0.00010
Zn6 0.00471 0.00226 0.00264
Zn7 0.00050 -0.00103 0.00012
Zn8 0.00678 0.02038 -0.00951
Zn9 -0.00047 0.00003 -0.00119
Zn10 0.00278 0.00141 -0.00156
Zn11 0.00021 -0.00071 -0.00059
Zn12 0.00331 0.02796 0.01677
Ag1 -0.00057 0.00515 0.00238
Ag2 0.00017 0.00100 -0.00017
Ag3 0.00016 0.00021 -0.00028
Ag4 -0.00039 0.00114 0.00082
Ag5 0.00011 -0.00060 -0.00071
Ag6 0.00004 0.00014 0.00020
Au1 -0.00430 0.00127 -0.00110
Au2 0.00148 -0.00079 -0.00026
Au3 0.00100 -0.00032 -0.00166
Tl1 0.00029 -0.00043 -0.00011
Tl2 -0.00078 0.00028 0.00133

F34 moved by 0.00599 -0.01375 -0.00005; energy -178600.030313
F1 0.00073 -0.00059 0.00107
F2 -0.00033 -0.00077 -0.00086
F3 -0.00026 -0.00157 0.00006
F4 -0.00265 0.00284 0.00107
F5 0.00007 0.00050 0.00009
F6 0.00066 -0.00233 0.00000
F7 0.00107 -0.00005 0.00015
F8 0.00036 -0.00044 0.00012
F9 0.00007 0.00036 0.00067
F10 -0.00622 -0.01116 0.00242
F11 0.00864 -0.01025 0.00709
F12 0.00017 0.00007 -0.00002
F13 0.00017 -0.00037 -0.00047
F14 -0.00077 -0.00031 0.00112
F15 0.00026 0.00045 0.00059
F16 0.00004 -0.00044 0.00067
F17 -0.00057 0.00036 0.00010
F18 -0.00140 0.00383 -0.00024
F19 0.00176 -0.00288 0.00029
F20 0.00021 0.00014 -0.00030
F21 -0.00016 -0.00008 -0.00010
F22 -0.00605 -0.01079 -0.00028
F23 -0.00409 0.00468 -0.00080
F24 0.00032 -0.00049 -0.00006
F25 0.00081 0.00078 -0.00184
F26 0.00207 0.01124 -0.00447
F27 -0.00029 0.00056 -0.00064
F28 -0.00170 0.00001 -0.00072
F29 0.00016 -0.00032 -0.00002
F30 0.01121 -0.01030 -0.00350
F31 0.00824 -0.00121 -0.00224
F32 0.00028 -0.00043 -0.00063
F33 -0.00022 0.00007 -0.00091
F34 -0.00036 0.07385 0.01212
F35 0.00069 -0.00216 -0.00015
F36 -0.00001 0.00020 -0.00047
K1 0.00024 0.00187 -0.00003
Zn1 0.00003 -0.00028 -0.00061
Zn2 -0.00185 0.00830 0.00007
Zn3 -0.00033 -0.00108 0.00028
Zn4 0.00209 0.00686 -0.00020
Zn5 -0.00032 0.00017 -0.00056
Zn6 -0.00424 -0.00181 -0.00225
Zn7 0.00047 0.00025 -0.00006
Zn8 -0.00601 -0.01969 0.01054
Zn9 -0.00003 0.00004 0.00075
Zn10 -0.00290 -0.00175 0.00083
Zn11 -0.00017 0.00026 0.00158
Zn12 -0.00446 -0.03014 -0.01946
Ag1 0.00048 -0.00478 -0.00299
Ag2 0.00060 0.00039 0.00102
Ag3 -0.00013 -0.00060 -0.00023
Ag4 0.00091 -0.00118 -0.00080
Ag5 -0.00008 -0.00025 0.00084
Ag6 0.00009 0.00086 0.00009
Au1 0.00463 -0.00117 0.00111
Au2 -0.00094 0.00044 0.00015
Au3 -0.00089 0.00023 0.00161
Tl1 0.00034 0.00051 0.00054
Tl2 -0.00038 -0.00048 -0.00112

F34 moved by -0.00059 -0.00371 0.01452; energy -178600.030060
F1 0.00019 -0.00116 0.00268
F2 0.00077 0.00137 -0.00066
F3 -0.00038 -0.00067 0.00078
F4 0.00250 -0.00067 0.00715
F5 0.00027 0.00052 0.00155
F6 0.00076 -0.00115 -0.00174
F7 0.00011 -0.00113 -0.00425
F8 0.00026 -0.00074 0.00241
F9 0.00009 0.00020 0.00295
F10 0.00049 -0.00216 -0.00614
F11 0.01057 -0.01125 0.00289
F12 -0.00003 -0.00066 0.00226
F13 -0.00004 0.00084 0.00136
F14 -0.00083 -0.00155 -0.00022
F15 0.00007 -0.00050 0.00118
F16 0.00045 -0.00183 0.00195
F17 -0.00046 -0.00033 0.00155
F18 -0.01132 0.00154 -0.00123
F19 0.00036 0.00047 -0.00356
F20 0.00048 -0.00025 0.00301
F21 -0.00036 0.00010 0.00246
F22 -0.00174 -0.00714 -0.00772
F23 0.00899 0.00137 0.00011
F24 0.00045 -0.00026 0.00142
F25 -0.00183 0.00146 0.00444
F26 -0.00190 0.00567 0.03187
F27 -0.00099 0.00113 0.00107
F28 0.00090 0.00085 0.00149
F29 0.00002 0.00024 0.00138
F30 -0.00378 0.00434 -0.00200
F31 -0.00422 0.00260 -0.00591
F32 0.00044 0.00000 0.00181
F33 -0.00023 0.00008 0.00228
F34 0.01649 0.01516 -0.09985
F35 -0.00049 -0.00039 -0.00091
F36 0.00016 0.00064 0.00188
K1 -0.00020 0.00080 0.00100
Zn1 -0.00062 0.00051 -0.00661
Zn2 -0.00044 0.00236 0.00392
Zn3 0.00053 0.00019 -0.00445
Zn4 0.00075 0.00252 0.00313
Zn5 -0.00040 0.00062 -0.00472
Zn6 -0.00160 0.00186 0.00499
Zn7 0.00051 0.00021 -0.00357
Zn8 -0.01638 -0.02412 0.03501
Zn9 -0.00050 -0.00060 -0.00386
Zn10 0.00079 -0.00311 0.00454
Zn11 0.00016 -0.00143 -0.00355
Zn12 0.00263 0.01385 0.02516
Ag1 -0.00064 0.00353 0.00504
Ag2 -0.00051 0.00018 -0.00188
Ag3 0.00097 0.00032 -0.00272
Ag4 -0.00387 -0.00316 0.00556
Ag5 0.00025 -0.00170 -0.00221
Ag6 -0.00007 0.00067 -0.00118
Au1 0.00264 -0.00086 0.00211
Au2 -0.00058 0.00022 0.00117
Au3 0.00076 -0.00038 0.00070
Tl1 0.00063 -0.00021 -0.00168
Tl2 -0.00100 0.00101 -0.00365

F34 moved by 0.00059 0.00371 -0.01452; energy -178600.030040
F1 -0.00039 0.00071 -0.00232
F2 -0.00044 -0.00134 0.00112
F3 -0.00063 0.00000 -0.00074
F4 -0.00208 0.00040 -0.00691
F5 -0.00024 -0.00040 -0.00165
F6 -0.00071 0.00011 0.00154
F7 -0.00102 0.00149 0.00478
F8 0.00051 -0.00004 -0.00229
F9 -0.00013 0.00037 -0.00200
F10 -0.00058 0.00179 0.00614
F11 -0.01088 0.01130 -0.00384
F12 0.00055 0.00035 -0.00263
F13 0.00001 -0.00007 -0.00138
F14 0.00039 0.00154 -0.00012
F15 -0.00017 0.00038 -0.00141
F16 -0.00056 0.00169 -0.00159
F17 -0.00052 0.00115 -0.00175
F18 0.01142 -0.00147 0.00084
F19 -0.00061 -0.00032 0.00382
F20 0.00024 0.00013 -0.00318
F21 -0.00001 -0.00007 -0.00204
F22 0.00177 0.00659 0.00739
F23 -0.00865 -0.00135 -0.00101
F24 0.00027 -0.00013 -0.00134
F25 0.00180 -0.00107 -0.00450
F26 0.00196 -0.00547 -0.03244
F27 -0.00010 -0.00040 -0.00063
F28 -0.00075 -0.00058 -0.00120
F29 0.00026 -0.00018 -0.00117
F30 0.00392 -0.00393 0.00201
F31 0.00392 -0.00275 0.00571
F32 0.00022 -0.00072 -0.00247
F33 -0.00031 0.00017 -0.00325
F34 -0.01775 -0.01693 0.10314
F35 0.00049 0.00022 0.00092
F36 0.00008 -0.00057 -0.00215
K1 -0.00027 -0.00094 -0.00096
Zn1 0.00007 -0.00019 0.00600
Zn2 0.00088 -0.00173 -0.00373
Zn3 -0.00013 -0.00066 0.00500
Zn4 -0.00098 -0.00164 -0.00273
Zn5 -0.00045 -0.00066 0.00407
Zn6 0.00201 -0.00143 -0.00464
Zn7 0.00046 -0.00098 0.00363
Zn8 0.01864 0.02753 -0.03590
Zn9 0.00000 0.00067 0.00342
Zn10 -0.00084 0.00283 -0.00529
Zn11 -0.00012 0.00097 0.00454
Zn12 -0.00327 -0.01553 -0.02655
Ag1 0.00055 -0.00316 -0.00581
Ag2 0.00130 0.00122 0.00273
Ag3 -0.00096 -0.00071 0.00221
Ag4 0.00389 0.00283 -0.00506
Ag5 -0.00024 0.00088 0.00233
Ag6 0.00019 0.00033 0.00146
Au1 -0.00230 0.00092 -0.00214
Au2 0.00110 -0.00056 -0.00124
Au3 -0.00066 0.00030 -0.00072
Tl1 0.00000 0.00029 0.00209
Tl2 -0.00014 -0.00124 0.00385

F35 moved by 0.01500 -0.00001 0.00003; energy -178600.029781
F1 -0.00028 -0.00013 0.00023
F2 0.01513 0.00861 -0.00935
F3 0.00918 0.00221 0.01716
F4 0.00059 -0.00033 -0.00016
F5 0.00011 -0.00001 -0.00012
F6 0.00395 -0.00063 -0.00011
F7 -0.00291 -0.00096 -0.00308
F8 0.00014 -0.00053 -0.00040
F9 -0.00001 0.00034 0.00051
F10 0.01429 0.01068 0.01155
F11 -0.00109 0.00932 0.00022
F12 0.00019 -0.00017 -0.00009
F13 -0.00023 0.00037 -0.00029
F14 -0.00010 -0.01179 -0.00738
F15 0.00013 0.00023 -0.00008
F16 0.00027 -0.00028 0.00056
F17 -0.00047 0.00036 -0.00021
F18 0.00050 -0.00176 -0.00010
F19 0.00397 0.00338 -0.01462
F20 0.00037 0.00024 -0.00005
F21 -0.00044 0.00037 0.00016
F22 -0.00264 -0.01230 0.00772
F23 -0.00073 0.00373 -0.00062
F24 0.00035 -0.00013 0.00005
F25 0.00006 0.00024 -0.00004
F26 0.00039 -0.00044 0.00073
F27 -0.00197 -0.00309 0.00595
F28 0.00036 0.00000 0.00022
F29 0.00025 0.00007 0.00007
F30 0.02633 -0.01603 -0.00336
F31 -0.00005 0.00027 -0.00015
F32 0.00054 -0.00060 -0.00048
F33 -0.00076 0.00004 -0.00014
F34 0.00060 -0.00043 -0.00050
F35 -0.13869 0.01861 -0.00142
F36 0.00017 0.00001 -0.00062
K1 0.00142 -0.00012 -0.00177
Zn1 -0.00031 0.00036 0.00006
Zn2 0.03761 0.01400 -0.00339
Zn3 0.00018 -0.00029 0.00018
Zn4 0.03118 -0.01134 0.00349
Zn5 -0.00055 0.00000 -0.00037
Zn6 -0.00164 -0.00144 0.00017
Zn7 0.00059 -0.00039 0.00013
Zn8 0.00349 0.00436 0.00113
Zn9 -0.00047 -0.00001 -0.00017
Zn10 0.01266 -0.01144 -0.00171
Zn11 0.00028 -0.00033 0.00069
Zn12 -0.01082 -0.00362 -0.00092
Ag1 0.00111 -0.00043 -0.00058
Ag2 0.00093 -0.00015 0.00119
Ag3 -0.00036 0.00076 -0.00018
Ag4 0.00064 -0.00100 -0.00082
Ag5 -0.00155 0.00060 -0.00105
Ag6 -0.00229 0.00034 0.00036
Au1 -0.00029 0.00038 0.00064
Au2 -0.00290 0.00146 0.00130
Au3 -0.00049 0.00024 -0.00024
Tl1 0.00337 -0.00040 0.00096
Tl2 0.00075 -0.00105 -0.00088

F35 moved by -0.01500 0.00001 -0.00003; energy -178600.029777
F1 0.00007 -0.00031 0.00014
F2 -0.01443 -0.00837 0.00948
F3 -0.01035 -0.00295 -0.01748
F4 -0.00025 0.00007 0.00016
F5 -0.00009 0.00013 0.00002
F6 -0.00387 -0.00038 -0.00011
F7 0.00204 0.00125 0.00345
F8 0.00062 -0.00024 0.00051
F9 -0.00003 0.00022 0.00043
F10 -0.01417 -0.01087 -0.01108
F11 0.00096 -0.00954 -0.00113
F12 0.00034 -0.00013 -0.00030
F13 0.00020 0.00040 0.00029
F14 -0.00037 0.01165 0.00685
F15 -0.00022 -0.00036 -0.00017
F16 -0.00040 0.00018 -0.00020
F17 -0.00052 0.00048 0.00001
F18 -0.00044 0.00183 -0.00031
F19 -0.00422 -0.00329 0.01511
F20 0.00036 -0.00037 -0.00012
F21 0.00007 -0.00034 0.00027
F22 0.00257 0.01166 -0.00796
F23 0.00092 -0.00370 -0.00032
F24 0.00037 -0.00025 0.00003
F25 -0.00008 0.00013 -0.00005
F26 -0.00040 0.00091 -0.00038
F27 0.00094 0.00376 -0.00539
F28 -0.00022 0.00027 0.00007
F29 0.00002 0.00000 0.00015
F30 -0.02673 0.01694 0.00347
F31 -0.00028 -0.00045 0.00004
F32 0.00008 -0.00012 -0.00021
F33 0.00023 0.00022 -0.00085
F34 -0.00033 0.00065 0.00075
F35 0.13945 -0.01499 0.00044
F36 0.00007 0.00006 0.00036
K1 -0.00187 -0.00003 0.00181
Zn1 -0.00022 -0.00004 -0.00063
Zn2 -0.04181 -0.01575 0.00407
Zn3 0.00021 -0.00018 0.00038
Zn4 -0.02742 0.01018 -0.00263
Zn5 -0.00031 -0.00005 -0.00028
Zn6 0.00208 0.00186 0.00019
Zn7 0.00038 -0.00038 -0.00007
Zn8 -0.00334 -0.00406 0.00055
Zn9 -0.00002 0.00009 -0.00026
Zn10 -0.01267 0.01151 0.00099
Zn11 -0.00025 -0.00011 0.00031
Zn12 0.01052 0.00290 -0.00003
Ag1 -0.00116 0.00053 -0.00040
Ag2 -0.00013 0.00153 -0.00032
Ag3 0.00037 -0.00113 -0.00032
Ag4 -0.00014 0.00092 0.00088
Ag5 0.00155 -0.00146 0.00120
Ag6 0.00242 0.00068 -0.00004
Au1 0.00049 -0.00028 -0.00069
Au2 0.00345 -0.00181 -0.00142
Au3 0.00059 -0.00033 0.00020
Tl1 -0.00270 0.00046 -0.00055
Tl2 -0.00190 0.00083 0.00110

F35 moved by -0.00599 0.01375 0.00005; energy -178600.029845
F1 0.00007 -0.00048 0.00074
F2 -0.00566 -0.00755 0.00406
F3 -0.00051 -0.00313 -0.00041
F4 -0.00013 0.00008 -0.00003
F5 -0.00004 0.00026 0.00010
F6 -0.00175 -0.00058 -0.00021
F7 -0.00153 0.00606 0.01760
F8 0.00072 -0.00070 0.00053
F9 0.00020 0.00059 0.00061
F10 -0.00487 -0.00896 -0.00426
F11 0.00376 0.00619 0.00016
F12 0.00028 -0.00005 0.00001
F13 0.00008 0.00021 -0.00040
F14 -0.00408 0.01410 0.00911
F15 0.00017 0.00158 0.00000
F16 -0.00029 -0.00012 0.00027
F17 -0.00057 0.00043 -0.00003
F18 -0.00173 0.00373 -0.00022
F19 0.00233 -0.00184 -0.00201
F20 -0.00015 0.00026 -0.00036
F21 0.00009 -0.00060 -0.00042
F22 -0.00192 0.01536 -0.01148
F23 0.00898 0.00801 -0.00133
F24 0.00040 -0.00036 -0.00004
F25 -0.00003 0.00047 -0.00002
F26 0.00007 0.00243 -0.00015
F27 -0.00332 0.00932 -0.01887
F28 -0.00034 0.00028 -0.00019
F29 0.00006 -0.00008 0.00005
F30 -0.02633 0.00285 0.00297
F31 0.00009 0.00075 -0.00003
F32 0.00018 -0.00057 -0.00017
F33 -0.00017 0.00001 -0.00035
F34 0.00040 0.00258 0.00068
F35 0.07038 -0.11210 0.00049
F36 0.00011 0.00011 0.00010
K1 -0.00087 0.00173 0.00154
Zn1 -0.00017 -0.00009 -0.00078
Zn2 -0.00354 0.00988 0.00043
Zn3 0.00009 -0.00053 -0.00006
Zn4 -0.02013 0.01692 -0.00213
Zn5 -0.00034 -0.00002 -0.00020
Zn6 -0.00098 -0.00559 0.00005
Zn7 0.00044 -0.00021 0.00014
Zn8 0.00022 -0.00975 0.00062
Zn9 -0.00010 0.00013 -0.00009
Zn10 -0.01483 0.04921 0.00377
Zn11 -0.00013 0.00001 0.00065
Zn12 0.00353 0.00078 -0.00031
Ag1 -0.00095 -0.00090 0.00075
Ag2 -0.00122 0.00082 0.00179
Ag3 0.00097 -0.00255 0.00022
Ag4 -0.00093 -0.00009 -0.00046
Ag5 0.00169 0.00035 0.00128
Ag6 0.00098 0.00054 -0.00085
Au1 0.00345 -0.00120 -0.00223
Au2 -0.00012 0.00034 0.00029
Au3 0.00079 -0.00046 0.00040
Tl1 -0.00136 0.00319 -0.00011
Tl2 -0.00138 -0.00104 -0.00127

F35 moved by 0.00599 -0.01375 -0.00005; energy -178600.029868
F1 -0.00028 0.00002 -0.00036
F2 0.00596 0.00760 -0.00366
F3 -0.00039 0.00246 0.00061
F4 0.00047 -0.00034 0.00003
F5 0.00006 -0.00013 -0.00020
F6 0.00179 -0.00044 0.00000
F7 0.00064 -0.00562 -0.01672
F8 0.00004 -0.00007 -0.00043
F9 -0.00024 -0.00002 0.00033
F10 0.00464 0.00854 0.00438
F11 -0.00400 -0.00629 -0.00105
F12 0.00025 -0.00026 -0.00040
F13 -0.00011 0.00057 0.00038
F14 0.00380 -0.01442 -0.00977
F15 -0.00025 -0.00167 -0.00024
F16 0.00017 0.00001 0.00009
F17 -0.00042 0.00040 -0.00017
F18 0.00181 -0.00373 -0.00021
F19 -0.00252 0.00203 0.00210
F20 0.00087 -0.00038 0.00019
F21 -0.00046 0.00062 0.00083
F22 0.00202 -0.01624 0.01147
F23 -0.00849 -0.00782 0.00036
F24 0.00033 -0.00002 0.00012
F25 0.00002 -0.00010 -0.00007
F26 -0.00010 -0.00198 0.00051
F27 0.00216 -0.00839 0.01884
F28 0.00048 -0.00001 0.00049
F29 0.00021 0.00015 0.00016
F30 0.02592 -0.00259 -0.00290
F31 -0.00042 -0.00091 -0.00008
F32 0.00047 -0.00015 -0.00050
F33 -0.00036 0.00025 -0.00062
F34 -0.00013 -0.00239 -0.00043
F35 -0.07147 0.10685 -0.00140
F36 0.00012 -0.00004 -0.00036
K1 0.00041 -0.00189 -0.00149
Zn1 -0.00036 0.00040 0.00021
Zn2 0.00413 -0.00906 -0.00025
Zn3 0.00030 0.00005 0.00062
Zn4 0.02267 -0.01692 0.00284
Zn5 -0.00051 -0.00003 -0.00044
Zn6 0.00140 0.00592 0.00030
Zn7 0.00053 -0.00056 -0.00007
Zn8 -0.00003 0.01011 0.00105
Zn9 -0.00039 -0.00005 -0.00035
Zn10 0.01314 -0.04340 -0.00397
Zn11 0.00016 -0.00045 0.00034
Zn12 -0.00385 -0.00136 -0.00065
Ag1 0.00091 0.00099 -0.00172
Ag2 0.00197 0.00059 -0.00091
Ag3 -0.00094 0.00215 -0.00069
Ag4 0.00140 0.00003 0.00052
Ag5 -0.00165 -0.00116 -0.00114
Ag6 -0.00088 0.00044 0.00114
Au1 -0.00317 0.00128 0.00215
Au2 0.00063 -0.00066 -0.00037
Au3 -0.00069 0.00038 -0.00045
Tl1 0.00202 -0.00310 0.00054
Tl2 0.00025 0.00080 0.00148

F35 moved by -0.00059 -0.00371 0.01452; energy -178600.030499
F1 -0.00018 -0.00005 0.00180
F2 -0.00436 -0.00052 -0.00129
F3 0.00348 0.00205 0.00032
F4 -0.00014 0.00000 0.00140
F5 -0.00018 0.00024 0.00098
F6 -0.00001 -0.00076 -0.00150
F7 -0.00182 0.00551 0.00406
F8 -0.00029 0.00123 0.00105
F9 -0.00012 0.00022 0.00153
F10 0.00621 0.00386 0.00078
F11 -0.00099 -0.00355 -0.00283
F12 0.00036 0.00005 0.00066
F13 -0.00010 0.00022 0.00219
F14 -0.00082 0.00170 -0.00314
F15 -0.00024 -0.00059 -0.00171
F16 -0.00013 0.00018 0.00153
F17 -0.00045 0.00046 0.00094
F18 0.00057 -0.00052 -0.00156
F19 -0.00753 -0.00277 0.01063
F20 0.00046 -0.00031 0.00099
F21 0.00025 -0.00112 0.00248
F22 0.00331 -0.01079 0.00307
F23 -0.00177 -0.00225 -0.00240
F24 0.00029 -0.00047 0.00110
F25 -0.00005 0.00026 0.00164
F26 -0.00004 -0.00018 -0.00159
F27 0.00226 -0.00690 0.00721
F28 -0.00021 0.00010 0.00194
F29 0.00013 -0.00015 0.00124
F30 -0.00092 0.00393 -0.00369
F31 -0.00007 -0.00045 -0.00084
F32 -0.00165 -0.00078 0.00103
F33 0.00058 0.00072 0.00123
F34 0.00001 -0.00034 -0.00082
F35 0.00052 0.02780 -0.03728
F36 -0.00029 0.00031 0.00310
K1 -0.00128 -0.00004 -0.00426
Zn1 -0.00009 -0.00069 -0.00315
Zn2 -0.00641 -0.00503 0.00778
Zn3 0.00014 -0.00071 -0.00213
Zn4 0.00356 -0.00347 0.00766
Zn5 -0.00041 0.00012 -0.00301
Zn6 0.00085 0.00205 0.00307
Zn7 0.00067 0.00004 -0.00275
Zn8 -0.00046 0.00284 0.00521
Zn9 0.00043 0.00041 -0.00360
Zn10 0.00115 -0.00935 0.00598
Zn11 -0.00072 0.00016 -0.00293
Zn12 0.00074 -0.00109 0.00408
Ag1 0.00012 0.00121 -0.00201
Ag2 0.00136 0.00166 0.00042
Ag3 -0.00034 0.00068 -0.00049
Ag4 -0.00006 -0.00056 -0.00083
Ag5 -0.00090 -0.00014 -0.00021
Ag6 0.00018 -0.00011 0.00036
Au1 0.00165 -0.00038 -0.00122
Au2 0.00254 -0.00174 -0.00217
Au3 -0.00003 0.00006 -0.00069
Tl1 0.00213 -0.00145 0.00002
Tl2 -0.00085 -0.00084 0.00060

F35 moved by 0.00059 0.00371 -0.01452; energy -178600.030496
F1 -0.00003 -0.00039 -0.00143
F2 0.00474 0.00050 0.00177
F3 -0.00455 -0.00277 -0.00021
F4 0.00048 -0.00027 -0.00141
F5 0.00021 -0.00012 -0.00110
F6 0.00008 -0.00028 0.00130
F7 0.00089 -0.00504 -0.00354
F8 0.00107 -0.00205 -0.00094
F9 0.00008 0.00035 -0.00058
F10 -0.00634 -0.00429 -0.00072
F11 0.00084 0.00346 0.00192
F12 0.00017 -0.00036 -0.00105
F13 0.00006 0.00056 -0.00221
F14 0.00039 -0.00160 0.00280
F15 0.00014 0.00049 0.00149
F16 0.00001 -0.00028 -0.00119
F17 -0.00055 0.00037 -0.00115
F18 -0.00053 0.00061 0.00115
F19 0.00707 0.00284 -0.01020
F20 0.00027 0.00019 -0.00116
F21 -0.00064 0.00118 -0.00208
F22 -0.00318 0.01008 -0.00338
F23 0.00205 0.00227 0.00147
F24 0.00044 0.00009 -0.00102
F25 0.00003 0.00011 -0.00175
F26 0.00002 0.00062 0.00198
F27 -0.00343 0.00783 -0.00687
F28 0.00036 0.00016 -0.00166
F29 0.00014 0.00022 -0.00103
F30 0.00131 -0.00366 0.00364
F31 -0.00025 0.00027 0.00071
F32 0.00235 0.00006 -0.00170
F33 -0.00115 -0.00048 -0.00222
F34 0.00027 0.00052 0.00105
F35 -0.00042 -0.02786 0.03772
F36 0.00054 -0.00025 -0.00344
K1 0.00080 -0.00012 0.00426
Zn1 -0.00045 0.00103 0.00261
Zn2 0.00693 0.00577 -0.00779
Zn3 0.00025 0.00024 0.00270
Zn4 -0.00400 0.00447 -0.00739
Zn5 -0.00045 -0.00017 0.00237
Zn6 -0.00043 -0.00166 -0.00271
Zn7 0.00029 -0.00082 0.00282
Zn8 0.00063 -0.00254 -0.00351
Zn9 -0.00095 -0.00033 0.00319
Zn10 -0.00115 0.00880 -0.00665
Zn11 0.00078 -0.00061 0.00397
Zn12 -0.00112 0.00051 -0.00506
Ag1 -0.00017 -0.00111 0.00106
Ag2 -0.00059 -0.00027 0.00042
Ag3 0.00037 -0.00108 -0.00002
Ag4 0.00053 0.00049 0.00092
Ag5 0.00094 -0.00069 0.00032
Ag6 -0.00007 0.00111 -0.00009
Au1 -0.00141 0.00047 0.00116
Au2 -0.00199 0.00139 0.00208
Au3 0.00013 -0.00014 0.00066
Tl1 -0.00151 0.00156 0.00015
Tl2 -0.00029 0.00062 -0.00042

F36 moved by 0.01500 -0.00001 0.00003; energy -178600.029821
F1 0.00040 -0.00075 -0.00050
F2 -0.00042 -0.00018 0.00057
F3 -0.00045 -0.00047 0.00001
F4 -0.00219 -0.00111 -0.00380
F5 0.02558 -0.01565 -0.00353
F6 0.00015 -0.00051 -0.00013
F7 -0.00002 0.00009 0.00005
F8 0.00006 -0.00490 0.00682
F9 0.00030 -0.00034 0.00099
F10 -0.00006 -0.00020 0.00014
F11 -0.00009 -0.00004 -0.00048
F12 -0.00067 0.00372 -0.00025
F13 -0.00208 -0.01074 0.00783
F14 -0.00046 0.00030 -0.00020
F15 0.00004 -0.00020 -0.00006
F16 0.00003 0.00026 0.00005
F17 -0.00003 -0.00135 -0.00006
F18 0.00007 -0.00001 -0.00033
F19 0.00014 -0.00014 0.00026
F20 0.00088 0.00059 -0.00006
F21 0.00007 -0.01143 -0.00676
F22 -0.00015 -0.00021 -0.00049
F23 0.00009 0.00002 -0.00046
F24 -0.00072 0.00914 0.00013
F25 0.01217 0.00980 0.01157
F26 0.00000 0.00037 0.00025
F27 -0.00055 0.00029 -0.00023
F28 0.00404 0.00218 -0.01551
F29 0.00415 -0.00015 0.00019
F30 0.00018 0.00010 -0.00010
F31 0.00031 -0.00028 0.00034
F32 0.00846 0.00387 0.01725
F33 0.01522 0.00856 -0.00951
F34 -0.00008 0.00014 0.00017
F35 0.00006 -0.00007 -0.00042
F36 -0.13378 0.01341 -0.00032
K1 0.00050 -0.00034 0.00004
Zn1 0.01279 -0.01224 -0.00208
Zn2 0.00001 0.00030 0.00007
Zn3 -0.01010 -0.00338 -0.00056
Zn4 0.00012 0.00028 0.00039
Zn5 -0.00233 -0.00170 -0.00022
Zn6 0.00007 0.00024 0.00014
Zn7 0.00396 0.00374 0.00027
Zn8 0.00022 0.00017 0.00094
Zn9 0.04149 0.01641 -0.00434
Zn10 -0.00012 0.00005 0.00004
Zn11 0.02311 -0.00826 0.00344
Zn12 -0.00016 -0.00033 -0.00058
Ag1 0.00213 -0.00009 -0.00207
Ag2 0.00137 -0.00015 -0.00048
Ag3 -0.00047 0.00108 -0.00015
Ag4 0.00064 -0.00103 -0.00091
Ag5 -0.00220 -0.00039 0.00026
Ag6 -0.00162 0.00115 -0.00087
Au1 -0.00032 0.00034 0.00062
Au2 -0.00028 0.00016 -0.00030
Au3 -0.00328 0.00133 0.00139
Tl1 0.00386 -0.00031 0.00084
Tl2 -0.00004 -0.00113 0.00069

F36 moved by -0.01500 0.00001 -0.00003; energy -178600.029822
F1 -0.00061 0.00028 0.00086
F2 0.00073 0.00019 -0.00014
F3 -0.00053 -0.00021 0.00003
F4 0.00248 0.00092 0.00398
F5 -0.02495 0.01525 0.00328
F6 -0.00008 -0.00055 -0.00008
F7 -0.00089 0.00028 0.00050
F8 0.00062 0.00415 -0.00683
F9 -0.00034 0.00088 -0.00003
F10 -0.00010 -0.00023 -0.00003
F11 -0.00006 -0.00009 -0.00042
F12 0.00133 -0.00400 -0.00014
F13 0.00213 0.01163 -0.00794
F14 0.00003 -0.00025 -0.00022
F15 -0.00013 0.00010 -0.00019
F16 -0.00015 -0.00035 0.00030
F17 -0.00099 0.00220 -0.00014
F18 -0.00004 0.00011 -0.00009
F19 -0.00040 0.00030 0.00002
F20 -0.00015 -0.00070 -0.00012
F21 -0.00040 0.01164 0.00730
F22 0.00018 -0.00032 0.00015
F23 0.00022 0.00004 -0.00049
F24 0.00143 -0.00944 -0.00005
F25 -0.01242 -0.00966 -0.01202
F26 -0.00002 0.00008 0.00012
F27 -0.00053 0.00042 0.00064
F28 -0.00392 -0.00187 0.01558
F29 -0.00390 0.00018 0.00003
F30 0.00005 0.00024 0.00007
F31 -0.00063 0.00010 -0.00047
F32 -0.00767 -0.00449 -0.01758
F33 -0.01619 -0.00853 0.00883
F34 0.00036 0.00005 0.00007
F35 -0.00005 -0.00011 0.00041
F36 0.13305 -0.01691 0.00122
K1 -0.00097 0.00020 -0.00002
Zn1 -0.01336 0.01213 0.00146
Zn2 0.00041 0.00036 0.00014
Zn3 0.01044 0.00303 0.00112
Zn4 -0.00034 0.00061 0.00004
Zn5 0.00146 0.00162 -0.00042
Zn6 0.00036 0.00015 0.00023
Zn7 -0.00299 -0.00451 -0.00020
Zn8 -0.00006 0.00013 0.00075
Zn9 -0.03747 -0.01393 0.00338
Zn10 0.00005 -0.00032 -0.00079
Zn11 -0.02665 0.00967 -0.00297
Zn12 -0.00020 -0.00027 -0.00038
Ag1 -0.00221 0.00019 0.00109
Ag2 -0.00059 0.00154 0.00134
Ag3 0.00050 -0.00148 -0.00035
Ag4 -0.00019 0.00098 0.00099
Ag5 0.00221 -0.00046 -0.00016
Ag6 0.00177 -0.00013 0.00113
Au1 0.00061 -0.00027 -0.00071
Au2 0.00082 -0.00050 0.00021
Au3 0.00337 -0.00142 -0.00142
Tl1 -0.00327 0.00043 -0.00040
Tl2 -0.00113 0.00091 -0.00049

F36 moved by -0.00599 0.01375 0.00005; energy -178600.029906
F1 0.00015 0.00212 0.00065
F2 0.00042 -0.00003 0.00047
F3 -0.00071 -0.00079 0.00029
F4 -0.00089 0.00455 0.01709
F5 -0.02359 0.00208 0.00250
F6 -0.00004 -0.00070 -0.00017
F7 -0.00067 0.00032 0.00031
F8 -0.00486 0.00910 -0.01910
F9 0.00001 0.00251 0.00028
F10 -0.00007 0.00010 0.00007
F11 -0.00004 -0.00030 -0.00069
F12 0.00945 0.00858 -0.00085
F13 -0.00222 0.01460 -0.01154
F14 0.00010 -0.00061 -0.00078
F15 -0.00015 0.00042 -0.00057
F16 0.00004 0.00083 0.00028
F17 -0.00227 0.00423 -0.00005
F18 -0.00004 0.00009 -0.00013
F19 -0.00044 0.00028 -0.00024
F20 0.00055 0.00110 -0.00009
F21 -0.00461 0.01461 0.00970
F22 0.00008 -0.00045 -0.00045
F23 0.00019 0.00021 -0.00037
F24 0.00417 0.00608 0.00012
F25 -0.00387 -0.00782 -0.00447
F26 0.00005 0.00055 0.00029
F27 -0.00027 0.00014 0.00075
F28 0.00217 -0.00196 -0.00144
F29 -0.00175 -0.00003 -0.00008
F30 0.00006 0.00039 0.00016
F31 -0.00041 -0.00015 0.00003
F32 0.00109 -0.00298 -0.00030
F33 -0.00666 -0.00764 0.00334
F34 0.00029 -0.00006 0.00065
F35 -0.00004 -0.00003 0.00046
F36 0.06768 -0.10300 0.00054
K1 -0.00088 -0.00076 0.00101
Zn1 -0.01372 0.04144 0.00426
Zn2 0.00042 0.00054 0.00016
Zn3 0.00335 0.00094 0.00060
Zn4 -0.00034 0.00081 0.00021
Zn5 -0.00169 -0.00588 -0.00042
Zn6 0.00027 0.00021 0.00044
Zn7 0.00071 -0.01021 -0.00005
Zn8 0.00007 0.00032 0.00092
Zn9 -0.00373 0.00943 0.00010
Zn10 0.00005 -0.00052 -0.00100
Zn11 -0.01947 0.01576 -0.00221
Zn12 -0.00026 -0.00070 -0.00084
Ag1 -0.00096 0.00225 0.00071
Ag2 0.00004 0.00018 -0.00035
Ag3 0.00084 -0.00309 -0.00007
Ag4 -0.00082 0.00015 -0.00040
Ag5 0.00088 -0.00048 -0.00093
Ag6 0.00192 0.00159 0.00148
Au1 0.00319 -0.00114 -0.00207
Au2 0.00108 -0.00062 0.00038
Au3 -0.00024 0.00031 0.00017
Tl1 -0.00139 0.00327 -0.00053
Tl2 -0.00222 -0.00016 0.00181

F36 moved by 0.00599 -0.01375 -0.00005; energy -178600.029885
F1 -0.00036 -0.00257 -0.00029
F2 -0.00010 0.00005 -0.00006
F3 -0.00029 0.00013 -0.00028
F4 0.00121 -0.00486 -0.01742
F5 0.02418 -0.00186 -0.00268
F6 0.00011 -0.00035 -0.00003
F7 -0.00024 0.00006 0.00024
F8 0.00576 -0.01010 0.01968
F9 -0.00004 -0.00194 0.00067
F10 -0.00009 -0.00053 0.00004
F11 -0.00011 0.00017 -0.00021
F12 -0.00912 -0.00905 0.00049
F13 0.00212 -0.01351 0.01121
F14 -0.00053 0.00065 0.00039
F15 0.00007 -0.00053 0.00034
F16 -0.00016 -0.00094 0.00007
F17 0.00124 -0.00330 -0.00015
F18 0.00008 0.00001 -0.00029
F19 0.00018 -0.00013 0.00051
F20 0.00016 -0.00124 -0.00007
F21 0.00407 -0.01419 -0.00902
F22 -0.00005 -0.00008 0.00013
F23 0.00011 -0.00016 -0.00058
F24 -0.00336 -0.00649 -0.00005
F25 0.00391 0.00818 0.00438
F26 -0.00007 -0.00011 0.00008
F27 -0.00081 0.00057 -0.00033
F28 -0.00210 0.00221 0.00193
F29 0.00204 0.00006 0.00030
F30 0.00017 -0.00006 -0.00019
F31 0.00008 -0.00001 -0.00014
F32 -0.00054 0.00222 -0.00056
F33 0.00614 0.00786 -0.00429
F34 -0.00002 0.00025 -0.00041
F35 0.00005 -0.00015 -0.00047
F36 -0.06666 0.10799 0.00026
K1 0.00039 0.00062 -0.00099
Zn1 0.01494 -0.04697 -0.00555
Zn2 0.00001 0.00012 0.00005
Zn3 -0.00299 -0.00145 -0.00003
Zn4 0.00012 0.00008 0.00022
Zn5 0.00084 0.00589 -0.00021
Zn6 0.00016 0.00017 -0.00008
Zn7 0.00023 0.00939 0.00013
Zn8 0.00008 -0.00002 0.00076
Zn9 0.00306 -0.00951 -0.00051
Zn10 -0.00012 0.00026 0.00026
Zn11 0.01700 -0.01537 0.00285
Zn12 -0.00010 0.00010 -0.00011
Ag1 0.00090 -0.00215 -0.00169
Ag2 0.00072 0.00123 0.00122
Ag3 -0.00082 0.00272 -0.00046
Ag4 0.00130 -0.00023 0.00047
Ag5 -0.00083 -0.00035 0.00105
Ag6 -0.00181 -0.00062 -0.00120
Au1 -0.00298 0.00123 0.00201
Au2 -0.00054 0.00028 -0.00046
Au3 0.00038 -0.00042 -0.00023
Tl1 0.00199 -0.00318 0.00097
Tl2 0.00108 -0.00007 -0.00163

F36 moved by -0.00059 -0.00371 0.01452; energy -178600.030459
F1 -0.00021 -0.00047 -0.00066
F2 0.00154 0.00046 0.00232
F3 -0.00206 -0.00102 0.00124
F4 -0.00137 0.00480 0.00440
F5 -0.00169 0.00367 -0.00339
F6 0.00009 -0.00077 0.00107
F7 -0.00085 0.00041 0.00186
F8 0.00422 -0.00825 0.00670
F9 0.00004 -0.00010 -0.00145
F10 0.00000 -0.00010 0.00182
F11 -0.00012 -0.00029 0.00064
F12 -0.00152 -0.00234 -0.00226
F13 0.00309 -0.00918 0.00336
F14 -0.00001 -0.00114 0.00190
F15 -0.00002 -0.00005 0.00099
F16 0.00014 -0.00032 -0.00052
F17 -0.00001 -0.00015 -0.00152
F18 -0.00003 0.00023 0.00095
F19 -0.00044 -0.00006 0.00207
F20 0.00023 -0.00025 -0.00192
F21 -0.00081 0.00125 -0.00329
F22 -0.00015 -0.00071 0.00217
F23 0.00025 0.00038 0.00073
F24 -0.00068 -0.00415 -0.00205
F25 0.00599 0.00413 0.00131
F26 0.00000 0.00032 0.00137
F27 -0.00205 0.00292 0.00155
F28 -0.00796 -0.00191 0.01172
F29 0.00012 -0.00032 -0.00129
F30 -0.00010 0.00031 0.00114
F31 -0.00018 0.00013 0.00144
F32 0.00427 0.00189 -0.00068
F33 -0.00457 -0.00019 -0.00246
F34 0.00002 0.00043 0.00207
F35 -0.00048 -0.00008 0.00323
F36 0.00088 0.02616 -0.04318
K1 -0.00005 0.00087 -0.00129
Zn1 0.00079 -0.00734 0.00602
Zn2 0.00092 0.00093 -0.00334
Zn3 0.00103 -0.00115 0.00479
Zn4 -0.00089 0.00121 -0.00344
Zn5 0.00032 0.00172 0.00264
Zn6 0.00019 0.00011 -0.00273
Zn7 -0.00017 0.00231 0.00441
Zn8 0.00032 0.00048 -0.00212
Zn9 -0.00722 -0.00549 0.00803
Zn10 0.00031 -0.00108 -0.00382
Zn11 0.00436 -0.00425 0.00819
Zn12 -0.00043 -0.00096 -0.00326
Ag1 -0.00112 0.00000 -0.00434
Ag2 -0.00007 -0.00015 0.00071
Ag3 -0.00018 0.00056 -0.00012
Ag4 -0.00010 -0.00074 -0.00102
Ag5 0.00027 -0.00094 0.00047
Ag6 -0.00097 0.00078 -0.00006
Au1 0.00180 -0.00042 -0.00136
Au2 0.00014 -0.00009 -0.00076
Au3 0.00265 -0.00153 -0.00220
Tl1 0.00215 -0.00158 0.00324
Tl2 0.00041 0.00110 -0.00004

F36 moved by 0.00059 0.00371 -0.01452; energy -178600.030466
F1 0.00000 0.00003 0.00105
F2 -0.00118 -0.00043 -0.00188
F3 0.00102 0.00033 -0.00123
F4 0.00173 -0.00516 -0.00437
F5 0.00155 -0.00348 0.00331
F6 -0.00002 -0.00029 -0.00127
F7 -0.00006 -0.00003 -0.00129
F8 -0.00334 0.00724 -0.00654
F9 -0.00007 0.00067 0.00237
F10 -0.00016 -0.00033 -0.00169
F11 -0.00003 0.00015 -0.00154
F12 0.00209 0.00208 0.00184
F13 -0.00322 0.01012 -0.00340
F14 -0.00041 0.00115 -0.00230
F15 -0.00007 -0.00005 -0.00123
F16 -0.00027 0.00022 0.00090
F17 -0.00099 0.00099 0.00132
F18 0.00006 -0.00013 -0.00136
F19 0.00017 0.00021 -0.00178
F20 0.00050 0.00013 0.00173
F21 0.00044 -0.00128 0.00363
F22 0.00018 0.00017 -0.00250
F23 0.00006 -0.00032 -0.00168
F24 0.00140 0.00372 0.00213
F25 -0.00606 -0.00378 -0.00134
F26 -0.00002 0.00014 -0.00101
F27 0.00092 -0.00213 -0.00113
F28 0.00835 0.00227 -0.01163
F29 0.00015 0.00038 0.00151
F30 0.00033 0.00003 -0.00116
F31 -0.00015 -0.00031 -0.00154
F32 -0.00355 -0.00258 -0.00010
F33 0.00399 0.00048 0.00141
F34 0.00025 -0.00024 -0.00181
F35 0.00048 -0.00009 -0.00316
F36 -0.00075 -0.02631 0.04232
K1 -0.00042 -0.00103 0.00129
Zn1 -0.00140 0.00796 -0.00663
Zn2 -0.00048 -0.00026 0.00352
Zn3 -0.00062 0.00064 -0.00422
Zn4 0.00064 -0.00030 0.00384
Zn5 -0.00117 -0.00177 -0.00327
Zn6 0.00024 0.00028 0.00309
Zn7 0.00113 -0.00307 -0.00436
Zn8 -0.00016 -0.00016 0.00379
Zn9 0.00669 0.00552 -0.00823
Zn10 -0.00037 0.00078 0.00303
Zn11 -0.00421 0.00374 -0.00702
Zn12 0.00007 0.00035 0.00228
Ag1 0.00108 0.00011 0.00338
Ag2 0.00083 0.00154 0.00018
Ag3 0.00020 -0.00094 -0.00036
Ag4 0.00058 0.00067 0.00107
Ag5 -0.00024 0.00010 -0.00032
Ag6 0.00107 0.00022 0.00038
Au1 -0.00154 0.00049 0.00127
Au2 0.00041 -0.00026 0.00065
Au3 -0.00256 0.00146 0.00215
Tl1 -0.00152 0.00169 -0.00238
Tl2 -0.00156 -0.00131 0.00028

K1 moved by 0.01500 -0.00001 0.00003; energy -178600.030391
F1 0.00150 -0.00106 -0.00151
F2 0.00008 -0.00007 0.00119
F3 -0.00064 -0.00037 -0.00026
F4 -0.00027 -0.00042 -0.00008
F5 -0.00013 0.00056 -0.00016
F6 -0.00146 -0.00027 -0.00008
F7 0.00135 -0.00397 0.00354
F8 0.00039 -0.00040 0.00007
F9 0.00011 0.00041 0.00072
F10 0.00524 0.00305 -0.00573
F11 0.00010 -0.00074 -0.00086
F12 0.00046 -0.00084 -0.00061
F13 0.00550 0.00371 -0.00583
F14 -0.00010 0.00014 0.00003
F15 -0.00003 -0.00005 -0.00010
F16 0.01098 0.00563 0.00828
F17 -0.00204 0.00066 -0.00011
F18 -0.00011 0.00053 -0.00031
F19 0.00923 0.00497 0.00733
F20 0.00024 -0.00010 -0.00037
F21 -0.00033 -0.00004 0.00118
F22 0.00156 -0.00088 -0.00167
F23 0.00087 -0.00034 -0.00035
F24 0.00219 -0.00018 -0.00099
F25 -0.00059 -0.00061 -0.00025
F26 -0.00009 0.00016 0.00017
F27 -0.00050 0.00043 0.00008
F28 0.00198 -0.00438 0.00347
F29 -0.00120 0.00066 -0.00032
F30 -0.00116 0.00077 -0.00041
F31 -0.00065 -0.00033 -0.00010
F32 0.00037 -0.00026 -0.00050
F33 -0.00034 0.00007 -0.00049
F34 -0.00043 -0.00068 -0.00006
F35 0.00163 -0.00007 -0.00101
F36 0.00086 -0.00034 -0.00002
K1 -0.05715 -0.01098 0.00127
Zn1 0.00005 0.00028 -0.00020
Zn2 0.00212 0.00065 0.00405
Zn3 -0.00023 -0.00053 0.00005
Zn4 -0.00120 -0.00135 -0.00503
Zn5 0.00146 0.00030 0.00377
Zn6 0.00051 0.00029 0.00023
Zn7 -0.00053 -0.00215 -0.00536
Zn8 -0.00031 -0.00008 0.00066
Zn9 -0.00066 -0.00115 0.00168
Zn10 -0.00042 -0.00128 0.00144
Zn11 0.00177 0.00147 -0.00128
Zn12 0.00151 0.00137 -0.00222
Ag1 -0.00021 0.00768 -0.00045
Ag2 0.00023 0.00076 0.00045
Ag3 0.00012 -0.00028 -0.00032
Ag4 -0.00006 0.00748 -0.00005
Ag5 0.00022 -0.00045 0.00009
Ag6 0.00015 0.00042 0.00009
Au1 0.00263 -0.00222 -0.00051
Au2 0.01349 -0.00341 -0.00221
Au3 0.00257 -0.00231 -0.00057
Tl1 0.00007 0.00012 0.00026
Tl2 -0.00068 0.00000 0.00029

K1 moved by -0.01500 0.00001 -0.00003; energy -178600.030399
F1 -0.00168 0.00059 0.00186
F2 0.00025 0.00008 -0.00077
F3 -0.00037 -0.00031 0.00029
F4 0.00062 0.00014 0.00007
F5 0.00015 -0.00044 0.00005
F6 0.00153 -0.00078 -0.00011
F7 -0.00227 0.00445 -0.00301
F8 0.00038 -0.00039 0.00004
F9 -0.00015 0.00016 0.00023
F10 -0.00512 -0.00327 0.00546
F11 -0.00026 0.00061 -0.00004
F12 0.00008 0.00053 0.00022
F13 -0.00582 -0.00316 0.00624
F14 -0.00033 -0.00010 -0.00044
F15 -0.00006 -0.00005 -0.00015
F16 -0.01019 -0.00537 -0.00738
F17 0.00104 0.00017 -0.00011
F18 0.00015 -0.00043 -0.00010
F19 -0.01036 -0.00514 -0.00758
F20 0.00049 -0.00003 0.00020
F21 -0.00005 0.00008 -0.00076
F22 -0.00156 0.00037 0.00136
F23 -0.00056 0.00040 -0.00061
F24 -0.00144 -0.00020 0.00108
F25 0.00057 0.00098 0.00014
F26 0.00007 0.00029 0.00019
F27 -0.00059 0.00030 0.00034
F28 -0.00183 0.00453 -0.00315
F29 0.00147 -0.00058 0.00052
F30 0.00139 -0.00044 0.00039
F31 0.00031 0.00018 0.00001
F32 0.00029 -0.00046 -0.00018
F33 -0.00020 0.00019 -0.00050
F34 0.00070 0.00087 0.00031
F35 -0.00165 -0.00011 0.00101
F36 -0.00062 0.00040 -0.00027
K1 0.05664 0.01082 -0.00131
Zn1 -0.00058 0.00006 -0.00035
Zn2 -0.00168 0.00002 -0.00390
Zn3 0.00061 0.00003 0.00050
Zn4 0.00092 0.00223 0.00547
Zn5 -0.00233 -0.00034 -0.00436
Zn6 -0.00008 0.00009 0.00012
Zn7 0.00156 0.00139 0.00541
Zn8 0.00047 0.00041 0.00103
Zn9 0.00014 0.00123 -0.00211
Zn10 0.00037 0.00100 -0.00219
Zn11 -0.00172 -0.00192 0.00229
Zn12 -0.00188 -0.00197 0.00125
Ag1 0.00022 -0.00763 -0.00051
Ag2 0.00054 0.00063 0.00042
Ag3 -0.00009 -0.00011 -0.00018
Ag4 0.00047 -0.00751 0.00012
Ag5 -0.00020 -0.00039 0.00004
Ag6 -0.00003 0.00058 0.00020
Au1 -0.00237 0.00234 0.00042
Au2 -0.01295 0.00306 0.00211
Au3 -0.00247 0.00219 0.00054
Tl1 0.00056 -0.00003 0.00018
Tl2 -0.00047 -0.00022 -0.00009

K1 moved by -0.00599 0.01375 0.00005; energy -178600.030331
F1 -0.00149 0.00752 0.00644
F2 0.00023 0.00037 0.00044
F3 -0.00044 -0.00020 0.00006
F4 0.00005 -0.00138 0.00010
F5 0.00073 -0.00163 0.00011
F6 0.00091 -0.00038 -0.00039
F7 -0.00333 0.01253 -0.00821
F8 0.00036 -0.00053 -0.00006
F9 0.00000 0.00021 -0.00082
F10 0.00039 0.00201 0.00004
F11 -0.00079 -0.00012 -0.00089
F12 -0.00045 -0.00019 -0.00063
F13 0.00054 0.00264 -0.00013
F14 -0.00014 -0.00007 -0.00147
F15 -0.00005 -0.00022 -0.00025
F16 -0.00113 0.00059 -0.00053
F17 0.00040 0.00060 -0.00040
F18 0.00072 -0.00162 -0.00003
F19 -0.00122 0.00076 -0.00056
F20 0.00046 0.00008 -0.00001
F21 -0.00014 0.00038 0.00045
F22 -0.00112 0.00667 0.00529
F23 -0.00040 -0.00059 0.00013
F24 -0.00040 0.00172 0.00092
F25 -0.00026 -0.00168 0.00029
F26 -0.00009 -0.00008 0.00023
F27 -0.00053 0.00035 0.00060
F28 -0.00265 0.01201 -0.00783
F29 0.00096 0.00046 0.00065
F30 0.00093 0.00058 0.00052
F31 -0.00026 -0.00134 0.00000
F32 0.00034 -0.00039 0.00008
F33 -0.00035 -0.00020 -0.00044
F34 -0.00010 -0.00174 0.00047
F35 -0.00071 0.00171 0.00088
F36 -0.00042 -0.00062 0.00048
K1 0.01249 -0.06595 -0.00120
Zn1 -0.00029 0.00143 0.00002
Zn2 -0.00020 -0.00140 -0.00029
Zn3 0.00059 0.00298 0.00258
Zn4 -0.00129 -0.00332 0.00462
Zn5 -0.00088 -0.00182 -0.00072
Zn6 0.00021 0.00143 0.00048
Zn7 -0.00064 -0.00426 0.00450
Zn8 0.00043 0.00328 0.00307
Zn9 -0.00118 0.00134 -0.00496
Zn10 -0.00094 0.00116 -0.00507
Zn11 0.00033 0.00014 -0.00026
Zn12 0.00011 0.00001 -0.00122
Ag1 0.00700 0.00956 -0.00030
Ag2 0.00050 0.00062 0.00019
Ag3 -0.00011 -0.00013 -0.00013
Ag4 0.00728 0.00953 0.00010
Ag5 -0.00009 -0.00046 -0.00013
Ag6 -0.00005 0.00059 0.00028
Au1 -0.00578 0.00416 0.00126
Au2 -0.00231 -0.00091 -0.00023
Au3 -0.00578 0.00391 0.00148
Tl1 0.00050 -0.00009 -0.00010
Tl2 -0.00044 -0.00004 0.00045

K1 moved by 0.00599 -0.01375 -0.00005; energy -178600.030330
F1 0.00122 -0.00750 -0.00553
F2 0.00010 -0.00035 -0.00003
F3 -0.00058 -0.00048 -0.00004
F4 0.00029 0.00112 -0.00010
F5 -0.00070 0.00175 -0.00023
F6 -0.00085 -0.00069 0.00020
F7 0.00202 -0.01119 0.00815
F8 0.00042 -0.00026 0.00017
F9 -0.00004 0.00035 0.00176
F10 -0.00058 -0.00246 0.00011
F11 0.00064 -0.00003 -0.00001
F12 0.00099 -0.00011 0.00024
F13 -0.00054 -0.00184 0.00008
F14 -0.00028 0.00010 0.00106
F15 -0.00005 0.00012 0.00000
F16 0.00095 -0.00072 0.00083
F17 -0.00139 0.00024 0.00019
F18 -0.00068 0.00171 -0.00037
F19 0.00101 -0.00059 0.00089
F20 0.00027 -0.00020 -0.00015
F21 -0.00024 -0.00035 -0.00002
F22 0.00120 -0.00764 -0.00614
F23 0.00070 0.00065 -0.00108
F24 0.00114 -0.00211 -0.00083
F25 0.00024 0.00205 -0.00042
F26 0.00008 0.00053 0.00014
F27 -0.00057 0.00038 -0.00019
F28 0.00321 -0.01275 0.00874
F29 -0.00070 -0.00040 -0.00044
F30 -0.00069 -0.00023 -0.00054
F31 -0.00007 0.00117 -0.00010
F32 0.00032 -0.00033 -0.00076
F33 -0.00019 0.00045 -0.00055
F34 0.00037 0.00194 -0.00020
F35 0.00070 -0.00187 -0.00088
F36 0.00067 0.00068 -0.00078
K1 -0.01296 0.06581 0.00119
Zn1 -0.00025 -0.00111 -0.00055
Zn2 0.00065 0.00207 0.00051
Zn3 -0.00020 -0.00346 -0.00199
Zn4 0.00104 0.00426 -0.00416
Zn5 0.00000 0.00177 0.00005
Zn6 0.00023 -0.00104 -0.00014
Zn7 0.00163 0.00343 -0.00447
Zn8 -0.00028 -0.00296 -0.00141
Zn9 0.00068 -0.00125 0.00458
Zn10 0.00087 -0.00144 0.00426
Zn11 -0.00028 -0.00055 0.00126
Zn12 -0.00049 -0.00065 0.00026
Ag1 -0.00721 -0.00958 -0.00067
Ag2 0.00027 0.00077 0.00067
Ag3 0.00013 -0.00026 -0.00038
Ag4 -0.00665 -0.00948 -0.00003
Ag5 0.00012 -0.00038 0.00025
Ag6 0.00017 0.00041 0.00001
Au1 0.00595 -0.00398 -0.00136
Au2 0.00285 0.00057 0.00013
Au3 0.00597 -0.00408 -0.00150
Tl1 0.00013 0.00018 0.00054
Tl2 -0.00071 -0.00018 -0.00025

K1 moved by -0.00059 -0.00371 0.01452; energy -178600.030377
F1 -0.00143 0.00262 0.00664
F2 0.00057 0.00047 -0.00243
F3 -0.00071 -0.00048 -0.00182
F4 0.00013 0.00025 0.00110
F5 0.00018 0.00037 -0.00022
F6 0.00113 -0.00156 -0.00037
F7 0.00068 -0.00703 0.00813
F8 0.00042 -0.00054 -0.00122
F9 -0.00010 -0.00067 -0.00156
F10 -0.00494 -0.00311 0.00813
F11 -0.00056 -0.00076 -0.00125
F12 -0.00022 -0.00088 -0.00095
F13 -0.00600 -0.00308 0.00910
F14 -0.00027 -0.00073 -0.00228
F15 0.00000 -0.00005 -0.00144
F16 0.00329 0.00162 0.00554
F17 0.00059 -0.00061 -0.00035
F18 0.00018 0.00034 -0.00039
F19 0.00293 0.00160 0.00539
F20 0.00009 -0.00025 -0.00201
F21 0.00042 0.00060 -0.00244
F22 -0.00118 0.00222 0.00602
F23 0.00017 0.00130 -0.00148
F24 -0.00156 0.00022 -0.00397
F25 0.00016 0.00087 0.00095
F26 0.00005 0.00042 -0.00100
F27 -0.00068 0.00068 -0.00171
F28 0.00153 -0.00769 0.00818
F29 -0.00039 0.00044 -0.00024
F30 -0.00035 0.00054 -0.00041
F31 -0.00023 0.00030 0.00103
F32 0.00030 0.00011 -0.00237
F33 -0.00029 0.00030 -0.00166
F34 0.00030 0.00074 0.00104
F35 -0.00176 0.00029 -0.00418
F36 0.00019 0.00135 -0.00135
K1 0.00609 0.01885 -0.05621
Zn1 -0.00028 0.00023 -0.00007
Zn2 0.00335 0.00183 0.00264
Zn3 0.00067 0.00192 0.00190
Zn4 -0.00527 0.00426 0.01090
Zn5 0.00303 0.00163 0.00224
Zn6 0.00020 0.00024 0.00053
Zn7 -0.00507 0.00361 0.01077
Zn8 0.00054 0.00227 0.00260
Zn9 0.00171 -0.00417 0.00383
Zn10 0.00177 -0.00403 0.00360
Zn11 -0.00174 -0.00322 0.00322
Zn12 -0.00196 -0.00322 0.00225
Ag1 -0.00186 -0.00342 -0.00616
Ag2 0.00018 0.00061 0.00243
Ag3 0.00007 -0.00014 0.00122
Ag4 -0.00169 -0.00368 -0.00546
Ag5 0.00014 -0.00072 0.00164
Ag6 0.00010 0.00062 0.00160
Au1 0.00315 -0.00150 -0.00373
Au2 0.00193 -0.00089 -0.00535
Au3 0.00306 -0.00153 -0.00377
Tl1 -0.00001 -0.00004 0.00309
Tl2 -0.00070 0.00029 0.00214

K1 moved by 0.00059 0.00371 -0.01452; energy -178600.030376
F1 0.00117 -0.00282 -0.00607
F2 -0.00026 -0.00046 0.00286
F3 -0.00030 -0.00019 0.00185
F4 0.00021 -0.00050 -0.00109
F5 -0.00015 -0.00024 0.00013
F6 -0.00107 0.00052 0.00016
F7 -0.00179 0.00787 -0.00777
F8 0.00035 -0.00025 0.00134
F9 0.00006 0.00122 0.00251
F10 0.00534 0.00298 -0.00857
F11 0.00042 0.00063 0.00034
F12 0.00075 0.00057 0.00057
F13 0.00539 0.00354 -0.00855
F14 -0.00016 0.00078 0.00187
F15 -0.00009 -0.00006 0.00119
F16 -0.00333 -0.00168 -0.00518
F17 -0.00157 0.00143 0.00016
F18 -0.00014 -0.00025 -0.00004
F19 -0.00328 -0.00149 -0.00512
F20 0.00063 0.00012 0.00183
F21 -0.00078 -0.00056 0.00286
F22 0.00126 -0.00300 -0.00655
F23 0.00013 -0.00126 0.00052
F24 0.00226 -0.00060 0.00404
F25 -0.00017 -0.00049 -0.00102
F26 -0.00006 0.00003 0.00136
F27 -0.00042 0.00005 0.00213
F28 -0.00119 0.00750 -0.00771
F29 0.00065 -0.00037 0.00046
F30 0.00060 -0.00021 0.00037
F31 -0.00009 -0.00048 -0.00116
F32 0.00036 -0.00082 0.00169
F33 -0.00025 -0.00004 0.00069
F34 -0.00003 -0.00055 -0.00082
F35 0.00179 -0.00047 0.00422
F36 0.00005 -0.00127 0.00107
K1 -0.00653 -0.01899 0.05623
Zn1 -0.00025 0.00009 -0.00052
Zn2 -0.00297 -0.00119 -0.00242
Zn3 -0.00029 -0.00239 -0.00137
Zn4 0.00515 -0.00346 -0.01061
Zn5 -0.00384 -0.00165 -0.00290
Zn6 0.00023 0.00015 -0.00014
Zn7 0.00593 -0.00429 -0.01057
Zn8 -0.00038 -0.00196 -0.00089
Zn9 -0.00217 0.00418 -0.00425
Zn10 -0.00187 0.00382 -0.00436
Zn11 0.00176 0.00275 -0.00223
Zn12 0.00162 0.00263 -0.00320
Ag1 0.00183 0.00356 0.00515
Ag2 0.00059 0.00079 -0.00155
Ag3 -0.00005 -0.00025 -0.00172
Ag4 0.00215 0.00356 0.00558
Ag5 -0.00011 -0.00012 -0.00151
Ag6 0.00002 0.00038 -0.00131
Au1 -0.00289 0.00158 0.00367
Au2 -0.00140 0.00055 0.00526
Au3 -0.00297 0.00145 0.00372
Tl1 0.00065 0.00012 -0.00266
Tl2 -0.00045 -0.00051 -0.00194

Zn1 moved by 0.01500 -0.00001 0.00003; energy -178600.029814
F1 -0.00577 0.00076 0.00115
F2 0.00040 -0.00023 -0.00002
F3 -0.00120 0.00014 -0.00013
F4 0.00839 -0.00212 0.00806
F5 0.04441 0.01659 -0.00657
F6 -0.00011 -0.00055 -0.00010
F7 -0.00109 0.00031 0.00112
F8 0.00703 -0.00087 0.01088
F9 -0.00695 0.00259 -0.00086
F10 -0.00008 -0.00045 -0.00028
F11 -0.00027 0.00008 0.00029
F12 0.03863 0.01198 -0.00264
F13 -0.00034 0.00262 -0.00001
F14 0.00044 0.00003 -0.00056
F15 -0.00138 0.00015 -0.00053
F16 0.00173 -0.00260 -0.00311
F17 0.01159 -0.00852 -0.00171
F18 0.00002 0.00002 -0.00007
F19 -0.00033 0.00030 0.00031
F20 0.00214 -0.00239 0.00260
F21 -0.00066 0.00223 0.00021
F22 0.00031 -0.00023 -0.00012
F23 -0.00004 0.00001 -0.00047
F24 -0.00154 -0.00216 0.00008
F25 -0.00620 0.00243 -0.00153
F26 0.00035 -0.00012 0.00044
F27 -0.00065 0.00057 0.00019
F28 0.00153 -0.00127 0.00253
F29 -0.00196 -0.00222 0.00019
F30 0.00023 0.00024 0.00016
F31 -0.00068 0.00007 -0.00008
F32 0.00159 -0.00308 -0.00322
F33 -0.00642 0.00138 0.00007
F34 0.00059 -0.00003 -0.00027
F35 -0.00004 -0.00001 0.00021
F36 0.01329 -0.00974 -0.00098
K1 0.00007 0.00004 0.00003
Zn1 -0.13408 -0.02636 -0.00874
Zn2 0.00050 0.00003 0.00000
Zn3 0.04186 -0.00998 0.00197
Zn4 -0.00031 0.00071 0.00040
Zn5 -0.00998 0.02253 0.00135
Zn6 0.00079 0.00016 0.00018
Zn7 0.00765 -0.00839 -0.00034
Zn8 -0.00062 0.00006 0.00073
Zn9 -0.01095 0.02277 0.00187
Zn10 0.00020 -0.00029 -0.00074
Zn11 0.00723 -0.00750 0.00024
Zn12 -0.00032 -0.00001 -0.00035
Ag1 -0.00042 -0.00133 0.00114
Ag2 0.00075 0.00111 0.00049
Ag3 -0.00061 -0.00218 0.00174
Ag4 0.00220 0.00026 0.00311
Ag5 0.00033 0.00000 0.00019
Ag6 0.00216 0.00116 0.00436
Au1 -0.00384 0.00119 -0.00198
Au2 -0.00118 0.00030 0.00049
Au3 0.00110 0.00023 -0.00162
Tl1 -0.00125 -0.00055 -0.00215
Tl2 0.00181 0.00009 -0.00763

Zn1 moved by -0.01500 0.00001 -0.00003; energy -178600.029822
F1 0.00557 -0.00113 -0.00072
F2 -0.00007 0.00025 0.00044
F3 0.00018 -0.00083 0.00014
F4 -0.00781 0.00184 -0.00801
F5 -0.03979 -0.01399 0.00584
F6 0.00018 -0.00051 -0.00010
F7 0.00019 0.00006 -0.00055
F8 -0.00651 0.00009 -0.01114
F9 0.00689 -0.00194 0.00174
F10 -0.00008 0.00002 0.00040
F11 0.00012 -0.00021 -0.00120
F12 -0.04265 -0.01455 0.00281
F13 0.00031 -0.00185 -0.00002
F14 -0.00087 0.00000 0.00016
F15 0.00131 -0.00025 0.00028
F16 -0.00189 0.00251 0.00351
F17 -0.01279 0.00919 0.00151
F18 0.00002 0.00008 -0.00035
F19 0.00008 -0.00016 -0.00004
F20 -0.00145 0.00227 -0.00279
F21 0.00028 -0.00220 0.00022
F22 -0.00028 -0.00031 -0.00021
F23 0.00035 0.00005 -0.00048
F24 0.00228 0.00182 0.00000
F25 0.00620 -0.00215 0.00151
F26 -0.00038 0.00057 -0.00008
F27 -0.00046 0.00018 0.00023
F28 -0.00136 0.00154 -0.00222
F29 0.00222 0.00225 0.00003
F30 0.00000 0.00009 -0.00019
F31 0.00036 -0.00025 -0.00003
F32 -0.00091 0.00236 0.00252
F33 0.00588 -0.00120 -0.00110
F34 -0.00032 0.00022 0.00050
F35 0.00005 -0.00017 -0.00020
F36 -0.01286 0.01008 0.00073
K1 -0.00055 -0.00020 -0.00003
Zn1 0.13359 0.02636 0.00843
Zn2 -0.00007 0.00064 0.00020
Zn3 -0.04146 0.00951 -0.00141
Zn4 0.00008 0.00018 0.00002
Zn5 0.00934 -0.02273 -0.00201
Zn6 -0.00037 0.00022 0.00018
Zn7 -0.00680 0.00751 0.00039
Zn8 0.00079 0.00024 0.00095
Zn9 0.01025 -0.02257 -0.00228
Zn10 -0.00026 0.00001 -0.00002
Zn11 -0.00709 0.00717 0.00078
Zn12 -0.00004 -0.00059 -0.00061
Ag1 0.00041 0.00141 -0.00210
Ag2 0.00001 0.00028 0.00039
Ag3 0.00061 0.00184 -0.00227
Ag4 -0.00169 -0.00033 -0.00307
Ag5 -0.00030 -0.00083 -0.00005
Ag6 -0.00210 -0.00018 -0.00405
Au1 0.00395 -0.00107 0.00202
Au2 0.00173 -0.00064 -0.00059
Au3 -0.00100 -0.00032 0.00156
Tl1 0.00193 0.00060 0.00253
Tl2 -0.00291 -0.00031 0.00791

Zn1 moved by -0.00599 0.01375 0.00005; energy -178600.029698
F1 0.00370 0.00201 -0.00223
F2 -0.00040 -0.00017 -0.00053
F3 -0.00005 0.00038 -0.00044
F4 -0.00492 0.00483 -0.00589
F5 -0.00099 0.01040 -0.00043
F6 0.00000 -0.00052 -0.00015
F7 -0.00014 0.00016 -0.00064
F8 -0.00273 0.00597 -0.00872
F9 0.00503 0.00201 0.00312
F10 -0.00030 -0.00017 -0.00052
F11 -0.00002 0.00007 -0.00018
F12 -0.00204 0.00962 -0.00009
F13 0.00137 -0.00819 0.00012
F14 -0.00043 0.00090 0.00025
F15 0.00038 -0.00013 0.00066
F16 -0.00146 -0.00104 -0.00414
F17 -0.01495 0.04255 0.00630
F18 0.00006 0.00020 -0.00016
F19 0.00018 -0.00040 -0.00007
F20 -0.00248 -0.00228 0.00459
F21 0.00146 -0.00862 0.00044
F22 -0.00006 -0.00048 0.00044
F23 0.00024 -0.00009 -0.00047
F24 -0.00028 -0.00585 0.00000
F25 0.00462 0.00217 0.00294
F26 -0.00032 0.00001 0.00071
F27 0.00032 -0.00107 0.00038
F28 -0.00332 -0.00092 0.00521
F29 -0.00063 -0.00588 0.00004
F30 0.00014 0.00002 -0.00027
F31 0.00030 -0.00013 0.00023
F32 -0.00257 -0.00199 -0.00491
F33 0.00386 0.00209 -0.00286
F34 -0.00021 0.00051 0.00066
F35 0.00021 -0.00028 -0.00094
F36 -0.01721 0.04621 0.00292
K1 -0.00026 0.00120 0.00039
Zn1 0.02910 -0.15112 0.00565
Zn2 -0.00017 0.00026 0.00071
Zn3 -0.00681 -0.01016 0.00149
Zn4 0.00032 0.00027 0.00058
Zn5 0.02442 0.01843 -0.00178
Zn6 0.00000 0.00012 -0.00065
Zn7 -0.01940 0.01529 -0.00091
Zn8 0.00030 -0.00020 0.00013
Zn9 0.02431 0.01952 -0.00123
Zn10 -0.00028 0.00039 0.00019
Zn11 -0.01821 0.01469 -0.00091
Zn12 0.00000 -0.00016 -0.00031
Ag1 -0.00099 0.00121 -0.00433
Ag2 0.00054 0.00218 0.00028
Ag3 -0.00104 0.00170 -0.00533
Ag4 -0.00038 -0.00217 -0.00042
Ag5 0.00016 0.00127 0.00015
Ag6 -0.00068 -0.00200 -0.00029
Au1 0.00291 -0.00210 0.00168
Au2 -0.00080 0.00117 0.00243
Au3 0.00165 -0.00075 -0.00178
Tl1 -0.00132 0.00160 0.00980
Tl2 0.00029 -0.00255 -0.00094

Zn1 moved by 0.00599 -0.01375 -0.00005; energy -178600.029690
F1 -0.00398 -0.00252 0.00262
F2 0.00072 0.00019 0.00095
F3 -0.00096 -0.00105 0.00046
F4 0.00540 -0.00525 0.00605
F5 0.00070 -0.01043 0.00039
F6 0.00007 -0.00053 -0.00005
F7 -0.00077 0.00021 0.00120
F8 0.00338 -0.00658 0.00837
F9 -0.00515 -0.00151 -0.00221
F10 0.00014 -0.00026 0.00064
F11 -0.00013 -0.00020 -0.00072
F12 0.00288 -0.00982 -0.00033
F13 -0.00140 0.00896 -0.00009
F14 0.00000 -0.00086 -0.00064
F15 -0.00048 0.00001 -0.00090
F16 0.00136 0.00092 0.00454
F17 0.01562 -0.04766 -0.00725
F18 -0.00002 -0.00011 -0.00025
F19 -0.00043 0.00055 0.00035
F20 0.00324 0.00214 -0.00481
F21 -0.00184 0.00866 -0.00007
F22 0.00009 -0.00006 -0.00076
F23 0.00007 0.00014 -0.00048
F24 0.00099 0.00543 0.00007
F25 -0.00455 -0.00173 -0.00300
F26 0.00030 0.00043 -0.00036
F27 -0.00142 0.00180 0.00002
F28 0.00342 0.00120 -0.00485
F29 0.00093 0.00599 0.00017
F30 0.00009 0.00032 0.00024
F31 -0.00062 -0.00004 -0.00035
F32 0.00319 0.00129 0.00419
F33 -0.00432 -0.00178 0.00187
F34 0.00049 -0.00032 -0.00043
F35 -0.00020 0.00011 0.00094
F36 0.01563 -0.04040 -0.00251
K1 -0.00021 -0.00134 -0.00039
Zn1 -0.02946 0.15164 -0.00601
Zn2 0.00060 0.00040 -0.00052
Zn3 0.00719 0.00969 -0.00093
Zn4 -0.00054 0.00061 -0.00016
Zn5 -0.02566 -0.01853 0.00116
Zn6 0.00043 0.00027 0.00101
Zn7 0.02062 -0.01618 0.00098
Zn8 -0.00014 0.00051 0.00154
Zn9 -0.02442 -0.01936 0.00079
Zn10 0.00021 -0.00066 -0.00094
Zn11 0.01802 -0.01503 0.00190
Zn12 -0.00035 -0.00044 -0.00064
Ag1 0.00095 -0.00116 0.00334
Ag2 0.00023 -0.00077 0.00061
Ag3 0.00105 -0.00204 0.00486
Ag4 0.00089 0.00210 0.00051
Ag5 -0.00014 -0.00211 0.00000
Ag6 0.00075 0.00297 0.00053
Au1 -0.00278 0.00225 -0.00164
Au2 0.00133 -0.00152 -0.00254
Au3 -0.00153 0.00065 0.00173
Tl1 0.00196 -0.00156 -0.00929
Tl2 -0.00138 0.00235 0.00107

Zn1 moved by -0.00059 -0.00371 0.01452; energy -178600.029355
F1 0.00080 -0.00201 0.00552
F2 -0.00013 -0.00066 -0.00324
F3 -0.00017 -0.00105 -0.00277
F4 0.01720 -0.00827 0.04920
F5 -0.00977 -0.00670 0.00885
F6 -0.00010 -0.00061 -0.00282
F7 0.00036 -0.00035 -0.00319
F8 0.01271 -0.00762 0.09161
F9 -0.00248 0.00096 0.00538
F10 -0.00017 -0.00119 -0.00337
F11 -0.00008 -0.00004 -0.00396
F12 -0.00940 -0.00630 0.00740
F13 -0.00025 0.00249 0.00358
F14 0.00055 -0.00045 -0.00632
F15 -0.00005 0.00122 -0.00507
F16 -0.00141 -0.00157 0.00454
F17 0.00075 -0.00670 0.00610
F18 0.00036 0.00061 -0.00345
F19 0.00115 -0.00057 -0.00326
F20 0.00228 0.00302 0.00107
F21 -0.00038 0.00171 0.00413
F22 0.00051 0.00053 -0.00437
F23 0.00007 0.00028 -0.00354
F24 0.00073 0.00166 0.00290
F25 -0.00274 0.00082 0.00456
F26 0.00032 0.00108 -0.00421
F27 0.00026 -0.00060 -0.00333
F28 0.00108 0.00314 0.00128
F29 0.00064 0.00205 0.00292
F30 0.00019 -0.00040 -0.00287
F31 0.00041 -0.00002 -0.00403
F32 0.00028 -0.00209 0.00404
F33 0.00034 -0.00132 0.00436
F34 -0.00003 0.00028 -0.00621
F35 0.00029 -0.00041 -0.00273
F36 0.00091 -0.00588 0.00668
K1 -0.00020 -0.00010 0.00022
Zn1 0.00335 0.04826 -0.18979
Zn2 0.00013 0.00089 0.00669
Zn3 -0.00573 0.00619 -0.01126
Zn4 0.00004 0.00125 0.00695
Zn5 -0.00385 -0.00879 -0.01326
Zn6 0.00023 -0.00033 0.00851
Zn7 0.00318 -0.00321 -0.00836
Zn8 -0.00046 -0.00154 0.00900
Zn9 -0.00336 -0.00930 -0.01329
Zn10 -0.00050 -0.00002 0.00754
Zn11 0.00217 -0.00339 -0.00746
Zn12 0.00039 0.00042 0.00657
Ag1 0.00316 -0.00551 0.00418
Ag2 0.00059 -0.00014 0.00150
Ag3 0.00306 -0.00884 0.00595
Ag4 0.00553 0.00160 0.00353
Ag5 0.00010 -0.00110 0.00057
Ag6 0.00745 0.00465 0.00543
Au1 -0.01516 0.00682 0.01605
Au2 -0.00028 0.00033 0.00042
Au3 -0.00132 0.00002 0.00185
Tl1 -0.00402 0.00801 0.00484
Tl2 -0.00947 -0.00123 0.00822

Zn1 moved by 0.00059 0.00371 -0.01452; energy -178600.029377
F1 -0.00101 0.00155 -0.00522
F2 0.00045 0.00068 0.00367
F3 -0.00084 0.00037 0.00280
F4 -0.01829 0.00832 -0.05567
F5 0.00990 0.00680 -0.00871
F6 0.00017 -0.00045 0.00262
F7 -0.00124 0.00071 0.00374
F8 -0.01034 0.00657 -0.08213
F9 0.00241 -0.00040 -0.00436
F10 0.00001 0.00076 0.00349
F11 -0.00007 -0.00010 0.00306
F12 0.00983 0.00601 -0.00802
F13 0.00022 -0.00172 -0.00366
F14 -0.00097 0.00047 0.00592
F15 -0.00003 -0.00132 0.00482
F16 0.00130 0.00147 -0.00426
F17 -0.00178 0.00774 -0.00641
F18 -0.00032 -0.00051 0.00304
F19 -0.00141 0.00072 0.00354
F20 -0.00153 -0.00312 -0.00118
F21 -0.00001 -0.00167 -0.00366
F22 -0.00049 -0.00107 0.00404
F23 0.00024 -0.00022 0.00259
F24 -0.00001 -0.00204 -0.00282
F25 0.00276 -0.00044 -0.00475
F26 -0.00033 -0.00062 0.00458
F27 -0.00135 0.00133 0.00375
F28 -0.00095 -0.00291 -0.00105
F29 -0.00036 -0.00199 -0.00272
F30 0.00004 0.00074 0.00285
F31 -0.00074 -0.00015 0.00392
F32 0.00039 0.00137 -0.00464
F33 -0.00089 0.00159 -0.00528
F34 0.00031 -0.00009 0.00647
F35 -0.00029 0.00024 0.00275
F36 -0.00063 0.00575 -0.00688
K1 -0.00027 -0.00004 -0.00018
Zn1 -0.00415 -0.04791 0.18653
Zn2 0.00030 -0.00022 -0.00650
Zn3 0.00611 -0.00666 0.01184
Zn4 -0.00026 -0.00035 -0.00653
Zn5 0.00308 0.00893 0.01256
Zn6 0.00020 0.00072 -0.00815
Zn7 -0.00232 0.00250 0.00841
Zn8 0.00062 0.00185 -0.00734
Zn9 0.00278 0.00919 0.01294
Zn10 0.00044 -0.00026 -0.00831
Zn11 -0.00204 0.00289 0.00850
Zn12 -0.00075 -0.00104 -0.00755
Ag1 -0.00325 0.00567 -0.00517
Ag2 0.00019 0.00152 -0.00065
Ag3 -0.00300 0.00836 -0.00640
Ag4 -0.00511 -0.00168 -0.00346
Ag5 -0.00008 0.00025 -0.00047
Ag6 -0.00727 -0.00361 -0.00512
Au1 0.01556 -0.00682 -0.01640
Au2 0.00081 -0.00066 -0.00049
Au3 0.00143 -0.00011 -0.00187
Tl1 0.00463 -0.00786 -0.00444
Tl2 0.00822 0.00100 -0.00799

Zn2 moved by 0.01500 -0.00001 0.00003; energy -178600.029839
F1 -0.00008 -0.00044 -0.00010
F2 -0.00650 0.00231 -0.00105
F3 0.00660 -0.00094 0.01149
F4 -0.00005 0.00010 0.00024
F5 -0.00013 0.00004 -0.00004
F6 0.03820 0.01254 -0.00570
F7 0.00102 -0.00252 -0.00309
F8 -0.00027 0.00005 -0.00004
F9 0.00023 0.00007 0.00028
F10 -0.00573 0.00072 0.00072
F11 0.01266 -0.00962 -0.00156
F12 0.00020 -0.00006 0.00005
F13 0.00039 0.00022 -0.00026
F14 -0.00644 0.00139 0.00059
F15 0.00116 -0.00273 -0.00285
F16 -0.00060 0.00012 0.00101
F17 -0.00039 0.00048 0.00008
F18 -0.00215 -0.00209 -0.00017
F19 0.00801 -0.00216 0.00678
F20 0.00033 0.00009 -0.00008
F21 0.00018 -0.00034 0.00053
F22 -0.00669 0.00272 -0.00156
F23 -0.00172 -0.00191 -0.00022
F24 0.00019 -0.00020 0.00002
F25 0.00026 0.00020 -0.00004
F26 -0.00047 0.00235 0.00019
F27 0.00117 -0.00189 0.00301
F28 -0.00044 0.00029 0.00014
F29 0.00013 -0.00001 0.00026
F30 0.01249 -0.00822 -0.00162
F31 0.00129 -0.00164 0.00211
F32 -0.00087 -0.00016 -0.00071
F33 0.00038 0.00014 -0.00080
F34 -0.00010 0.00225 0.00000
F35 0.04194 0.01419 -0.00215
F36 -0.00008 0.00017 0.00060
K1 0.00165 0.00028 0.00347
Zn1 0.00001 -0.00014 -0.00042
Zn2 -0.13133 -0.02560 -0.00929
Zn3 -0.00001 -0.00001 0.00043
Zn4 0.04199 -0.00955 0.00159
Zn5 -0.00020 -0.00016 -0.00071
Zn6 -0.00996 0.02293 0.00248
Zn7 0.00036 -0.00012 0.00009
Zn8 0.00719 -0.00756 0.00042
Zn9 0.00030 0.00002 -0.00021
Zn10 -0.00976 0.02250 0.00108
Zn11 -0.00063 -0.00027 0.00034
Zn12 0.00693 -0.00808 -0.00085
Ag1 -0.00048 -0.00122 0.00101
Ag2 0.00092 0.00091 0.00034
Ag3 0.00034 0.00024 -0.00019
Ag4 0.00054 0.00010 0.00009
Ag5 -0.00059 -0.00236 0.00190
Ag6 0.00226 0.00115 0.00422
Au1 -0.00127 0.00038 0.00048
Au2 -0.00322 0.00114 -0.00230
Au3 0.00098 0.00021 -0.00142
Tl1 0.00212 0.00026 -0.00665
Tl2 -0.00223 -0.00054 -0.00200

Zn2 moved by -0.01500 0.00001 -0.00003; energy -178600.029833
F1 -0.00012 -0.00001 0.00047
F2 0.00684 -0.00238 0.00154
F3 -0.00736 0.00024 -0.01113
F4 0.00039 -0.00036 -0.00023
F5 0.00015 0.00008 -0.00007
F6 -0.04266 -0.01596 0.00607
F7 -0.00190 0.00287 0.00361
F8 0.00105 -0.00084 0.00016
F9 -0.00027 0.00049 0.00066
F10 0.00555 -0.00123 -0.00065
F11 -0.01300 0.00926 0.00063
F12 0.00033 -0.00024 -0.00044
F13 -0.00041 0.00056 0.00026
F14 0.00601 -0.00128 -0.00094
F15 -0.00128 0.00263 0.00263
F16 0.00047 -0.00022 -0.00066
F17 -0.00060 0.00035 -0.00028
F18 0.00219 0.00224 -0.00025
F19 -0.00850 0.00235 -0.00661
F20 0.00041 -0.00023 -0.00009
F21 -0.00056 0.00037 -0.00011
F22 0.00670 -0.00314 0.00116
F23 0.00201 0.00192 -0.00073
F24 0.00054 -0.00018 0.00005
F25 -0.00028 0.00017 -0.00006
F26 0.00045 -0.00190 0.00016
F27 -0.00223 0.00262 -0.00257
F28 0.00058 -0.00001 0.00015
F29 0.00014 0.00008 -0.00005
F30 -0.01204 0.00870 0.00159
F31 -0.00164 0.00147 -0.00224
F32 0.00151 -0.00056 0.00003
F33 -0.00091 0.00012 -0.00020
F34 0.00037 -0.00206 0.00026
F35 -0.03747 -0.01208 0.00172
F36 0.00032 -0.00010 -0.00088
K1 -0.00215 -0.00042 -0.00340
Zn1 -0.00055 0.00045 -0.00015
Zn2 0.13168 0.02643 0.00923
Zn3 0.00040 -0.00046 0.00014
Zn4 -0.04222 0.01045 -0.00117
Zn5 -0.00066 0.00011 0.00007
Zn6 0.01060 -0.02268 -0.00214
Zn7 0.00060 -0.00065 -0.00002
Zn8 -0.00714 0.00775 0.00124
Zn9 -0.00079 0.00006 -0.00021
Zn10 0.00949 -0.02263 -0.00183
Zn11 0.00067 -0.00017 0.00066
Zn12 -0.00717 0.00758 -0.00011
Ag1 0.00039 0.00135 -0.00199
Ag2 -0.00014 0.00049 0.00051
Ag3 -0.00032 -0.00064 -0.00032
Ag4 -0.00006 -0.00015 -0.00001
Ag5 0.00064 0.00147 -0.00174
Ag6 -0.00208 -0.00014 -0.00396
Au1 0.00151 -0.00030 -0.00056
Au2 0.00390 -0.00154 0.00209
Au3 -0.00087 -0.00030 0.00139
Tl1 -0.00153 -0.00017 0.00703
Tl2 0.00104 0.00036 0.00226

Zn2 moved by -0.00599 0.01375 0.00005; energy -178600.029698
F1 -0.00031 -0.00015 -0.00034
F2 0.00510 0.00143 0.00297
F3 -0.00371 0.00602 -0.00915
F4 0.00048 -0.00055 -0.00015
F5 -0.00003 0.00008 -0.00010
F6 -0.00093 0.00980 -0.00046
F7 -0.00196 -0.00135 -0.00365
F8 0.00076 0.00031 -0.00037
F9 -0.00061 0.00009 -0.00028
F10 0.00361 0.00163 -0.00234
F11 -0.01542 0.04065 0.00291
F12 0.00051 -0.00036 -0.00126
F13 -0.00029 0.00082 0.00053
F14 0.00397 0.00204 -0.00260
F15 -0.00285 -0.00164 -0.00457
F16 0.00023 -0.00009 -0.00079
F17 -0.00049 0.00025 -0.00033
F18 -0.00063 -0.00589 -0.00022
F19 -0.00640 0.00671 -0.00751
F20 0.00115 -0.00139 0.00013
F21 -0.00050 -0.00018 0.00075
F22 0.00510 0.00127 0.00237
F23 -0.00043 -0.00558 -0.00062
F24 0.00046 -0.00029 0.00007
F25 -0.00011 0.00000 0.00055
F26 0.00161 -0.00830 0.00048
F27 -0.00334 -0.00181 0.00485
F28 0.00055 0.00012 0.00047
F29 0.00018 0.00021 0.00013
F30 -0.01537 0.04718 0.00750
F31 -0.00306 -0.00157 0.00496
F32 0.00069 -0.00042 0.00041
F33 -0.00048 0.00100 -0.00004
F34 0.00142 -0.00820 0.00025
F35 -0.00240 0.01001 0.00019
F36 0.00017 0.00017 0.00016
K1 -0.00071 -0.00182 -0.00033
Zn1 -0.00066 0.00009 0.00027
Zn2 0.02876 -0.15122 0.00690
Zn3 0.00063 -0.00042 0.00064
Zn4 -0.00714 -0.00961 0.00143
Zn5 -0.00069 0.00051 0.00023
Zn6 0.02461 0.01924 -0.00058
Zn7 0.00066 -0.00018 0.00017
Zn8 -0.01828 0.01517 -0.00028
Zn9 -0.00047 -0.00006 -0.00105
Zn10 0.02467 0.01837 -0.00219
Zn11 0.00025 -0.00059 -0.00021
Zn12 -0.02035 0.01555 -0.00143
Ag1 -0.00095 0.00162 -0.00417
Ag2 0.00035 0.00242 0.00019
Ag3 0.00017 0.00144 -0.00019
Ag4 0.00036 0.00156 0.00039
Ag5 -0.00096 0.00129 -0.00471
Ag6 -0.00073 -0.00198 -0.00028
Au1 -0.00075 0.00120 0.00233
Au2 0.00371 -0.00290 0.00140
Au3 0.00141 -0.00065 -0.00170
Tl1 0.00134 -0.00232 -0.00079
Tl2 -0.00189 0.00124 0.00900

Zn2 moved by 0.00599 -0.01375 -0.00005; energy -178600.029691
F1 0.00010 -0.00029 0.00072
F2 -0.00470 -0.00135 -0.00252
F3 0.00283 -0.00690 0.00958
F4 -0.00015 0.00029 0.00015
F5 0.00005 0.00004 -0.00001
F6 0.00130 -0.01072 0.00020
F7 0.00104 0.00173 0.00417
F8 0.00000 -0.00111 0.00049
F9 0.00058 0.00047 0.00123
F10 -0.00371 -0.00200 0.00244
F11 0.01703 -0.04652 -0.00462
F12 0.00002 0.00005 0.00088
F13 0.00026 -0.00005 -0.00053
F14 -0.00447 -0.00207 0.00221
F15 0.00279 0.00152 0.00437
F16 -0.00036 0.00000 0.00114
F17 -0.00050 0.00059 0.00013
F18 0.00065 0.00595 -0.00020
F19 0.00599 -0.00636 0.00770
F20 -0.00042 0.00127 -0.00028
F21 0.00012 0.00022 -0.00033
F22 -0.00516 -0.00187 -0.00273
F23 0.00076 0.00568 -0.00033
F24 0.00027 -0.00009 0.00001
F25 0.00009 0.00036 -0.00066
F26 -0.00162 0.00875 -0.00008
F27 0.00222 0.00255 -0.00439
F28 -0.00041 0.00015 -0.00018
F29 0.00009 -0.00014 0.00008
F30 0.01402 -0.04099 -0.00669
F31 0.00279 0.00139 -0.00514
F32 -0.00003 -0.00029 -0.00110
F33 -0.00006 -0.00075 -0.00096
F34 -0.00114 0.00840 -0.00005
F35 0.00210 -0.01030 -0.00015
F36 0.00007 -0.00011 -0.00045
K1 0.00021 0.00167 0.00033
Zn1 0.00013 0.00024 -0.00083
Zn2 -0.02855 0.15180 -0.00693
Zn3 -0.00024 -0.00004 -0.00007
Zn4 0.00693 0.01051 -0.00101
Zn5 -0.00017 -0.00057 -0.00088
Zn6 -0.02456 -0.01893 0.00096
Zn7 0.00030 -0.00060 -0.00012
Zn8 0.01867 -0.01497 0.00197
Zn9 -0.00004 0.00013 0.00063
Zn10 -0.02437 -0.01858 0.00141
Zn11 -0.00020 0.00015 0.00122
Zn12 0.01974 -0.01603 0.00046
Ag1 0.00089 -0.00149 0.00324
Ag2 0.00042 -0.00104 0.00065
Ag3 -0.00015 -0.00182 -0.00033
Ag4 0.00011 -0.00164 -0.00030
Ag5 0.00099 -0.00219 0.00481
Ag6 0.00090 0.00301 0.00061
Au1 0.00100 -0.00112 -0.00239
Au2 -0.00305 0.00248 -0.00162
Au3 -0.00132 0.00058 0.00167
Tl1 -0.00077 0.00239 0.00129
Tl2 0.00073 -0.00142 -0.00886

Zn2 moved by -0.00059 -0.00371 0.01452; energy -178600.029374
F1 -0.00006 -0.00072 -0.00302
F2 -0.00232 0.00070 0.00495
F3 0.01036 -0.00791 0.08119
F4 0.00155 -0.00082 -0.00343
F5 -0.00011 -0.00004 -0.00274
F6 -0.00905 -0.00679 0.00866
F7 -0.00206 -0.00027 0.00462
F8 0.00075 -0.00118 -0.00266
F9 -0.00032 -0.00052 -0.00290
F10 0.00113 -0.00163 0.00524
F11 0.00048 -0.00529 0.00620
F12 0.00060 -0.00049 -0.00314
F13 -0.00069 0.00047 -0.00623
F14 0.00045 -0.00147 0.00445
F15 -0.00014 -0.00187 0.00399
F16 0.00091 -0.00084 -0.00354
F17 -0.00049 -0.00011 -0.00296
F18 0.00043 0.00199 0.00257
F19 0.01958 -0.01204 0.05704
F20 0.00127 -0.00098 -0.00361
F21 0.00027 0.00103 -0.00418
F22 -0.00289 0.00013 0.00435
F23 0.00048 0.00180 0.00270
F24 0.00023 0.00009 -0.00261
F25 0.00060 0.00073 -0.00439
F26 -0.00005 0.00190 0.00401
F27 0.00141 0.00345 0.00140
F28 0.00088 -0.00001 -0.00370
F29 0.00050 0.00064 -0.00319
F30 0.00118 -0.00659 0.00645
F31 0.00055 0.00310 0.00119
F32 0.00037 0.00086 -0.00523
F33 0.00046 -0.00037 -0.00658
F34 -0.00029 0.00201 0.00396
F35 -0.00881 -0.00602 0.00768
F36 0.00011 0.00004 -0.00375
K1 0.00348 0.00160 0.00260
Zn1 -0.00031 0.00080 0.00634
Zn2 0.00338 0.04939 -0.18637
Zn3 0.00026 0.00046 0.00701
Zn4 -0.00581 0.00671 -0.01105
Zn5 -0.00091 0.00001 0.00771
Zn6 -0.00264 -0.00853 -0.01313
Zn7 0.00100 0.00030 0.00684
Zn8 0.00207 -0.00270 -0.00728
Zn9 -0.00028 -0.00051 0.00800
Zn10 -0.00327 -0.00892 -0.01273
Zn11 -0.00043 -0.00183 0.00870
Zn12 0.00222 -0.00303 -0.00901
Ag1 0.00308 -0.00608 0.00398
Ag2 0.00038 -0.00015 0.00016
Ag3 0.00007 -0.00081 0.00043
Ag4 0.00022 -0.00029 0.00036
Ag5 0.00265 -0.00872 0.00653
Ag6 0.00740 0.00452 0.00530
Au1 -0.00009 0.00042 0.00017
Au2 -0.01580 0.00825 0.01710
Au3 -0.00132 -0.00011 0.00172
Tl1 -0.00806 -0.00110 0.00848
Tl2 -0.00454 0.00730 0.00534

Zn2 moved by 0.00059 0.00371 -0.01452; energy -178600.029361
F1 -0.00015 0.00027 0.00339
F2 0.00267 -0.00068 -0.00461
F3 -0.01300 0.00761 -0.09052
F4 -0.00121 0.00056 0.00343
F5 0.00013 0.00016 0.00264
F6 0.00904 0.00576 -0.00909
F7 0.00113 0.00066 -0.00398
F8 0.00002 0.00040 0.00275
F9 0.00028 0.00108 0.00384
F10 -0.00128 0.00121 -0.00504
F11 -0.00068 0.00537 -0.00717
F12 -0.00007 0.00019 0.00275
F13 0.00065 0.00031 0.00619
F14 -0.00087 0.00149 -0.00492
F15 0.00004 0.00176 -0.00431
F16 -0.00107 0.00075 0.00390
F17 -0.00050 0.00093 0.00275
F18 -0.00039 -0.00189 -0.00298
F19 -0.01853 0.01152 -0.05012
F20 -0.00055 0.00086 0.00344
F21 -0.00065 -0.00100 0.00459
F22 0.00288 -0.00068 -0.00459
F23 -0.00017 -0.00175 -0.00366
F24 0.00049 -0.00048 0.00269
F25 -0.00062 -0.00036 0.00429
F26 0.00004 -0.00146 -0.00371
F27 -0.00252 -0.00275 -0.00105
F28 -0.00073 0.00028 0.00399
F29 -0.00022 -0.00057 0.00340
F30 -0.00091 0.00670 -0.00639
F31 -0.00087 -0.00324 -0.00124
F32 0.00028 -0.00159 0.00455
F33 -0.00100 0.00063 0.00559
F34 0.00055 -0.00181 -0.00365
F35 0.00886 0.00580 -0.00745
F36 0.00013 0.00003 0.00347
K1 -0.00391 -0.00173 -0.00259
Zn1 -0.00023 -0.00048 -0.00689
Zn2 -0.00246 -0.04850 0.18909
Zn3 0.00013 -0.00094 -0.00644
Zn4 0.00559 -0.00582 0.01147
Zn5 0.00005 -0.00005 -0.00834
Zn6 0.00316 0.00912 0.01342
Zn7 -0.00003 -0.00105 -0.00676
Zn8 -0.00201 0.00307 0.00892
Zn9 -0.00022 0.00059 -0.00843
Zn10 0.00312 0.00845 0.01204
Zn11 0.00046 0.00138 -0.00768
Zn12 -0.00247 0.00237 0.00807
Ag1 -0.00309 0.00611 -0.00492
Ag2 0.00039 0.00156 0.00074
Ag3 -0.00005 0.00043 -0.00090
Ag4 0.00026 0.00022 -0.00032
Ag5 -0.00266 0.00796 -0.00646
Ag6 -0.00734 -0.00356 -0.00503
Au1 0.00035 -0.00035 -0.00028
Au2 0.01618 -0.00850 -0.01692
Au3 0.00142 0.00002 -0.00178
Tl1 0.00878 0.00120 -0.00807
Tl2 0.00341 -0.00758 -0.00511

Zn3 moved by 0.01500 -0.00001 0.00003; energy -178600.029738
F1 0.00888 0.01057 0.00867
F2 0.00006 0.00030 0.00048
F3 0.00012 -0.00060 -0.00015
F4 -0.00547 -0.00034 0.00105
F5 0.03446 -0.01370 0.00522
F6 0.00024 -0.00051 -0.00006
F7 0.00036 0.00018 -0.00044
F8 -0.00555 -0.00192 0.00079
F9 0.01209 0.00907 -0.00970
F10 0.00001 0.00006 0.00036
F11 0.00015 -0.00023 -0.00124
F12 0.02975 -0.01074 0.00347
F13 -0.00123 -0.00246 -0.00021
F14 -0.00090 -0.00017 -0.00003
F15 0.00147 -0.00023 0.00089
F16 -0.00141 0.00211 0.00375
F17 -0.01019 -0.00101 0.00021
F18 -0.00001 0.00014 -0.00032
F19 0.00016 -0.00040 -0.00005
F20 -0.00067 0.00235 -0.00322
F21 -0.00139 -0.00254 0.00016
F22 -0.00024 -0.00044 -0.00033
F23 0.00039 0.00008 -0.00040
F24 0.00386 0.00128 0.00000
F25 0.01438 0.01397 -0.01463
F26 -0.00035 0.00068 -0.00024
F27 -0.00071 0.00009 0.00024
F28 -0.00077 0.00145 -0.00322
F29 0.00405 0.00189 0.00013
F30 -0.00005 0.00006 -0.00025
F31 0.00072 -0.00041 0.00044
F32 -0.00007 0.00213 0.00337
F33 0.00960 0.00872 0.00723
F34 -0.00063 0.00033 0.00048
F35 -0.00001 -0.00021 -0.00009
F36 -0.01014 -0.00103 0.00004
K1 -0.00066 0.00018 0.00056
Zn1 0.04141 0.01070 -0.00204
Zn2 0.00001 0.00072 0.00027
Zn3 -0.14465 -0.02562 -0.00030
Zn4 0.00003 0.00028 0.00003
Zn5 0.00631 -0.01731 -0.00197
Zn6 -0.00048 0.00021 -0.00029
Zn7 0.00324 0.01655 0.00161
Zn8 0.00086 0.00028 0.00106
Zn9 0.00719 -0.01830 -0.00221
Zn10 -0.00020 -0.00007 0.00006
Zn11 0.00207 0.01715 0.00267
Zn12 -0.00010 -0.00070 -0.00060
Ag1 0.00234 0.00128 -0.00244
Ag2 -0.00047 0.00064 -0.00019
Ag3 0.00193 0.00100 -0.00152
Ag4 -0.00078 -0.00240 -0.00518
Ag5 -0.00060 -0.00033 0.00065
Ag6 -0.00055 -0.00100 -0.00432
Au1 0.00237 -0.00052 0.00160
Au2 0.00144 -0.00058 -0.00074
Au3 -0.00185 0.00016 0.00120
Tl1 0.00253 0.00065 0.00087
Tl2 -0.00232 -0.00151 0.00880

Zn3 moved by -0.01500 0.00001 -0.00003; energy -178600.029729
F1 -0.00880 -0.01105 -0.00829
F2 0.00027 -0.00028 -0.00006
F3 -0.00113 -0.00009 0.00019
F4 0.00578 0.00008 -0.00095
F5 -0.03899 0.01631 -0.00583
F6 -0.00017 -0.00054 -0.00014
F7 -0.00129 0.00020 0.00099
F8 0.00633 0.00114 -0.00080
F9 -0.01203 -0.00895 0.01107
F10 -0.00017 -0.00049 -0.00025
F11 -0.00030 0.00009 0.00033
F12 -0.02547 0.00850 -0.00329
F13 0.00119 0.00323 0.00020
F14 0.00047 0.00020 -0.00039
F15 -0.00155 0.00013 -0.00113
F16 0.00129 -0.00220 -0.00335
F17 0.00917 0.00194 -0.00041
F18 0.00005 -0.00004 -0.00010
F19 -0.00043 0.00056 0.00033
F20 0.00139 -0.00245 0.00301
F21 0.00101 0.00258 0.00026
F22 0.00027 -0.00010 -0.00001
F23 -0.00008 -0.00002 -0.00056
F24 -0.00307 -0.00169 0.00008
F25 -0.01430 -0.01284 0.01376
F26 0.00034 -0.00023 0.00060
F27 -0.00039 0.00064 0.00017
F28 0.00091 -0.00120 0.00354
F29 -0.00383 -0.00180 0.00008
F30 0.00028 0.00028 0.00023
F31 -0.00105 0.00024 -0.00056
F32 0.00073 -0.00287 -0.00409
F33 -0.01031 -0.00827 -0.00806
F34 0.00091 -0.00014 -0.00023
F35 0.00002 0.00003 0.00010
F36 0.01040 0.00100 -0.00033
K1 0.00018 -0.00031 -0.00053
Zn1 -0.04195 -0.01038 0.00149
Zn2 0.00042 -0.00005 -0.00007
Zn3 0.14563 0.02408 0.00092
Zn4 -0.00025 0.00062 0.00040
Zn5 -0.00716 0.01705 0.00132
Zn6 0.00091 0.00018 0.00066
Zn7 -0.00209 -0.01726 -0.00156
Zn8 -0.00070 0.00002 0.00062
Zn9 -0.00771 0.01858 0.00180
Zn10 0.00014 -0.00021 -0.00082
Zn11 -0.00218 -0.01763 -0.00164
Zn12 -0.00027 0.00009 -0.00036
Ag1 -0.00243 -0.00118 0.00149
Ag2 0.00123 0.00076 0.00106
Ag3 -0.00188 -0.00141 0.00102
Ag4 0.00118 0.00233 0.00528
Ag5 0.00064 -0.00053 -0.00054
Ag6 0.00073 0.00200 0.00460
Au1 -0.00208 0.00058 -0.00168
Au2 -0.00089 0.00023 0.00063
Au3 0.00198 -0.00025 -0.00123
Tl1 -0.00194 -0.00054 -0.00041
Tl2 0.00108 0.00130 -0.00855

Zn3 moved by -0.00599 0.01375 0.00005; energy -178600.029536
F1 0.00537 0.03399 0.02563
F2 0.00013 -0.00045 -0.00078
F3 -0.00147 0.00096 -0.00154
F4 0.00187 0.00245 0.00002
F5 -0.03011 0.02057 -0.00459
F6 -0.00001 -0.00048 0.00006
F7 -0.00114 0.00055 -0.00078
F8 0.00378 0.00350 -0.00058
F9 0.00436 0.02109 -0.01236
F10 0.00015 -0.00059 -0.00102
F11 -0.00028 0.00029 0.00064
F12 -0.01836 0.01516 -0.00263
F13 -0.00244 -0.00591 -0.00035
F14 0.00042 0.00090 0.00018
F15 -0.00041 0.00048 0.00138
F16 0.00338 -0.00295 -0.00413
F17 -0.00027 0.00104 -0.00069
F18 0.00001 0.00035 0.00012
F19 -0.00038 -0.00030 0.00032
F20 0.00131 -0.00299 0.00337
F21 -0.00282 -0.00605 0.00000
F22 0.00045 -0.00079 0.00039
F23 0.00018 -0.00001 -0.00038
F24 0.00299 -0.00915 0.00039
F25 0.00675 0.02026 -0.01184
F26 0.00008 -0.00044 0.00071
F27 -0.00060 -0.00068 0.00038
F28 0.00077 -0.00183 0.00285
F29 0.00208 -0.00876 0.00049
F30 0.00006 -0.00012 -0.00019
F31 -0.00029 0.00037 0.00113
F32 0.00210 -0.00370 -0.00381
F33 0.00308 0.02535 0.01789
F34 -0.00004 0.00063 0.00050
F35 -0.00004 -0.00035 -0.00050
F36 0.00130 0.00037 -0.00118
K1 -0.00034 0.00293 0.00261
Zn1 -0.02585 -0.01787 0.00257
Zn2 0.00050 0.00008 0.00071
Zn3 0.03577 -0.17097 -0.00922
Zn4 -0.00028 0.00067 0.00069
Zn5 -0.01020 0.01891 0.00039
Zn6 0.00049 -0.00016 -0.00154
Zn7 0.01589 0.02449 -0.00171
Zn8 -0.00025 -0.00010 -0.00013
Zn9 -0.01050 0.02014 0.00102
Zn10 0.00021 0.00011 0.00019
Zn11 0.01446 0.02377 -0.00127
Zn12 -0.00043 0.00005 -0.00006
Ag1 0.00134 0.00073 -0.00311
Ag2 -0.00016 0.00294 -0.00073
Ag3 0.00128 0.00039 -0.00227
Ag4 -0.00153 -0.00506 0.00383
Ag5 -0.00014 0.00271 0.00218
Ag6 -0.00137 -0.00332 0.00384
Au1 0.00166 -0.00123 0.00045
Au2 -0.00166 0.00105 0.00144
Au3 -0.00050 0.00058 -0.00340
Tl1 0.00137 0.00040 0.00285
Tl2 -0.00170 -0.00397 -0.00846

Zn3 moved by 0.00599 -0.01375 -0.00005; energy -178600.029545
F1 -0.00655 -0.03602 -0.02727
F2 0.00020 0.00047 0.00120
F3 0.00046 -0.00164 0.00156
F4 -0.00153 -0.00272 0.00001
F5 0.02685 -0.01943 0.00415
F6 0.00007 -0.00057 -0.00025
F7 0.00022 -0.00018 0.00133
F8 -0.00302 -0.00428 0.00067
F9 -0.00510 -0.02115 0.01429
F10 -0.00030 0.00015 0.00114
F11 0.00014 -0.00042 -0.00155
F12 0.02145 -0.01623 0.00261
F13 0.00241 0.00670 0.00035
F14 -0.00085 -0.00086 -0.00059
F15 0.00033 -0.00058 -0.00161
F16 -0.00354 0.00286 0.00454
F17 -0.00076 -0.00022 0.00048
F18 0.00002 -0.00025 -0.00053
F19 0.00012 0.00046 -0.00005
F20 -0.00060 0.00287 -0.00358
F21 0.00244 0.00608 0.00040
F22 -0.00042 0.00026 -0.00072
F23 0.00013 0.00006 -0.00058
F24 -0.00224 0.00883 -0.00031
F25 -0.00608 -0.01956 0.01101
F26 -0.00010 0.00089 -0.00035
F27 -0.00050 0.00141 0.00004
F28 -0.00062 0.00211 -0.00253
F29 -0.00183 0.00877 -0.00027
F30 0.00017 0.00045 0.00017
F31 -0.00004 -0.00054 -0.00125
F32 -0.00142 0.00298 0.00308
F33 -0.00283 -0.02399 -0.01740
F34 0.00031 -0.00044 -0.00026
F35 0.00004 0.00017 0.00051
F36 -0.00103 -0.00029 0.00090
K1 -0.00015 -0.00308 -0.00261
Zn1 0.02532 0.01819 -0.00313
Zn2 -0.00008 0.00059 -0.00051
Zn3 -0.03439 0.17101 0.00999
Zn4 0.00006 0.00022 -0.00026
Zn5 0.00950 -0.01904 -0.00102
Zn6 -0.00006 0.00055 0.00190
Zn7 -0.01513 -0.02534 0.00178
Zn8 0.00040 0.00040 0.00181
Zn9 0.00984 -0.01999 -0.00144
Zn10 -0.00028 -0.00038 -0.00094
Zn11 -0.01421 -0.02415 0.00225
Zn12 0.00007 -0.00065 -0.00090
Ag1 -0.00142 -0.00065 0.00217
Ag2 0.00092 -0.00154 0.00162
Ag3 -0.00124 -0.00077 0.00176
Ag4 0.00197 0.00503 -0.00371
Ag5 0.00018 -0.00356 -0.00204
Ag6 0.00151 0.00429 -0.00357
Au1 -0.00139 0.00130 -0.00050
Au2 0.00222 -0.00140 -0.00156
Au3 0.00062 -0.00068 0.00336
Tl1 -0.00077 -0.00032 -0.00241
Tl2 0.00051 0.00379 0.00867

Zn3 moved by -0.00059 -0.00371 0.01452; energy -178600.029799
F1 0.00266 0.01565 0.03066
F2 0.00014 -0.00042 -0.00311
F3 -0.00145 -0.00135 -0.00377
F4 0.00209 -0.00117 0.00290
F5 0.00517 -0.00435 0.00667
F6 0.00023 -0.00040 -0.00282
F7 -0.00092 -0.00038 -0.00351
F8 0.00208 -0.00200 0.00343
F9 -0.01277 -0.02333 0.03750
F10 0.00017 -0.00110 -0.00347
F11 0.00012 0.00000 -0.00426
F12 0.00494 -0.00446 0.00711
F13 0.00057 0.00293 0.00313
F14 -0.00044 -0.00030 -0.00428
F15 -0.00005 0.00070 -0.00505
F16 0.00089 -0.00118 0.00359
F17 -0.00013 0.00060 0.00428
F18 0.00010 0.00026 -0.00293
F19 0.00030 0.00023 -0.00283
F20 -0.00017 0.00117 0.00219
F21 0.00047 0.00216 0.00313
F22 -0.00015 0.00010 -0.00395
F23 0.00025 0.00024 -0.00346
F24 -0.00052 0.00191 0.00445
F25 -0.01525 -0.02166 0.03442
F26 -0.00026 0.00124 -0.00381
F27 -0.00046 0.00079 -0.00282
F28 -0.00057 0.00104 0.00263
F29 -0.00089 0.00231 0.00396
F30 0.00008 -0.00024 -0.00244
F31 -0.00042 0.00051 -0.00462
F32 0.00116 -0.00102 0.00324
F33 0.00257 0.01083 0.02530
F34 0.00086 0.00018 -0.00467
F35 -0.00007 -0.00039 -0.00237
F36 0.00048 0.00007 0.00458
K1 -0.00037 0.00139 0.00145
Zn1 0.00218 0.00553 -0.01177
Zn2 0.00029 0.00076 0.00675
Zn3 0.01144 0.04004 -0.13055
Zn4 -0.00023 0.00083 0.00640
Zn5 0.00104 -0.00389 -0.00887
Zn6 0.00001 -0.00037 0.00877
Zn7 -0.00220 -0.00974 -0.02510
Zn8 0.00033 -0.00065 0.00791
Zn9 0.00097 -0.00373 -0.00858
Zn10 -0.00002 -0.00003 0.00648
Zn11 -0.00211 -0.01016 -0.02385
Zn12 -0.00027 0.00001 0.00605
Ag1 -0.00334 -0.00228 0.00399
Ag2 0.00116 -0.00124 0.00263
Ag3 -0.00245 -0.00200 0.00246
Ag4 -0.00462 0.00398 0.01093
Ag5 -0.00034 0.00076 0.00149
Ag6 -0.00357 0.00372 0.00660
Au1 0.00095 -0.00009 0.00231
Au2 -0.00007 -0.00006 0.00046
Au3 0.00243 -0.00130 0.00272
Tl1 0.00150 0.00139 0.00112
Tl2 0.00654 -0.00203 0.01118

Zn3 moved by 0.00059 0.00371 -0.01452; energy -178600.029790
F1 -0.00324 -0.01732 -0.03061
F2 0.00019 0.00044 0.00354
F3 0.00043 0.00065 0.00380
F4 -0.00178 0.00091 -0.00297
F5 -0.00499 0.00436 -0.00659
F6 -0.00017 -0.00066 0.00262
F7 0.00002 0.00076 0.00406
F8 -0.00129 0.00120 -0.00322
F9 0.01109 0.02084 -0.03413
F10 -0.00033 0.00067 0.00359
F11 -0.00027 -0.00014 0.00335
F12 -0.00440 0.00418 -0.00765
F13 -0.00061 -0.00218 -0.00316
F14 0.00001 0.00032 0.00387
F15 -0.00004 -0.00079 0.00480
F16 -0.00100 0.00108 -0.00329
F17 -0.00083 0.00020 -0.00448
F18 -0.00006 -0.00015 0.00251
F19 -0.00056 -0.00008 0.00310
F20 0.00089 -0.00129 -0.00230
F21 -0.00084 -0.00211 -0.00270
F22 0.00018 -0.00064 0.00361
F23 0.00006 -0.00018 0.00251
F24 0.00124 -0.00231 -0.00435
F25 0.01729 0.02500 -0.03688
F26 0.00024 -0.00077 0.00417
F27 -0.00064 -0.00005 0.00324
F28 0.00073 -0.00077 -0.00240
F29 0.00118 -0.00223 -0.00376
F30 0.00015 0.00058 0.00242
F31 0.00010 -0.00069 0.00451
F32 -0.00051 0.00031 -0.00386
F33 -0.00274 -0.00951 -0.02593
F34 -0.00060 0.00001 0.00492
F35 0.00008 0.00021 0.00238
F36 -0.00027 0.00003 -0.00486
K1 -0.00011 -0.00154 -0.00141
Zn1 -0.00271 -0.00520 0.01120
Zn2 0.00014 -0.00008 -0.00655
Zn3 -0.01174 -0.04013 0.13100
Zn4 0.00000 0.00007 -0.00598
Zn5 -0.00193 0.00397 0.00823
Zn6 0.00042 0.00076 -0.00841
Zn7 0.00320 0.00904 0.02501
Zn8 -0.00016 0.00095 -0.00623
Zn9 -0.00143 0.00368 0.00816
Zn10 -0.00005 -0.00025 -0.00724
Zn11 0.00213 0.00965 0.02499
Zn12 -0.00009 -0.00062 -0.00702
Ag1 0.00331 0.00239 -0.00494
Ag2 -0.00038 0.00262 -0.00178
Ag3 0.00246 0.00160 -0.00298
Ag4 0.00516 -0.00413 -0.01095
Ag5 0.00037 -0.00160 -0.00140
Ag6 0.00365 -0.00267 -0.00629
Au1 -0.00070 0.00018 -0.00234
Au2 0.00060 -0.00027 -0.00053
Au3 -0.00236 0.00122 -0.00275
Tl1 -0.00088 -0.00130 -0.00073
Tl2 -0.00757 0.00180 -0.01091

Zn4 moved by 0.01500 -0.00001 0.00003; energy -178600.029695
F1 -0.00001 0.00013 0.00047
F2 0.01230 0.00868 -0.00958
F3 -0.00651 -0.00189 0.00078
F4 0.00039 -0.00058 -0.00028
F5 0.00020 0.00008 -0.00002
F6 0.04118 -0.01738 0.00647
F7 -0.00123 0.00261 0.00405
F8 0.00100 -0.00062 -0.00021
F9 -0.00014 0.00054 0.00069
F10 0.00868 0.00724 0.00623
F11 -0.01046 -0.00103 -0.00028
F12 0.00027 -0.00030 -0.00033
F13 -0.00063 0.00068 0.00006
F14 0.01020 0.00893 0.00789
F15 -0.00042 0.00241 0.00349
F16 0.00051 -0.00011 -0.00067
F17 -0.00066 0.00031 -0.00036
F18 0.00419 0.00172 -0.00020
F19 -0.00578 -0.00019 0.00122
F20 0.00013 -0.00035 -0.00005
F21 -0.00056 0.00051 -0.00033
F22 0.01452 0.00978 -0.01393
F23 0.00356 0.00148 -0.00070
F24 0.00059 -0.00014 0.00012
F25 -0.00021 0.00008 -0.00014
F26 -0.00120 -0.00234 0.00010
F27 -0.00145 0.00271 -0.00305
F28 0.00088 -0.00009 0.00065
F29 0.00011 0.00015 -0.00002
F30 -0.00978 -0.00115 0.00031
F31 -0.00102 0.00142 -0.00324
F32 0.00170 -0.00048 0.00065
F33 -0.00096 -0.00006 -0.00036
F34 -0.00126 -0.00292 0.00019
F35 0.02734 -0.00968 0.00219
F36 0.00035 -0.00011 -0.00097
K1 -0.00126 -0.00178 -0.00583
Zn1 -0.00046 0.00055 -0.00002
Zn2 0.04233 0.01103 -0.00138
Zn3 0.00033 -0.00036 0.00015
Zn4 -0.15030 -0.01836 0.00151
Zn5 -0.00059 0.00003 0.00019
Zn6 0.00761 -0.01845 -0.00198
Zn7 0.00054 -0.00073 0.00005
Zn8 0.00267 0.01839 0.00333
Zn9 -0.00091 0.00002 -0.00068
Zn10 0.00665 -0.01775 -0.00171
Zn11 0.00073 -0.00017 0.00081
Zn12 0.00262 0.01637 0.00115
Ag1 0.00227 0.00138 -0.00235
Ag2 -0.00080 0.00127 -0.00048
Ag3 -0.00064 -0.00013 0.00037
Ag4 -0.00019 0.00068 0.00089
Ag5 0.00178 0.00073 -0.00105
Ag6 -0.00071 -0.00109 -0.00433
Au1 0.00125 -0.00025 -0.00073
Au2 0.00232 -0.00081 0.00146
Au3 -0.00179 0.00022 0.00096
Tl1 -0.00090 -0.00130 0.00804
Tl2 0.00169 0.00051 0.00079

Zn4 moved by -0.01500 0.00001 -0.00003; energy -178600.029701
F1 -0.00020 -0.00058 -0.00009
F2 -0.01205 -0.00820 0.00957
F3 0.00549 0.00119 -0.00064
F4 -0.00004 0.00032 0.00028
F5 -0.00018 0.00004 -0.00008
F6 -0.03639 0.01376 -0.00610
F7 0.00031 -0.00226 -0.00353
F8 -0.00024 -0.00017 0.00031
F9 0.00010 0.00002 0.00025
F10 -0.00905 -0.00756 -0.00608
F11 0.01029 0.00099 -0.00061
F12 0.00026 -0.00001 -0.00005
F13 0.00059 0.00009 -0.00007
F14 -0.01044 -0.00909 -0.00845
F15 0.00033 -0.00250 -0.00370
F16 -0.00062 0.00000 0.00103
F17 -0.00033 0.00052 0.00016
F18 -0.00410 -0.00165 -0.00021
F19 0.00556 0.00035 -0.00104
F20 0.00059 0.00023 -0.00012
F21 0.00018 -0.00048 0.00075
F22 -0.01460 -0.01107 0.01433
F23 -0.00331 -0.00140 -0.00026
F24 0.00014 -0.00024 -0.00005
F25 0.00020 0.00029 0.00005
F26 0.00119 0.00279 0.00026
F27 0.00036 -0.00200 0.00350
F28 -0.00072 0.00036 -0.00036
F29 0.00016 -0.00008 0.00023
F30 0.01004 0.00139 -0.00034
F31 0.00069 -0.00158 0.00310
F32 -0.00106 -0.00024 -0.00134
F33 0.00042 0.00031 -0.00061
F34 0.00154 0.00312 0.00005
F35 -0.03126 0.01156 -0.00262
F36 -0.00011 0.00018 0.00069
K1 0.00086 0.00163 0.00584
Zn1 -0.00007 -0.00023 -0.00054
Zn2 -0.04191 -0.01037 0.00158
Zn3 0.00006 -0.00011 0.00041
Zn4 0.14945 0.02019 -0.00137
Zn5 -0.00027 -0.00007 -0.00083
Zn6 -0.00716 0.01864 0.00232
Zn7 0.00044 -0.00004 0.00001
Zn8 -0.00235 -0.01805 -0.00166
Zn9 0.00041 0.00006 0.00025
Zn10 -0.00674 0.01770 0.00096
Zn11 -0.00069 -0.00027 0.00019
Zn12 -0.00316 -0.01702 -0.00209
Ag1 -0.00229 -0.00129 0.00138
Ag2 0.00159 0.00010 0.00136
Ag3 0.00064 -0.00024 -0.00086
Ag4 0.00068 -0.00078 -0.00085
Ag5 -0.00179 -0.00156 0.00117
Ag6 0.00076 0.00209 0.00463
Au1 -0.00101 0.00034 0.00067
Au2 -0.00183 0.00049 -0.00154
Au3 0.00187 -0.00029 -0.00100
Tl1 0.00161 0.00138 -0.00765
Tl2 -0.00280 -0.00075 -0.00061

Zn4 moved by -0.00599 0.01375 0.00005; energy -178600.029560
F1 0.00018 -0.00040 -0.00077
F2 0.00515 0.02025 -0.01232
F3 0.00291 0.00351 -0.00064
F4 -0.00029 -0.00049 0.00017
F5 -0.00004 0.00010 0.00011
F6 -0.02819 0.01936 -0.00486
F7 0.00296 -0.00308 -0.00402
F8 -0.00064 0.00086 -0.00159
F9 -0.00007 -0.00018 -0.00053
F10 0.00229 0.02635 0.02093
F11 0.00083 0.00023 -0.00151
F12 0.00025 -0.00043 -0.00075
F13 0.00002 0.00101 0.00013
F14 0.00302 0.02502 0.01751
F15 0.00185 -0.00352 -0.00355
F16 -0.00070 0.00045 -0.00090
F17 -0.00058 0.00010 -0.00030
F18 0.00209 -0.00888 0.00011
F19 0.00154 0.00288 0.00036
F20 0.00024 -0.00112 0.00017
F21 -0.00011 -0.00065 0.00073
F22 0.00524 0.01836 -0.01184
F23 0.00260 -0.00877 0.00016
F24 0.00040 -0.00018 0.00013
F25 0.00044 -0.00025 0.00053
F26 -0.00265 -0.00583 -0.00002
F27 0.00052 -0.00248 0.00366
F28 -0.00001 0.00053 0.00153
F29 0.00016 0.00037 0.00043
F30 0.00067 0.00074 -0.00065
F31 0.00084 -0.00246 0.00266
F32 -0.00005 0.00027 0.00114
F33 0.00038 0.00100 -0.00008
F34 -0.00247 -0.00650 -0.00005
F35 -0.02289 0.01719 -0.00200
F36 -0.00013 0.00039 0.00096
K1 -0.00147 -0.00392 0.00481
Zn1 0.00005 -0.00006 0.00039
Zn2 -0.02578 -0.01800 0.00261
Zn3 -0.00002 -0.00003 0.00076
Zn4 0.04163 -0.16578 -0.00741
Zn5 -0.00021 0.00021 0.00024
Zn6 -0.01007 0.02032 0.00161
Zn7 0.00029 0.00006 0.00045
Zn8 0.01478 0.02487 -0.00017
Zn9 0.00000 -0.00038 -0.00199
Zn10 -0.00992 0.01952 0.00008
Zn11 -0.00029 -0.00053 -0.00043
Zn12 0.01539 0.02430 -0.00210
Ag1 0.00149 0.00132 -0.00298
Ag2 -0.00036 0.00378 -0.00189
Ag3 -0.00014 0.00283 0.00167
Ag4 0.00004 0.00395 0.00312
Ag5 0.00107 0.00003 -0.00184
Ag6 -0.00153 -0.00343 0.00402
Au1 -0.00178 0.00109 0.00140
Au2 0.00193 -0.00140 0.00029
Au3 -0.00079 0.00069 -0.00321
Tl1 -0.00046 -0.00363 -0.00713
Tl2 0.00039 0.00042 0.00267

Zn4 moved by 0.00599 -0.01375 -0.00005; energy -178600.029547
F1 -0.00039 -0.00005 0.00114
F2 -0.00413 -0.01960 0.01178
F3 -0.00392 -0.00420 0.00068
F4 0.00064 0.00023 -0.00017
F5 0.00007 0.00002 -0.00021
F6 0.03165 -0.02145 0.00504
F7 -0.00384 0.00343 0.00451
F8 0.00140 -0.00164 0.00169
F9 0.00003 0.00075 0.00148
F10 -0.00164 -0.02534 -0.01909
F11 -0.00101 -0.00038 0.00060
F12 0.00028 0.00013 0.00037
F13 -0.00005 -0.00023 -0.00014
F14 -0.00425 -0.02605 -0.01940
F15 -0.00196 0.00342 0.00335
F16 0.00057 -0.00055 0.00127
F17 -0.00041 0.00073 0.00010
F18 -0.00203 0.00904 -0.00053
F19 -0.00180 -0.00272 -0.00010
F20 0.00049 0.00100 -0.00033
F21 -0.00027 0.00069 -0.00031
F22 -0.00592 -0.01931 0.01225
F23 -0.00232 0.00876 -0.00110
F24 0.00032 -0.00020 -0.00005
F25 -0.00046 0.00062 -0.00063
F26 0.00263 0.00628 0.00039
F27 -0.00160 0.00321 -0.00320
F28 0.00017 -0.00026 -0.00124
F29 0.00011 -0.00030 -0.00022
F30 -0.00041 -0.00039 0.00063
F31 -0.00118 0.00229 -0.00280
F32 0.00070 -0.00099 -0.00183
F33 -0.00092 -0.00074 -0.00090
F34 0.00275 0.00668 0.00027
F35 0.02016 -0.01653 0.00172
F36 0.00036 -0.00032 -0.00124
K1 0.00103 0.00373 -0.00482
Zn1 -0.00058 0.00039 -0.00095
Zn2 0.02620 0.01866 -0.00241
Zn3 0.00041 -0.00044 -0.00019
Zn4 -0.04254 0.16627 0.00775
Zn5 -0.00065 -0.00025 -0.00089
Zn6 0.01066 -0.02001 -0.00125
Zn7 0.00068 -0.00084 -0.00039
Zn8 -0.01483 -0.02462 0.00187
Zn9 -0.00050 0.00046 0.00157
Zn10 0.00970 -0.01970 -0.00085
Zn11 0.00034 0.00009 0.00143
Zn12 -0.01555 -0.02482 0.00114
Ag1 -0.00151 -0.00121 0.00200
Ag2 0.00115 -0.00240 0.00274
Ag3 0.00015 -0.00320 -0.00218
Ag4 0.00045 -0.00403 -0.00305
Ag5 -0.00107 -0.00088 0.00197
Ag6 0.00162 0.00447 -0.00371
Au1 0.00201 -0.00100 -0.00145
Au2 -0.00141 0.00106 -0.00040
Au3 0.00088 -0.00076 0.00317
Tl1 0.00113 0.00367 0.00756
Tl2 -0.00151 -0.00063 -0.00246

Zn4 moved by -0.00059 -0.00371 0.01452; energy -178600.029837
F1 0.00027 -0.00081 -0.00338
F2 -0.01066 -0.01884 0.03270
F3 0.00127 -0.00188 0.00363
F4 0.00050 -0.00010 -0.00302
F5 0.00022 0.00015 -0.00275
F6 0.00524 -0.00488 0.00655
F7 0.00031 -0.00024 0.00330
F8 -0.00056 -0.00143 -0.00369
F9 -0.00004 -0.00027 -0.00274
F10 0.00027 0.00870 0.02599
F11 0.00055 0.00001 0.00430
F12 0.00019 -0.00042 -0.00264
F13 0.00039 0.00048 -0.00431
F14 0.00280 0.01043 0.02700
F15 0.00077 -0.00073 0.00346
F16 -0.00001 -0.00045 -0.00341
F17 -0.00055 0.00011 -0.00249
F18 -0.00131 0.00254 0.00371
F19 0.00142 -0.00107 0.00235
F20 0.00057 0.00043 -0.00309
F21 -0.00036 0.00118 -0.00362
F22 -0.01536 -0.01978 0.03713
F23 -0.00093 0.00236 0.00422
F24 0.00038 0.00004 -0.00251
F25 -0.00016 0.00036 -0.00386
F26 0.00080 0.00244 0.00320
F27 -0.00112 0.00148 0.00265
F28 0.00016 0.00034 -0.00439
F29 0.00021 0.00019 -0.00255
F30 0.00023 0.00033 0.00417
F31 -0.00082 0.00070 0.00234
F32 0.00037 0.00025 -0.00517
F33 -0.00053 -0.00021 -0.00457
F34 0.00064 0.00260 0.00315
F35 0.00448 -0.00448 0.00753
F36 0.00033 0.00005 -0.00392
K1 -0.00490 0.00362 0.01080
Zn1 -0.00016 0.00060 0.00637
Zn2 0.00240 0.00563 -0.01108
Zn3 0.00004 0.00012 0.00646
Zn4 0.01260 0.04130 -0.12463
Zn5 -0.00040 -0.00004 0.00631
Zn6 0.00154 -0.00376 -0.00831
Zn7 0.00031 -0.00026 0.00614
Zn8 -0.00224 -0.01007 -0.02469
Zn9 -0.00044 -0.00045 0.00814
Zn10 0.00149 -0.00372 -0.00864
Zn11 0.00033 -0.00081 0.00737
Zn12 -0.00257 -0.00883 -0.02524
Ag1 -0.00315 -0.00227 0.00380
Ag2 0.00154 -0.00246 0.00239
Ag3 -0.00040 0.00096 0.00110
Ag4 -0.00018 0.00160 0.00222
Ag5 -0.00220 -0.00207 0.00257
Ag6 -0.00377 0.00376 0.00675
Au1 -0.00012 0.00004 0.00043
Au2 0.00095 -0.00025 0.00236
Au3 0.00235 -0.00127 0.00284
Tl1 0.00648 -0.00199 0.01002
Tl2 0.00053 0.00102 0.00120

Zn4 moved by 0.00059 0.00371 -0.01452; energy -178600.029833
F1 -0.00048 0.00035 0.00375
F2 0.01257 0.02179 -0.03456
F3 -0.00231 0.00121 -0.00371
F4 -0.00016 -0.00016 0.00303
F5 -0.00020 -0.00003 0.00265
F6 -0.00533 0.00394 -0.00694
F7 -0.00123 0.00063 -0.00269
F8 0.00134 0.00066 0.00380
F9 -0.00001 0.00084 0.00368
F10 -0.00016 -0.00818 -0.02559
F11 -0.00066 -0.00018 -0.00521
F12 0.00034 0.00011 0.00225
F13 -0.00041 0.00030 0.00430
F14 -0.00363 -0.01153 -0.02781
F15 -0.00086 0.00062 -0.00376
F16 -0.00012 0.00034 0.00377
F17 -0.00044 0.00072 0.00229
F18 0.00133 -0.00245 -0.00411
F19 -0.00166 0.00122 -0.00201
F20 0.00015 -0.00056 0.00291
F21 -0.00001 -0.00116 0.00404
F22 0.01347 0.01647 -0.03522
F23 0.00125 -0.00230 -0.00520
F24 0.00034 -0.00043 0.00258
F25 0.00013 0.00002 0.00377
F26 -0.00083 -0.00201 -0.00286
F27 0.00003 -0.00075 -0.00229
F28 -0.00001 -0.00006 0.00467
F29 0.00006 -0.00012 0.00277
F30 -0.00004 0.00005 -0.00420
F31 0.00048 -0.00087 -0.00240
F32 0.00029 -0.00099 0.00450
F33 -0.00001 0.00047 0.00359
F34 -0.00036 -0.00238 -0.00289
F35 -0.00441 0.00424 -0.00737
F36 -0.00009 0.00003 0.00365
K1 0.00434 -0.00370 -0.01066
Zn1 -0.00038 -0.00029 -0.00693
Zn2 -0.00198 -0.00496 0.01129
Zn3 0.00035 -0.00060 -0.00591
Zn4 -0.01214 -0.04048 0.12525
Zn5 -0.00046 0.00000 -0.00695
Zn6 -0.00115 0.00428 0.00867
Zn7 0.00065 -0.00050 -0.00607
Zn8 0.00242 0.01043 0.02623
Zn9 -0.00006 0.00053 -0.00857
Zn10 -0.00153 0.00332 0.00789
Zn11 -0.00029 0.00037 -0.00637
Zn12 0.00219 0.00816 0.02442
Ag1 0.00308 0.00235 -0.00478
Ag2 -0.00078 0.00388 -0.00151
Ag3 0.00042 -0.00135 -0.00157
Ag4 0.00066 -0.00169 -0.00218
Ag5 0.00224 0.00124 -0.00243
Ag6 0.00393 -0.00281 -0.00649
Au1 0.00038 0.00003 -0.00053
Au2 -0.00041 -0.00010 -0.00249
Au3 -0.00221 0.00118 -0.00289
Tl1 -0.00595 0.00209 -0.00963
Tl2 -0.00167 -0.00124 -0.00096

Zn5 moved by 0.01500 -0.00001 0.00003; energy -178600.029799
F1 -0.00667 0.00275 -0.00122
F2 0.00028 -0.00011 0.00042
F3 -0.00065 -0.00008 0.00019
F4 0.00152 -0.00165 0.00219
F5 -0.00204 -0.00193 -0.00010
F6 0.00009 -0.00045 0.00008
F7 -0.00092 0.00035 0.00020
F8 0.00119 -0.00329 -0.00319
F9 -0.00620 0.00206 0.00140
F10 0.00034 -0.00035 -0.00020
F11 -0.00017 0.00000 -0.00009
F12 0.01279 -0.00944 -0.00111
F13 -0.00585 0.00118 0.00055
F14 0.00006 -0.00015 -0.00041
F15 -0.00075 0.00009 -0.00015
F16 0.00804 -0.00216 0.00504
F17 0.04257 0.01543 -0.00619
F18 -0.00006 0.00000 -0.00018
F19 -0.00065 0.00023 0.00096
F20 0.00694 -0.00037 0.00292
F21 -0.00699 0.00237 -0.00121
F22 0.00005 -0.00048 -0.00046
F23 0.00004 0.00007 -0.00036
F24 0.04262 0.01387 -0.00186
F25 -0.00025 0.00232 -0.00018
F26 0.00039 0.00012 0.00006
F27 -0.00122 0.00057 -0.00008
F28 0.00168 -0.00256 -0.00323
F29 0.01283 -0.00991 -0.00199
F30 0.00011 0.00014 0.00015
F31 -0.00037 0.00012 0.00014
F32 0.00243 -0.00292 0.00275
F33 -0.00072 0.00229 -0.00067
F34 0.00036 0.00008 0.00014
F35 -0.00012 -0.00005 0.00002
F36 -0.00177 -0.00215 0.00000
K1 0.00166 0.00026 0.00369
Zn1 -0.01003 0.02332 0.00163
Zn2 0.00044 0.00015 -0.00042
Zn3 0.00699 -0.00799 0.00008
Zn4 -0.00027 0.00062 0.00030
Zn5 -0.13600 -0.02718 0.00070
Zn6 0.00049 0.00011 0.00005
Zn7 0.04333 -0.01057 0.00145
Zn8 -0.00019 0.00038 0.00091
Zn9 -0.01071 0.02333 0.00143
Zn10 0.00030 -0.00024 -0.00031
Zn11 0.00745 -0.00802 0.00022
Zn12 -0.00058 -0.00034 -0.00059
Ag1 0.00028 0.00020 -0.00040
Ag2 0.00082 0.00065 -0.00352
Ag3 0.00177 0.00019 0.00384
Ag4 -0.00021 -0.00123 0.00148
Ag5 -0.00081 -0.00162 0.00142
Ag6 0.00064 0.00105 0.00021
Au1 0.00106 0.00025 -0.00127
Au2 -0.00313 0.00114 -0.00262
Au3 -0.00137 0.00027 0.00049
Tl1 0.00107 0.00045 -0.00011
Tl2 -0.00191 -0.00121 -0.00300

Zn5 moved by -0.01500 0.00001 -0.00003; energy -178600.029810
F1 0.00648 -0.00331 0.00166
F2 0.00004 0.00012 0.00000
F3 -0.00037 -0.00059 -0.00017
F4 -0.00116 0.00139 -0.00217
F5 0.00206 0.00200 0.00000
F6 -0.00002 -0.00061 -0.00029
F7 0.00001 0.00003 0.00036
F8 -0.00039 0.00248 0.00326
F9 0.00617 -0.00158 -0.00051
F10 -0.00050 -0.00009 0.00031
F11 0.00002 -0.00014 -0.00081
F12 -0.01205 0.00930 0.00074
F13 0.00583 -0.00032 -0.00051
F14 -0.00048 0.00019 0.00000
F15 0.00064 -0.00020 -0.00011
F16 -0.00796 0.00201 -0.00454
F17 -0.03890 -0.01225 0.00540
F18 0.00010 0.00010 -0.00023
F19 0.00040 -0.00008 -0.00068
F20 -0.00634 0.00029 -0.00362
F21 0.00660 -0.00224 0.00156
F22 -0.00002 -0.00006 0.00014
F23 0.00026 -0.00001 -0.00060
F24 -0.04677 -0.01672 0.00226
F25 0.00024 -0.00195 0.00007
F26 -0.00041 0.00033 0.00032
F27 0.00014 0.00017 0.00049
F28 -0.00157 0.00286 0.00356
F29 -0.01277 0.00973 0.00220
F30 0.00013 0.00019 -0.00018
F31 0.00005 -0.00029 -0.00026
F32 -0.00182 0.00219 -0.00346
F33 0.00017 -0.00203 -0.00030
F34 -0.00009 0.00012 0.00010
F35 0.00012 -0.00013 -0.00001
F36 0.00202 0.00225 -0.00028
K1 -0.00212 -0.00041 -0.00373
Zn1 0.00929 -0.02285 -0.00217
Zn2 -0.00002 0.00051 0.00061
Zn3 -0.00649 0.00763 0.00050
Zn4 0.00005 0.00028 0.00013
Zn5 0.13534 0.02732 -0.00074
Zn6 -0.00005 0.00027 0.00032
Zn7 -0.04237 0.00979 -0.00138
Zn8 0.00034 -0.00008 0.00077
Zn9 0.01043 -0.02340 -0.00186
Zn10 -0.00037 -0.00003 -0.00045
Zn11 -0.00752 0.00747 0.00077
Zn12 0.00022 -0.00027 -0.00038
Ag1 -0.00034 -0.00011 -0.00058
Ag2 0.00000 0.00074 0.00441
Ag3 -0.00180 -0.00058 -0.00431
Ag4 0.00072 0.00114 -0.00140
Ag5 0.00079 0.00082 -0.00132
Ag6 -0.00051 -0.00004 0.00009
Au1 -0.00082 -0.00016 0.00119
Au2 0.00352 -0.00142 0.00263
Au3 0.00149 -0.00036 -0.00053
Tl1 -0.00044 -0.00037 0.00056
Tl2 0.00081 0.00094 0.00315

Zn5 moved by -0.00599 0.01375 0.00005; energy -178600.029675
F1 0.00504 0.00135 0.00273
F2 -0.00008 -0.00018 0.00085
F3 -0.00018 -0.00155 0.00042
F4 -0.00272 -0.00151 0.00494
F5 -0.00056 -0.00597 -0.00010
F6 0.00005 -0.00075 -0.00033
F7 0.00005 0.00017 0.00056
F8 -0.00287 -0.00181 -0.00440
F9 0.00428 0.00211 -0.00184
F10 -0.00034 0.00024 0.00058
F11 0.00012 -0.00041 -0.00154
F12 -0.01607 0.04756 0.00323
F13 0.00361 0.00213 -0.00242
F14 -0.00056 -0.00039 -0.00078
F15 0.00081 0.00035 -0.00075
F16 -0.00614 0.00673 -0.00665
F17 -0.00235 0.01023 -0.00045
F18 0.00002 0.00003 -0.00031
F19 0.00013 0.00004 -0.00080
F20 -0.00269 0.00628 -0.00776
F21 0.00468 0.00159 0.00305
F22 -0.00018 -0.00021 -0.00067
F23 0.00021 0.00024 -0.00036
F24 -0.00148 0.00972 0.00022
F25 0.00126 -0.00806 0.00015
F26 -0.00030 0.00119 0.00048
F27 0.00008 0.00036 0.00073
F28 -0.00147 -0.00145 -0.00382
F29 -0.01552 0.04290 0.00807
F30 0.00017 0.00040 0.00003
F31 0.00018 -0.00051 -0.00026
F32 -0.00251 -0.00253 0.00481
F33 0.00123 -0.00850 -0.00030
F34 0.00004 -0.00009 0.00065
F35 0.00007 -0.00009 0.00013
F36 -0.00066 -0.00565 -0.00027
K1 -0.00067 -0.00187 -0.00031
Zn1 0.02454 0.01849 -0.00162
Zn2 -0.00001 0.00090 0.00050
Zn3 -0.01836 0.01506 -0.00094
Zn4 0.00000 0.00063 0.00026
Zn5 0.02872 -0.15455 0.00249
Zn6 -0.00020 0.00022 0.00095
Zn7 -0.00677 -0.01031 0.00103
Zn8 0.00054 0.00010 0.00124
Zn9 0.02487 0.01957 -0.00194
Zn10 -0.00027 -0.00034 -0.00106
Zn11 -0.01973 0.01538 -0.00056
Zn12 0.00007 -0.00080 -0.00112
Ag1 0.00012 0.00162 -0.00010
Ag2 0.00147 -0.00087 -0.00063
Ag3 -0.00065 -0.00275 -0.00061
Ag4 -0.00065 0.00148 -0.00358
Ag5 -0.00110 0.00086 -0.00451
Ag6 0.00029 0.00242 0.00033
Au1 0.00141 -0.00053 -0.00165
Au2 0.00365 -0.00296 0.00173
Au3 -0.00089 0.00112 0.00241
Tl1 0.00054 0.00217 -0.00017
Tl2 -0.00223 0.00103 0.01004

Zn5 moved by 0.00599 -0.01375 -0.00005; energy -178600.029669
F1 -0.00516 -0.00173 -0.00232
F2 0.00040 0.00019 -0.00043
F3 -0.00084 0.00087 -0.00040
F4 0.00302 0.00126 -0.00488
F5 0.00061 0.00613 0.00000
F6 0.00002 -0.00030 0.00013
F7 -0.00096 0.00021 -0.00001
F8 0.00361 0.00104 0.00447
F9 -0.00425 -0.00149 0.00277
F10 0.00018 -0.00067 -0.00048
F11 -0.00026 0.00027 0.00063
F12 0.01494 -0.04202 -0.00291
F13 -0.00371 -0.00142 0.00242
F14 0.00013 0.00043 0.00036
F15 -0.00090 -0.00045 0.00050
F16 0.00616 -0.00700 0.00707
F17 0.00105 -0.00951 0.00031
F18 0.00002 0.00007 -0.00010
F19 -0.00039 0.00010 0.00108
F20 0.00333 -0.00622 0.00717
F21 -0.00513 -0.00161 -0.00266
F22 0.00021 -0.00033 0.00034
F23 0.00010 -0.00018 -0.00059
F24 0.00254 -0.00996 -0.00017
F25 -0.00128 0.00842 -0.00021
F26 0.00028 -0.00073 -0.00010
F27 -0.00117 0.00036 -0.00031
F28 0.00162 0.00171 0.00414
F29 0.01759 -0.04883 -0.00888
F30 0.00007 -0.00006 -0.00005
F31 -0.00049 0.00034 0.00015
F32 0.00320 0.00179 -0.00555
F33 -0.00177 0.00876 -0.00072
F34 0.00024 0.00029 -0.00040
F35 -0.00007 -0.00009 -0.00012
F36 0.00087 0.00568 -0.00002
K1 0.00022 0.00172 0.00035
Zn1 -0.02470 -0.01811 0.00105
Zn2 0.00043 -0.00022 -0.00029
Zn3 0.01851 -0.01542 0.00149
Zn4 -0.00022 0.00027 0.00017
Zn5 -0.02974 0.15462 -0.00257
Zn6 0.00062 0.00017 -0.00059
Zn7 0.00773 0.00953 -0.00097
Zn8 -0.00038 0.00020 0.00044
Zn9 -0.02576 -0.01956 0.00154
Zn10 0.00021 0.00006 0.00030
Zn11 0.02002 -0.01594 0.00157
Zn12 -0.00043 0.00019 0.00016
Ag1 -0.00017 -0.00151 -0.00088
Ag2 -0.00065 0.00228 0.00145
Ag3 0.00062 0.00234 0.00007
Ag4 0.00114 -0.00159 0.00363
Ag5 0.00111 -0.00164 0.00466
Ag6 -0.00018 -0.00143 -0.00002
Au1 -0.00114 0.00060 0.00156
Au2 -0.00323 0.00270 -0.00171
Au3 0.00099 -0.00121 -0.00247
Tl1 0.00009 -0.00207 0.00063
Tl2 0.00110 -0.00130 -0.00977

Zn5 moved by -0.00059 -0.00371 0.01452; energy -178600.029429
F1 -0.00292 0.00020 0.00452
F2 0.00063 0.00107 -0.00422
F3 0.00007 -0.00144 -0.00359
F4 0.00088 0.00296 0.00115
F5 0.00037 0.00194 0.00282
F6 0.00009 -0.00108 -0.00293
F7 0.00033 0.00006 -0.00356
F8 0.00026 -0.00266 0.00475
F9 0.00104 -0.00112 0.00536
F10 -0.00075 -0.00021 -0.00609
F11 0.00027 -0.00047 -0.00361
F12 0.00105 -0.00647 0.00665
F13 0.00120 -0.00097 0.00489
F14 -0.00055 -0.00068 -0.00354
F15 0.00088 -0.00053 -0.00309
F16 0.01657 -0.01153 0.04577
F17 -0.01011 -0.00601 0.00870
F18 -0.00012 0.00008 -0.00284
F19 0.00088 -0.00077 -0.00354
F20 0.00556 -0.01075 0.08506
F21 -0.00273 0.00051 0.00484
F22 0.00008 -0.00078 -0.00338
F23 0.00035 0.00020 -0.00370
F24 -0.00859 -0.00591 0.00783
F25 -0.00044 0.00202 0.00358
F26 0.00017 -0.00041 -0.00631
F27 -0.00217 0.00117 -0.00390
F28 -0.00144 -0.00035 0.00417
F29 0.00094 -0.00536 0.00639
F30 0.00029 0.00071 -0.00324
F31 0.00115 -0.00071 -0.00345
F32 0.00270 0.00488 0.00133
F33 -0.00048 0.00143 0.00358
F34 0.00075 0.00068 -0.00427
F35 -0.00004 0.00003 -0.00269
F36 0.00070 0.00181 0.00282
K1 0.00352 0.00165 0.00262
Zn1 -0.00388 -0.00905 -0.01322
Zn2 -0.00015 0.00059 0.00818
Zn3 0.00265 -0.00314 -0.00794
Zn4 0.00036 0.00114 0.00704
Zn5 0.01274 0.04937 -0.17894
Zn6 -0.00002 0.00072 0.00694
Zn7 -0.00540 0.00535 -0.01095
Zn8 0.00037 0.00087 0.00768
Zn9 -0.00350 -0.00876 -0.01367
Zn10 -0.00010 -0.00076 0.00730
Zn11 0.00202 -0.00251 -0.00778
Zn12 -0.00064 -0.00198 0.00784
Ag1 -0.00005 -0.00020 -0.00005
Ag2 -0.00643 -0.00055 0.00767
Ag3 0.00717 0.00307 0.00374
Ag4 0.00326 -0.00608 0.00450
Ag5 0.00404 -0.00790 0.00659
Ag6 0.00007 -0.00017 0.00065
Au1 -0.00120 -0.00006 0.00168
Au2 -0.01564 0.00821 0.01636
Au3 -0.00020 0.00033 0.00032
Tl1 -0.00012 -0.00101 0.00073
Tl2 -0.00573 0.00933 0.00643

Zn5 moved by 0.00059 0.00371 -0.01452; energy -178600.029451
F1 0.00275 -0.00063 -0.00424
F2 -0.00029 -0.00105 0.00465
F3 -0.00108 0.00076 0.00362
F4 -0.00055 -0.00325 -0.00121
F5 -0.00034 -0.00182 -0.00293
F6 -0.00002 0.00003 0.00273
F7 -0.00125 0.00032 0.00412
F8 0.00052 0.00186 -0.00455
F9 -0.00108 0.00171 -0.00435
F10 0.00060 -0.00023 0.00623
F11 -0.00042 0.00034 0.00271
F12 -0.00049 0.00598 -0.00695
F13 -0.00124 0.00173 -0.00498
F14 0.00012 0.00071 0.00314
F15 -0.00096 0.00042 0.00286
F16 -0.01781 0.01216 -0.05165
F17 0.00919 0.00681 -0.00869
F18 0.00015 0.00002 0.00243
F19 -0.00110 0.00090 0.00381
F20 -0.00418 0.00997 -0.07599
F21 0.00232 -0.00049 -0.00434
F22 -0.00005 0.00025 0.00304
F23 -0.00004 -0.00015 0.00275
F24 0.00936 0.00560 -0.00795
F25 0.00043 -0.00166 -0.00374
F26 -0.00018 0.00085 0.00667
F27 0.00106 -0.00043 0.00432
F28 0.00159 0.00061 -0.00396
F29 -0.00074 0.00571 -0.00624
F30 -0.00006 -0.00037 0.00322
F31 -0.00148 0.00054 0.00333
F32 -0.00201 -0.00555 -0.00194
F33 -0.00006 -0.00117 -0.00451
F34 -0.00048 -0.00049 0.00451
F35 0.00005 -0.00020 0.00271
F36 -0.00046 -0.00174 -0.00309
K1 -0.00404 -0.00182 -0.00260
Zn1 0.00326 0.00918 0.01274
Zn2 0.00058 0.00007 -0.00799
Zn3 -0.00217 0.00261 0.00854
Zn4 -0.00059 -0.00026 -0.00663
Zn5 -0.01336 -0.04960 0.17540
Zn6 0.00045 -0.00033 -0.00659
Zn7 0.00637 -0.00612 0.01102
Zn8 -0.00021 -0.00056 -0.00601
Zn9 0.00309 0.00904 0.01316
Zn10 0.00003 0.00049 -0.00807
Zn11 -0.00208 0.00213 0.00877
Zn12 0.00029 0.00138 -0.00881
Ag1 -0.00001 0.00031 -0.00089
Ag2 0.00714 0.00194 -0.00675
Ag3 -0.00708 -0.00343 -0.00423
Ag4 -0.00283 0.00608 -0.00445
Ag5 -0.00397 0.00699 -0.00640
Ag6 0.00004 0.00116 -0.00039
Au1 0.00145 0.00014 -0.00174
Au2 0.01635 -0.00864 -0.01674
Au3 0.00029 -0.00040 -0.00033
Tl1 0.00075 0.00109 -0.00033
Tl2 0.00454 -0.00947 -0.00624

Zn6 moved by 0.01500 -0.00001 0.00003; energy -178600.029815
F1 0.00020 -0.00019 0.00029
F2 -0.00031 0.00247 0.00000
F3 0.00176 -0.00269 0.00247
F4 -0.00036 0.00003 -0.00001
F5 0.00005 0.00004 0.00009
F6 0.01254 -0.01025 -0.00205
F7 0.00103 -0.00123 0.00260
F8 -0.00052 -0.00035 -0.00049
F9 0.00075 0.00047 0.00029
F10 -0.00040 0.00211 0.00001
F11 0.04284 0.01496 -0.00313
F12 0.00000 -0.00010 0.00064
F13 0.00000 0.00016 -0.00035
F14 -0.00716 0.00246 -0.00157
F15 0.00681 -0.00045 0.00818
F16 -0.00029 0.00019 0.00039
F17 -0.00067 0.00038 -0.00009
F18 0.04049 0.01369 -0.00734
F19 0.00168 -0.00237 -0.00307
F20 -0.00058 0.00056 0.00009
F21 -0.00011 -0.00024 -0.00016
F22 -0.00563 0.00051 0.00063
F23 0.01286 -0.01065 -0.00134
F24 0.00040 -0.00009 0.00013
F25 0.00044 0.00004 -0.00041
F26 -0.00608 0.00154 0.00075
F27 0.00100 -0.00240 -0.00291
F28 -0.00054 0.00025 0.00099
F29 0.00020 0.00014 0.00032
F30 -0.00212 -0.00215 -0.00001
F31 0.00807 -0.00195 0.00666
F32 0.00026 -0.00007 -0.00013
F33 -0.00005 -0.00024 -0.00024
F34 -0.00613 0.00231 -0.00147
F35 -0.00186 -0.00222 0.00006
F36 -0.00003 0.00003 -0.00018
K1 0.00006 0.00005 0.00004
Zn1 0.00032 0.00018 -0.00022
Zn2 -0.01018 0.02272 0.00237
Zn3 -0.00050 -0.00025 0.00006
Zn4 0.00733 -0.00760 -0.00017
Zn5 -0.00016 -0.00035 -0.00063
Zn6 -0.13444 -0.02537 -0.00163
Zn7 0.00028 -0.00025 0.00021
Zn8 0.04191 -0.00948 0.00278
Zn9 -0.00010 -0.00011 -0.00066
Zn10 -0.01066 0.02317 0.00163
Zn11 -0.00005 0.00009 0.00065
Zn12 0.00712 -0.00780 -0.00042
Ag1 0.00181 0.00035 0.00254
Ag2 -0.00096 0.00028 -0.00192
Ag3 0.00194 0.00024 0.00352
Ag4 -0.00019 -0.00136 0.00162
Ag5 0.00058 0.00001 0.00014
Ag6 -0.00078 -0.00117 0.00186
Au1 0.00113 0.00037 -0.00165
Au2 -0.00109 0.00025 0.00046
Au3 -0.00379 0.00107 -0.00227
Tl1 0.00069 0.00040 0.00019
Tl2 0.00124 -0.00013 -0.00814

Zn6 moved by -0.01500 0.00001 -0.00003; energy -178600.029808
F1 -0.00041 -0.00026 0.00008
F2 0.00064 -0.00245 0.00041
F3 -0.00274 0.00200 -0.00243
F4 0.00069 -0.00029 0.00000
F5 -0.00002 0.00008 -0.00019
F6 -0.01227 0.00944 0.00185
F7 -0.00196 0.00160 -0.00207
F8 0.00129 -0.00044 0.00060
F9 -0.00078 0.00010 0.00063
F10 0.00024 -0.00254 0.00012
F11 -0.03848 -0.01278 0.00174
F12 0.00053 -0.00021 -0.00102
F13 -0.00003 0.00061 0.00034
F14 0.00675 -0.00252 0.00123
F15 -0.00669 0.00035 -0.00797
F16 0.00016 -0.00029 -0.00003
F17 -0.00033 0.00045 -0.00012
F18 -0.04516 -0.01603 0.00772
F19 -0.00190 0.00251 0.00331
F20 0.00131 -0.00068 -0.00025
F21 -0.00027 0.00028 0.00058
F22 0.00564 -0.00111 -0.00102
F23 -0.01272 0.01039 0.00037
F24 0.00033 -0.00029 -0.00005
F25 -0.00045 0.00033 0.00032
F26 0.00606 -0.00101 -0.00033
F27 -0.00213 0.00314 0.00336
F28 0.00067 0.00002 -0.00070
F29 0.00007 -0.00007 -0.00010
F30 0.00237 0.00253 -0.00001
F31 -0.00860 0.00179 -0.00681
F32 0.00040 -0.00065 -0.00054
F33 -0.00048 0.00050 -0.00073
F34 0.00639 -0.00203 0.00164
F35 0.00186 0.00200 -0.00005
F36 0.00027 0.00004 -0.00010
K1 -0.00053 -0.00019 -0.00001
Zn1 -0.00085 0.00015 -0.00034
Zn2 0.01039 -0.02191 -0.00216
Zn3 0.00089 -0.00022 0.00050
Zn4 -0.00744 0.00859 0.00061
Zn5 -0.00070 0.00030 -0.00002
Zn6 0.13497 0.02594 0.00136
Zn7 0.00069 -0.00051 -0.00014
Zn8 -0.04177 0.00979 -0.00109
Zn9 -0.00040 0.00019 0.00023
Zn10 0.01081 -0.02357 -0.00241
Zn11 0.00009 -0.00053 0.00035
Zn12 -0.00758 0.00709 -0.00055
Ag1 -0.00190 -0.00026 -0.00346
Ag2 0.00169 0.00115 0.00283
Ag3 -0.00186 -0.00063 -0.00403
Ag4 0.00063 0.00132 -0.00156
Ag5 -0.00056 -0.00086 -0.00002
Ag6 0.00092 0.00213 -0.00154
Au1 -0.00088 -0.00029 0.00159
Au2 0.00162 -0.00059 -0.00056
Au3 0.00403 -0.00120 0.00212
Tl1 -0.00006 -0.00031 0.00023
Tl2 -0.00245 -0.00010 0.00828

Zn6 moved by -0.00599 0.01375 0.00005; energy -178600.029683
F1 -0.00018 -0.00048 0.00074
F2 0.00189 -0.00900 0.00065
F3 -0.00326 -0.00313 0.00549
F4 0.00067 -0.00020 0.00022
F5 0.00007 0.00025 -0.00004
F6 -0.01716 0.04843 0.00842
F7 -0.00374 -0.00082 0.00528
F8 0.00104 -0.00053 0.00048
F9 -0.00009 0.00073 0.00075
F10 0.00123 -0.00885 0.00023
F11 -0.00250 0.00961 -0.00012
F12 0.00032 -0.00011 -0.00014
F13 -0.00020 0.00047 -0.00053
F14 0.00512 0.00163 0.00285
F15 -0.00312 0.00621 -0.00150
F16 0.00023 -0.00054 -0.00002
F17 -0.00051 0.00035 -0.00021
F18 -0.00109 0.00991 -0.00072
F19 -0.00153 -0.00095 -0.00421
F20 0.00035 0.00046 -0.00070
F21 -0.00027 -0.00019 -0.00033
F22 0.00380 0.00195 -0.00253
F23 -0.01563 0.04085 0.00179
F24 0.00042 -0.00037 -0.00021
F25 -0.00036 0.00061 0.00043
F26 0.00430 0.00221 -0.00195
F27 -0.00422 -0.00121 -0.00480
F28 0.00035 0.00014 -0.00075
F29 0.00013 -0.00008 -0.00015
F30 -0.00062 -0.00553 0.00009
F31 -0.00531 0.00525 -0.00466
F32 0.00074 -0.00130 -0.00038
F33 -0.00067 0.00007 -0.00011
F34 0.00464 0.00212 0.00313
F35 -0.00076 -0.00564 0.00005
F36 0.00022 0.00008 -0.00021
K1 -0.00027 0.00115 0.00038
Zn1 -0.00053 0.00007 -0.00078
Zn2 0.02544 0.01965 -0.00117
Zn3 0.00049 -0.00059 -0.00022
Zn4 -0.02018 0.01650 -0.00090
Zn5 -0.00061 0.00010 0.00032
Zn6 0.03047 -0.15258 -0.00497
Zn7 0.00068 -0.00031 0.00031
Zn8 -0.00709 -0.00979 0.00183
Zn9 -0.00043 0.00028 0.00029
Zn10 0.02457 0.01937 -0.00218
Zn11 0.00016 -0.00025 0.00070
Zn12 -0.01818 0.01440 -0.00236
Ag1 -0.00065 -0.00205 -0.00091
Ag2 -0.00100 0.00191 0.00886
Ag3 -0.00004 -0.00226 -0.00006
Ag4 -0.00069 0.00109 -0.00369
Ag5 0.00026 0.00154 0.00024
Ag6 -0.00087 0.00162 -0.00453
Au1 0.00165 -0.00064 -0.00172
Au2 -0.00080 0.00110 0.00235
Au3 0.00294 -0.00221 0.00182
Tl1 0.00039 0.00240 0.00029
Tl2 0.00003 -0.00290 -0.00028

Zn6 moved by 0.00599 -0.01375 -0.00005; energy -178600.029681
F1 -0.00003 0.00003 -0.00037
F2 -0.00156 0.00901 -0.00019
F3 0.00221 0.00245 -0.00541
F4 -0.00033 -0.00007 -0.00021
F5 -0.00005 -0.00013 -0.00007
F6 0.01541 -0.04343 -0.00767
F7 0.00288 0.00118 -0.00480
F8 -0.00027 -0.00024 -0.00038
F9 0.00005 -0.00016 0.00017
F10 -0.00140 0.00842 -0.00015
F11 0.00206 -0.00987 -0.00075
F12 0.00021 -0.00020 -0.00026
F13 0.00016 0.00032 0.00052
F14 -0.00546 -0.00152 -0.00323
F15 0.00314 -0.00640 0.00185
F16 -0.00036 0.00044 0.00038
F17 -0.00049 0.00048 0.00000
F18 0.00144 -0.00968 0.00023
F19 0.00126 0.00112 0.00444
F20 0.00037 -0.00059 0.00054
F21 -0.00011 0.00022 0.00075
F22 -0.00371 -0.00242 0.00219
F23 0.01784 -0.04654 -0.00338
F24 0.00031 -0.00001 0.00029
F25 0.00034 -0.00025 -0.00051
F26 -0.00439 -0.00181 0.00232
F27 0.00316 0.00191 0.00527
F28 -0.00021 0.00013 0.00104
F29 0.00015 0.00015 0.00036
F30 0.00083 0.00583 -0.00012
F31 0.00486 -0.00528 0.00439
F32 -0.00008 0.00057 -0.00028
F33 0.00013 0.00019 -0.00087
F34 -0.00445 -0.00200 -0.00293
F35 0.00079 0.00551 -0.00004
F36 0.00002 -0.00001 -0.00007
K1 -0.00021 -0.00131 -0.00035
Zn1 -0.00001 0.00025 0.00023
Zn2 -0.02463 -0.01891 0.00136
Zn3 -0.00009 0.00011 0.00078
Zn4 0.01972 -0.01549 0.00133
Zn5 -0.00025 -0.00015 -0.00096
Zn6 -0.03015 0.15262 0.00469
Zn7 0.00029 -0.00045 -0.00024
Zn8 0.00726 0.01009 -0.00015
Zn9 -0.00007 -0.00020 -0.00074
Zn10 -0.02504 -0.01972 0.00145
Zn11 -0.00012 -0.00020 0.00029
Zn12 0.01806 -0.01511 0.00141
Ag1 0.00056 0.00214 -0.00008
Ag2 0.00176 -0.00048 -0.00808
Ag3 0.00011 0.00190 -0.00040
Ag4 0.00116 -0.00113 0.00379
Ag5 -0.00023 -0.00236 -0.00013
Ag6 0.00100 -0.00068 0.00479
Au1 -0.00142 0.00074 0.00166
Au2 0.00134 -0.00144 -0.00242
Au3 -0.00272 0.00206 -0.00197
Tl1 0.00024 -0.00232 0.00012
Tl2 -0.00125 0.00267 0.00056

Zn6 moved by -0.00059 -0.00371 0.01452; energy -178600.029444
F1 0.00035 0.00055 -0.00408
F2 -0.00003 0.00150 0.00377
F3 0.00153 0.00359 0.00131
F4 0.00075 -0.00003 -0.00395
F5 0.00026 0.00077 -0.00320
F6 0.00079 -0.00569 0.00584
F7 0.00052 0.00318 0.00136
F8 0.00024 0.00123 -0.00480
F9 0.00035 0.00025 -0.00600
F10 -0.00030 0.00175 0.00350
F11 -0.00918 -0.00610 0.00728
F12 0.00035 0.00000 -0.00401
F13 -0.00009 -0.00063 -0.00346
F14 -0.00239 0.00082 0.00453
F15 0.01076 -0.00160 0.07977
F16 0.00120 -0.00067 -0.00320
F17 -0.00063 0.00033 -0.00286
F18 -0.01150 -0.00707 0.00894
F19 -0.00140 -0.00135 0.00437
F20 0.00117 -0.00138 -0.00317
F21 -0.00033 -0.00087 -0.00337
F22 0.00088 -0.00202 0.00500
F23 0.00097 -0.00611 0.00733
F24 0.00061 -0.00075 -0.00246
F25 -0.00015 0.00039 -0.00632
F26 0.00095 -0.00115 0.00526
F27 -0.00164 -0.00303 0.00533
F28 0.00095 -0.00047 -0.00332
F29 0.00017 -0.00064 -0.00272
F30 0.00060 0.00211 0.00285
F31 0.01700 -0.00779 0.05033
F32 0.00051 -0.00009 -0.00315
F33 0.00013 0.00115 -0.00474
F34 -0.00248 0.00079 0.00471
F35 0.00047 0.00158 0.00284
F36 0.00008 0.00029 -0.00297
K1 -0.00022 -0.00007 0.00032
Zn1 -0.00030 -0.00073 0.00796
Zn2 -0.00281 -0.00802 -0.01301
Zn3 -0.00026 -0.00220 0.00851
Zn4 0.00217 -0.00207 -0.00784
Zn5 -0.00057 0.00072 0.00651
Zn6 0.01070 0.04059 -0.17864
Zn7 0.00063 0.00058 0.00695
Zn8 -0.00626 0.00645 -0.01077
Zn9 -0.00060 0.00032 0.00723
Zn10 -0.00309 -0.00980 -0.01435
Zn11 0.00048 0.00062 0.00748
Zn12 0.00185 -0.00316 -0.00848
Ag1 0.00514 0.00170 0.00299
Ag2 -0.00402 0.00776 0.00292
Ag3 0.00681 0.00293 0.00480
Ag4 0.00341 -0.00557 0.00476
Ag5 0.00039 -0.00077 0.00056
Ag6 0.00286 -0.00706 0.00582
Au1 -0.00126 0.00003 0.00183
Au2 -0.00024 0.00031 0.00052
Au3 -0.01505 0.00675 0.01616
Tl1 0.00016 -0.00066 0.00108
Tl2 -0.01138 -0.00150 0.01010

Zn6 moved by 0.00059 0.00371 -0.01452; energy -178600.029427
F1 -0.00055 -0.00099 0.00446
F2 0.00036 -0.00149 -0.00340
F3 -0.00257 -0.00430 -0.00136
F4 -0.00041 -0.00023 0.00395
F5 -0.00023 -0.00065 0.00309
F6 -0.00065 0.00435 -0.00596
F7 -0.00142 -0.00277 -0.00075
F8 0.00052 -0.00203 0.00491
F9 -0.00039 0.00032 0.00694
F10 0.00013 -0.00217 -0.00332
F11 0.00910 0.00594 -0.00794
F12 0.00018 -0.00030 0.00363
F13 0.00005 0.00140 0.00344
F14 0.00199 -0.00077 -0.00502
F15 -0.01210 0.00106 -0.08911
F16 -0.00132 0.00056 0.00356
F17 -0.00036 0.00050 0.00265
F18 0.01135 0.00715 -0.00960
F19 0.00113 0.00149 -0.00401
F20 -0.00045 0.00127 0.00299
F21 -0.00005 0.00091 0.00377
F22 -0.00085 0.00149 -0.00525
F23 -0.00070 0.00635 -0.00840
F24 0.00011 0.00037 0.00253
F25 0.00013 -0.00002 0.00620
F26 -0.00096 0.00159 -0.00497
F27 0.00054 0.00378 -0.00500
F28 -0.00084 0.00074 0.00361
F29 0.00010 0.00071 0.00292
F30 -0.00037 -0.00177 -0.00287
F31 -0.01600 0.00736 -0.04442
F32 0.00015 -0.00064 0.00246
F33 -0.00067 -0.00091 0.00375
F34 0.00271 -0.00061 -0.00437
F35 -0.00046 -0.00175 -0.00283
F36 0.00016 -0.00023 0.00268
K1 -0.00025 -0.00008 -0.00033
Zn1 -0.00024 0.00105 -0.00852
Zn2 0.00315 0.00849 0.01325
Zn3 0.00065 0.00172 -0.00794
Zn4 -0.00229 0.00290 0.00828
Zn5 -0.00029 -0.00077 -0.00714
Zn6 -0.01021 -0.03940 0.18197
Zn7 0.00034 -0.00136 -0.00688
Zn8 0.00643 -0.00614 0.01243
Zn9 0.00009 -0.00024 -0.00764
Zn10 0.00311 0.00972 0.01350
Zn11 -0.00044 -0.00106 -0.00645
Zn12 -0.00230 0.00261 0.00747
Ag1 -0.00514 -0.00158 -0.00395
Ag2 0.00482 -0.00643 -0.00203
Ag3 -0.00684 -0.00335 -0.00532
Ag4 -0.00289 0.00544 -0.00466
Ag5 -0.00036 -0.00006 -0.00041
Ag6 -0.00277 0.00814 -0.00558
Au1 0.00151 0.00006 -0.00192
Au2 0.00079 -0.00067 -0.00064
Au3 0.01501 -0.00675 -0.01592
Tl1 0.00046 0.00075 -0.00061
Tl2 0.01035 0.00129 -0.00995

Zn7 moved by 0.01500 -0.00001 0.00003; energy -178600.029637
F1 0.01356 0.00943 -0.01285
F2 0.00017 0.00021 -0.00002
F3 -0.00062 -0.00078 -0.00025
F4 -0.00057 0.00128 -0.00303
F5 0.00397 0.00161 -0.00001
F6 -0.00005 -0.00067 -0.00031
F7 0.00022 -0.00002 0.00093
F8 0.00036 0.00223 0.00383
F9 0.01027 0.00945 0.00937
F10 -0.00069 0.00003 0.00024
F11 -0.00005 -0.00017 -0.00071
F12 -0.01007 -0.00114 0.00004
F13 0.00887 0.00655 0.00516
F14 -0.00037 0.00012 0.00012
F15 0.00065 -0.00007 -0.00052
F16 -0.00581 -0.00038 0.00152
F17 0.03556 -0.01312 0.00580
F18 0.00016 0.00011 -0.00013
F19 0.00040 0.00002 -0.00064
F20 -0.00616 -0.00142 -0.00039
F21 0.01268 0.01018 -0.01093
F22 0.00011 0.00007 0.00021
F23 0.00030 0.00004 -0.00056
F24 0.04026 -0.01619 0.00364
F25 -0.00140 -0.00274 0.00010
F26 -0.00057 0.00020 0.00026
F27 0.00036 0.00005 0.00121
F28 -0.00080 0.00265 0.00412
F29 -0.00992 -0.00134 0.00034
F30 0.00010 0.00023 -0.00009
F31 0.00000 -0.00047 -0.00022
F32 -0.00119 0.00224 -0.00427
F33 -0.00142 -0.00256 -0.00047
F34 -0.00003 0.00004 0.00012
F35 0.00011 -0.00010 0.00020
F36 0.00362 0.00180 -0.00021
K1 -0.00131 -0.00173 -0.00611
Zn1 0.00694 -0.01841 -0.00193
Zn2 0.00010 0.00047 0.00068
Zn3 0.00279 0.01781 0.00217
Zn4 -0.00006 0.00025 0.00000
Zn5 0.04245 0.01076 -0.00193
Zn6 0.00001 0.00032 0.00037
Zn7 -0.15843 -0.01680 0.00444
Zn8 0.00032 0.00000 0.00064
Zn9 0.00723 -0.01830 -0.00140
Zn10 -0.00045 -0.00008 -0.00107
Zn11 0.00278 0.01673 0.00230
Zn12 0.00027 -0.00029 -0.00041
Ag1 -0.00050 0.00077 0.00032
Ag2 0.00007 0.00020 0.00473
Ag3 -0.00045 -0.00196 -0.00529
Ag4 0.00236 0.00122 -0.00177
Ag5 0.00209 0.00052 -0.00085
Ag6 -0.00092 0.00056 0.00090
Au1 -0.00165 0.00031 0.00069
Au2 0.00244 -0.00083 0.00148
Au3 0.00129 -0.00036 -0.00081
Tl1 -0.00131 0.00060 -0.00040
Tl2 0.00197 0.00085 0.00165

Zn7 moved by -0.01500 0.00001 -0.00003; energy -178600.029623
F1 -0.01369 -0.00920 0.01257
F2 0.00016 -0.00018 0.00044
F3 -0.00039 0.00009 0.00028
F4 0.00091 -0.00156 0.00306
F5 -0.00400 -0.00147 -0.00010
F6 0.00011 -0.00038 0.00011
F7 -0.00114 0.00040 -0.00038
F8 0.00040 -0.00305 -0.00377
F9 -0.01049 -0.00864 -0.00823
F10 0.00053 -0.00046 -0.00012
F11 -0.00010 0.00004 -0.00019
F12 0.01062 0.00074 -0.00044
F13 -0.00872 -0.00588 -0.00520
F14 -0.00006 -0.00009 -0.00053
F15 -0.00073 -0.00003 0.00029
F16 0.00565 0.00028 -0.00107
F17 -0.04132 0.01642 -0.00656
F18 -0.00012 -0.00001 -0.00029
F19 -0.00067 0.00014 0.00091
F20 0.00688 0.00131 0.00012
F21 -0.01298 -0.01068 0.01184
F22 -0.00008 -0.00060 -0.00054
F23 0.00001 0.00001 -0.00039
F24 -0.03493 0.01336 -0.00318
F25 0.00138 0.00311 -0.00019
F26 0.00056 0.00024 0.00010
F27 -0.00145 0.00068 -0.00079
F28 0.00096 -0.00236 -0.00379
F29 0.01017 0.00151 -0.00012
F30 0.00012 0.00010 0.00006
F31 -0.00033 0.00031 0.00010
F32 0.00184 -0.00293 0.00356
F33 0.00088 0.00282 -0.00051
F34 0.00030 0.00015 0.00012
F35 -0.00010 -0.00008 -0.00019
F36 -0.00333 -0.00176 -0.00007
K1 0.00077 0.00158 0.00613
Zn1 -0.00751 0.01895 0.00138
Zn2 0.00034 0.00019 -0.00048
Zn3 -0.00255 -0.01832 -0.00160
Zn4 -0.00017 0.00064 0.00042
Zn5 -0.04329 -0.01080 0.00130
Zn6 0.00042 0.00007 -0.00001
Zn7 0.15946 0.01567 -0.00421
Zn8 -0.00016 0.00031 0.00104
Zn9 -0.00771 0.01816 0.00097
Zn10 0.00038 -0.00019 0.00031
Zn11 -0.00256 -0.01713 -0.00132
Zn12 -0.00063 -0.00031 -0.00055
Ag1 0.00043 -0.00065 -0.00126
Ag2 0.00066 0.00120 -0.00383
Ag3 0.00054 0.00156 0.00478
Ag4 -0.00192 -0.00128 0.00185
Ag5 -0.00203 -0.00138 0.00098
Ag6 0.00106 0.00041 -0.00062
Au1 0.00192 -0.00024 -0.00075
Au2 -0.00186 0.00047 -0.00160
Au3 -0.00117 0.00027 0.00076
Tl1 0.00192 -0.00049 0.00082
Tl2 -0.00316 -0.00104 -0.00143

Zn7 moved by -0.00599 0.01375 0.00005; energy -178600.029533
F1 0.00465 0.01780 -0.01133
F2 0.00032 -0.00029 0.00080
F3 -0.00097 -0.00143 0.00025
F4 0.00111 -0.00239 0.00264
F5 0.00211 -0.00879 0.00011
F6 -0.00002 -0.00088 -0.00030
F7 -0.00050 0.00059 0.00155
F8 0.00218 -0.00414 -0.00380
F9 0.00424 0.02560 0.01887
F10 -0.00003 0.00045 0.00014
F11 -0.00011 -0.00046 -0.00107
F12 0.00121 0.00014 -0.00112
F13 0.00076 0.02302 0.01688
F14 -0.00009 -0.00087 -0.00099
F15 -0.00074 0.00065 -0.00183
F16 0.00173 0.00273 0.00020
F17 -0.03079 0.02021 -0.00530
F18 0.00002 0.00000 -0.00010
F19 -0.00078 0.00058 -0.00097
F20 0.00373 0.00337 0.00031
F21 0.00440 0.02077 -0.01274
F22 0.00031 -0.00046 -0.00114
F23 0.00004 0.00039 -0.00018
F24 -0.02650 0.01914 -0.00249
F25 -0.00264 -0.00638 -0.00022
F26 0.00022 0.00105 0.00030
F27 -0.00053 0.00090 0.00134
F28 0.00340 -0.00309 -0.00416
F29 0.00071 0.00083 -0.00053
F30 0.00015 0.00057 0.00027
F31 -0.00057 -0.00048 -0.00002
F32 0.00166 -0.00348 0.00325
F33 -0.00285 -0.00597 -0.00061
F34 0.00056 -0.00037 0.00056
F35 -0.00004 0.00009 0.00037
F36 0.00251 -0.00880 0.00052
K1 -0.00149 -0.00394 0.00502
Zn1 -0.01052 0.02022 0.00055
Zn2 0.00050 0.00059 0.00063
Zn3 0.01475 0.02424 -0.00076
Zn4 -0.00045 0.00084 0.00050
Zn5 -0.02689 -0.01831 0.00176
Zn6 0.00042 0.00027 0.00109
Zn7 0.04900 -0.16541 -0.00568
Zn8 -0.00004 0.00058 0.00143
Zn9 -0.01042 0.01985 0.00026
Zn10 0.00005 -0.00074 -0.00188
Zn11 0.01538 0.02437 -0.00101
Zn12 -0.00031 -0.00086 -0.00116
Ag1 -0.00024 0.00401 0.00269
Ag2 0.00016 -0.00131 -0.00330
Ag3 -0.00156 -0.00444 0.00362
Ag4 0.00173 0.00118 -0.00229
Ag5 0.00113 -0.00010 -0.00218
Ag6 0.00003 0.00392 0.00234
Au1 -0.00079 0.00080 -0.00307
Au2 0.00188 -0.00141 0.00034
Au3 -0.00187 0.00095 0.00148
Tl1 -0.00042 0.00406 -0.00286
Tl2 0.00114 0.00006 0.00301

Zn7 moved by 0.00599 -0.01375 -0.00005; energy -178600.029547
F1 -0.00418 -0.01781 0.01097
F2 0.00001 0.00030 -0.00038
F3 -0.00004 0.00075 -0.00023
F4 -0.00077 0.00214 -0.00261
F5 -0.00211 0.00886 -0.00022
F6 0.00009 -0.00018 0.00010
F7 -0.00042 -0.00021 -0.00100
F8 -0.00139 0.00334 0.00385
F9 -0.00344 -0.02402 -0.01651
F10 -0.00013 -0.00088 -0.00002
F11 -0.00004 0.00032 0.00017
F12 -0.00065 -0.00044 0.00074
F13 -0.00153 -0.02358 -0.01849
F14 -0.00033 0.00090 0.00058
F15 0.00065 -0.00075 0.00160
F16 -0.00185 -0.00284 0.00017
F17 0.02657 -0.01848 0.00474
F18 0.00001 0.00010 -0.00031
F19 0.00051 -0.00042 0.00123
F20 -0.00302 -0.00349 -0.00050
F21 -0.00551 -0.02133 0.01412
F22 -0.00028 -0.00007 0.00081
F23 0.00027 -0.00034 -0.00078
F24 0.03044 -0.02047 0.00281
F25 0.00262 0.00676 0.00014
F26 -0.00024 -0.00060 0.00006
F27 -0.00056 -0.00017 -0.00092
F28 -0.00328 0.00338 0.00450
F29 -0.00047 -0.00078 0.00074
F30 0.00008 -0.00023 -0.00030
F31 0.00024 0.00031 -0.00009
F32 -0.00102 0.00276 -0.00396
F33 0.00231 0.00622 -0.00039
F34 -0.00028 0.00056 -0.00031
F35 0.00005 -0.00026 -0.00036
F36 -0.00225 0.00893 -0.00081
K1 0.00098 0.00384 -0.00498
Zn1 0.00982 -0.01982 -0.00112
Zn2 -0.00007 0.00008 -0.00043
Zn3 -0.01415 -0.02466 0.00130
Zn4 0.00022 0.00006 -0.00008
Zn5 0.02604 0.01827 -0.00240
Zn6 0.00001 0.00012 -0.00073
Zn7 -0.04800 0.16519 0.00581
Zn8 0.00020 -0.00027 0.00024
Zn9 0.01008 -0.01985 -0.00068
Zn10 -0.00011 0.00046 0.00112
Zn11 -0.01556 -0.02490 0.00203
Zn12 -0.00005 0.00026 0.00019
Ag1 0.00017 -0.00390 -0.00366
Ag2 0.00059 0.00273 0.00417
Ag3 0.00161 0.00400 -0.00414
Ag4 -0.00128 -0.00127 0.00238
Ag5 -0.00108 -0.00073 0.00230
Ag6 0.00011 -0.00293 -0.00204
Au1 0.00106 -0.00072 0.00300
Au2 -0.00133 0.00106 -0.00042
Au3 0.00200 -0.00105 -0.00154
Tl1 0.00103 -0.00396 0.00333
Tl2 -0.00231 -0.00029 -0.00281

Zn7 moved by -0.00059 -0.00371 0.01452; energy -178600.029850
F1 -0.01166 -0.01521 0.03380
F2 -0.00004 0.00032 -0.00316
F3 -0.00044 -0.00001 -0.00292
F4 -0.00050 0.00063 0.00234
F5 -0.00133 0.00246 0.00389
F6 0.00002 -0.00090 -0.00245
F7 -0.00036 0.00038 -0.00422
F8 0.00158 -0.00149 0.00433
F9 0.00401 0.01082 0.02763
F10 0.00026 -0.00018 -0.00409
F11 -0.00013 -0.00033 -0.00297
F12 0.00081 0.00000 0.00458
F13 -0.00039 0.00644 0.02449
F14 -0.00030 -0.00020 -0.00376
F15 -0.00101 -0.00106 -0.00415
F16 0.00138 -0.00116 0.00235
F17 0.00427 -0.00389 0.00684
F18 0.00024 0.00020 -0.00290
F19 -0.00006 -0.00033 -0.00346
F20 0.00166 -0.00121 0.00316
F21 -0.01331 -0.02444 0.03779
F22 0.00041 -0.00082 -0.00378
F23 0.00008 0.00020 -0.00347
F24 0.00484 -0.00438 0.00722
F25 0.00047 0.00256 0.00291
F26 0.00032 0.00025 -0.00353
F27 -0.00092 0.00176 -0.00487
F28 0.00082 -0.00025 0.00304
F29 0.00043 0.00004 0.00430
F30 0.00024 0.00029 -0.00265
F31 0.00014 -0.00003 -0.00302
F32 0.00001 0.00075 0.00201
F33 0.00037 0.00225 0.00244
F34 0.00001 0.00032 -0.00358
F35 0.00010 0.00003 -0.00286
F36 -0.00082 0.00215 0.00410
K1 -0.00495 0.00360 0.01059
Zn1 0.00110 -0.00368 -0.00895
Zn2 0.00019 0.00039 0.00671
Zn3 -0.00252 -0.01057 -0.02494
Zn4 -0.00002 0.00079 0.00638
Zn5 0.00181 0.00504 -0.01115
Zn6 0.00035 0.00050 0.00693
Zn7 0.01512 0.04314 -0.12237
Zn8 -0.00015 0.00024 0.00706
Zn9 0.00117 -0.00336 -0.00829
Zn10 -0.00011 -0.00061 0.00795
Zn11 -0.00215 -0.00902 -0.02458
Zn12 -0.00008 -0.00081 0.00596
Ag1 -0.00048 0.00170 0.00178
Ag2 0.00355 -0.00038 0.00555
Ag3 -0.00441 0.00357 0.00708
Ag4 -0.00277 -0.00224 0.00412
Ag5 -0.00270 -0.00205 0.00299
Ag6 -0.00023 0.00204 0.00147
Au1 0.00247 -0.00127 0.00290
Au2 0.00098 -0.00023 0.00231
Au3 -0.00018 -0.00002 0.00048
Tl1 0.00186 -0.00400 0.00321
Tl2 0.00097 0.00130 0.00144

Zn7 moved by 0.00059 0.00371 -0.01452; energy -178600.029848
F1 0.01324 0.01744 -0.03563
F2 0.00037 -0.00030 0.00359
F3 -0.00057 -0.00066 0.00295
F4 0.00085 -0.00089 -0.00239
F5 0.00137 -0.00234 -0.00401
F6 0.00004 -0.00016 0.00225
F7 -0.00055 -0.00001 0.00478
F8 -0.00081 0.00070 -0.00416
F9 -0.00363 -0.00918 -0.02633
F10 -0.00043 -0.00026 0.00422
F11 -0.00002 0.00019 0.00208
F12 -0.00031 -0.00026 -0.00496
F13 0.00010 -0.00656 -0.02480
F14 -0.00012 0.00023 0.00336
F15 0.00091 0.00094 0.00391
F16 -0.00152 0.00106 -0.00207
F17 -0.00511 0.00462 -0.00687
F18 -0.00020 -0.00011 0.00249
F19 -0.00020 0.00048 0.00373
F20 -0.00091 0.00108 -0.00324
F21 0.01121 0.02137 -0.03497
F22 -0.00038 0.00030 0.00344
F23 0.00022 -0.00015 0.00251
F24 -0.00428 0.00412 -0.00730
F25 -0.00050 -0.00222 -0.00302
F26 -0.00033 0.00020 0.00389
F27 -0.00018 -0.00100 0.00527
F28 -0.00066 0.00050 -0.00280
F29 -0.00012 -0.00001 -0.00409
F30 -0.00001 0.00005 0.00262
F31 -0.00047 -0.00014 0.00290
F32 0.00064 -0.00147 -0.00263
F33 -0.00090 -0.00198 -0.00340
F34 0.00027 -0.00013 0.00382
F35 -0.00009 -0.00020 0.00287
F36 0.00105 -0.00209 -0.00436
K1 0.00456 -0.00382 -0.01069
Zn1 -0.00160 0.00387 0.00840
Zn2 0.00023 0.00028 -0.00652
Zn3 0.00289 0.01005 0.02565
Zn4 -0.00020 0.00010 -0.00596
Zn5 -0.00267 -0.00509 0.01050
Zn6 0.00008 -0.00010 -0.00656
Zn7 -0.01441 -0.04365 0.12219
Zn8 0.00029 0.00007 -0.00538
Zn9 -0.00170 0.00357 0.00785
Zn10 0.00004 0.00033 -0.00871
Zn11 0.00221 0.00864 0.02545
Zn12 -0.00028 0.00021 -0.00692
Ag1 0.00042 -0.00159 -0.00270
Ag2 -0.00274 0.00177 -0.00469
Ag3 0.00438 -0.00390 -0.00754
Ag4 0.00327 0.00219 -0.00404
Ag5 0.00271 0.00120 -0.00288
Ag6 0.00035 -0.00105 -0.00121
Au1 -0.00225 0.00136 -0.00296
Au2 -0.00044 -0.00010 -0.00238
Au3 0.00027 -0.00006 -0.00050
Tl1 -0.00122 0.00406 -0.00279
Tl2 -0.00213 -0.00152 -0.00128

Zn8 moved by 0.01500 -0.00001 0.00003; energy -178600.029733
F1 -0.00037 -0.00038 -0.00001
F2 -0.00100 -0.00270 0.00034
F3 -0.00207 0.00209 -0.00313
F4 0.00105 -0.00044 0.00052
F5 -0.00005 0.00013 -0.00015
F6 -0.00971 -0.00226 0.00012
F7 -0.00135 0.00157 -0.00307
F8 0.00148 -0.00048 0.00120
F9 -0.00094 0.00001 0.00044
F10 -0.00127 -0.00300 -0.00010
F11 0.02555 -0.00901 0.00291
F12 0.00057 -0.00019 -0.00107
F13 0.00005 0.00064 0.00034
F14 0.01239 0.00975 -0.01204
F15 -0.00590 -0.00119 0.00068
F16 0.00025 -0.00053 -0.00003
F17 -0.00026 0.00045 -0.00004
F18 0.03849 -0.01564 0.00634
F19 -0.00144 0.00218 0.00364
F20 0.00134 -0.00047 -0.00066
F21 -0.00012 0.00018 0.00073
F22 0.00842 0.00930 0.00709
F23 -0.00976 -0.00104 -0.00018
F24 0.00027 -0.00035 -0.00007
F25 -0.00077 0.00043 0.00032
F26 0.00989 0.00806 0.00736
F27 -0.00119 0.00266 0.00401
F28 0.00087 0.00010 -0.00054
F29 0.00005 -0.00013 -0.00016
F30 0.00421 0.00208 0.00003
F31 -0.00587 -0.00033 0.00094
F32 0.00011 -0.00073 -0.00056
F33 -0.00039 0.00065 -0.00081
F34 0.01422 0.01288 -0.01355
F35 0.00339 0.00155 0.00000
F36 0.00026 0.00009 0.00012
K1 -0.00062 0.00013 0.00051
Zn1 -0.00097 0.00010 -0.00087
Zn2 0.00737 -0.01659 -0.00186
Zn3 0.00097 -0.00025 0.00058
Zn4 0.00230 0.01764 0.00227
Zn5 -0.00069 0.00037 0.00008
Zn6 0.04207 0.01062 -0.00205
Zn7 0.00072 -0.00041 -0.00018
Zn8 -0.14534 -0.02384 0.00165
Zn9 -0.00032 0.00019 0.00028
Zn10 0.00774 -0.01866 -0.00240
Zn11 0.00000 -0.00061 0.00025
Zn12 0.00188 0.01699 0.00139
Ag1 -0.00094 -0.00225 -0.00567
Ag2 0.00233 0.00121 0.00115
Ag3 -0.00073 -0.00148 -0.00422
Ag4 0.00259 0.00115 -0.00188
Ag5 -0.00090 -0.00027 0.00077
Ag6 0.00213 0.00167 -0.00107
Au1 -0.00176 0.00018 0.00120
Au2 0.00138 -0.00056 -0.00072
Au3 0.00222 -0.00052 0.00166
Tl1 -0.00068 0.00038 -0.00063
Tl2 -0.00112 -0.00112 0.00880

Zn8 moved by -0.01500 0.00001 -0.00003; energy -178600.029734
F1 0.00016 -0.00007 0.00039
F2 0.00133 0.00271 0.00009
F3 0.00106 -0.00279 0.00319
F4 -0.00070 0.00018 -0.00052
F5 0.00008 -0.00001 0.00004
F6 0.00981 0.00110 -0.00032
F7 0.00043 -0.00118 0.00359
F8 -0.00071 -0.00031 -0.00109
F9 0.00090 0.00055 0.00051
F10 0.00112 0.00257 0.00022
F11 -0.02948 0.01083 -0.00437
F12 -0.00005 -0.00012 0.00069
F13 -0.00009 0.00014 -0.00035
F14 -0.01288 -0.00919 0.01113
F15 0.00580 0.00108 -0.00081
F16 -0.00037 0.00043 0.00039
F17 -0.00073 0.00038 -0.00016
F18 -0.03388 0.01329 -0.00613
F19 0.00117 -0.00204 -0.00341
F20 -0.00062 0.00036 0.00048
F21 -0.00025 -0.00014 -0.00031
F22 -0.00866 -0.00984 -0.00746
F23 0.01004 0.00118 -0.00076
F24 0.00046 -0.00003 0.00015
F25 0.00075 -0.00006 -0.00042
F26 -0.00976 -0.00782 -0.00717
F27 0.00011 -0.00190 -0.00355
F28 -0.00072 0.00016 0.00084
F29 0.00022 0.00020 0.00036
F30 -0.00393 -0.00177 -0.00005
F31 0.00557 0.00016 -0.00115
F32 0.00054 0.00001 -0.00013
F33 -0.00015 -0.00040 -0.00017
F34 -0.01402 -0.01342 0.01454
F35 -0.00344 -0.00170 0.00000
F36 -0.00002 -0.00002 -0.00040
K1 0.00016 -0.00030 -0.00052
Zn1 0.00044 0.00023 0.00031
Zn2 -0.00696 0.01748 0.00207
Zn3 -0.00058 -0.00022 -0.00002
Zn4 -0.00272 -0.01681 -0.00182
Zn5 -0.00017 -0.00042 -0.00072
Zn6 -0.04164 -0.01024 0.00240
Zn7 0.00025 -0.00036 0.00024
Zn8 0.14491 0.02510 -0.00002
Zn9 -0.00018 -0.00012 -0.00071
Zn10 -0.00778 0.01818 0.00163
Zn11 0.00005 0.00017 0.00076
Zn12 -0.00209 -0.01756 -0.00237
Ag1 0.00097 0.00234 0.00467
Ag2 -0.00152 0.00017 -0.00029
Ag3 0.00069 0.00110 0.00373
Ag4 -0.00208 -0.00123 0.00194
Ag5 0.00091 -0.00054 -0.00063
Ag6 -0.00204 -0.00065 0.00136
Au1 0.00198 -0.00008 -0.00128
Au2 -0.00086 0.00022 0.00064
Au3 -0.00217 0.00045 -0.00168
Tl1 0.00133 -0.00031 0.00107
Tl2 0.00006 0.00088 -0.00865

Zn8 moved by -0.00599 0.01375 0.00005; energy -178600.029560
F1 0.00033 -0.00079 0.00080
F2 -0.00232 -0.00612 0.00021
F3 0.00050 -0.00334 0.00345
F4 0.00006 0.00031 0.00118
F5 0.00005 0.00036 0.00025
F6 0.00021 0.00041 -0.00074
F7 0.00023 -0.00180 0.00296
F8 0.00054 0.00001 0.00106
F9 0.00072 0.00088 0.00100
F10 -0.00256 -0.00655 -0.00025
F11 -0.02121 0.01630 -0.00327
F12 0.00004 0.00007 0.00069
F13 0.00023 0.00005 -0.00101
F14 0.00526 0.02117 -0.01432
F15 0.00307 0.00345 -0.00058
F16 -0.00035 -0.00044 0.00040
F17 -0.00048 0.00037 0.00004
F18 -0.02602 0.01885 -0.00506
F19 0.00330 -0.00285 -0.00417
F20 -0.00079 0.00133 -0.00167
F21 0.00021 -0.00063 -0.00041
F22 0.00528 0.03399 0.02610
F23 0.00084 0.00042 -0.00132
F24 0.00020 -0.00042 -0.00019
F25 -0.00017 0.00073 0.00033
F26 0.00171 0.02234 0.01504
F27 0.00159 -0.00270 -0.00380
F28 -0.00066 0.00053 -0.00081
F29 0.00010 -0.00020 -0.00003
F30 0.00206 -0.00852 0.00038
F31 0.00166 0.00253 -0.00007
F32 -0.00011 -0.00121 -0.00044
F33 -0.00024 -0.00027 -0.00009
F34 0.00608 0.01992 -0.01122
F35 0.00248 -0.00903 0.00062
F36 0.00008 0.00019 0.00009
K1 -0.00030 0.00286 0.00258
Zn1 -0.00007 -0.00020 -0.00171
Zn2 -0.00974 0.01918 0.00090
Zn3 0.00001 -0.00043 -0.00061
Zn4 0.01571 0.02564 -0.00157
Zn5 -0.00011 -0.00014 0.00024
Zn6 -0.02534 -0.01776 0.00310
Zn7 0.00025 -0.00001 0.00031
Zn8 0.03507 -0.16837 -0.00513
Zn9 0.00006 0.00014 0.00032
Zn10 -0.01011 0.01961 0.00094
Zn11 -0.00032 -0.00008 0.00081
Zn12 0.01387 0.02338 -0.00223
Ag1 -0.00182 -0.00505 0.00335
Ag2 0.00174 0.00090 0.00298
Ag3 -0.00133 -0.00335 0.00325
Ag4 0.00163 0.00065 -0.00261
Ag5 -0.00015 0.00282 0.00241
Ag6 0.00122 0.00106 -0.00198
Au1 -0.00051 0.00075 -0.00343
Au2 -0.00164 0.00101 0.00147
Au3 0.00150 -0.00127 0.00025
Tl1 -0.00033 0.00359 -0.00185
Tl2 -0.00112 -0.00429 -0.00694

Zn8 moved by 0.00599 -0.01375 -0.00005; energy -178600.029558
F1 -0.00054 0.00035 -0.00043
F2 0.00265 0.00614 0.00023
F3 -0.00149 0.00267 -0.00339
F4 0.00029 -0.00058 -0.00117
F5 -0.00002 -0.00024 -0.00035
F6 -0.00011 -0.00145 0.00054
F7 -0.00114 0.00216 -0.00244
F8 0.00022 -0.00079 -0.00096
F9 -0.00075 -0.00031 -0.00006
F10 0.00240 0.00610 0.00036
F11 0.01847 -0.01566 0.00201
F12 0.00049 -0.00037 -0.00107
F13 -0.00026 0.00073 0.00099
F14 -0.00496 -0.02052 0.01294
F15 -0.00316 -0.00356 0.00036
F16 0.00023 0.00033 -0.00004
F17 -0.00051 0.00046 -0.00024
F18 0.02927 -0.01971 0.00504
F19 -0.00354 0.00299 0.00439
F20 0.00152 -0.00145 0.00149
F21 -0.00059 0.00066 0.00083
F22 -0.00434 -0.03295 -0.02444
F23 -0.00056 -0.00038 0.00036
F24 0.00053 0.00004 0.00026
F25 0.00016 -0.00037 -0.00042
F26 -0.00248 -0.02292 -0.01605
F27 -0.00271 0.00344 0.00427
F28 0.00081 -0.00026 0.00111
F29 0.00017 0.00027 0.00024
F30 -0.00181 0.00892 -0.00041
F31 -0.00199 -0.00269 -0.00006
F32 0.00077 0.00049 -0.00023
F33 -0.00030 0.00052 -0.00089
F34 -0.00650 -0.02008 0.01221
F35 -0.00250 0.00879 -0.00061
F36 0.00016 -0.00012 -0.00037
K1 -0.00016 -0.00301 -0.00255
Zn1 -0.00047 0.00052 0.00116
Zn2 0.01001 -0.01844 -0.00071
Zn3 0.00039 -0.00004 0.00117
Zn4 -0.01573 -0.02466 0.00198
Zn5 -0.00075 0.00010 -0.00088
Zn6 0.02576 0.01814 -0.00274
Zn7 0.00072 -0.00076 -0.00024
Zn8 -0.03577 0.16807 0.00639
Zn9 -0.00056 -0.00007 -0.00075
Zn10 0.01021 -0.01996 -0.00169
Zn11 0.00036 -0.00037 0.00019
Zn12 -0.01443 -0.02405 0.00129
Ag1 0.00180 0.00510 -0.00436
Ag2 -0.00095 0.00050 -0.00211
Ag3 0.00133 0.00299 -0.00373
Ag4 -0.00112 -0.00070 0.00266
Ag5 0.00015 -0.00365 -0.00230
Ag6 -0.00113 -0.00007 0.00228
Au1 0.00074 -0.00065 0.00336
Au2 0.00216 -0.00134 -0.00154
Au3 -0.00141 0.00119 -0.00030
Tl1 0.00098 -0.00352 0.00226
Tl2 0.00002 0.00403 0.00715

Zn8 moved by -0.00059 -0.00371 0.01452; energy -178600.029809
F1 -0.00029 0.00017 -0.00366
F2 0.00074 0.00199 0.00307
F3 -0.00030 0.00077 0.00223
F4 -0.00010 0.00049 -0.00455
F5 0.00007 0.00030 -0.00275
F6 0.00050 -0.00042 0.00435
F7 -0.00110 0.00108 0.00273
F8 -0.00014 0.00086 -0.00473
F9 -0.00056 -0.00003 -0.00378
F10 0.00047 0.00221 0.00314
F11 0.00441 -0.00423 0.00704
F12 0.00050 0.00006 -0.00394
F13 0.00024 -0.00052 -0.00361
F14 -0.01213 -0.02018 0.03522
F15 0.00091 -0.00127 0.00320
F16 0.00037 0.00013 -0.00278
F17 -0.00038 0.00057 -0.00285
F18 0.00570 -0.00463 0.00667
F19 0.00084 -0.00101 0.00353
F20 0.00010 -0.00087 -0.00379
F21 -0.00012 -0.00022 -0.00333
F22 0.00230 0.01567 0.03013
F23 0.00046 0.00007 0.00475
F24 0.00027 -0.00054 -0.00225
F25 0.00073 0.00026 -0.00482
F26 0.00212 0.00836 0.02398
F27 0.00037 -0.00045 0.00420
F28 -0.00039 -0.00045 -0.00361
F29 0.00013 -0.00041 -0.00232
F30 -0.00094 0.00245 0.00388
F31 0.00178 -0.00112 0.00285
F32 0.00044 -0.00030 -0.00323
F33 -0.00040 0.00094 -0.00434
F34 -0.01696 -0.02484 0.03745
F35 -0.00089 0.00196 0.00418
F36 0.00021 0.00012 -0.00317
K1 -0.00034 0.00138 0.00155
Zn1 -0.00034 -0.00056 0.00816
Zn2 0.00146 -0.00362 -0.00829
Zn3 0.00033 -0.00114 0.00732
Zn4 -0.00227 -0.00882 -0.02490
Zn5 -0.00042 0.00037 0.00643
Zn6 0.00286 0.00543 -0.01132
Zn7 0.00031 0.00003 0.00633
Zn8 0.01325 0.04390 -0.12847
Zn9 -0.00019 0.00027 0.00658
Zn10 0.00144 -0.00376 -0.00895
Zn11 -0.00004 0.00023 0.00707
Zn12 -0.00270 -0.01038 -0.02491
Ag1 -0.00494 0.00406 0.01052
Ag2 0.00151 0.00175 0.00084
Ag3 -0.00338 0.00266 0.00558
Ag4 -0.00308 -0.00235 0.00446
Ag5 -0.00036 0.00107 0.00144
Ag6 -0.00245 -0.00133 0.00306
Au1 0.00258 -0.00131 0.00275
Au2 -0.00005 -0.00006 0.00051
Au3 0.00079 -0.00012 0.00225
Tl1 0.00134 -0.00315 0.00296
Tl2 0.00576 -0.00150 0.00989

Zn8 moved by 0.00059 0.00371 -0.01452; energy -178600.029786
F1 0.00007 -0.00062 0.00403
F2 -0.00042 -0.00200 -0.00266
F3 -0.00071 -0.00145 -0.00226
F4 0.00043 -0.00073 0.00455
F5 -0.00004 -0.00018 0.00265
F6 -0.00046 -0.00060 -0.00456
F7 0.00018 -0.00071 -0.00212
F8 0.00092 -0.00167 0.00484
F9 0.00053 0.00060 0.00473
F10 -0.00062 -0.00261 -0.00300
F11 -0.00456 0.00407 -0.00778
F12 0.00003 -0.00036 0.00356
F13 -0.00027 0.00129 0.00360
F14 0.01344 0.02329 -0.03805
F15 -0.00102 0.00117 -0.00354
F16 -0.00049 -0.00023 0.00315
F17 -0.00061 0.00027 0.00265
F18 -0.00577 0.00482 -0.00728
F19 -0.00111 0.00116 -0.00320
F20 0.00063 0.00076 0.00361
F21 -0.00026 0.00026 0.00374
F22 -0.00193 -0.01500 -0.03012
F23 -0.00012 -0.00005 -0.00570
F24 0.00046 0.00017 0.00233
F25 -0.00074 0.00011 0.00472
F26 -0.00249 -0.00890 -0.02395
F27 -0.00147 0.00118 -0.00385
F28 0.00052 0.00071 0.00391
F29 0.00014 0.00047 0.00253
F30 0.00116 -0.00212 -0.00389
F31 -0.00208 0.00095 -0.00288
F32 0.00022 -0.00042 0.00254
F33 -0.00014 -0.00070 0.00335
F34 0.01518 0.02202 -0.03479
F35 0.00091 -0.00213 -0.00419
F36 0.00003 -0.00006 0.00288
K1 -0.00013 -0.00153 -0.00156
Zn1 -0.00019 0.00089 -0.00871
Zn2 -0.00100 0.00417 0.00849
Zn3 0.00006 0.00067 -0.00676
Zn4 0.00201 0.00964 0.02548
Zn5 -0.00044 -0.00042 -0.00708
Zn6 -0.00244 -0.00504 0.01169
Zn7 0.00066 -0.00081 -0.00627
Zn8 -0.01255 -0.04398 0.13013
Zn9 -0.00031 -0.00019 -0.00700
Zn10 -0.00155 0.00362 0.00819
Zn11 0.00008 -0.00067 -0.00606
Zn12 0.00236 0.00983 0.02380
Ag1 0.00482 -0.00389 -0.01140
Ag2 -0.00074 -0.00036 0.00007
Ag3 0.00344 -0.00309 -0.00610
Ag4 0.00353 0.00227 -0.00441
Ag5 0.00038 -0.00190 -0.00128
Ag6 0.00258 0.00235 -0.00276
Au1 -0.00230 0.00139 -0.00284
Au2 0.00060 -0.00029 -0.00063
Au3 -0.00068 0.00003 -0.00233
Tl1 -0.00072 0.00327 -0.00251
Tl2 -0.00701 0.00128 -0.00972

Zn9 moved by 0.01500 -0.00001 0.00003; energy -178600.029827
F1 -0.00047 0.00217 0.00008
F2 0.00086 0.00019 0.00004
F3 -0.00143 -0.00034 -0.00049
F4 0.00158 -0.00239 -0.00310
F5 0.01260 -0.01023 -0.00187
F6 0.00008 -0.00054 0.00002
F7 -0.00066 0.00043 0.00050
F8 0.00258 -0.00264 0.00243
F9 -0.00046 0.00265 0.00035
F10 0.00021 -0.00019 0.00015
F11 -0.00021 -0.00007 -0.00049
F12 -0.00159 -0.00226 -0.00005
F13 -0.00702 0.00256 -0.00132
F14 0.00001 -0.00036 0.00004
F15 -0.00010 0.00020 0.00003
F16 0.00112 -0.00164 0.00198
F17 -0.00280 -0.00176 -0.00017
F18 0.00008 0.00014 0.00000
F19 -0.00061 0.00027 0.00016
F20 0.00170 -0.00273 -0.00313
F21 -0.00634 0.00131 0.00094
F22 0.00040 -0.00036 -0.00052
F23 0.00019 0.00011 -0.00039
F24 0.01375 -0.01150 -0.00086
F25 -0.00527 0.00097 0.00088
F26 0.00006 -0.00001 -0.00018
F27 -0.00144 0.00106 0.00036
F28 0.00948 -0.00170 0.00664
F29 0.04343 0.01524 -0.00792
F30 -0.00004 0.00012 0.00005
F31 -0.00069 0.00009 0.00072
F32 0.00709 -0.00077 0.00703
F33 -0.00725 0.00258 -0.00190
F34 0.00016 -0.00013 -0.00020
F35 -0.00023 -0.00003 0.00071
F36 0.03740 0.01241 -0.00204
K1 -0.00063 -0.00129 0.00170
Zn1 -0.01076 0.02204 0.00169
Zn2 0.00076 0.00034 0.00011
Zn3 0.00759 -0.00814 -0.00021
Zn4 -0.00077 0.00042 0.00000
Zn5 -0.01111 0.02303 0.00171
Zn6 0.00037 0.00007 -0.00018
Zn7 0.00801 -0.00826 -0.00022
Zn8 0.00001 0.00046 0.00099
Zn9 -0.13250 -0.02372 -0.00134
Zn10 0.00022 -0.00045 -0.00070
Zn11 0.04143 -0.00972 0.00234
Zn12 -0.00037 -0.00017 -0.00032
Ag1 0.00184 0.00049 0.00244
Ag2 -0.00096 0.00079 -0.00030
Ag3 0.00057 0.00018 -0.00018
Ag4 0.00058 0.00018 0.00005
Ag5 0.00200 0.00000 0.00382
Ag6 -0.00078 -0.00101 0.00177
Au1 -0.00115 0.00033 0.00043
Au2 0.00112 0.00011 -0.00150
Au3 -0.00406 0.00107 -0.00217
Tl1 0.00257 0.00011 -0.00847
Tl2 -0.00012 0.00031 0.00005

Zn9 moved by -0.01500 0.00001 -0.00003; energy -178600.029835
F1 0.00026 -0.00262 0.00028
F2 -0.00054 -0.00017 0.00040
F3 0.00043 -0.00034 0.00051
F4 -0.00128 0.00215 0.00314
F5 -0.01278 0.01009 0.00176
F6 -0.00001 -0.00052 -0.00022
F7 -0.00024 -0.00005 0.00005
F8 -0.00184 0.00185 -0.00234
F9 0.00042 -0.00208 0.00060
F10 -0.00037 -0.00024 -0.00003
F11 0.00006 -0.00006 -0.00041
F12 0.00214 0.00200 -0.00034
F13 0.00701 -0.00187 0.00137
F14 -0.00044 0.00039 -0.00046
F15 0.00001 -0.00031 -0.00028
F16 -0.00123 0.00154 -0.00161
F17 0.00179 0.00255 -0.00003
F18 -0.00004 -0.00004 -0.00041
F19 0.00035 -0.00012 0.00012
F20 -0.00094 0.00260 0.00293
F21 0.00596 -0.00135 -0.00058
F22 -0.00037 -0.00018 0.00017
F23 0.00012 -0.00006 -0.00056
F24 -0.01281 0.01138 0.00094
F25 0.00527 -0.00053 -0.00092
F26 -0.00007 0.00046 0.00054
F27 0.00034 -0.00033 0.00004
F28 -0.00913 0.00193 -0.00632
F29 -0.03862 -0.01281 0.00732
F30 0.00028 0.00021 -0.00007
F31 0.00038 -0.00026 -0.00082
F32 -0.00663 0.00005 -0.00813
F33 0.00669 -0.00223 0.00085
F34 0.00011 0.00032 0.00045
F35 0.00023 -0.00015 -0.00071
F36 -0.04154 -0.01463 0.00224
K1 0.00018 0.00113 -0.00168
Zn1 0.01044 -0.02184 -0.00227
Zn2 -0.00033 0.00033 0.00009
Zn3 -0.00731 0.00756 0.00076
Zn4 0.00055 0.00047 0.00043
Zn5 0.01003 -0.02294 -0.00233
Zn6 0.00006 0.00032 0.00055
Zn7 -0.00694 0.00760 0.00030
Zn8 0.00015 -0.00016 0.00069
Zn9 0.13187 0.02373 0.00155
Zn10 -0.00029 0.00018 -0.00005
Zn11 -0.04138 0.00927 -0.00135
Zn12 0.00001 -0.00044 -0.00064
Ag1 -0.00186 -0.00039 -0.00343
Ag2 0.00176 0.00057 0.00112
Ag3 -0.00054 -0.00056 -0.00031
Ag4 -0.00011 -0.00026 0.00001
Ag5 -0.00203 -0.00085 -0.00367
Ag6 0.00087 0.00205 -0.00151
Au1 0.00141 -0.00025 -0.00050
Au2 -0.00059 -0.00045 0.00139
Au3 0.00402 -0.00111 0.00223
Tl1 -0.00188 -0.00002 0.00897
Tl2 -0.00103 -0.00054 0.00016

Zn9 moved by -0.00599 0.01375 0.00005; energy -178600.029628
F1 0.00134 -0.00930 0.00063
F2 0.00011 0.00048 0.00044
F3 0.00008 -0.00046 0.00038
F4 -0.00147 -0.00128 -0.00411
F5 -0.01604 0.04386 0.00691
F6 0.00011 -0.00031 -0.00008
F7 -0.00021 -0.00022 0.00012
F8 -0.00227 -0.00311 0.00530
F9 0.00157 -0.00855 0.00044
F10 -0.00015 -0.00045 0.00061
F11 0.00001 -0.00002 -0.00051
F12 -0.00055 -0.00583 -0.00031
F13 0.00551 0.00294 0.00289
F14 -0.00058 -0.00003 0.00016
F15 0.00035 -0.00091 -0.00008
F16 -0.00335 -0.00165 0.00521
F17 -0.00113 -0.00532 -0.00003
F18 0.00000 -0.00009 -0.00046
F19 0.00029 0.00008 0.00044
F20 -0.00300 -0.00151 -0.00551
F21 0.00429 0.00213 -0.00233
F22 -0.00032 0.00012 0.00013
F23 0.00025 -0.00017 -0.00076
F24 -0.01872 0.05234 0.00259
F25 0.00354 0.00197 -0.00253
F26 -0.00012 0.00001 -0.00040
F27 -0.00065 0.00086 -0.00033
F28 -0.00454 0.00569 -0.00247
F29 -0.00152 0.01021 -0.00035
F30 0.00008 0.00008 -0.00011
F31 0.00004 -0.00009 -0.00089
F32 -0.00274 0.00600 -0.00201
F33 0.00495 0.00184 0.00243
F34 -0.00001 0.00012 -0.00039
F35 0.00004 -0.00004 0.00008
F36 -0.00162 0.01022 0.00004
K1 -0.00115 0.00121 -0.00446
Zn1 0.02458 0.01985 -0.00175
Zn2 -0.00002 0.00023 -0.00042
Zn3 -0.01956 0.01555 -0.00051
Zn4 0.00013 0.00003 -0.00024
Zn5 0.02543 0.01973 -0.00137
Zn6 0.00001 0.00043 0.00068
Zn7 -0.01933 0.01541 -0.00064
Zn8 0.00025 0.00020 0.00108
Zn9 0.03087 -0.16048 -0.00359
Zn10 -0.00021 0.00003 0.00020
Zn11 -0.00707 -0.01033 0.00186
Zn12 0.00002 -0.00019 -0.00019
Ag1 -0.00041 -0.00189 -0.00074
Ag2 -0.00019 0.00077 0.00542
Ag3 0.00028 0.00176 0.00006
Ag4 0.00030 0.00143 0.00032
Ag5 -0.00007 -0.00252 0.00028
Ag6 -0.00083 0.00147 -0.00428
Au1 -0.00075 0.00121 0.00215
Au2 0.00159 -0.00093 -0.00178
Au3 0.00230 -0.00182 0.00239
Tl1 0.00091 -0.00289 0.00001
Tl2 -0.00060 0.00213 0.00036

Zn9 moved by 0.00599 -0.01375 -0.00005; energy -178600.029625
F1 -0.00154 0.00884 -0.00022
F2 0.00022 -0.00047 0.00001
F3 -0.00109 -0.00024 -0.00035
F4 0.00183 0.00101 0.00415
F5 0.01793 -0.04987 -0.00789
F6 -0.00004 -0.00075 -0.00012
F7 -0.00069 0.00060 0.00044
F8 0.00307 0.00231 -0.00525
F9 -0.00161 0.00911 0.00047
F10 -0.00001 0.00002 -0.00048
F11 -0.00016 -0.00012 -0.00039
F12 0.00106 0.00548 -0.00009
F13 -0.00544 -0.00209 -0.00287
F14 0.00016 0.00006 -0.00058
F15 -0.00044 0.00081 -0.00018
F16 0.00317 0.00155 -0.00479
F17 0.00016 0.00619 -0.00017
F18 0.00004 0.00019 0.00004
F19 -0.00054 0.00007 -0.00017
F20 0.00369 0.00142 0.00528
F21 -0.00459 -0.00204 0.00273
F22 0.00035 -0.00065 -0.00048
F23 0.00006 0.00022 -0.00019
F24 0.01749 -0.04640 -0.00210
F25 -0.00362 -0.00166 0.00245
F26 0.00011 0.00045 0.00076
F27 -0.00045 -0.00011 0.00074
F28 0.00482 -0.00553 0.00295
F29 0.00149 -0.01026 0.00063
F30 0.00015 0.00026 0.00009
F31 -0.00036 -0.00009 0.00078
F32 0.00330 -0.00667 0.00076
F33 -0.00558 -0.00165 -0.00345
F34 0.00028 0.00007 0.00063
F35 -0.00004 -0.00014 -0.00006
F36 0.00215 -0.01003 -0.00036
K1 0.00067 -0.00138 0.00443
Zn1 -0.02550 -0.01962 0.00121
Zn2 0.00045 0.00044 0.00061
Zn3 0.02019 -0.01614 0.00107
Zn4 -0.00036 0.00087 0.00066
Zn5 -0.02589 -0.01970 0.00071
Zn6 0.00042 -0.00004 -0.00030
Zn7 0.02006 -0.01606 0.00071
Zn8 -0.00009 0.00011 0.00061
Zn9 -0.03127 0.16036 0.00395
Zn10 0.00014 -0.00031 -0.00097
Zn11 0.00710 0.00989 -0.00086
Zn12 -0.00038 -0.00042 -0.00078
Ag1 0.00040 0.00200 -0.00020
Ag2 0.00098 0.00058 -0.00453
Ag3 -0.00027 -0.00216 -0.00054
Ag4 0.00018 -0.00149 -0.00027
Ag5 0.00004 0.00166 -0.00019
Ag6 0.00094 -0.00042 0.00460
Au1 0.00100 -0.00113 -0.00224
Au2 -0.00103 0.00057 0.00167
Au3 -0.00232 0.00180 -0.00232
Tl1 -0.00020 0.00299 0.00035
Tl2 -0.00055 -0.00233 -0.00013

Zn9 moved by -0.00059 -0.00371 0.01452; energy -178600.029466
F1 -0.00039 0.00149 0.00326
F2 0.00045 0.00019 -0.00623
F3 -0.00060 0.00130 -0.00495
F4 -0.00123 -0.00127 0.00424
F5 0.00094 -0.00557 0.00593
F6 0.00026 0.00022 -0.00322
F7 0.00101 -0.00043 -0.00334
F8 0.00239 0.00360 0.00138
F9 -0.00027 0.00219 0.00408
F10 0.00013 0.00007 -0.00395
F11 -0.00012 0.00020 -0.00317
F12 0.00082 0.00163 0.00272
F13 -0.00258 0.00110 0.00409
F14 0.00022 0.00108 -0.00430
F15 0.00013 0.00025 -0.00284
F16 0.00028 0.00266 0.00107
F17 -0.00006 0.00234 0.00274
F18 0.00005 -0.00057 -0.00303
F19 0.00069 0.00010 -0.00369
F20 -0.00085 -0.00366 0.00536
F21 0.00052 -0.00168 0.00539
F22 -0.00026 0.00044 -0.00618
F23 0.00056 -0.00061 -0.00342
F24 0.00202 -0.00925 0.00711
F25 0.00073 -0.00135 0.00513
F26 -0.00039 -0.00077 -0.00347
F27 0.00026 -0.00103 -0.00281
F28 0.01698 -0.00776 0.04258
F29 -0.01074 -0.00703 0.00988
F30 -0.00001 0.00003 -0.00277
F31 0.00089 -0.00072 -0.00346
F32 0.01138 -0.00103 0.08357
F33 -0.00237 0.00090 0.00449
F34 0.00024 -0.00085 -0.00359
F35 0.00008 0.00006 -0.00347
F36 -0.00895 -0.00601 0.00764
K1 0.00188 -0.00447 0.00398
Zn1 -0.00338 -0.00842 -0.01328
Zn2 0.00018 -0.00056 0.00823
Zn3 0.00249 -0.00283 -0.00778
Zn4 -0.00054 -0.00154 0.00817
Zn5 -0.00422 -0.00990 -0.01394
Zn6 -0.00019 0.00047 0.00761
Zn7 0.00362 -0.00346 -0.00784
Zn8 0.00051 0.00084 0.00776
Zn9 0.00965 0.04266 -0.17575
Zn10 -0.00027 0.00065 0.00653
Zn11 -0.00643 0.00617 -0.01122
Zn12 0.00018 0.00071 0.00654
Ag1 0.00527 0.00213 0.00298
Ag2 -0.00279 0.00705 0.00557
Ag3 0.00052 -0.00057 0.00000
Ag4 0.00033 0.00014 0.00052
Ag5 0.00684 0.00262 0.00474
Ag6 0.00276 -0.00694 0.00583
Au1 -0.00041 0.00061 0.00052
Au2 -0.00075 -0.00011 0.00160
Au3 -0.01574 0.00675 0.01608
Tl1 -0.01080 -0.00147 0.00991
Tl2 -0.00085 -0.00079 0.00044

Zn9 moved by 0.00059 0.00371 -0.01452; energy -178600.029486
F1 0.00019 -0.00195 -0.00294
F2 -0.00012 -0.00018 0.00666
F3 -0.00041 -0.00197 0.00497
F4 0.00158 0.00101 -0.00432
F5 -0.00099 0.00596 -0.00613
F6 -0.00020 -0.00127 0.00302
F7 -0.00193 0.00080 0.00390
F8 -0.00159 -0.00436 -0.00120
F9 0.00023 -0.00161 -0.00308
F10 -0.00029 -0.00051 0.00406
F11 -0.00003 -0.00033 0.00228
F12 -0.00029 -0.00193 -0.00310
F13 0.00258 -0.00031 -0.00420
F14 -0.00064 -0.00104 0.00389
F15 -0.00023 -0.00035 0.00261
F16 -0.00041 -0.00278 -0.00078
F17 -0.00093 -0.00151 -0.00295
F18 -0.00001 0.00067 0.00262
F19 -0.00095 0.00005 0.00397
F20 0.00158 0.00352 -0.00545
F21 -0.00091 0.00172 -0.00491
F22 0.00029 -0.00097 0.00586
F23 -0.00025 0.00066 0.00247
F24 -0.00127 0.00874 -0.00687
F25 -0.00075 0.00170 -0.00530
F26 0.00038 0.00122 0.00384
F27 -0.00135 0.00174 0.00323
F28 -0.01812 0.00804 -0.04803
F29 0.01122 0.00713 -0.00944
F30 0.00025 0.00030 0.00275
F31 -0.00118 0.00054 0.00334
F32 -0.00954 0.00079 -0.07548
F33 0.00181 -0.00066 -0.00539
F34 0.00003 0.00105 0.00383
F35 -0.00007 -0.00024 0.00348
F36 0.00911 0.00610 -0.00816
K1 -0.00239 0.00438 -0.00398
Zn1 0.00293 0.00894 0.01267
Zn2 0.00025 0.00123 -0.00803
Zn3 -0.00220 0.00242 0.00832
Zn4 0.00032 0.00244 -0.00775
Zn5 0.00328 0.00966 0.01337
Zn6 0.00063 -0.00009 -0.00726
Zn7 -0.00255 0.00263 0.00794
Zn8 -0.00036 -0.00054 -0.00609
Zn9 -0.01020 -0.04318 0.17232
Zn10 0.00020 -0.00092 -0.00730
Zn11 0.00647 -0.00661 0.01224
Zn12 -0.00054 -0.00131 -0.00750
Ag1 -0.00538 -0.00206 -0.00395
Ag2 0.00354 -0.00561 -0.00470
Ag3 -0.00049 0.00018 -0.00053
Ag4 0.00014 -0.00021 -0.00042
Ag5 -0.00677 -0.00343 -0.00460
Ag6 -0.00261 0.00786 -0.00549
Au1 0.00065 -0.00051 -0.00057
Au2 0.00129 -0.00024 -0.00168
Au3 0.01600 -0.00692 -0.01638
Tl1 0.01131 0.00155 -0.00942
Tl2 -0.00030 0.00056 -0.00028

Zn10 moved by 0.01500 -0.00001 0.00003; energy -178600.029842
F1 0.00032 -0.00028 -0.00015
F2 -0.00578 0.00192 0.00097
F3 0.00019 -0.00318 -0.00337
F4 -0.00042 0.00006 0.00085
F5 0.00007 0.00014 0.00015
F6 -0.00198 -0.00234 -0.00022
F7 0.00860 -0.00187 0.00743
F8 0.00022 -0.00017 0.00023
F9 0.00012 0.00019 0.00066
F10 -0.00693 0.00214 -0.00131
F11 -0.00191 -0.00228 -0.00041
F12 0.00014 -0.00011 -0.00013
F13 0.00024 0.00037 0.00008
F14 -0.00066 0.00221 -0.00047
F15 0.00232 -0.00276 0.00258
F16 -0.00053 0.00017 0.00017
F17 -0.00050 0.00041 0.00005
F18 0.01285 -0.01049 -0.00227
F19 0.00093 -0.00149 0.00205
F20 -0.00036 0.00009 -0.00023
F21 0.00020 -0.00012 0.00005
F22 -0.00031 0.00202 -0.00023
F23 0.04218 0.01432 -0.00343
F24 0.00027 -0.00015 0.00015
F25 0.00002 -0.00005 -0.00033
F26 -0.00732 0.00226 -0.00151
F27 0.00629 -0.00005 0.00455
F28 -0.00013 0.00035 0.00036
F29 0.00004 -0.00002 0.00019
F30 0.03805 0.01307 -0.00631
F31 0.00134 -0.00242 -0.00322
F32 -0.00030 -0.00013 -0.00023
F33 0.00001 -0.00006 -0.00066
F34 -0.00522 0.00082 0.00093
F35 0.01257 -0.00989 -0.00076
F36 0.00004 0.00009 0.00021
K1 -0.00064 -0.00124 0.00158
Zn1 -0.00004 -0.00001 -0.00078
Zn2 -0.00931 0.02280 0.00213
Zn3 0.00003 -0.00004 0.00035
Zn4 0.00653 -0.00740 0.00003
Zn5 -0.00009 -0.00014 -0.00039
Zn6 -0.01064 0.02262 0.00224
Zn7 0.00007 -0.00048 -0.00007
Zn8 0.00789 -0.00750 0.00072
Zn9 0.00000 -0.00004 -0.00045
Zn10 -0.13062 -0.02366 0.00056
Zn11 -0.00021 0.00005 0.00053
Zn12 0.04135 -0.00995 0.00165
Ag1 0.00034 0.00028 -0.00046
Ag2 0.00208 0.00077 -0.00676
Ag3 -0.00070 -0.00143 0.00117
Ag4 0.00213 0.00041 0.00304
Ag5 0.00178 -0.00006 0.00394
Ag6 0.00062 0.00097 0.00024
Au1 -0.00399 0.00120 -0.00236
Au2 0.00116 0.00004 -0.00139
Au3 -0.00130 0.00024 0.00042
Tl1 -0.00120 -0.00071 -0.00214
Tl2 0.00016 0.00052 -0.00019

Zn10 moved by -0.01500 0.00001 -0.00003; energy -178600.029842
F1 -0.00052 -0.00017 0.00054
F2 0.00611 -0.00182 -0.00049
F3 -0.00123 0.00252 0.00342
F4 0.00075 -0.00032 -0.00085
F5 -0.00004 -0.00001 -0.00026
F6 0.00206 0.00133 0.00002
F7 -0.00974 0.00228 -0.00692
F8 0.00055 -0.00063 -0.00012
F9 -0.00016 0.00038 0.00028
F10 0.00675 -0.00248 0.00136
F11 0.00175 0.00210 -0.00049
F12 0.00039 -0.00020 -0.00026
F13 -0.00027 0.00040 -0.00010
F14 0.00024 -0.00218 0.00005
F15 -0.00237 0.00265 -0.00280
F16 0.00040 -0.00026 0.00018
F17 -0.00050 0.00042 -0.00025
F18 -0.01261 0.01088 0.00186
F19 -0.00120 0.00164 -0.00179
F20 0.00107 -0.00021 0.00007
F21 -0.00058 0.00015 0.00035
F22 0.00034 -0.00255 -0.00009
F23 -0.03742 -0.01205 0.00191
F24 0.00046 -0.00023 -0.00007
F25 -0.00004 0.00042 0.00023
F26 0.00731 -0.00190 0.00194
F27 -0.00722 0.00075 -0.00360
F28 0.00027 -0.00008 -0.00006
F29 0.00023 0.00009 0.00002
F30 -0.04236 -0.01511 0.00700
F31 -0.00163 0.00223 0.00307
F32 0.00097 -0.00058 -0.00043
F33 -0.00055 0.00031 -0.00032
F34 0.00548 -0.00070 -0.00074
F35 -0.01277 0.00954 0.00076
F36 0.00020 -0.00002 -0.00050
K1 0.00015 0.00111 -0.00157
Zn1 -0.00050 0.00033 0.00023
Zn2 0.00994 -0.02227 -0.00195
Zn3 0.00036 -0.00043 0.00021
Zn4 -0.00687 0.00818 0.00038
Zn5 -0.00077 0.00010 -0.00025
Zn6 0.01083 -0.02210 -0.00186
Zn7 0.00090 -0.00029 0.00014
Zn8 -0.00762 0.00792 0.00097
Zn9 -0.00051 0.00012 0.00002
Zn10 0.13068 0.02346 -0.00187
Zn11 0.00026 -0.00049 0.00049
Zn12 -0.04171 0.00934 -0.00260
Ag1 -0.00039 -0.00018 -0.00049
Ag2 -0.00136 0.00062 0.00756
Ag3 0.00076 0.00100 -0.00164
Ag4 -0.00169 -0.00048 -0.00294
Ag5 -0.00171 -0.00077 -0.00384
Ag6 -0.00050 0.00001 0.00004
Au1 0.00438 -0.00117 0.00218
Au2 -0.00061 -0.00038 0.00131
Au3 0.00139 -0.00033 -0.00046
Tl1 0.00178 0.00085 0.00264
Tl2 -0.00131 -0.00073 0.00037

Zn10 moved by -0.00599 0.01375 0.00005; energy -178600.029650
F1 -0.00044 0.00015 0.00054
F2 0.00419 0.00196 -0.00232
F3 -0.00373 -0.00178 -0.00455
F4 0.00040 -0.00015 -0.00092
F5 0.00004 -0.00017 -0.00033
F6 -0.00062 -0.00664 -0.00018
F7 -0.00555 0.00586 -0.00396
F8 0.00072 -0.00158 0.00040
F9 -0.00028 0.00012 0.00102
F10 0.00528 0.00193 0.00279
F11 -0.00087 -0.00561 -0.00063
F12 0.00031 -0.00013 -0.00010
F13 -0.00009 0.00019 0.00047
F14 0.00127 -0.00861 -0.00010
F15 -0.00301 -0.00218 0.00505
F16 0.00036 -0.00005 0.00048
F17 -0.00044 0.00064 -0.00005
F18 -0.01870 0.05106 0.00824
F19 -0.00325 -0.00149 0.00492
F20 0.00096 -0.00004 0.00034
F21 -0.00050 0.00100 0.00037
F22 0.00143 -0.00909 0.00015
F23 -0.00207 0.00949 -0.00045
F24 0.00042 -0.00001 0.00010
F25 -0.00019 0.00019 -0.00063
F26 0.00521 0.00216 0.00303
F27 -0.00344 0.00632 -0.00697
F28 0.00036 -0.00028 -0.00015
F29 0.00012 -0.00002 -0.00003
F30 -0.00132 0.01037 -0.00055
F31 -0.00193 -0.00120 -0.00430
F32 0.00109 -0.00001 -0.00098
F33 -0.00061 -0.00028 -0.00113
F34 0.00386 0.00208 -0.00237
F35 -0.01475 0.04254 0.00170
F36 0.00032 -0.00031 -0.00125
K1 -0.00111 0.00124 -0.00412
Zn1 -0.00050 0.00069 0.00018
Zn2 0.02457 0.01879 -0.00113
Zn3 0.00033 -0.00004 0.00045
Zn4 -0.01892 0.01603 -0.00054
Zn5 -0.00066 -0.00022 -0.00091
Zn6 0.02614 0.02018 -0.00171
Zn7 0.00070 -0.00093 -0.00048
Zn8 -0.02003 0.01572 -0.00015
Zn9 -0.00064 0.00012 0.00066
Zn10 0.03069 -0.15699 0.00126
Zn11 0.00046 -0.00022 0.00099
Zn12 -0.00736 -0.01013 0.00083
Ag1 0.00005 0.00146 -0.00008
Ag2 0.00119 -0.00146 0.00008
Ag3 -0.00103 0.00085 -0.00466
Ag4 -0.00028 -0.00202 -0.00027
Ag5 -0.00051 -0.00284 -0.00010
Ag6 0.00032 0.00244 0.00039
Au1 0.00277 -0.00209 0.00220
Au2 0.00152 -0.00087 -0.00172
Au3 -0.00081 0.00118 0.00239
Tl1 -0.00112 0.00094 0.00897
Tl2 -0.00028 0.00173 -0.00018

Zn10 moved by 0.00599 -0.01375 -0.00005; energy -178600.029655
F1 0.00024 -0.00060 -0.00015
F2 -0.00393 -0.00200 0.00276
F3 0.00276 0.00107 0.00462
F4 -0.00007 -0.00011 0.00092
F5 -0.00002 0.00029 0.00022
F6 0.00067 0.00554 -0.00002
F7 0.00449 -0.00534 0.00432
F8 0.00006 0.00079 -0.00029
F9 0.00024 0.00045 -0.00007
F10 -0.00553 -0.00244 -0.00270
F11 0.00074 0.00552 -0.00026
F12 0.00022 -0.00017 -0.00028
F13 0.00006 0.00059 -0.00049
F14 -0.00169 0.00864 -0.00027
F15 0.00288 0.00210 -0.00523
F16 -0.00049 -0.00005 -0.00012
F17 -0.00056 0.00019 -0.00015
F18 0.01680 -0.04480 -0.00772
F19 0.00305 0.00164 -0.00471
F20 -0.00024 -0.00007 -0.00051
F21 0.00013 -0.00098 0.00003
F22 -0.00141 0.00858 -0.00052
F23 0.00208 -0.00956 -0.00046
F24 0.00031 -0.00037 -0.00003
F25 0.00017 0.00018 0.00053
F26 -0.00514 -0.00165 -0.00264
F27 0.00243 -0.00577 0.00785
F28 -0.00022 0.00055 0.00044
F29 0.00015 0.00009 0.00024
F30 0.00185 -0.00991 0.00046
F31 0.00159 0.00104 0.00414
F32 -0.00044 -0.00072 0.00031
F33 0.00007 0.00053 0.00015
F34 -0.00353 -0.00183 0.00260
F35 0.01644 -0.04868 -0.00222
F36 -0.00009 0.00037 0.00097
K1 0.00063 -0.00137 0.00419
Zn1 -0.00004 -0.00037 -0.00074
Zn2 -0.02452 -0.01818 0.00134
Zn3 0.00006 -0.00044 0.00010
Zn4 0.01893 -0.01526 0.00096
Zn5 -0.00020 0.00017 0.00027
Zn6 -0.02532 -0.01971 0.00204
Zn7 0.00027 0.00016 0.00055
Zn8 0.01994 -0.01530 0.00182
Zn9 0.00014 -0.00003 -0.00108
Zn10 -0.03052 0.15658 -0.00261
Zn11 -0.00042 -0.00022 0.00002
Zn12 0.00702 0.00953 -0.00179
Ag1 -0.00011 -0.00138 -0.00086
Ag2 -0.00048 0.00285 0.00085
Ag3 0.00107 -0.00129 0.00414
Ag4 0.00071 0.00194 0.00032
Ag5 0.00058 0.00203 0.00026
Ag6 -0.00020 -0.00144 -0.00011
Au1 -0.00240 0.00211 -0.00238
Au2 -0.00100 0.00055 0.00164
Au3 0.00092 -0.00126 -0.00242
Tl1 0.00173 -0.00080 -0.00859
Tl2 -0.00087 -0.00196 0.00036

Zn10 moved by -0.00059 -0.00371 0.01452; energy -178600.029396
F1 -0.00045 0.00042 -0.00593
F2 0.00121 -0.00189 0.00524
F3 -0.00060 -0.00266 0.00490
F4 0.00107 -0.00072 -0.00333
F5 0.00014 -0.00048 -0.00290
F6 0.00043 0.00141 0.00281
F7 0.01913 -0.00917 0.05364
F8 0.00105 -0.00156 -0.00346
F9 0.00053 0.00107 -0.00381
F10 -0.00277 0.00054 0.00446
F11 0.00057 0.00187 0.00248
F12 0.00018 -0.00005 -0.00304
F13 0.00023 0.00074 -0.00397
F14 -0.00046 0.00147 0.00367
F15 0.00220 0.00513 0.00125
F16 0.00076 -0.00003 -0.00361
F17 -0.00038 0.00096 -0.00327
F18 0.00119 -0.00634 0.00592
F19 0.00021 0.00284 0.00129
F20 -0.00121 0.00078 -0.00416
F21 0.00025 -0.00053 -0.00614
F22 -0.00030 0.00136 0.00310
F23 -0.00962 -0.00599 0.00877
F24 0.00043 0.00006 -0.00271
F25 0.00008 -0.00078 -0.00374
F26 -0.00214 0.00081 0.00476
F27 0.00522 -0.00930 0.07979
F28 0.00154 -0.00045 -0.00340
F29 -0.00002 0.00003 -0.00258
F30 -0.01043 -0.00684 0.00889
F31 -0.00158 -0.00129 0.00436
F32 0.00127 -0.00091 -0.00347
F33 -0.00067 -0.00062 -0.00403
F34 0.00093 -0.00138 0.00546
F35 0.00101 -0.00738 0.00669
F36 0.00048 -0.00036 -0.00343
K1 0.00183 -0.00446 0.00390
Zn1 -0.00061 0.00045 0.00770
Zn2 -0.00352 -0.00910 -0.01256
Zn3 0.00060 0.00043 0.00731
Zn4 0.00269 -0.00264 -0.00791
Zn5 -0.00037 -0.00068 0.00736
Zn6 -0.00321 -0.00957 -0.01369
Zn7 -0.00020 -0.00214 0.00802
Zn8 0.00245 -0.00236 -0.00738
Zn9 -0.00051 0.00048 0.00662
Zn10 0.01212 0.04884 -0.18254
Zn11 0.00047 0.00068 0.00742
Zn12 -0.00681 0.00597 -0.01216
Ag1 0.00009 0.00022 -0.00009
Ag2 -0.00815 0.00010 0.00614
Ag3 0.00378 -0.00749 0.00654
Ag4 0.00577 0.00219 0.00355
Ag5 0.00682 0.00299 0.00441
Ag6 0.00009 -0.00014 0.00060
Au1 -0.01602 0.00707 0.01653
Au2 -0.00067 -0.00010 0.00153
Au3 -0.00049 0.00046 0.00046
Tl1 -0.00461 0.00923 0.00671
Tl2 -0.00100 -0.00120 0.00103

Zn10 moved by 0.00059 0.00371 -0.01452; energy -178600.029390
F1 0.00024 -0.00087 0.00629
F2 -0.00088 0.00189 -0.00488
F3 -0.00042 0.00199 -0.00496
F4 -0.00077 0.00047 0.00334
F5 -0.00011 0.00059 0.00279
F6 -0.00036 -0.00246 -0.00301
F7 -0.01863 0.00940 -0.04691
F8 -0.00029 0.00078 0.00357
F9 -0.00058 -0.00051 0.00475
F10 0.00258 -0.00098 -0.00425
F11 -0.00071 -0.00201 -0.00339
F12 0.00035 -0.00026 0.00265
F13 -0.00025 0.00004 0.00395
F14 0.00004 -0.00144 -0.00413
F15 -0.00233 -0.00529 -0.00156
F16 -0.00088 -0.00007 0.00396
F17 -0.00061 -0.00012 0.00306
F18 -0.00108 0.00617 -0.00625
F19 -0.00047 -0.00266 -0.00095
F20 0.00195 -0.00090 0.00399
F21 -0.00063 0.00058 0.00656
F22 0.00032 -0.00190 -0.00338
F23 0.01005 0.00603 -0.00954
F24 0.00029 -0.00044 0.00278
F25 -0.00010 0.00114 0.00364
F26 0.00215 -0.00035 -0.00448
F27 -0.00711 0.01056 -0.08883
F28 -0.00140 0.00072 0.00369
F29 0.00029 0.00004 0.00279
F30 0.01052 0.00718 -0.00915
F31 0.00124 0.00112 -0.00440
F32 -0.00062 0.00020 0.00278
F33 0.00013 0.00088 0.00304
F34 -0.00066 0.00158 -0.00513
F35 -0.00102 0.00737 -0.00680
F36 -0.00025 0.00042 0.00314
K1 -0.00227 0.00426 -0.00386
Zn1 0.00007 -0.00013 -0.00825
Zn2 0.00403 0.00995 0.01269
Zn3 -0.00020 -0.00090 -0.00673
Zn4 -0.00301 0.00358 0.00830
Zn5 -0.00049 0.00063 -0.00800
Zn6 0.00355 0.00976 0.01413
Zn7 0.00117 0.00137 -0.00794
Zn8 -0.00218 0.00260 0.00908
Zn9 0.00001 -0.00041 -0.00704
Zn10 -0.01273 -0.04941 0.18500
Zn11 -0.00043 -0.00113 -0.00641
Zn12 0.00646 -0.00657 0.01118
Ag1 -0.00014 -0.00013 -0.00091
Ag2 0.00903 0.00130 -0.00530
Ag3 -0.00380 0.00717 -0.00710
Ag4 -0.00524 -0.00224 -0.00348
Ag5 -0.00686 -0.00386 -0.00429
Ag6 0.00003 0.00115 -0.00028
Au1 0.01611 -0.00690 -0.01633
Au2 0.00121 -0.00024 -0.00165
Au3 0.00060 -0.00056 -0.00053
Tl1 0.00528 -0.00921 -0.00627
Tl2 -0.00015 0.00099 -0.00079

Zn11 moved by 0.01500 -0.00001 0.00003; energy -178600.029745
F1 -0.00141 -0.00295 0.00035
F2 -0.00069 -0.00023 0.00017
F3 0.00062 -0.00039 0.00103
F4 -0.00067 0.00191 0.00359
F5 -0.00966 -0.00162 0.00023
F6 -0.00004 -0.00045 -0.00020
F7 -0.00025 -0.00019 -0.00009
F8 -0.00113 0.00195 -0.00304
F9 -0.00117 -0.00238 0.00064
F10 -0.00036 -0.00038 -0.00004
F11 0.00005 -0.00001 -0.00023
F12 0.00362 0.00158 -0.00022
F13 0.01802 0.01907 -0.02018
F14 -0.00035 0.00054 -0.00060
F15 -0.00029 -0.00040 -0.00035
F16 -0.00045 0.00151 -0.00260
F17 0.00371 0.00210 -0.00001
F18 -0.00005 -0.00009 -0.00050
F19 0.00060 -0.00030 0.00069
F20 -0.00016 0.00207 0.00362
F21 0.01015 0.00818 0.00764
F22 -0.00065 -0.00011 0.00005
F23 0.00007 -0.00012 -0.00062
F24 -0.01023 -0.00113 0.00037
F25 0.00810 0.00761 0.00492
F26 0.00005 0.00037 0.00062
F27 0.00036 -0.00010 -0.00043
F28 -0.00581 -0.00019 0.00146
F29 0.03327 -0.01246 0.00611
F30 0.00033 0.00020 -0.00003
F31 0.00056 -0.00011 -0.00072
F32 -0.00535 -0.00146 0.00032
F33 0.01269 0.00987 -0.01227
F34 0.00024 0.00034 0.00032
F35 0.00027 -0.00013 -0.00078
F36 0.02677 -0.00999 0.00327
K1 0.00149 0.00103 -0.00144
Zn1 0.00690 -0.01659 -0.00208
Zn2 -0.00043 0.00029 -0.00038
Zn3 0.00241 0.01633 0.00235
Zn4 0.00060 0.00041 0.00057
Zn5 0.00704 -0.01834 -0.00261
Zn6 0.00014 0.00031 0.00070
Zn7 0.00307 0.01761 0.00244
Zn8 0.00005 -0.00023 0.00069
Zn9 0.04117 0.01038 -0.00258
Zn10 -0.00027 0.00024 0.00018
Zn11 -0.14349 -0.03041 0.00792
Zn12 0.00005 -0.00030 -0.00060
Ag1 -0.00110 -0.00236 -0.00543
Ag2 0.00188 0.00096 0.00058
Ag3 -0.00092 0.00008 0.00053
Ag4 -0.00034 0.00044 0.00101
Ag5 -0.00082 -0.00186 -0.00408
Ag6 0.00205 0.00158 -0.00098
Au1 0.00121 -0.00023 -0.00072
Au2 -0.00160 0.00009 0.00098
Au3 0.00227 -0.00053 0.00157
Tl1 -0.00046 -0.00123 0.00959
Tl2 -0.00164 0.00022 -0.00072

Zn11 moved by -0.01500 0.00001 -0.00003; energy -178600.029740
F1 0.00120 0.00250 0.00003
F2 0.00101 0.00025 0.00024
F3 -0.00162 -0.00029 -0.00101
F4 0.00103 -0.00216 -0.00355
F5 0.00966 0.00185 -0.00034
F6 0.00010 -0.00060 0.00000
F7 -0.00067 0.00056 0.00064
F8 0.00190 -0.00271 0.00311
F9 0.00114 0.00294 0.00030
F10 0.00020 -0.00006 0.00016
F11 -0.00020 -0.00012 -0.00067
F12 -0.00303 -0.00191 -0.00016
F13 -0.01801 -0.01739 0.01929
F14 -0.00007 -0.00050 0.00019
F15 0.00020 0.00029 0.00011
F16 0.00032 -0.00163 0.00299
F17 -0.00476 -0.00124 -0.00020
F18 0.00009 0.00020 0.00009
F19 -0.00087 0.00045 -0.00043
F20 0.00087 -0.00222 -0.00383
F21 -0.01068 -0.00794 -0.00704
F22 0.00068 -0.00043 -0.00038
F23 0.00024 0.00018 -0.00033
F24 0.01098 0.00066 -0.00030
F25 -0.00789 -0.00724 -0.00499
F26 -0.00007 0.00008 -0.00026
F27 -0.00144 0.00082 0.00085
F28 0.00592 0.00046 -0.00108
F29 -0.03749 0.01492 -0.00654
F30 -0.00010 0.00014 0.00001
F31 -0.00090 -0.00005 0.00060
F32 0.00602 0.00075 -0.00110
F33 -0.01315 -0.01015 0.01180
F34 0.00004 -0.00015 -0.00008
F35 -0.00026 -0.00005 0.00078
F36 -0.02299 0.00819 -0.00301
K1 -0.00199 -0.00117 0.00146
Zn1 -0.00741 0.01669 0.00152
Zn2 0.00086 0.00037 0.00058
Zn3 -0.00184 -0.01675 -0.00180
Zn4 -0.00083 0.00048 -0.00014
Zn5 -0.00793 0.01850 0.00199
Zn6 0.00029 0.00007 -0.00034
Zn7 -0.00227 -0.01842 -0.00238
Zn8 0.00010 0.00053 0.00099
Zn9 -0.04168 -0.01029 0.00216
Zn10 0.00021 -0.00051 -0.00094
Zn11 0.14434 0.02881 -0.00673
Zn12 -0.00041 -0.00030 -0.00036
Ag1 0.00096 0.00246 0.00451
Ag2 -0.00113 0.00045 0.00030
Ag3 0.00096 -0.00049 -0.00105
Ag4 0.00080 -0.00048 -0.00091
Ag5 0.00090 0.00102 0.00420
Ag6 -0.00190 -0.00059 0.00127
Au1 -0.00095 0.00031 0.00063
Au2 0.00217 -0.00044 -0.00107
Au3 -0.00212 0.00042 -0.00163
Tl1 0.00100 0.00134 -0.00910
Tl2 0.00047 -0.00042 0.00092

Zn11 moved by -0.00599 0.01375 0.00005; energy -178600.029583
F1 -0.00283 -0.00649 0.00050
F2 0.00083 0.00057 0.00062
F3 -0.00040 0.00002 0.00086
F4 0.00343 -0.00295 -0.00380
F5 0.00038 0.00099 -0.00070
F6 0.00009 -0.00018 0.00018
F7 -0.00113 -0.00010 0.00035
F8 0.00133 -0.00330 0.00323
F9 -0.00252 -0.00571 0.00044
F10 0.00032 -0.00082 0.00077
F11 -0.00013 0.00014 -0.00027
F12 0.00264 -0.00875 0.00050
F13 0.01104 0.02557 -0.01799
F14 -0.00017 -0.00035 0.00008
F15 -0.00054 -0.00080 -0.00024
F16 0.00090 -0.00267 0.00280
F17 0.00142 -0.00850 0.00014
F18 -0.00001 -0.00019 -0.00039
F19 -0.00052 0.00070 0.00143
F20 0.00262 -0.00300 -0.00429
F21 0.00298 0.02234 0.01577
F22 -0.00004 0.00020 -0.00009
F23 0.00001 -0.00022 -0.00076
F24 0.00127 -0.00002 -0.00075
F25 0.00387 0.02800 0.01897
F26 0.00036 -0.00038 -0.00057
F27 -0.00184 0.00176 -0.00138
F28 0.00218 0.00259 0.00033
F29 -0.02811 0.01912 -0.00513
F30 0.00009 0.00004 0.00016
F31 -0.00106 0.00051 -0.00103
F32 0.00346 0.00294 -0.00093
F33 0.00502 0.02121 -0.01415
F34 0.00057 -0.00028 -0.00116
F35 -0.00020 0.00011 0.00071
F36 -0.01676 0.01525 -0.00224
K1 0.00061 0.00050 -0.00190
Zn1 -0.00977 0.01869 0.00021
Zn2 0.00043 -0.00004 -0.00130
Zn3 0.01520 0.02402 -0.00148
Zn4 -0.00035 0.00017 -0.00053
Zn5 -0.01060 0.01993 0.00129
Zn6 0.00053 0.00024 0.00084
Zn7 0.01506 0.02383 -0.00076
Zn8 -0.00027 0.00029 0.00134
Zn9 -0.02550 -0.01799 0.00283
Zn10 0.00031 -0.00018 0.00032
Zn11 0.03060 -0.16650 0.00405
Zn12 -0.00042 0.00023 -0.00008
Ag1 -0.00213 -0.00469 0.00401
Ag2 0.00076 0.00055 0.00224
Ag3 -0.00020 0.00317 0.00234
Ag4 -0.00023 0.00392 0.00354
Ag5 -0.00145 -0.00377 0.00380
Ag6 0.00113 0.00100 -0.00179
Au1 -0.00156 0.00101 0.00125
Au2 -0.00066 0.00063 -0.00355
Au3 0.00140 -0.00115 0.00019
Tl1 -0.00015 -0.00452 -0.00692
Tl2 -0.00123 0.00328 -0.00188

Zn11 moved by 0.00599 -0.01375 -0.00005; energy -178600.029588
F1 0.00262 0.00606 -0.00011
F2 -0.00050 -0.00055 -0.00020
F3 -0.00061 -0.00071 -0.00082
F4 -0.00311 0.00270 0.00386
F5 -0.00039 -0.00088 0.00059
F6 -0.00002 -0.00087 -0.00038
F7 0.00022 0.00048 0.00021
F8 -0.00058 0.00250 -0.00317
F9 0.00248 0.00627 0.00049
F10 -0.00047 0.00040 -0.00064
F11 -0.00001 -0.00027 -0.00063
F12 -0.00208 0.00850 -0.00090
F13 -0.01023 -0.02440 0.01709
F14 -0.00026 0.00038 -0.00050
F15 0.00045 0.00070 0.00000
F16 -0.00102 0.00257 -0.00241
F17 -0.00243 0.00927 -0.00034
F18 0.00005 0.00029 -0.00003
F19 0.00025 -0.00055 -0.00116
F20 -0.00188 0.00288 0.00407
F21 -0.00265 -0.02141 -0.01405
F22 0.00007 -0.00073 -0.00024
F23 0.00030 0.00027 -0.00019
F24 -0.00051 -0.00035 0.00083
F25 -0.00468 -0.02917 -0.02091
F26 -0.00037 0.00083 0.00093
F27 0.00075 -0.00104 0.00180
F28 -0.00204 -0.00233 -0.00002
F29 0.02524 -0.01812 0.00495
F30 0.00014 0.00029 -0.00018
F31 0.00073 -0.00068 0.00091
F32 -0.00281 -0.00365 0.00023
F33 -0.00630 -0.02156 0.01415
F34 -0.00029 0.00047 0.00141
F35 0.00021 -0.00029 -0.00070
F36 0.01948 -0.01598 0.00231
K1 -0.00110 -0.00066 0.00192
Zn1 0.00939 -0.01845 -0.00076
Zn2 0.00000 0.00071 0.00149
Zn3 -0.01503 -0.02458 0.00207
Zn4 0.00013 0.00072 0.00096
Zn5 0.00958 -0.01990 -0.00193
Zn6 -0.00010 0.00015 -0.00047
Zn7 -0.01389 -0.02456 0.00080
Zn8 0.00043 0.00001 0.00034
Zn9 0.02501 0.01808 -0.00326
Zn10 -0.00038 -0.00009 -0.00108
Zn11 -0.02987 0.16673 -0.00258
Zn12 0.00006 -0.00084 -0.00088
Ag1 0.00204 0.00484 -0.00494
Ag2 0.00000 0.00084 -0.00137
Ag3 0.00024 -0.00357 -0.00283
Ag4 0.00069 -0.00397 -0.00347
Ag5 0.00150 0.00290 -0.00369
Ag6 -0.00099 0.00001 0.00208
Au1 0.00183 -0.00093 -0.00134
Au2 0.00122 -0.00098 0.00346
Au3 -0.00128 0.00106 -0.00022
Tl1 0.00074 0.00466 0.00735
Tl2 0.00005 -0.00349 0.00211

Zn11 moved by -0.00059 -0.00371 0.01452; energy -178600.029726
F1 0.00034 0.00179 0.00309
F2 -0.00033 -0.00019 -0.00400
F3 -0.00100 0.00099 -0.00476
F4 0.00124 -0.00098 0.00350
F5 0.00074 0.00014 0.00432
F6 0.00004 -0.00029 -0.00279
F7 0.00000 -0.00006 -0.00271
F8 0.00058 0.00077 0.00229
F9 0.00055 0.00241 0.00330
F10 -0.00034 -0.00001 -0.00380
F11 0.00003 0.00004 -0.00339
F12 -0.00086 0.00221 0.00390
F13 -0.02205 -0.03018 0.04477
F14 -0.00034 0.00089 -0.00390
F15 0.00004 0.00005 -0.00293
F16 -0.00102 0.00073 0.00251
F17 -0.00168 0.00283 0.00397
F18 0.00001 -0.00036 -0.00262
F19 -0.00008 0.00072 -0.00454
F20 0.00131 -0.00095 0.00407
F21 0.00287 0.00936 0.02562
F22 0.00060 0.00020 -0.00446
F23 0.00009 -0.00037 -0.00312
F24 0.00132 -0.00007 0.00487
F25 0.00136 0.01127 0.02489
F26 -0.00003 -0.00014 -0.00340
F27 -0.00089 -0.00052 -0.00357
F28 0.00192 -0.00062 0.00276
F29 0.00582 -0.00470 0.00735
F30 0.00032 0.00031 -0.00279
F31 -0.00060 -0.00048 -0.00376
F32 0.00125 -0.00156 0.00312
F33 -0.01510 -0.02473 0.03816
F34 0.00067 -0.00068 -0.00380
F35 0.00021 0.00012 -0.00346
F36 0.00445 -0.00419 0.00733
K1 -0.00245 -0.00195 0.00300
Zn1 0.00101 -0.00391 -0.00855
Zn2 0.00008 -0.00042 0.00852
Zn3 -0.00205 -0.01003 -0.02419
Zn4 0.00014 -0.00036 0.00703
Zn5 0.00096 -0.00396 -0.00902
Zn6 0.00027 0.00041 0.00697
Zn7 -0.00202 -0.01033 -0.02521
Zn8 -0.00008 0.00036 0.00734
Zn9 0.00230 0.00566 -0.01179
Zn10 -0.00008 0.00031 0.00640
Zn11 0.01995 0.05623 -0.13619
Zn12 -0.00022 0.00015 0.00601
Ag1 -0.00473 0.00437 0.01005
Ag2 0.00096 0.00155 0.00169
Ag3 -0.00039 0.00148 0.00109
Ag4 -0.00010 0.00211 0.00248
Ag5 -0.00369 0.00269 0.00657
Ag6 -0.00229 -0.00130 0.00298
Au1 -0.00033 0.00015 0.00054
Au2 0.00294 -0.00165 0.00297
Au3 0.00078 -0.00012 0.00225
Tl1 0.00725 -0.00183 0.01045
Tl2 0.00039 -0.00340 0.00255

Zn11 moved by 0.00059 0.00371 -0.01452; energy -178600.029709
F1 -0.00055 -0.00226 -0.00274
F2 0.00065 0.00020 0.00442
F3 -0.00001 -0.00165 0.00477
F4 -0.00089 0.00072 -0.00355
F5 -0.00068 -0.00006 -0.00442
F6 0.00003 -0.00076 0.00259
F7 -0.00091 0.00044 0.00325
F8 0.00019 -0.00156 -0.00213
F9 -0.00058 -0.00183 -0.00234
F10 0.00018 -0.00043 0.00392
F11 -0.00018 -0.00017 0.00249
F12 0.00138 -0.00252 -0.00427
F13 0.02449 0.03457 -0.04755
F14 -0.00009 -0.00085 0.00350
F15 -0.00013 -0.00015 0.00269
F16 0.00091 -0.00083 -0.00221
F17 0.00069 -0.00198 -0.00419
F18 0.00002 0.00046 0.00221
F19 -0.00017 -0.00058 0.00482
F20 -0.00059 0.00083 -0.00417
F21 -0.00286 -0.00827 -0.02478
F22 -0.00058 -0.00074 0.00414
F23 0.00022 0.00042 0.00217
F24 -0.00063 -0.00028 -0.00479
F25 -0.00167 -0.01195 -0.02527
F26 0.00001 0.00058 0.00377
F27 -0.00021 0.00123 0.00399
F28 -0.00180 0.00088 -0.00255
F29 -0.00546 0.00468 -0.00695
F30 -0.00009 0.00002 0.00276
F31 0.00029 0.00032 0.00364
F32 -0.00058 0.00083 -0.00371
F33 0.01276 0.02182 -0.03662
F34 -0.00040 0.00088 0.00404
F35 -0.00020 -0.00030 0.00346
F36 -0.00418 0.00428 -0.00776
K1 0.00199 0.00182 -0.00298
Zn1 -0.00157 0.00434 0.00798
Zn2 0.00035 0.00109 -0.00832
Zn3 0.00246 0.00961 0.02461
Zn4 -0.00036 0.00125 -0.00660
Zn5 -0.00178 0.00378 0.00838
Zn6 0.00015 -0.00003 -0.00661
Zn7 0.00296 0.00947 0.02539
Zn8 0.00024 -0.00006 -0.00567
Zn9 -0.00279 -0.00557 0.01134
Zn10 0.00002 -0.00058 -0.00715
Zn11 -0.02091 -0.05702 0.13725
Zn12 -0.00015 -0.00075 -0.00697
Ag1 0.00473 -0.00435 -0.01108
Ag2 -0.00019 -0.00014 -0.00085
Ag3 0.00042 -0.00188 -0.00163
Ag4 0.00057 -0.00217 -0.00237
Ag5 0.00368 -0.00348 -0.00642
Ag6 0.00239 0.00229 -0.00271
Au1 0.00057 -0.00006 -0.00060
Au2 -0.00243 0.00132 -0.00305
Au3 -0.00068 0.00004 -0.00226
Tl1 -0.00651 0.00191 -0.00997
Tl2 -0.00153 0.00315 -0.00237

Zn12 moved by 0.01500 -0.00001 0.00003; energy -178600.029677
F1 -0.00079 -0.00010 0.00042
F2 0.01045 0.00860 0.00830
F3 -0.00048 0.00225 0.00410
F4 0.00093 -0.00018 -0.00067
F5 -0.00005 -0.00007 -0.00033
F6 0.00407 0.00088 0.00003
F7 -0.00637 -0.00011 0.00157
F8 0.00031 -0.00080 -0.00025
F9 -0.00002 0.00045 0.00024
F10 0.01755 0.01709 -0.01852
F11 0.00314 0.00178 -0.00041
F12 0.00035 -0.00015 -0.00006
F13 -0.00027 0.00027 -0.00005
F14 -0.00131 -0.00257 -0.00005
F15 -0.00169 0.00271 -0.00358
F16 0.00066 -0.00045 0.00078
F17 -0.00050 0.00046 -0.00021
F18 -0.00922 -0.00187 0.00014
F19 -0.00050 0.00162 -0.00268
F20 0.00126 -0.00029 0.00066
F21 -0.00071 0.00002 0.00026
F22 -0.00134 -0.00305 0.00005
F23 0.02978 -0.01125 0.00383
F24 0.00047 -0.00019 -0.00007
F25 0.00010 0.00044 0.00014
F26 0.01264 0.01005 -0.01083
F27 -0.00719 -0.00109 0.00046
F28 0.00026 -0.00021 -0.00015
F29 0.00028 0.00009 0.00007
F30 0.04024 -0.01555 0.00618
F31 -0.00105 0.00196 0.00355
F32 0.00096 -0.00050 -0.00092
F33 -0.00044 0.00025 -0.00026
F34 0.00796 0.00780 0.00549
F35 -0.01068 -0.00067 0.00038
F36 0.00014 -0.00005 -0.00042
K1 0.00146 0.00099 -0.00149
Zn1 -0.00041 0.00029 0.00035
Zn2 0.00728 -0.01856 -0.00202
Zn3 0.00028 -0.00047 0.00015
Zn4 0.00286 0.01858 0.00245
Zn5 -0.00083 0.00007 -0.00077
Zn6 0.00755 -0.01627 -0.00162
Zn7 0.00093 -0.00033 0.00018
Zn8 0.00197 0.01640 0.00243
Zn9 -0.00044 0.00017 0.00020
Zn10 0.04152 0.01014 -0.00296
Zn11 0.00025 -0.00039 0.00044
Zn12 -0.15263 -0.02531 0.00356
Ag1 -0.00059 0.00050 0.00042
Ag2 -0.00034 -0.00060 0.00855
Ag3 0.00186 0.00065 -0.00107
Ag4 -0.00078 -0.00242 -0.00493
Ag5 -0.00055 -0.00183 -0.00443
Ag6 -0.00092 0.00065 0.00085
Au1 0.00239 -0.00046 0.00155
Au2 -0.00160 0.00016 0.00084
Au3 0.00116 -0.00033 -0.00073
Tl1 0.00268 0.00081 0.00129
Tl2 -0.00205 -0.00005 -0.00046

Zn12 moved by -0.01500 0.00001 -0.00003; energy -178600.029685
F1 0.00058 -0.00035 -0.00005
F2 -0.00999 -0.00882 -0.00810
F3 -0.00051 -0.00290 -0.00403
F4 -0.00058 -0.00009 0.00068
F5 0.00007 0.00019 0.00022
F6 -0.00395 -0.00196 -0.00023
F7 0.00548 0.00047 -0.00112
F8 0.00046 0.00001 0.00036
F9 -0.00002 0.00011 0.00071
F10 -0.01776 -0.01843 0.01950
F11 -0.00335 -0.00189 -0.00049
F12 0.00018 -0.00015 -0.00032
F13 0.00023 0.00051 0.00004
F14 0.00089 0.00260 -0.00036
F15 0.00160 -0.00285 0.00337
F16 -0.00078 0.00034 -0.00041
F17 -0.00049 0.00037 0.00001
F18 0.00928 0.00187 -0.00056
F19 0.00024 -0.00146 0.00293
F20 -0.00053 0.00017 -0.00083
F21 0.00033 0.00002 0.00016
F22 0.00137 0.00252 -0.00039
F23 -0.03342 0.01343 -0.00545
F24 0.00025 -0.00019 0.00015
F25 -0.00012 -0.00007 -0.00023
F26 -0.01277 -0.00913 0.01073
F27 0.00610 0.00182 0.00006
F28 -0.00011 0.00047 0.00044
F29 -0.00001 -0.00002 0.00014
F30 -0.03529 0.01345 -0.00563
F31 0.00071 -0.00215 -0.00370
F32 -0.00031 -0.00022 0.00023
F33 -0.00010 0.00001 -0.00072
F34 -0.00793 -0.00760 -0.00526
F35 0.01066 0.00059 -0.00037
F36 0.00010 0.00011 0.00014
K1 -0.00192 -0.00115 0.00151
Zn1 -0.00013 0.00003 -0.00091
Zn2 -0.00683 0.01902 0.00220
Zn3 0.00011 0.00000 0.00042
Zn4 -0.00293 -0.01765 -0.00203
Zn5 -0.00003 -0.00012 0.00013
Zn6 -0.00715 0.01686 0.00199
Zn7 0.00004 -0.00044 -0.00012
Zn8 -0.00199 -0.01615 -0.00073
Zn9 -0.00006 -0.00009 -0.00062
Zn10 -0.04158 -0.01042 0.00219
Zn11 -0.00021 -0.00006 0.00056
Zn12 0.15167 0.02575 -0.00452
Ag1 0.00055 -0.00044 -0.00142
Ag2 0.00118 0.00197 -0.00772
Ag3 -0.00187 -0.00103 0.00057
Ag4 0.00133 0.00234 0.00495
Ag5 0.00051 0.00100 0.00456
Ag6 0.00102 0.00038 -0.00055
Au1 -0.00219 0.00056 -0.00160
Au2 0.00211 -0.00049 -0.00095
Au3 -0.00107 0.00025 0.00070
Tl1 -0.00201 -0.00075 -0.00088
Tl2 0.00092 -0.00018 0.00066

Zn12 moved by -0.00599 0.01375 0.00005; energy -178600.029552
F1 -0.00013 0.00028 0.00026
F2 0.00223 0.02167 0.01405
F3 0.00124 -0.00389 -0.00408
F4 -0.00075 0.00046 -0.00101
F5 -0.00002 -0.00025 -0.00025
F6 0.00194 -0.00923 -0.00004
F7 0.00165 0.00264 0.00035
F8 -0.00007 -0.00141 0.00021
F9 0.00014 0.00003 0.00098
F10 0.00957 0.02348 -0.01623
F11 0.00231 -0.00869 0.00012
F12 0.00018 0.00006 0.00019
F13 0.00036 -0.00024 0.00058
F14 -0.00274 -0.00580 -0.00034
F15 0.00133 -0.00332 0.00306
F16 -0.00045 0.00061 0.00144
F17 -0.00048 0.00081 0.00021
F18 0.00023 0.00112 -0.00086
F19 0.00081 -0.00246 0.00267
F20 0.00029 0.00039 0.00105
F21 0.00000 0.00080 0.00029
F22 -0.00270 -0.00657 0.00006
F23 -0.02513 0.01827 -0.00430
F24 0.00029 0.00011 0.00028
F25 0.00041 -0.00024 -0.00140
F26 0.00597 0.02184 -0.01438
F27 0.00306 0.00372 0.00035
F28 -0.00054 -0.00018 0.00011
F29 0.00011 -0.00008 0.00026
F30 -0.02637 0.01857 -0.00456
F31 0.00314 -0.00293 -0.00400
F32 -0.00030 0.00037 -0.00185
F33 -0.00014 -0.00070 -0.00134
F34 0.00524 0.03027 0.02154
F35 0.00126 -0.00007 -0.00106
F36 0.00008 -0.00035 -0.00077
K1 0.00062 0.00051 -0.00184
Zn1 0.00005 0.00036 0.00027
Zn2 -0.00970 0.02046 0.00129
Zn3 -0.00020 0.00004 0.00069
Zn4 0.01396 0.02442 -0.00022
Zn5 -0.00030 -0.00057 -0.00182
Zn6 -0.00962 0.01862 0.00086
Zn7 0.00031 -0.00096 -0.00062
Zn8 0.01525 0.02431 -0.00101
Zn9 -0.00005 0.00015 0.00066
Zn10 -0.02548 -0.01794 0.00268
Zn11 -0.00008 0.00038 0.00112
Zn12 0.03685 -0.16857 0.00246
Ag1 -0.00046 0.00396 0.00306
Ag2 -0.00030 -0.00278 -0.00627
Ag3 0.00091 0.00008 -0.00218
Ag4 -0.00184 -0.00478 0.00457
Ag5 -0.00130 -0.00420 0.00361
Ag6 0.00005 0.00381 0.00242
Au1 0.00145 -0.00110 0.00025
Au2 -0.00064 0.00057 -0.00336
Au3 -0.00172 0.00094 0.00135
Tl1 0.00143 -0.00011 0.00285
Tl2 -0.00120 0.00326 -0.00240

Zn12 moved by 0.00599 -0.01375 -0.00005; energy -178600.029561
F1 -0.00007 -0.00073 0.00012
F2 -0.00262 -0.02247 -0.01486
F3 -0.00227 0.00322 0.00416
F4 0.00109 -0.00072 0.00101
F5 0.00005 0.00037 0.00014
F6 -0.00184 0.00823 -0.00017
F7 -0.00256 -0.00225 0.00019
F8 0.00084 0.00062 -0.00009
F9 -0.00018 0.00054 -0.00004
F10 -0.01055 -0.02430 0.01720
F11 -0.00248 0.00850 -0.00101
F12 0.00035 -0.00036 -0.00057
F13 -0.00040 0.00102 -0.00060
F14 0.00232 0.00584 -0.00006
F15 -0.00141 0.00322 -0.00326
F16 0.00034 -0.00072 -0.00108
F17 -0.00051 0.00002 -0.00041
F18 -0.00017 -0.00101 0.00045
F19 -0.00107 0.00260 -0.00242
F20 0.00043 -0.00051 -0.00123
F21 -0.00038 -0.00077 0.00013
F22 0.00272 0.00603 -0.00041
F23 0.02264 -0.01736 0.00291
F24 0.00043 -0.00049 -0.00021
F25 -0.00043 0.00061 0.00130
F26 -0.00529 -0.02080 0.01375
F27 -0.00414 -0.00300 0.00009
F28 0.00068 0.00045 0.00018
F29 0.00017 0.00015 -0.00005
F30 0.02979 -0.01912 0.00489
F31 -0.00345 0.00275 0.00382
F32 0.00095 -0.00110 0.00117
F33 -0.00040 0.00095 0.00036
F34 -0.00414 -0.02851 -0.01944
F35 -0.00129 -0.00012 0.00106
F36 0.00015 0.00041 0.00048
K1 -0.00108 -0.00065 0.00184
Zn1 -0.00059 -0.00004 -0.00083
Zn2 0.01029 -0.01987 -0.00109
Zn3 0.00059 -0.00052 -0.00013
Zn4 -0.01438 -0.02356 0.00067
Zn5 -0.00056 0.00052 0.00118
Zn6 0.00989 -0.01816 -0.00051
Zn7 0.00066 0.00019 0.00069
Zn8 -0.01488 -0.02391 0.00267
Zn9 -0.00045 -0.00007 -0.00108
Zn10 0.02540 0.01765 -0.00344
Zn11 0.00012 -0.00082 -0.00011
Zn12 -0.03765 0.16705 -0.00380
Ag1 0.00043 -0.00388 -0.00402
Ag2 0.00111 0.00414 0.00713
Ag3 -0.00091 -0.00047 0.00169
Ag4 0.00234 0.00465 -0.00453
Ag5 0.00130 0.00340 -0.00346
Ag6 0.00005 -0.00280 -0.00214
Au1 -0.00122 0.00119 -0.00034
Au2 0.00116 -0.00090 0.00326
Au3 0.00180 -0.00102 -0.00138
Tl1 -0.00078 0.00020 -0.00241
Tl2 0.00007 -0.00349 0.00258

Zn12 moved by -0.00059 -0.00371 0.01452; energy -178600.029733
F1 0.00043 0.00019 -0.00403
F2 0.00313 0.00864 0.02596
F3 0.00069 -0.00143 0.00422
F4 -0.00028 -0.00053 -0.00367
F5 0.00002 -0.00037 -0.00246
F6 -0.00133 0.00195 0.00394
F7 0.00147 -0.00059 0.00312
F8 0.00048 -0.00016 -0.00293
F9 -0.00022 0.00044 -0.00300
F10 -0.02334 -0.03255 0.04588
F11 -0.00111 0.00230 0.00369
F12 0.00039 -0.00004 -0.00335
F13 -0.00026 0.00065 -0.00375
F14 0.00038 0.00202 0.00261
F15 -0.00051 0.00137 0.00186
F16 -0.00002 0.00060 -0.00445
F17 -0.00043 0.00058 -0.00281
F18 0.00042 0.00018 0.00409
F19 -0.00111 0.00085 0.00264
F20 0.00036 0.00133 -0.00532
F21 0.00023 0.00013 -0.00358
F22 0.00052 0.00182 0.00278
F23 0.00625 -0.00497 0.00775
F24 0.00024 0.00009 -0.00266
F25 0.00054 -0.00059 -0.00397
F26 -0.01270 -0.02168 0.03592
F27 0.00029 -0.00083 0.00303
F28 0.00051 -0.00009 -0.00273
F29 0.00041 0.00021 -0.00266
F30 0.00531 -0.00425 0.00673
F31 0.00088 -0.00091 0.00357
F32 -0.00036 -0.00155 -0.00458
F33 -0.00039 -0.00011 -0.00428
F34 0.00208 0.01242 0.02532
F35 0.00080 -0.00005 0.00478
F36 0.00003 -0.00027 -0.00282
K1 -0.00241 -0.00192 0.00299
Zn1 -0.00022 0.00029 0.00661
Zn2 0.00152 -0.00340 -0.00876
Zn3 0.00016 0.00009 0.00683
Zn4 -0.00272 -0.00956 -0.02508
Zn5 -0.00053 -0.00065 0.00829
Zn6 0.00186 -0.00432 -0.00821
Zn7 0.00052 -0.00095 0.00645
Zn8 -0.00242 -0.00973 -0.02338
Zn9 -0.00014 0.00033 0.00661
Zn10 0.00281 0.00548 -0.01182
Zn11 -0.00011 -0.00002 0.00692
Zn12 0.01689 0.05458 -0.13494
Ag1 -0.00038 0.00213 0.00184
Ag2 0.00632 -0.00105 0.00911
Ag3 -0.00236 -0.00171 0.00267
Ag4 -0.00446 0.00435 0.01037
Ag5 -0.00363 0.00281 0.00671
Ag6 -0.00023 0.00206 0.00155
Au1 0.00090 -0.00005 0.00211
Au2 0.00294 -0.00159 0.00283
Au3 -0.00037 0.00005 0.00048
Tl1 0.00166 0.00163 0.00182
Tl2 0.00065 -0.00365 0.00316

Zn12 moved by 0.00059 0.00371 -0.01452; energy -178600.029744
F1 -0.00063 -0.00063 0.00440
F2 -0.00323 -0.00971 -0.02597
F3 -0.00170 0.00074 -0.00426
F4 0.00060 0.00026 0.00368
F5 0.00001 0.00049 0.00235
F6 0.00139 -0.00302 -0.00413
F7 -0.00235 0.00097 -0.00248
F8 0.00028 -0.00064 0.00303
F9 0.00018 0.00012 0.00394
F10 0.02081 0.02865 -0.04313
F11 0.00097 -0.00242 -0.00461
F12 0.00014 -0.00027 0.00296
F13 0.00022 0.00013 0.00374
F14 -0.00082 -0.00200 -0.00304
F15 0.00042 -0.00147 -0.00216
F16 -0.00011 -0.00069 0.00480
F17 -0.00056 0.00024 0.00261
F18 -0.00041 -0.00004 -0.00451
F19 0.00083 -0.00070 -0.00231
F20 0.00036 -0.00148 0.00516
F21 -0.00061 -0.00010 0.00400
F22 -0.00049 -0.00234 -0.00309
F23 -0.00598 0.00500 -0.00852
F24 0.00049 -0.00047 0.00274
F25 -0.00056 0.00095 0.00387
F26 0.01444 0.02530 -0.03810
F27 -0.00140 0.00157 -0.00270
F28 -0.00036 0.00036 0.00303
F29 -0.00013 -0.00014 0.00287
F30 -0.00521 0.00469 -0.00694
F31 -0.00122 0.00074 -0.00363
F32 0.00103 0.00085 0.00390
F33 -0.00015 0.00037 0.00329
F34 -0.00152 -0.01120 -0.02483
F35 -0.00076 -0.00016 -0.00478
F36 0.00020 0.00034 0.00253
K1 0.00192 0.00176 -0.00298
Zn1 -0.00032 0.00004 -0.00716
Zn2 -0.00112 0.00420 0.00896
Zn3 0.00023 -0.00055 -0.00626
Zn4 0.00253 0.01053 0.02539
Zn5 -0.00033 0.00061 -0.00893
Zn6 -0.00140 0.00459 0.00858
Zn7 0.00045 0.00018 -0.00639
Zn8 0.00256 0.00998 0.02520
Zn9 -0.00037 -0.00026 -0.00705
Zn10 -0.00288 -0.00577 0.01107
Zn11 0.00016 -0.00043 -0.00592
Zn12 -0.01622 -0.05493 0.13408
Ag1 0.00033 -0.00205 -0.00285
Ag2 -0.00565 0.00245 -0.00828
Ag3 0.00240 0.00133 -0.00315
Ag4 0.00488 -0.00435 -0.01023
Ag5 0.00370 -0.00371 -0.00661
Ag6 0.00035 -0.00106 -0.00123
Au1 -0.00065 0.00013 -0.00221
Au2 -0.00237 0.00124 -0.00295
Au3 0.00048 -0.00014 -0.00054
Tl1 -0.00102 -0.00155 -0.00135
Tl2 -0.00181 0.00346 -0.00294

Ag1 moved by 0.01500 -0.00001 0.00003; energy -178600.030536
F1 -0.00097 -0.00121 0.00006
F2 0.00008 -0.00009 0.00020
F3 -0.00046 -0.00025 -0.00018
F4 0.00075 -0.00340 0.00379
F5 -0.00192 0.00105 -0.00066
F6 -0.00185 0.00032 -0.00063
F7 -0.00140 -0.00019 0.00029
F8 0.00043 -0.00030 -0.00014
F9 -0.00012 0.00018 0.00053
F10 -0.00059 -0.00103 -0.00040
F11 0.00204 -0.00015 -0.00147
F12 0.00144 -0.00063 -0.00009
F13 0.00173 0.00086 0.00015
F14 -0.00038 0.00005 0.00126
F15 -0.00016 -0.00005 -0.00046
F16 -0.00024 -0.00018 0.00038
F17 -0.00079 0.00118 -0.00027
F18 -0.00207 0.00030 -0.00031
F19 -0.00011 -0.00170 0.00263
F20 0.00035 -0.00012 -0.00012
F21 -0.00008 0.00014 0.00059
F22 0.00120 0.00055 0.00036
F23 0.00060 -0.00092 -0.00102
F24 0.00081 -0.00130 -0.00050
F25 0.00329 0.00091 -0.00388
F26 0.00010 0.00035 0.00059
F27 -0.00057 0.00031 0.00018
F28 0.00315 0.00450 0.00607
F29 -0.00194 0.00019 -0.00004
F30 -0.00018 0.00096 -0.00017
F31 0.00668 0.00250 0.00862
F32 0.00022 -0.00037 -0.00072
F33 -0.00043 0.00023 0.00100
F34 0.00132 0.00004 -0.00047
F35 0.00114 -0.00060 0.00006
F36 0.00230 -0.00003 -0.00121
K1 -0.00049 0.00760 0.00004
Zn1 -0.00070 -0.00110 0.00270
Zn2 -0.00022 -0.00088 0.00298
Zn3 0.00258 0.00230 -0.00239
Zn4 0.00217 0.00309 -0.00224
Zn5 -0.00011 0.00028 -0.00025
Zn6 0.00207 0.00032 0.00556
Zn7 0.00001 -0.00082 -0.00056
Zn8 -0.00091 -0.00223 -0.00481
Zn9 0.00159 0.00038 0.00551
Zn10 0.00033 0.00010 -0.00019
Zn11 -0.00098 -0.00289 -0.00510
Zn12 -0.00074 -0.00101 -0.00104
Ag1 -0.03806 -0.00968 -0.00558
Ag2 0.00028 0.00080 0.00062
Ag3 0.00015 -0.00031 -0.00030
Ag4 -0.00099 0.01047 -0.00004
Ag5 0.00015 -0.00054 0.00002
Ag6 0.00036 0.00048 0.00016
Au1 0.00349 -0.00195 -0.00175
Au2 0.00322 -0.00213 -0.00173
Au3 0.01431 -0.00454 -0.00612
Tl1 -0.00002 0.00016 0.00032
Tl2 -0.00089 0.00000 0.00016

Ag1 moved by -0.01500 0.00001 -0.00003; energy -178600.030535
F1 0.00076 0.00077 0.00031
F2 0.00024 0.00011 0.00022
F3 -0.00055 -0.00043 0.00020
F4 -0.00039 0.00293 -0.00367
F5 0.00195 -0.00091 0.00054
F6 0.00191 -0.00139 0.00044
F7 0.00048 0.00058 0.00028
F8 0.00034 -0.00049 0.00025
F9 0.00008 0.00039 0.00042
F10 0.00042 0.00058 0.00052
F11 -0.00221 0.00002 0.00057
F12 -0.00092 0.00033 -0.00030
F13 -0.00175 -0.00003 -0.00008
F14 -0.00004 -0.00001 -0.00167
F15 0.00007 -0.00005 0.00022
F16 0.00013 0.00005 -0.00003
F17 -0.00021 -0.00035 0.00007
F18 0.00212 -0.00019 -0.00009
F19 -0.00020 0.00204 -0.00246
F20 0.00038 0.00000 -0.00005
F21 -0.00030 -0.00011 -0.00015
F22 -0.00097 -0.00092 -0.00095
F23 -0.00031 0.00099 0.00008
F24 -0.00007 0.00090 0.00057
F25 -0.00357 -0.00073 0.00418
F26 -0.00011 0.00010 -0.00025
F27 -0.00053 0.00042 0.00024
F28 -0.00225 -0.00392 -0.00525
F29 0.00219 -0.00013 0.00024
F30 0.00042 -0.00062 0.00014
F31 -0.00788 -0.00295 -0.00938
F32 0.00044 -0.00035 0.00004
F33 -0.00011 0.00003 -0.00198
F34 -0.00110 0.00011 0.00066
F35 -0.00113 0.00043 -0.00005
F36 -0.00204 0.00010 0.00093
K1 -0.00006 -0.00771 -0.00002
Zn1 0.00014 0.00142 -0.00327
Zn2 0.00066 0.00155 -0.00276
Zn3 -0.00219 -0.00279 0.00297
Zn4 -0.00240 -0.00218 0.00265
Zn5 -0.00074 -0.00031 -0.00039
Zn6 -0.00163 0.00006 -0.00529
Zn7 0.00094 0.00001 0.00060
Zn8 0.00100 0.00249 0.00651
Zn9 -0.00209 -0.00030 -0.00583
Zn10 -0.00040 -0.00039 -0.00058
Zn11 0.00108 0.00249 0.00608
Zn12 0.00040 0.00044 0.00011
Ag1 0.03822 0.00993 0.00455
Ag2 0.00049 0.00059 0.00025
Ag3 -0.00013 -0.00008 -0.00021
Ag4 0.00156 -0.01074 0.00011
Ag5 -0.00013 -0.00030 0.00011
Ag6 -0.00024 0.00052 0.00013
Au1 -0.00328 0.00204 0.00169
Au2 -0.00265 0.00178 0.00162
Au3 -0.01421 0.00446 0.00607
Tl1 0.00065 -0.00007 0.00011
Tl2 -0.00026 -0.00022 0.00004

Ag1 moved by -0.00599 0.01375 0.00005; energy -178600.030478
F1 -0.00049 -0.00216 0.00103
F2 0.00006 -0.00045 0.00019
F3 -0.00046 -0.00040 0.00053
F4 -0.00246 0.00806 -0.00913
F5 0.00108 0.00059 0.00062
F6 0.00126 -0.00009 0.00066
F7 -0.00089 -0.00074 0.00007
F8 0.00043 -0.00043 0.00054
F9 -0.00013 -0.00013 0.00060
F10 -0.00031 -0.00259 0.00021
F11 -0.00110 0.00214 0.00056
F12 -0.00054 -0.00090 0.00062
F13 0.00000 0.00220 -0.00170
F14 -0.00012 0.00045 0.00015
F15 -0.00002 0.00014 -0.00003
F16 0.00015 -0.00180 0.00019
F17 0.00060 -0.00184 0.00015
F18 0.00118 0.00042 -0.00047
F19 0.00122 0.00549 -0.00544
F20 0.00033 -0.00019 -0.00023
F21 -0.00001 -0.00002 -0.00164
F22 -0.00026 0.00211 0.00045
F23 -0.00094 0.00019 -0.00098
F24 -0.00077 -0.00018 -0.00036
F25 0.00070 0.00191 -0.00080
F26 0.00016 0.00023 -0.00167
F27 -0.00060 0.00024 0.00005
F28 -0.00048 0.00058 -0.00092
F29 0.00135 0.00023 -0.00017
F30 0.00122 -0.00225 0.00022
F31 -0.00024 -0.00028 -0.00101
F32 0.00036 -0.00021 -0.00029
F33 -0.00017 0.00057 -0.00023
F34 -0.00190 0.00419 0.00430
F35 -0.00090 -0.00101 0.00077
F36 -0.00088 0.00219 0.00076
K1 0.00695 0.00955 0.00018
Zn1 -0.00133 0.00132 -0.00658
Zn2 -0.00078 0.00187 -0.00663
Zn3 0.00038 -0.00005 -0.00051
Zn4 0.00019 0.00116 -0.00046
Zn5 -0.00042 0.00148 -0.00016
Zn6 -0.00023 -0.00183 -0.00089
Zn7 0.00133 0.00403 0.00296
Zn8 -0.00167 -0.00486 0.00531
Zn9 -0.00058 -0.00187 -0.00094
Zn10 0.00004 0.00128 0.00009
Zn11 -0.00181 -0.00492 0.00535
Zn12 0.00047 0.00410 0.00279
Ag1 0.00618 -0.04726 0.00360
Ag2 0.00053 0.00073 0.00076
Ag3 -0.00015 -0.00004 -0.00008
Ag4 0.01024 0.01115 0.00023
Ag5 -0.00016 -0.00027 0.00025
Ag6 -0.00008 0.00045 -0.00012
Au1 -0.00660 0.00378 0.00288
Au2 -0.00685 0.00420 0.00353
Au3 -0.00223 0.00014 0.00117
Tl1 0.00056 -0.00013 -0.00009
Tl2 -0.00035 -0.00029 -0.00028

Ag1 moved by 0.00599 -0.01375 -0.00005; energy -178600.030475
F1 0.00027 0.00169 -0.00067
F2 0.00027 0.00047 0.00023
F3 -0.00055 -0.00028 -0.00050
F4 0.00325 -0.00921 0.00983
F5 -0.00107 -0.00049 -0.00073
F6 -0.00117 -0.00094 -0.00086
F7 -0.00003 0.00110 0.00049
F8 0.00034 -0.00037 -0.00044
F9 0.00008 0.00069 0.00034
F10 0.00016 0.00216 -0.00007
F11 0.00094 -0.00226 -0.00146
F12 0.00109 0.00059 -0.00101
F13 -0.00007 -0.00112 0.00197
F14 -0.00030 -0.00042 -0.00058
F15 -0.00007 -0.00024 -0.00022
F16 -0.00027 0.00170 0.00016
F17 -0.00159 0.00267 -0.00037
F18 -0.00115 -0.00034 0.00006
F19 -0.00179 -0.00455 0.00518
F20 0.00039 0.00006 0.00006
F21 -0.00037 0.00006 0.00205
F22 0.00032 -0.00262 -0.00086
F23 0.00126 -0.00015 0.00002
F24 0.00149 -0.00018 0.00043
F25 -0.00071 -0.00155 0.00075
F26 -0.00018 0.00022 0.00204
F27 -0.00049 0.00050 0.00037
F28 0.00069 -0.00030 0.00122
F29 -0.00107 -0.00014 0.00038
F30 -0.00099 0.00257 -0.00023
F31 -0.00012 0.00010 0.00090
F32 0.00030 -0.00051 -0.00038
F33 -0.00037 -0.00032 -0.00073
F34 0.00226 -0.00437 -0.00458
F35 0.00089 0.00084 -0.00075
F36 0.00112 -0.00214 -0.00104
K1 -0.00726 -0.00959 -0.00016
Zn1 0.00081 -0.00098 0.00612
Zn2 0.00119 -0.00121 0.00672
Zn3 0.00003 -0.00037 0.00104
Zn4 -0.00043 -0.00032 0.00091
Zn5 -0.00045 -0.00154 -0.00046
Zn6 0.00067 0.00221 0.00130
Zn7 -0.00034 -0.00479 -0.00286
Zn8 0.00183 0.00524 -0.00360
Zn9 0.00007 0.00195 0.00047
Zn10 -0.00009 -0.00154 -0.00087
Zn11 0.00184 0.00438 -0.00437
Zn12 -0.00084 -0.00471 -0.00378
Ag1 -0.00624 0.04778 -0.00447
Ag2 0.00024 0.00066 0.00011
Ag3 0.00017 -0.00034 -0.00041
Ag4 -0.01017 -0.01160 -0.00017
Ag5 0.00018 -0.00057 -0.00012
Ag6 0.00020 0.00055 0.00041
Au1 0.00698 -0.00379 -0.00298
Au2 0.00727 -0.00445 -0.00359
Au3 0.00234 -0.00022 -0.00121
Tl1 0.00008 0.00022 0.00052
Tl2 -0.00080 0.00008 0.00049

Ag1 moved by -0.00059 -0.00371 0.01452; energy -178600.030519
F1 0.00031 0.00067 0.00125
F2 0.00010 0.00016 -0.00128
F3 -0.00058 0.00008 -0.00223
F4 0.00105 -0.00512 0.00845
F5 -0.00019 0.00038 -0.00066
F6 -0.00022 -0.00019 -0.00072
F7 -0.00044 0.00037 0.00176
F8 0.00031 -0.00001 -0.00217
F9 -0.00007 0.00040 -0.00105
F10 0.00005 0.00042 0.00131
F11 -0.00163 0.00018 -0.00422
F12 0.00023 0.00142 -0.00177
F13 0.00015 -0.00070 0.00183
F14 0.00023 0.00042 -0.00364
F15 -0.00015 -0.00015 -0.00217
F16 -0.00025 0.00065 0.00160
F17 -0.00027 0.00082 -0.00046
F18 0.00119 -0.00120 -0.00050
F19 -0.00215 -0.00206 0.00625
F20 0.00044 -0.00023 -0.00173
F21 -0.00013 -0.00060 -0.00239
F22 0.00050 -0.00101 0.00112
F23 -0.00056 -0.00071 -0.00138
F24 -0.00034 -0.00090 -0.00067
F25 -0.00348 -0.00074 0.00656
F26 -0.00001 -0.00043 -0.00252
F27 -0.00052 0.00015 -0.00143
F28 0.00022 0.00136 0.00489
F29 0.00123 -0.00119 -0.00015
F30 0.00041 0.00054 -0.00030
F31 0.00126 0.00098 0.00545
F32 0.00022 -0.00051 -0.00243
F33 0.00014 0.00042 -0.00398
F34 -0.00099 0.00091 0.00481
F35 -0.00001 0.00150 -0.00143
F36 -0.00146 0.00007 -0.00399
K1 -0.00210 -0.00358 -0.00562
Zn1 0.00166 -0.00338 0.00488
Zn2 0.00197 -0.00317 0.00515
Zn3 -0.00213 -0.00431 0.00435
Zn4 -0.00233 -0.00356 0.00410
Zn5 -0.00039 -0.00003 0.00015
Zn6 0.00295 0.00152 0.00350
Zn7 0.00108 0.00216 0.00253
Zn8 -0.00431 0.00366 0.01165
Zn9 0.00242 0.00145 0.00294
Zn10 -0.00009 -0.00014 -0.00001
Zn11 -0.00420 0.00407 0.01111
Zn12 0.00062 0.00274 0.00217
Ag1 -0.00085 0.01674 -0.03696
Ag2 0.00029 0.00098 0.00217
Ag3 0.00006 -0.00014 0.00149
Ag4 -0.00242 -0.00448 -0.00877
Ag5 0.00004 -0.00036 0.00182
Ag6 0.00015 0.00026 0.00205
Au1 0.00463 -0.00223 -0.00528
Au2 0.00469 -0.00276 -0.00529
Au3 0.00458 -0.00148 -0.00710
Tl1 -0.00001 0.00004 0.00352
Tl2 -0.00090 -0.00011 0.00342

Ag1 moved by 0.00059 0.00371 -0.01452; energy -178600.030534
F1 -0.00051 -0.00110 -0.00085
F2 0.00023 -0.00015 0.00170
F3 -0.00043 -0.00076 0.00225
F4 -0.00048 0.00437 -0.00824
F5 0.00021 -0.00027 0.00057
F6 0.00029 -0.00086 0.00051
F7 -0.00047 0.00000 -0.00123
F8 0.00046 -0.00077 0.00228
F9 0.00003 0.00017 0.00200
F10 -0.00021 -0.00086 -0.00121
F11 0.00150 -0.00030 0.00332
F12 0.00030 -0.00171 0.00138
F13 -0.00023 0.00170 -0.00168
F14 -0.00066 -0.00039 0.00324
F15 0.00007 0.00005 0.00193
F16 0.00012 -0.00075 -0.00122
F17 -0.00073 0.00002 0.00026
F18 -0.00118 0.00131 0.00008
F19 0.00170 0.00262 -0.00615
F20 0.00028 0.00011 0.00157
F21 -0.00025 0.00063 0.00281
F22 -0.00009 0.00072 -0.00181
F23 0.00087 0.00077 0.00041
F24 0.00106 0.00052 0.00076
F25 0.00289 0.00082 -0.00613
F26 0.00000 0.00089 0.00287
F27 -0.00058 0.00059 0.00184
F28 0.00012 -0.00104 -0.00457
F29 -0.00094 0.00125 0.00037
F30 -0.00017 -0.00021 0.00026
F31 -0.00179 -0.00122 -0.00559
F32 0.00044 -0.00021 0.00175
F33 -0.00068 -0.00016 0.00299
F34 0.00134 -0.00106 -0.00479
F35 0.00001 -0.00169 0.00143
F36 0.00168 -0.00001 0.00371
K1 0.00160 0.00336 0.00568
Zn1 -0.00216 0.00365 -0.00542
Zn2 -0.00158 0.00390 -0.00496
Zn3 0.00249 0.00380 -0.00378
Zn4 0.00214 0.00449 -0.00368
Zn5 -0.00046 -0.00002 -0.00082
Zn6 -0.00255 -0.00116 -0.00310
Zn7 -0.00012 -0.00294 -0.00250
Zn8 0.00453 -0.00344 -0.01009
Zn9 -0.00289 -0.00135 -0.00342
Zn10 0.00003 -0.00013 -0.00072
Zn11 0.00418 -0.00440 -0.01000
Zn12 -0.00097 -0.00334 -0.00310
Ag1 0.00093 -0.01636 0.03590
Ag2 0.00049 0.00042 -0.00130
Ag3 -0.00003 -0.00025 -0.00199
Ag4 0.00289 0.00444 0.00874
Ag5 -0.00002 -0.00048 -0.00169
Ag6 -0.00003 0.00074 -0.00176
Au1 -0.00437 0.00231 0.00519
Au2 -0.00416 0.00243 0.00520
Au3 -0.00449 0.00139 0.00706
Tl1 0.00064 0.00005 -0.00308
Tl2 -0.00025 -0.00011 -0.00322

Ag2 moved by 0.01500 -0.00001 0.00003; energy -178600.030597
F1 0.00008 -0.00029 -0.00010
F2 0.00132 0.00087 -0.00098
F3 -0.00077 -0.00075 -0.00088
F4 0.00010 -0.00015 0.00016
F5 -0.00020 0.00103 0.00017
F6 -0.00033 0.00074 0.00022
F7 -0.00060 0.00021 0.00101
F8 0.00058 -0.00123 -0.00098
F9 0.00065 0.00184 -0.00136
F10 0.00023 -0.00030 -0.00039
F11 0.00134 -0.00017 -0.00064
F12 0.00070 -0.00147 0.00027
F13 0.00008 0.00035 -0.00048
F14 -0.00063 -0.00012 0.00047
F15 0.00269 0.00023 -0.00065
F16 -0.00018 -0.00007 0.00073
F17 -0.00222 0.00004 0.00017
F18 -0.00193 0.00093 0.00084
F19 -0.00021 0.00007 0.00036
F20 0.00641 -0.00040 -0.00541
F21 -0.00222 -0.00130 -0.00192
F22 -0.00004 -0.00033 0.00009
F23 0.00387 -0.00065 -0.00065
F24 0.00296 -0.00057 0.00060
F25 -0.00004 0.00019 0.00020
F26 0.00002 -0.00076 -0.00108
F27 0.00352 -0.00147 -0.00314
F28 0.00007 0.00024 0.00054
F29 -0.00109 0.00084 0.00110
F30 -0.00211 0.00003 0.00021
F31 -0.00013 0.00002 0.00052
F32 0.00314 -0.00198 -0.00209
F33 -0.00073 0.00023 0.00001
F34 0.00040 -0.00002 -0.00084
F35 0.00053 -0.00158 0.00065
F36 0.00109 0.00009 -0.00056
K1 -0.00039 -0.00002 -0.00019
Zn1 0.00010 0.00049 0.00003
Zn2 0.00074 0.00052 0.00016
Zn3 -0.00066 -0.00120 0.00081
Zn4 -0.00131 -0.00090 0.00101
Zn5 -0.00003 0.00134 -0.00699
Zn6 -0.00109 -0.00186 -0.00497
Zn7 0.00022 -0.00075 0.00318
Zn8 0.00200 0.00247 0.00268
Zn9 -0.00161 -0.00116 -0.00381
Zn10 0.00171 0.00155 -0.00867
Zn11 0.00152 0.00083 0.00142
Zn12 -0.00098 -0.00145 0.00541
Ag1 -0.00013 0.00016 -0.00056
Ag2 -0.03039 -0.00687 0.01315
Ag3 0.00819 -0.00232 0.00305
Ag4 -0.00003 0.00005 -0.00015
Ag5 0.00949 -0.00375 0.00260
Ag6 0.00041 -0.00281 0.00112
Au1 0.00046 -0.00008 -0.00032
Au2 0.00055 -0.00030 -0.00032
Au3 0.00030 -0.00017 -0.00040
Tl1 -0.00111 0.01164 0.00358
Tl2 -0.00428 0.01024 0.00200

Ag2 moved by -0.01500 0.00001 -0.00003; energy -178600.030585
F1 -0.00029 -0.00016 0.00047
F2 -0.00098 -0.00092 0.00146
F3 -0.00026 0.00009 0.00091
F4 0.00024 -0.00011 -0.00017
F5 0.00023 -0.00092 -0.00029
F6 0.00040 -0.00180 -0.00041
F7 -0.00032 0.00016 -0.00045
F8 0.00021 0.00042 0.00109
F9 -0.00071 -0.00126 0.00228
F10 -0.00039 -0.00014 0.00052
F11 -0.00148 0.00004 -0.00025
F12 -0.00016 0.00115 -0.00066
F13 -0.00012 0.00042 0.00048
F14 0.00021 0.00013 -0.00088
F15 -0.00287 -0.00006 0.00052
F16 0.00006 -0.00003 -0.00037
F17 0.00122 0.00078 -0.00037
F18 0.00195 -0.00085 -0.00127
F19 -0.00005 0.00008 -0.00008
F20 -0.00489 0.00053 0.00469
F21 0.00178 0.00134 0.00234
F22 0.00007 -0.00021 -0.00043
F23 -0.00359 0.00070 -0.00025
F24 -0.00222 0.00020 -0.00055
F25 0.00003 0.00018 -0.00029
F26 0.00021 0.00129 0.00158
F27 -0.00558 0.00202 0.00398
F28 0.00007 0.00003 -0.00026
F29 0.00138 -0.00076 -0.00088
F30 0.00235 0.00033 -0.00025
F31 -0.00019 -0.00019 -0.00062
F32 -0.00244 0.00103 0.00127
F33 0.00019 0.00004 -0.00100
F34 -0.00012 0.00022 0.00107
F35 -0.00054 0.00143 -0.00064
F36 -0.00087 -0.00002 0.00027
K1 -0.00008 -0.00013 0.00021
Zn1 -0.00064 -0.00015 -0.00058
Zn2 -0.00032 0.00013 0.00004
Zn3 0.00104 0.00073 -0.00023
Zn4 0.00110 0.00181 -0.00061
Zn5 -0.00086 -0.00138 0.00627
Zn6 0.00155 0.00223 0.00531
Zn7 0.00080 0.00000 -0.00312
Zn8 -0.00185 -0.00213 -0.00097
Zn9 0.00109 0.00124 0.00344
Zn10 -0.00173 -0.00184 0.00805
Zn11 -0.00148 -0.00131 -0.00044
Zn12 0.00053 0.00081 -0.00635
Ag1 0.00008 -0.00007 -0.00041
Ag2 0.03116 0.00827 -0.01234
Ag3 -0.00821 0.00205 -0.00359
Ag4 0.00050 -0.00012 0.00022
Ag5 -0.00936 0.00274 -0.00247
Ag6 -0.00029 0.00382 -0.00083
Au1 -0.00021 0.00016 0.00025
Au2 -0.00001 -0.00004 0.00022
Au3 -0.00019 0.00008 0.00036
Tl1 0.00186 -0.01178 -0.00320
Tl2 0.00301 -0.01032 -0.00178

Ag2 moved by -0.00599 0.01375 0.00005; energy -178600.030566
F1 -0.00024 -0.00010 0.00100
F2 -0.00112 0.00028 0.00192
F3 -0.00077 -0.00283 0.00105
F4 0.00017 -0.00025 -0.00013
F5 0.00058 -0.00191 -0.00057
F6 0.00091 -0.00295 -0.00056
F7 -0.00039 0.00036 0.00000
F8 -0.00036 -0.00261 0.00115
F9 -0.00013 -0.00130 0.00332
F10 -0.00031 0.00009 0.00141
F11 -0.00141 -0.00113 -0.00146
F12 -0.00034 0.00010 0.00062
F13 -0.00002 0.00066 -0.00001
F14 -0.00033 -0.00194 -0.00095
F15 -0.00527 0.00295 0.00241
F16 -0.00002 0.00009 0.00008
F17 0.00028 0.00064 0.00014
F18 0.00154 0.00044 -0.00129
F19 -0.00011 -0.00009 -0.00002
F20 -0.00013 0.00114 0.00067
F21 0.00077 0.00199 0.00088
F22 -0.00011 -0.00070 -0.00047
F23 -0.00195 0.00315 -0.00034
F24 -0.00100 0.00216 -0.00044
F25 -0.00006 -0.00015 -0.00039
F26 0.00080 0.00217 0.00069
F27 -0.00020 0.00233 0.00041
F28 0.00017 0.00004 -0.00049
F29 0.00136 0.00055 -0.00083
F30 0.00139 0.00046 0.00023
F31 -0.00008 -0.00016 -0.00085
F32 -0.00447 0.00383 0.00341
F33 -0.00021 -0.00164 -0.00116
F34 0.00011 0.00048 0.00010
F35 -0.00097 0.00029 0.00058
F36 -0.00104 -0.00085 -0.00103
K1 -0.00012 -0.00015 0.00000
Zn1 -0.00004 0.00167 -0.00075
Zn2 0.00020 0.00208 -0.00026
Zn3 0.00049 0.00237 -0.00119
Zn4 0.00089 0.00430 -0.00221
Zn5 -0.00065 -0.00217 0.00080
Zn6 0.00033 0.00202 0.00928
Zn7 0.00016 -0.00248 -0.00281
Zn8 -0.00022 -0.00037 0.00122
Zn9 0.00037 0.00066 0.00724
Zn10 -0.00067 -0.00295 0.00184
Zn11 -0.00034 -0.00068 0.00094
Zn12 -0.00102 -0.00378 -0.00551
Ag1 0.00011 0.00008 -0.00015
Ag2 0.00577 -0.03515 -0.00939
Ag3 -0.00596 -0.00052 -0.00267
Ag4 0.00041 -0.00019 0.00007
Ag5 -0.00738 -0.00075 -0.00154
Ag6 -0.00146 0.00663 -0.00128
Au1 -0.00003 0.00008 0.00010
Au2 0.00013 -0.00012 0.00003
Au3 -0.00036 0.00016 0.00050
Tl1 0.01187 0.01048 -0.00034
Tl2 0.01050 0.01316 -0.00299

Ag2 moved by 0.00599 -0.01375 -0.00005; energy -178600.030551
F1 0.00003 -0.00035 -0.00062
F2 0.00156 -0.00052 -0.00132
F3 -0.00029 0.00216 -0.00102
F4 0.00017 -0.00001 0.00013
F5 -0.00055 0.00204 0.00048
F6 -0.00085 0.00188 0.00035
F7 -0.00052 0.00002 0.00056
F8 0.00117 0.00180 -0.00104
F9 0.00005 0.00191 -0.00239
F10 0.00015 -0.00053 -0.00131
F11 0.00124 0.00100 0.00056
F12 0.00086 -0.00039 -0.00101
F13 -0.00001 0.00011 -0.00001
F14 -0.00007 0.00197 0.00054
F15 0.00469 -0.00233 -0.00226
F16 -0.00010 -0.00019 0.00027
F17 -0.00126 0.00020 -0.00035
F18 -0.00149 -0.00032 0.00087
F19 -0.00015 0.00024 0.00029
F20 0.00090 -0.00122 -0.00086
F21 -0.00117 -0.00197 -0.00048
F22 0.00014 0.00016 0.00014
F23 0.00224 -0.00308 -0.00058
F24 0.00173 -0.00257 0.00049
F25 0.00005 0.00052 0.00029
F26 -0.00079 -0.00170 -0.00029
F27 -0.00096 -0.00165 0.00002
F28 -0.00002 0.00023 0.00078
F29 -0.00110 -0.00050 0.00104
F30 -0.00117 -0.00013 -0.00025
F31 -0.00025 -0.00001 0.00074
F32 0.00551 -0.00527 -0.00464
F33 -0.00036 0.00190 0.00017
F34 0.00017 -0.00029 0.00016
F35 0.00099 -0.00048 -0.00057
F36 0.00130 0.00092 0.00074
K1 -0.00036 0.00000 0.00001
Zn1 -0.00051 -0.00136 0.00019
Zn2 0.00024 -0.00140 0.00047
Zn3 -0.00008 -0.00283 0.00173
Zn4 -0.00115 -0.00343 0.00267
Zn5 -0.00021 0.00212 -0.00138
Zn6 0.00012 -0.00166 -0.00877
Zn7 0.00081 0.00167 0.00287
Zn8 0.00036 0.00064 0.00044
Zn9 -0.00088 -0.00056 -0.00776
Zn10 0.00063 0.00268 -0.00266
Zn11 0.00039 0.00025 0.00007
Zn12 0.00066 0.00327 0.00456
Ag1 -0.00017 0.00001 -0.00081
Ag2 -0.00504 0.03662 0.01029
Ag3 0.00586 0.00008 0.00213
Ag4 0.00007 0.00012 0.00000
Ag5 0.00757 -0.00004 0.00168
Ag6 0.00158 -0.00563 0.00156
Au1 0.00028 0.00000 -0.00017
Au2 0.00041 -0.00022 -0.00012
Au3 0.00046 -0.00025 -0.00054
Tl1 -0.01164 -0.01071 0.00078
Tl2 -0.01122 -0.01293 0.00310

Ag2 moved by -0.00059 -0.00371 0.01452; energy -178600.030658
F1 -0.00002 0.00071 -0.00219
F2 0.00041 0.00204 0.00216
F3 -0.00129 0.00091 0.00219
F4 0.00030 -0.00015 -0.00152
F5 -0.00016 -0.00021 -0.00085
F6 -0.00046 -0.00031 -0.00040
F7 0.00052 0.00019 -0.00251
F8 0.00013 0.00063 0.00106
F9 -0.00068 0.00330 -0.00002
F10 -0.00009 0.00103 -0.00265
F11 -0.00065 -0.00155 0.00045
F12 0.00058 0.00145 -0.00056
F13 -0.00052 -0.00024 -0.00208
F14 0.00030 0.00019 0.00165
F15 -0.00064 -0.00067 0.00470
F16 0.00062 0.00009 -0.00230
F17 -0.00033 0.00128 -0.00113
F18 0.00133 -0.00124 -0.00096
F19 0.00007 0.00006 -0.00112
F20 -0.00120 0.00078 0.00544
F21 -0.00215 -0.00163 0.00043
F22 0.00005 -0.00023 -0.00113
F23 0.00106 -0.00111 0.00075
F24 0.00059 -0.00080 -0.00444
F25 0.00010 0.00006 -0.00157
F26 -0.00174 -0.00160 0.00234
F27 -0.00298 0.00081 0.00676
F28 0.00048 -0.00049 -0.00208
F29 0.00129 -0.00104 -0.00126
F30 -0.00046 0.00119 -0.00062
F31 0.00030 -0.00085 -0.00253
F32 -0.00037 -0.00170 0.00345
F33 0.00016 0.00019 0.00022
F34 -0.00060 -0.00092 -0.00230
F35 0.00093 0.00179 0.00024
F36 -0.00059 -0.00095 0.00006
K1 -0.00024 -0.00032 0.00196
Zn1 -0.00034 -0.00045 0.00086
Zn2 0.00006 -0.00044 -0.00020
Zn3 -0.00036 -0.00229 0.00240
Zn4 -0.00111 -0.00327 0.00193
Zn5 -0.00424 -0.00243 0.00669
Zn6 -0.00195 0.00799 0.00289
Zn7 0.00470 -0.00192 0.00506
Zn8 0.00057 0.00295 0.00162
Zn9 -0.00091 0.00493 0.00469
Zn10 -0.00714 -0.00309 0.00481
Zn11 0.00003 0.00170 0.00204
Zn12 0.00812 -0.00289 0.00815
Ag1 0.00013 0.00044 0.00129
Ag2 0.01569 0.00658 -0.02062
Ag3 -0.00176 0.00041 -0.00496
Ag4 0.00032 -0.00020 0.00255
Ag5 -0.00265 0.00109 -0.00579
Ag6 -0.00006 0.00072 -0.00295
Au1 -0.00075 0.00040 0.00164
Au2 -0.00037 0.00017 0.00154
Au3 -0.00117 0.00045 0.00165
Tl1 0.00061 -0.00349 -0.00784
Tl2 -0.00146 -0.00805 -0.00710

Ag2 moved by 0.00059 0.00371 -0.01452; energy -178600.030655
F1 -0.00019 -0.00117 0.00257
F2 0.00001 -0.00220 -0.00157
F3 0.00027 -0.00159 -0.00213
F4 0.00004 -0.00011 0.00152
F5 0.00020 0.00032 0.00073
F6 0.00052 -0.00073 0.00021
F7 -0.00142 0.00019 0.00305
F8 0.00066 -0.00143 -0.00098
F9 0.00064 -0.00275 0.00092
F10 -0.00007 -0.00144 0.00276
F11 0.00050 0.00140 -0.00133
F12 -0.00006 -0.00177 0.00015
F13 0.00050 0.00103 0.00206
F14 -0.00072 -0.00015 -0.00203
F15 0.00053 0.00063 -0.00490
F16 -0.00075 -0.00020 0.00266
F17 -0.00065 -0.00046 0.00091
F18 -0.00128 0.00132 0.00056
F19 -0.00033 0.00009 0.00140
F20 0.00231 -0.00082 -0.00583
F21 0.00179 0.00167 -0.00005
F22 -0.00002 -0.00030 0.00081
F23 -0.00083 0.00120 -0.00105
F24 0.00013 0.00044 0.00450
F25 -0.00012 0.00031 0.00146
F26 0.00179 0.00208 -0.00188
F27 0.00160 -0.00012 -0.00623
F28 -0.00034 0.00077 0.00237
F29 -0.00103 0.00113 0.00146
F30 0.00068 -0.00085 0.00060
F31 -0.00062 0.00067 0.00241
F32 0.00107 0.00085 -0.00419
F33 -0.00071 0.00007 -0.00123
F34 0.00085 0.00109 0.00254
F35 -0.00091 -0.00194 -0.00021
F36 0.00083 0.00102 -0.00037
K1 -0.00024 0.00017 -0.00195
Zn1 -0.00020 0.00078 -0.00138
Zn2 0.00036 0.00110 0.00036
Zn3 0.00076 0.00186 -0.00182
Zn4 0.00088 0.00411 -0.00153
Zn5 0.00348 0.00242 -0.00736
Zn6 0.00233 -0.00749 -0.00258
Zn7 -0.00383 0.00117 -0.00503
Zn8 -0.00041 -0.00263 0.00002
Zn9 0.00043 -0.00495 -0.00507
Zn10 0.00693 0.00279 -0.00557
Zn11 0.00001 -0.00216 -0.00101
Zn12 -0.00830 0.00225 -0.00900
Ag1 -0.00018 -0.00034 -0.00225
Ag2 -0.01520 -0.00515 0.02067
Ag3 0.00182 -0.00081 0.00450
Ag4 0.00016 0.00014 -0.00247
Ag5 0.00264 -0.00192 0.00591
Ag6 0.00018 0.00027 0.00325
Au1 0.00099 -0.00031 -0.00170
Au2 0.00091 -0.00051 -0.00164
Au3 0.00127 -0.00054 -0.00169
Tl1 0.00007 0.00368 0.00825
Tl2 0.00029 0.00783 0.00742

Ag3 moved by 0.01500 -0.00001 0.00003; energy -178600.030428
F1 -0.00033 -0.00019 0.00126
F2 -0.00037 -0.00050 0.00028
F3 -0.00158 -0.00015 0.00043
F4 0.00026 -0.00009 -0.00034
F5 0.00103 -0.00037 -0.00013
F6 0.00046 -0.00183 -0.00079
F7 -0.00033 0.00021 -0.00010
F8 0.00092 -0.00762 0.00466
F9 0.00109 0.00017 0.00078
F10 -0.00019 -0.00022 -0.00006
F11 -0.00225 -0.00017 -0.00036
F12 -0.00148 0.00102 -0.00091
F13 0.00002 0.00052 0.00031
F14 0.00059 0.00091 0.00041
F15 0.01716 0.00479 0.01323
F16 -0.00003 -0.00007 -0.00039
F17 0.00202 0.00040 -0.00098
F18 0.00244 -0.00004 -0.00121
F19 -0.00012 0.00005 -0.00003
F20 0.01137 0.00425 0.00766
F21 0.00127 -0.00028 0.00005
F22 0.00006 -0.00017 0.00008
F23 -0.00184 0.00123 -0.00147
F24 -0.00201 -0.00007 -0.00034
F25 -0.00009 0.00014 -0.00021
F26 -0.00013 -0.00006 0.00143
F27 0.00314 -0.00767 0.00642
F28 0.00008 0.00009 -0.00005
F29 0.00066 -0.00118 -0.00068
F30 0.00121 -0.00007 -0.00002
F31 -0.00018 -0.00014 -0.00061
F32 -0.00092 -0.00152 -0.00053
F33 -0.00060 -0.00023 -0.00086
F34 -0.00010 0.00015 0.00111
F35 -0.00036 0.00079 -0.00015
F36 -0.00037 0.00073 -0.00019
K1 -0.00013 -0.00016 0.00006
Zn1 -0.00086 -0.00126 0.00252
Zn2 0.00055 0.00066 0.00026
Zn3 0.00210 0.00198 -0.00162
Zn4 -0.00076 0.00001 -0.00035
Zn5 0.00135 0.00003 0.00708
Zn6 0.00210 0.00091 0.00754
Zn7 -0.00004 -0.00232 -0.00501
Zn8 -0.00061 -0.00157 -0.00314
Zn9 0.00030 0.00056 0.00047
Zn10 -0.00078 -0.00163 0.00311
Zn11 -0.00091 -0.00086 -0.00011
Zn12 0.00169 0.00149 -0.00238
Ag1 0.00012 -0.00006 -0.00045
Ag2 0.00859 -0.00221 -0.00183
Ag3 -0.05251 0.00327 -0.02686
Ag4 0.00054 -0.00006 0.00016
Ag5 -0.00212 0.00795 -0.00207
Ag6 -0.00184 0.00710 -0.00134
Au1 -0.00021 0.00015 0.00017
Au2 0.00005 -0.00005 0.00023
Au3 -0.00016 0.00007 0.00027
Tl1 0.00136 -0.00260 -0.00093
Tl2 0.01171 -0.00423 -0.00351

Ag3 moved by -0.01500 0.00001 -0.00003; energy -178600.030429
F1 0.00013 -0.00026 -0.00087
F2 0.00070 0.00053 0.00014
F3 0.00056 -0.00057 -0.00041
F4 0.00008 -0.00017 0.00034
F5 -0.00098 0.00049 0.00002
F6 -0.00039 0.00077 0.00058
F7 -0.00058 0.00017 0.00066
F8 -0.00005 0.00711 -0.00468
F9 -0.00091 0.00050 -0.00003
F10 0.00003 -0.00021 0.00018
F11 0.00210 0.00002 -0.00056
F12 0.00199 -0.00135 0.00054
F13 -0.00005 0.00026 -0.00033
F14 -0.00102 -0.00086 -0.00079
F15 -0.01592 -0.00430 -0.01245
F16 -0.00010 -0.00004 0.00075
F17 -0.00303 0.00041 0.00076
F18 -0.00240 0.00016 0.00080
F19 -0.00014 0.00010 0.00031
F20 -0.01165 -0.00485 -0.00843
F21 -0.00168 0.00026 0.00029
F22 -0.00004 -0.00037 -0.00040
F23 0.00216 -0.00115 0.00050
F24 0.00275 -0.00029 0.00042
F25 0.00007 0.00023 0.00011
F26 -0.00003 0.00045 -0.00095
F27 -0.00426 0.00799 -0.00573
F28 0.00007 0.00018 0.00034
F29 -0.00041 0.00127 0.00090
F30 -0.00100 0.00040 0.00000
F31 -0.00014 -0.00003 0.00049
F32 0.00159 0.00084 -0.00014
F33 0.00006 0.00047 -0.00012
F34 0.00037 0.00004 -0.00088
F35 0.00037 -0.00098 0.00017
F36 0.00060 -0.00065 -0.00011
K1 -0.00034 0.00001 -0.00004
Zn1 0.00036 0.00159 -0.00300
Zn2 -0.00011 0.00003 -0.00006
Zn3 -0.00171 -0.00243 0.00216
Zn4 0.00052 0.00087 0.00076
Zn5 -0.00221 -0.00007 -0.00783
Zn6 -0.00168 -0.00053 -0.00710
Zn7 0.00096 0.00151 0.00506
Zn8 0.00081 0.00191 0.00483
Zn9 -0.00081 -0.00051 -0.00090
Zn10 0.00069 0.00135 -0.00394
Zn11 0.00097 0.00043 0.00113
Zn12 -0.00205 -0.00213 0.00144
Ag1 -0.00017 0.00016 -0.00051
Ag2 -0.00783 0.00352 0.00269
Ag3 0.05216 -0.00364 0.02593
Ag4 -0.00006 -0.00001 -0.00009
Ag5 0.00223 -0.00895 0.00224
Ag6 0.00187 -0.00603 0.00159
Au1 0.00045 -0.00007 -0.00025
Au2 0.00049 -0.00029 -0.00033
Au3 0.00027 -0.00015 -0.00031
Tl1 -0.00073 0.00269 0.00136
Tl2 -0.01294 0.00415 0.00373

Ag3 moved by -0.00599 0.01375 0.00005; energy -178600.030330
F1 0.00001 0.00021 0.00048
F2 -0.00015 -0.00165 0.00039
F3 -0.00070 -0.00280 0.00000
F4 0.00011 -0.00012 0.00071
F5 -0.00139 -0.00104 0.00112
F6 -0.00077 -0.00057 -0.00043
F7 -0.00057 0.00026 0.00096
F8 -0.00782 0.02134 -0.01454
F9 0.00022 0.00243 0.00083
F10 -0.00013 -0.00056 0.00025
F11 0.00080 -0.00009 -0.00099
F12 0.00195 0.00051 0.00074
F13 0.00018 0.00027 -0.00146
F14 -0.00010 -0.00008 -0.00191
F15 -0.00009 -0.00048 -0.00175
F16 -0.00007 0.00013 0.00042
F17 -0.00160 0.00339 0.00071
F18 -0.00100 0.00244 0.00057
F19 -0.00014 -0.00007 0.00018
F20 -0.00025 -0.00109 -0.00060
F21 -0.00140 0.00192 0.00031
F22 0.00020 -0.00033 -0.00133
F23 0.00179 0.00082 0.00053
F24 0.00133 -0.00008 -0.00027
F25 -0.00011 -0.00025 0.00012
F26 0.00039 0.00201 -0.00012
F27 -0.01045 0.01761 -0.01399
F28 0.00008 -0.00003 0.00021
F29 -0.00079 0.00001 -0.00028
F30 -0.00109 -0.00064 0.00091
F31 -0.00015 0.00006 0.00014
F32 0.00042 -0.00235 -0.00075
F33 -0.00096 -0.00181 -0.00039
F34 0.00026 0.00049 0.00032
F35 0.00102 -0.00240 0.00042
F36 0.00149 -0.00264 0.00003
K1 -0.00035 0.00000 0.00006
Zn1 -0.00185 0.00181 -0.00936
Zn2 0.00048 0.00200 -0.00007
Zn3 0.00054 -0.00008 -0.00033
Zn4 0.00020 0.00366 0.00232
Zn5 -0.00077 -0.00245 -0.00076
Zn6 -0.00014 -0.00200 -0.00026
Zn7 -0.00095 -0.00451 0.00429
Zn8 -0.00085 -0.00286 0.00419
Zn9 -0.00012 0.00195 -0.00029
Zn10 -0.00083 0.00106 -0.00854
Zn11 0.00064 0.00351 0.00323
Zn12 -0.00015 -0.00040 -0.00097
Ag1 -0.00019 0.00020 -0.00041
Ag2 -0.00484 0.00069 0.00150
Ag3 0.02393 -0.06096 0.02628
Ag4 0.00008 -0.00007 -0.00032
Ag5 0.00858 0.00825 0.00112
Ag6 0.00768 0.00804 0.00257
Au1 0.00054 -0.00015 -0.00058
Au2 0.00040 -0.00023 -0.00012
Au3 0.00017 -0.00008 -0.00011
Tl1 -0.00407 0.00777 0.00268
Tl2 -0.00858 0.00002 0.00234

Ag3 moved by 0.00599 -0.01375 -0.00005; energy -178600.030336
F1 -0.00021 -0.00066 -0.00012
F2 0.00047 0.00166 0.00003
F3 -0.00030 0.00216 0.00002
F4 0.00023 -0.00014 -0.00071
F5 0.00139 0.00116 -0.00121
F6 0.00082 -0.00047 0.00024
F7 -0.00034 0.00011 -0.00040
F8 0.00798 -0.02032 0.01346
F9 -0.00026 -0.00184 0.00006
F10 -0.00003 0.00012 -0.00013
F11 -0.00092 -0.00003 0.00009
F12 -0.00139 -0.00079 -0.00113
F13 -0.00021 0.00050 0.00145
F14 -0.00038 0.00029 0.00164
F15 0.00003 0.00040 0.00155
F16 -0.00005 -0.00023 -0.00007
F17 0.00061 -0.00253 -0.00092
F18 0.00103 -0.00237 -0.00098
F19 -0.00011 0.00022 0.00010
F20 0.00092 0.00092 0.00039
F21 0.00115 -0.00221 -0.00020
F22 -0.00017 -0.00020 0.00099
F23 -0.00150 -0.00080 -0.00149
F24 -0.00063 -0.00032 0.00034
F25 0.00010 0.00062 -0.00021
F26 -0.00041 -0.00157 0.00051
F27 0.01008 -0.01837 0.01562
F28 0.00006 0.00030 0.00008
F29 0.00108 0.00005 0.00048
F30 0.00134 0.00097 -0.00095
F31 -0.00017 -0.00023 -0.00025
F32 0.00022 0.00159 0.00008
F33 0.00043 0.00209 -0.00059
F34 0.00001 -0.00030 -0.00006
F35 -0.00101 0.00224 -0.00043
F36 -0.00125 0.00270 -0.00030
K1 -0.00012 -0.00015 -0.00004
Zn1 0.00129 -0.00149 0.00868
Zn2 -0.00006 -0.00136 0.00027
Zn3 -0.00015 -0.00043 0.00091
Zn4 -0.00041 -0.00276 -0.00187
Zn5 -0.00008 0.00239 0.00021
Zn6 0.00056 0.00240 0.00054
Zn7 0.00194 0.00381 -0.00422
Zn8 0.00099 0.00311 -0.00251
Zn9 -0.00036 -0.00184 -0.00014
Zn10 0.00077 -0.00133 0.00789
Zn11 -0.00063 -0.00397 -0.00226
Zn12 -0.00020 -0.00017 -0.00001
Ag1 0.00013 -0.00010 -0.00055
Ag2 0.00570 0.00076 -0.00066
Ag3 -0.02391 0.06053 -0.02662
Ag4 0.00040 0.00000 0.00039
Ag5 -0.00886 -0.00934 -0.00103
Ag6 -0.00734 -0.00691 -0.00221
Au1 -0.00029 0.00024 0.00050
Au2 0.00013 -0.00011 0.00003
Au3 -0.00006 -0.00001 0.00006
Tl1 0.00471 -0.00770 -0.00224
Tl2 0.00728 -0.00029 -0.00211

Ag3 moved by -0.00059 -0.00371 0.01452; energy -178600.030485
F1 0.00041 0.00017 -0.00238
F2 0.00042 0.00077 0.00132
F3 -0.00093 0.00065 0.00109
F4 0.00027 0.00007 -0.00203
F5 0.00066 0.00163 -0.00117
F6 -0.00026 -0.00147 -0.00079
F7 -0.00021 0.00024 -0.00184
F8 0.00533 -0.01365 0.01143
F9 0.00082 0.00068 0.00184
F10 -0.00010 -0.00001 -0.00121
F11 0.00008 -0.00094 -0.00027
F12 -0.00097 0.00034 -0.00022
F13 0.00001 -0.00044 -0.00203
F14 -0.00006 -0.00198 0.00087
F15 0.00587 0.00125 0.00676
F16 0.00009 -0.00025 -0.00174
F17 -0.00129 -0.00006 -0.00310
F18 -0.00040 -0.00048 -0.00345
F19 0.00014 -0.00003 -0.00129
F20 0.00354 0.00153 0.00516
F21 -0.00055 -0.00139 0.00190
F22 0.00014 -0.00074 -0.00201
F23 -0.00098 0.00041 -0.00144
F24 0.00106 -0.00118 -0.00030
F25 0.00009 0.00038 -0.00131
F26 0.00082 0.00050 0.00144
F27 0.00718 -0.01210 0.01293
F28 0.00031 -0.00002 -0.00125
F29 -0.00025 -0.00089 -0.00049
F30 0.00077 0.00158 -0.00119
F31 -0.00008 -0.00032 -0.00195
F32 -0.00019 0.00009 0.00123
F33 0.00016 0.00058 0.00102
F34 0.00058 0.00016 -0.00248
F35 -0.00015 0.00092 -0.00018
F36 -0.00008 0.00090 0.00001
K1 -0.00029 0.00001 0.00148
Zn1 0.00216 -0.00460 0.00682
Zn2 0.00015 -0.00007 0.00080
Zn3 -0.00141 -0.00327 0.00272
Zn4 0.00049 0.00193 0.00166
Zn5 0.00332 0.00195 0.00323
Zn6 0.00370 0.00245 0.00485
Zn7 -0.00391 0.00292 0.00722
Zn8 -0.00346 0.00323 0.00674
Zn9 -0.00030 -0.00020 0.00008
Zn10 0.00166 -0.00437 0.00718
Zn11 0.00075 0.00192 0.00204
Zn12 -0.00127 -0.00296 0.00219
Ag1 -0.00005 0.00017 0.00127
Ag2 0.00383 0.00002 -0.00443
Ag3 -0.02445 0.03264 -0.03879
Ag4 0.00027 -0.00029 0.00194
Ag5 -0.00403 -0.00371 -0.00625
Ag6 -0.00345 -0.00176 -0.00615
Au1 -0.00066 0.00023 0.00182
Au2 -0.00035 0.00022 0.00148
Au3 -0.00061 0.00027 0.00145
Tl1 0.00279 -0.00333 -0.00516
Tl2 0.00288 -0.00032 -0.00712

Ag3 moved by 0.00059 0.00371 -0.01452; energy -178600.030491
F1 -0.00062 -0.00063 0.00276
F2 -0.00009 -0.00075 -0.00088
F3 -0.00007 -0.00132 -0.00106
F4 0.00007 -0.00033 0.00203
F5 -0.00064 -0.00153 0.00106
F6 0.00033 0.00042 0.00060
F7 -0.00070 0.00013 0.00239
F8 -0.00490 0.01388 -0.01164
F9 -0.00065 -0.00003 -0.00105
F10 -0.00005 -0.00042 0.00134
F11 -0.00021 0.00081 -0.00062
F12 0.00151 -0.00064 -0.00018
F13 -0.00004 0.00123 0.00201
F14 -0.00039 0.00207 -0.00124
F15 -0.00564 -0.00119 -0.00695
F16 -0.00021 0.00015 0.00209
F17 0.00031 0.00092 0.00281
F18 0.00042 0.00056 0.00305
F19 -0.00040 0.00018 0.00157
F20 -0.00299 -0.00176 -0.00533
F21 0.00021 0.00132 -0.00154
F22 -0.00012 0.00019 0.00168
F23 0.00127 -0.00036 0.00050
F24 -0.00035 0.00080 0.00036
F25 -0.00011 -0.00001 0.00121
F26 -0.00100 -0.00010 -0.00094
F27 -0.00778 0.01185 -0.01208
F28 -0.00017 0.00029 0.00154
F29 0.00053 0.00096 0.00069
F30 -0.00053 -0.00123 0.00116
F31 -0.00025 0.00015 0.00183
F32 0.00084 -0.00083 -0.00193
F33 -0.00070 -0.00033 -0.00202
F34 -0.00030 0.00004 0.00272
F35 0.00015 -0.00110 0.00020
F36 0.00032 -0.00084 -0.00030
K1 -0.00018 -0.00017 -0.00147
Zn1 -0.00274 0.00500 -0.00742
Zn2 0.00028 0.00073 -0.00063
Zn3 0.00182 0.00282 -0.00215
Zn4 -0.00071 -0.00104 -0.00126
Zn5 -0.00423 -0.00203 -0.00382
Zn6 -0.00322 -0.00203 -0.00454
Zn7 0.00495 -0.00377 -0.00721
Zn8 0.00357 -0.00286 -0.00502
Zn9 -0.00020 0.00029 -0.00048
Zn10 -0.00168 0.00402 -0.00790
Zn11 -0.00071 -0.00237 -0.00101
Zn12 0.00089 0.00232 -0.00316
Ag1 0.00000 -0.00007 -0.00224
Ag2 -0.00305 0.00139 0.00527
Ag3 0.02408 -0.03306 0.03827
Ag4 0.00020 0.00022 -0.00187
Ag5 0.00402 0.00289 0.00630
Ag6 0.00358 0.00272 0.00649
Au1 0.00090 -0.00015 -0.00189
Au2 0.00088 -0.00057 -0.00158
Au3 0.00071 -0.00035 -0.00149
Tl1 -0.00216 0.00341 0.00559
Tl2 -0.00401 0.00007 0.00732

Ag4 moved by 0.01500 -0.00001 0.00003; energy -178600.030534
F1 0.00063 0.00032 0.00126
F2 0.00029 0.00012 0.00054
F3 -0.00050 -0.00037 -0.00003
F4 0.00831 0.00283 0.00941
F5 -0.00203 0.00029 -0.00016
F6 -0.00026 0.00026 -0.00028
F7 0.00234 0.00458 0.00592
F8 0.00025 -0.00042 -0.00032
F9 -0.00012 0.00032 0.00190
F10 0.00164 0.00017 0.00013
F11 0.00111 -0.00053 -0.00036
F12 0.00239 -0.00025 -0.00125
F13 -0.00049 -0.00036 -0.00047
F14 -0.00031 -0.00007 -0.00016
F15 0.00002 0.00006 -0.00032
F16 0.00008 -0.00213 0.00292
F17 -0.00233 0.00126 -0.00066
F18 -0.00197 0.00103 -0.00081
F19 -0.00035 -0.00003 0.00037
F20 0.00041 0.00000 -0.00026
F21 -0.00028 -0.00007 0.00017
F22 -0.00085 -0.00127 -0.00026
F23 0.00236 -0.00005 -0.00156
F24 0.00152 -0.00071 0.00009
F25 0.00116 0.00014 -0.00058
F26 -0.00010 0.00034 0.00165
F27 -0.00067 0.00032 -0.00018
F28 -0.00090 -0.00023 0.00019
F29 -0.00017 0.00085 -0.00006
F30 -0.00195 0.00033 -0.00014
F31 0.00047 -0.00326 0.00375
F32 0.00034 -0.00036 -0.00036
F33 -0.00019 0.00024 -0.00007
F34 0.00355 0.00093 -0.00374
F35 0.00038 -0.00118 -0.00057
F36 0.00054 -0.00095 -0.00073
K1 -0.00046 0.00739 -0.00008
Zn1 0.00167 0.00029 0.00538
Zn2 0.00051 0.00060 0.00015
Zn3 -0.00076 -0.00252 -0.00538
Zn4 -0.00053 0.00006 -0.00033
Zn5 -0.00091 -0.00123 0.00250
Zn6 -0.00019 -0.00101 0.00313
Zn7 0.00263 0.00218 -0.00232
Zn8 0.00242 0.00269 -0.00183
Zn9 0.00010 0.00026 -0.00004
Zn10 0.00187 0.00013 0.00541
Zn11 -0.00055 -0.00098 -0.00007
Zn12 -0.00126 -0.00303 -0.00601
Ag1 -0.00134 0.01072 -0.00060
Ag2 0.00012 0.00076 0.00053
Ag3 0.00031 -0.00024 -0.00021
Ag4 -0.03868 -0.00961 -0.00644
Ag5 0.00016 -0.00053 0.00001
Ag6 0.00020 0.00039 0.00010
Au1 0.01456 -0.00448 -0.00607
Au2 0.00324 -0.00217 -0.00173
Au3 0.00344 -0.00202 -0.00178
Tl1 0.00015 0.00020 0.00049
Tl2 -0.00094 -0.00001 0.00017

Ag4 moved by -0.01500 0.00001 -0.00003; energy -178600.030528
F1 -0.00103 -0.00092 -0.00065
F2 0.00004 -0.00010 -0.00014
F3 -0.00051 -0.00031 0.00005
F4 -0.00706 -0.00281 -0.00875
F5 0.00204 -0.00018 0.00004
F6 0.00033 -0.00132 0.00008
F7 -0.00403 -0.00454 -0.00592
F8 0.00053 -0.00037 0.00042
F9 0.00008 0.00025 -0.00097
F10 -0.00182 -0.00066 -0.00009
F11 -0.00125 0.00040 -0.00055
F12 -0.00184 -0.00006 0.00087
F13 0.00046 0.00115 0.00046
F14 -0.00012 0.00010 -0.00025
F15 -0.00011 -0.00016 0.00007
F16 -0.00016 0.00183 -0.00245
F17 0.00134 -0.00040 0.00044
F18 0.00200 -0.00095 0.00041
F19 0.00008 0.00020 -0.00008
F20 0.00032 -0.00012 0.00009
F21 -0.00010 0.00010 0.00025
F22 0.00087 0.00072 -0.00006
F23 -0.00207 0.00010 0.00060
F24 -0.00080 0.00032 -0.00002
F25 -0.00112 0.00027 0.00053
F26 0.00009 0.00011 -0.00128
F27 -0.00042 0.00041 0.00060
F28 0.00105 0.00049 0.00009
F29 0.00043 -0.00078 0.00027
F30 0.00220 0.00002 0.00013
F31 -0.00081 0.00330 -0.00398
F32 0.00031 -0.00037 -0.00032
F33 -0.00035 0.00001 -0.00089
F34 -0.00303 -0.00055 0.00360
F35 -0.00039 0.00102 0.00058
F36 -0.00029 0.00100 0.00044
K1 0.00006 -0.00757 0.00010
Zn1 -0.00221 0.00003 -0.00584
Zn2 -0.00009 0.00006 0.00003
Zn3 0.00121 0.00209 0.00593
Zn4 0.00033 0.00087 0.00078
Zn5 0.00003 0.00118 -0.00316
Zn6 0.00064 0.00141 -0.00275
Zn7 -0.00166 -0.00297 0.00240
Zn8 -0.00227 -0.00236 0.00350
Zn9 -0.00059 -0.00017 -0.00038
Zn10 -0.00194 -0.00041 -0.00627
Zn11 0.00058 0.00049 0.00104
Zn12 0.00084 0.00239 0.00507
Ag1 0.00120 -0.01042 -0.00037
Ag2 0.00065 0.00063 0.00034
Ag3 -0.00029 -0.00015 -0.00029
Ag4 0.03892 0.00940 0.00659
Ag5 -0.00013 -0.00031 0.00011
Ag6 -0.00008 0.00061 0.00019
Au1 -0.01431 0.00456 0.00601
Au2 -0.00273 0.00184 0.00165
Au3 -0.00330 0.00193 0.00173
Tl1 0.00048 -0.00011 -0.00005
Tl2 -0.00021 -0.00021 0.00003

Ag4 moved by -0.00599 0.01375 0.00005; energy -178600.030471
F1 -0.00043 0.00210 0.00095
F2 0.00024 0.00003 -0.00164
F3 -0.00054 -0.00050 -0.00009
F4 0.00003 -0.00036 -0.00100
F5 0.00116 0.00044 -0.00032
F6 0.00114 -0.00285 0.00018
F7 -0.00113 0.00054 -0.00084
F8 0.00046 -0.00021 0.00018
F9 0.00008 0.00072 0.00084
F10 -0.00002 0.00119 -0.00197
F11 -0.00090 -0.00080 0.00037
F12 -0.00078 0.00206 0.00083
F13 -0.00025 -0.00205 0.00011
F14 -0.00031 -0.00037 -0.00006
F15 -0.00005 -0.00007 0.00038
F16 0.00149 0.00470 -0.00507
F17 0.00075 0.00079 0.00069
F18 0.00114 0.00062 0.00046
F19 0.00012 -0.00167 0.00012
F20 0.00037 -0.00009 0.00044
F21 -0.00030 -0.00042 0.00018
F22 -0.00038 -0.00219 0.00069
F23 -0.00086 0.00218 0.00037
F24 -0.00057 -0.00113 0.00076
F25 -0.00214 0.00495 0.00506
F26 0.00009 0.00066 0.00041
F27 -0.00045 0.00052 0.00029
F28 -0.00026 -0.00081 -0.00013
F29 0.00125 -0.00241 0.00033
F30 0.00127 0.00036 -0.00030
F31 -0.00331 0.00913 -0.01014
F32 0.00032 -0.00057 -0.00046
F33 -0.00007 0.00015 -0.00239
F34 0.00077 0.00183 -0.00066
F35 -0.00103 -0.00010 -0.00042
F36 -0.00097 0.00022 -0.00067
K1 0.00666 0.00938 0.00006
Zn1 -0.00076 -0.00190 -0.00148
Zn2 0.00021 0.00188 0.00025
Zn3 -0.00161 -0.00534 0.00479
Zn4 0.00072 0.00489 0.00311
Zn5 -0.00131 0.00154 -0.00691
Zn6 -0.00083 0.00125 -0.00613
Zn7 0.00078 0.00032 -0.00063
Zn8 0.00022 0.00026 0.00009
Zn9 -0.00020 0.00149 0.00030
Zn10 -0.00037 -0.00205 -0.00102
Zn11 0.00067 0.00421 0.00384
Zn12 -0.00196 -0.00484 0.00437
Ag1 0.01041 0.01163 -0.00031
Ag2 0.00057 0.00055 0.00022
Ag3 -0.00013 -0.00022 -0.00051
Ag4 0.00698 -0.04788 0.00404
Ag5 -0.00016 -0.00030 0.00022
Ag6 -0.00010 0.00061 0.00029
Au1 -0.00220 0.00015 0.00114
Au2 -0.00684 0.00421 0.00351
Au3 -0.00683 0.00379 0.00298
Tl1 0.00051 0.00011 0.00061
Tl2 -0.00033 -0.00032 -0.00034

Ag4 moved by 0.00599 -0.01375 -0.00005; energy -178600.030477
F1 0.00020 -0.00258 -0.00049
F2 0.00009 -0.00002 0.00208
F3 -0.00047 -0.00018 0.00011
F4 0.00034 0.00011 0.00100
F5 -0.00113 -0.00030 0.00022
F6 -0.00107 0.00179 -0.00037
F7 0.00016 -0.00017 0.00138
F8 0.00031 -0.00058 -0.00007
F9 -0.00012 -0.00016 0.00013
F10 -0.00011 -0.00191 0.00181
F11 0.00073 0.00067 -0.00126
F12 0.00132 -0.00239 -0.00121
F13 0.00021 0.00282 -0.00014
F14 -0.00011 0.00041 -0.00034
F15 -0.00004 -0.00003 -0.00062
F16 -0.00129 -0.00561 0.00599
F17 -0.00176 0.00002 -0.00090
F18 -0.00108 -0.00050 -0.00087
F19 -0.00039 0.00182 0.00016
F20 0.00035 -0.00003 -0.00061
F21 -0.00008 0.00045 0.00023
F22 0.00042 0.00167 -0.00101
F23 0.00116 -0.00211 -0.00133
F24 0.00131 0.00074 -0.00070
F25 0.00204 -0.00420 -0.00461
F26 -0.00010 -0.00021 -0.00007
F27 -0.00065 0.00021 0.00012
F28 0.00042 0.00109 0.00042
F29 -0.00098 0.00249 -0.00014
F30 -0.00105 -0.00004 0.00028
F31 0.00254 -0.00841 0.00931
F32 0.00034 -0.00015 -0.00022
F33 -0.00047 0.00011 0.00140
F34 -0.00050 -0.00162 0.00085
F35 0.00104 -0.00009 0.00043
F36 0.00121 -0.00014 0.00039
K1 -0.00730 -0.00964 -0.00005
Zn1 0.00022 0.00223 0.00088
Zn2 0.00022 -0.00120 -0.00008
Zn3 0.00199 0.00480 -0.00426
Zn4 -0.00096 -0.00401 -0.00271
Zn5 0.00045 -0.00158 0.00637
Zn6 0.00125 -0.00088 0.00640
Zn7 0.00021 -0.00105 0.00067
Zn8 -0.00009 -0.00001 0.00162
Zn9 -0.00032 -0.00143 -0.00071
Zn10 0.00031 0.00177 0.00031
Zn11 -0.00062 -0.00465 -0.00282
Zn12 0.00161 0.00433 -0.00531
Ag1 -0.01006 -0.01115 -0.00064
Ag2 0.00021 0.00085 0.00066
Ag3 0.00015 -0.00017 0.00002
Ag4 -0.00651 0.04736 -0.00411
Ag5 0.00018 -0.00054 -0.00009
Ag6 0.00022 0.00038 0.00000
Au1 0.00244 -0.00006 -0.00122
Au2 0.00749 -0.00464 -0.00364
Au3 0.00681 -0.00378 -0.00299
Tl1 0.00012 -0.00002 -0.00018
Tl2 -0.00082 0.00010 0.00054

Ag4 moved by -0.00059 -0.00371 0.01452; energy -178600.030531
F1 0.00036 -0.00104 0.00148
F2 0.00007 -0.00073 -0.00231
F3 -0.00048 -0.00045 -0.00160
F4 0.00199 0.00105 0.00549
F5 0.00119 -0.00118 -0.00038
F6 0.00024 -0.00006 -0.00044
F7 -0.00025 0.00150 0.00508
F8 0.00024 -0.00058 -0.00203
F9 0.00035 0.00051 -0.00287
F10 0.00016 -0.00151 0.00166
F11 -0.00011 0.00146 -0.00198
F12 -0.00123 0.00012 -0.00399
F13 0.00008 0.00096 0.00126
F14 -0.00021 0.00024 -0.00172
F15 -0.00006 0.00044 -0.00238
F16 -0.00182 -0.00278 0.00662
F17 -0.00083 0.00074 -0.00077
F18 -0.00017 0.00036 -0.00080
F19 -0.00033 0.00078 0.00154
F20 0.00030 0.00027 -0.00234
F21 -0.00007 0.00029 -0.00127
F22 0.00040 0.00063 0.00086
F23 -0.00129 0.00006 -0.00411
F24 0.00031 0.00144 -0.00104
F25 -0.00121 0.00166 0.00503
F26 0.00040 0.00052 -0.00324
F27 -0.00085 0.00012 -0.00189
F28 0.00004 0.00036 0.00167
F29 0.00040 0.00046 -0.00016
F30 0.00116 -0.00104 -0.00028
F31 0.00052 -0.00466 0.00842
F32 0.00040 -0.00040 -0.00202
F33 -0.00029 -0.00053 -0.00323
F34 -0.00256 -0.00050 0.00580
F35 -0.00059 -0.00080 -0.00093
F36 -0.00056 -0.00073 -0.00121
K1 -0.00214 -0.00365 -0.00553
Zn1 0.00259 0.00151 0.00302
Zn2 0.00022 0.00027 0.00050
Zn3 -0.00430 0.00324 0.01114
Zn4 0.00057 0.00293 0.00269
Zn5 0.00128 -0.00352 0.00477
Zn6 0.00207 -0.00319 0.00537
Zn7 -0.00168 -0.00422 0.00374
Zn8 -0.00215 -0.00385 0.00488
Zn9 -0.00030 -0.00007 0.00016
Zn10 0.00265 0.00126 0.00284
Zn11 0.00085 0.00278 0.00318
Zn12 -0.00432 0.00395 0.00978
Ag1 -0.00265 -0.00437 -0.00917
Ag2 0.00019 0.00067 0.00297
Ag3 0.00012 -0.00051 0.00164
Ag4 -0.00218 0.01578 -0.03611
Ag5 0.00007 -0.00036 0.00183
Ag6 0.00010 0.00064 0.00191
Au1 0.00463 -0.00133 -0.00705
Au2 0.00484 -0.00289 -0.00528
Au3 0.00467 -0.00239 -0.00534
Tl1 0.00017 0.00046 0.00263
Tl2 -0.00093 -0.00014 0.00351

Ag4 moved by 0.00059 0.00371 -0.01452; energy -178600.030529
F1 -0.00092 0.00037 -0.00078
F2 0.00026 0.00076 0.00273
F3 -0.00053 -0.00023 0.00162
F4 -0.00144 -0.00124 -0.00547
F5 -0.00114 0.00129 0.00029
F6 -0.00017 -0.00101 0.00023
F7 -0.00086 -0.00118 -0.00455
F8 0.00053 -0.00021 0.00213
F9 -0.00038 0.00006 0.00381
F10 -0.00027 0.00087 -0.00170
F11 -0.00003 -0.00161 0.00108
F12 0.00174 -0.00043 0.00361
F13 -0.00010 -0.00017 -0.00126
F14 -0.00022 -0.00021 0.00130
F15 -0.00002 -0.00055 0.00213
F16 0.00189 0.00224 -0.00608
F17 -0.00017 0.00009 0.00058
F18 0.00021 -0.00026 0.00037
F19 0.00008 -0.00064 -0.00129
F20 0.00042 -0.00039 0.00217
F21 -0.00030 -0.00025 0.00169
F22 -0.00038 -0.00118 -0.00121
F23 0.00162 0.00001 0.00315
F24 0.00042 -0.00180 0.00111
F25 0.00113 -0.00094 -0.00491
F26 -0.00042 -0.00007 0.00361
F27 -0.00024 0.00061 0.00230
F28 0.00009 -0.00009 -0.00136
F29 -0.00014 -0.00039 0.00038
F30 -0.00095 0.00139 0.00024
F31 -0.00109 0.00499 -0.00876
F32 0.00026 -0.00032 0.00134
F33 -0.00025 0.00077 0.00225
F34 0.00337 0.00097 -0.00606
F35 0.00060 0.00062 0.00093
F36 0.00080 0.00079 0.00094
K1 0.00169 0.00356 0.00550
Zn1 -0.00309 -0.00116 -0.00362
Zn2 0.00021 0.00041 -0.00028
Zn3 0.00462 -0.00362 -0.01046
Zn4 -0.00079 -0.00202 -0.00223
Zn5 -0.00211 0.00342 -0.00541
Zn6 -0.00168 0.00363 -0.00502
Zn7 0.00262 0.00341 -0.00367
Zn8 0.00234 0.00419 -0.00321
Zn9 -0.00020 0.00014 -0.00061
Zn10 -0.00275 -0.00156 -0.00355
Zn11 -0.00081 -0.00323 -0.00221
Zn12 0.00402 -0.00466 -0.01084
Ag1 0.00260 0.00444 0.00831
Ag2 0.00058 0.00072 -0.00211
Ag3 -0.00010 0.00012 -0.00214
Ag4 0.00251 -0.01616 0.03628
Ag5 -0.00005 -0.00049 -0.00170
Ag6 0.00002 0.00036 -0.00162
Au1 -0.00437 0.00141 0.00698
Au2 -0.00429 0.00254 0.00517
Au3 -0.00457 0.00232 0.00532
Tl1 0.00046 -0.00038 -0.00219
Tl2 -0.00022 -0.00007 -0.00330

Ag5 moved by 0.01500 -0.00001 0.00003; energy -178600.030417
F1 -0.00022 -0.00023 0.00008
F2 0.00079 0.00023 0.00039
F3 -0.00025 -0.00810 0.00535
F4 0.00017 -0.00014 -0.00015
F5 0.00041 -0.00123 -0.00073
F6 0.00091 -0.00091 -0.00014
F7 -0.00045 0.00012 -0.00027
F8 -0.00073 -0.00011 0.00042
F9 -0.00060 -0.00037 0.00051
F10 -0.00027 -0.00015 0.00099
F11 -0.00050 0.00055 -0.00044
F12 -0.00011 0.00078 -0.00039
F13 -0.00024 0.00045 0.00111
F14 -0.00058 -0.00030 -0.00048
F15 -0.00133 -0.00118 -0.00029
F16 0.00007 -0.00001 -0.00019
F17 0.00073 0.00010 -0.00008
F18 0.00053 -0.00119 -0.00098
F19 -0.00002 0.00012 -0.00015
F20 0.00435 -0.00830 0.00635
F21 0.00076 0.00025 0.00061
F22 -0.00006 -0.00029 -0.00031
F23 -0.00223 0.00008 -0.00071
F24 -0.00166 0.00093 -0.00089
F25 0.00005 0.00032 0.00019
F26 0.00114 -0.00021 -0.00010
F27 0.01173 0.00579 0.00913
F28 0.00005 0.00004 -0.00039
F29 0.00256 -0.00011 -0.00093
F30 0.00240 0.00024 -0.00085
F31 -0.00017 -0.00012 -0.00023
F32 0.01561 0.00346 0.01194
F33 0.00049 0.00081 -0.00031
F34 0.00017 0.00021 0.00041
F35 -0.00154 0.00108 -0.00072
F36 -0.00208 0.00001 0.00003
K1 -0.00002 -0.00010 0.00014
Zn1 0.00005 0.00045 -0.00010
Zn2 -0.00042 -0.00102 0.00245
Zn3 -0.00041 -0.00067 -0.00021
Zn4 0.00167 0.00238 -0.00149
Zn5 -0.00123 -0.00160 0.00344
Zn6 0.00079 0.00072 0.00072
Zn7 0.00255 0.00174 -0.00214
Zn8 -0.00084 -0.00041 0.00027
Zn9 0.00176 0.00083 0.00706
Zn10 0.00170 0.00000 0.00685
Zn11 -0.00086 -0.00220 -0.00384
Zn12 -0.00069 -0.00191 -0.00468
Ag1 0.00011 -0.00007 -0.00047
Ag2 0.00978 -0.00327 -0.00294
Ag3 -0.00221 0.00845 -0.00234
Ag4 0.00038 -0.00016 0.00008
Ag5 -0.05382 0.00441 -0.02540
Ag6 -0.00137 0.00733 -0.00135
Au1 -0.00008 0.00014 0.00023
Au2 -0.00004 -0.00005 0.00015
Au3 -0.00016 0.00006 0.00026
Tl1 0.01320 -0.00497 -0.00342
Tl2 0.00032 -0.00271 -0.00103

Ag5 moved by -0.01500 0.00001 -0.00003; energy -178600.030415
F1 0.00001 -0.00022 0.00029
F2 -0.00064 -0.00032 0.00022
F3 -0.00087 0.00718 -0.00520
F4 0.00017 -0.00012 0.00016
F5 -0.00040 0.00137 0.00064
F6 -0.00086 -0.00015 -0.00006
F7 -0.00045 0.00025 0.00082
F8 0.00151 -0.00064 -0.00030
F9 0.00056 0.00092 0.00044
F10 0.00011 -0.00028 -0.00088
F11 0.00035 -0.00070 -0.00045
F12 0.00064 -0.00107 0.00000
F13 0.00021 0.00033 -0.00111
F14 0.00015 0.00034 0.00007
F15 0.00123 0.00104 0.00004
F16 -0.00020 -0.00010 0.00054
F17 -0.00170 0.00073 -0.00013
F18 -0.00048 0.00127 0.00056
F19 -0.00024 0.00003 0.00043
F20 -0.00360 0.00863 -0.00681
F21 -0.00095 -0.00014 -0.00036
F22 0.00009 -0.00024 -0.00002
F23 0.00253 -0.00004 -0.00025
F24 0.00236 -0.00134 0.00097
F25 -0.00006 0.00005 -0.00030
F26 -0.00112 0.00071 0.00054
F27 -0.01183 -0.00456 -0.00806
F28 0.00008 0.00023 0.00069
F29 -0.00230 0.00016 0.00114
F30 -0.00215 0.00012 0.00084
F31 -0.00016 -0.00006 0.00012
F32 -0.01628 -0.00473 -0.01361
F33 -0.00103 -0.00057 -0.00071
F34 0.00010 -0.00002 -0.00015
F35 0.00156 -0.00123 0.00072
F36 0.00232 0.00007 -0.00030
K1 -0.00045 -0.00005 -0.00013
Zn1 -0.00059 -0.00015 -0.00046
Zn2 0.00082 0.00169 -0.00233
Zn3 0.00082 0.00020 0.00079
Zn4 -0.00189 -0.00152 0.00194
Zn5 0.00039 0.00156 -0.00401
Zn6 -0.00035 -0.00031 -0.00036
Zn7 -0.00158 -0.00248 0.00219
Zn8 0.00097 0.00070 0.00139
Zn9 -0.00225 -0.00075 -0.00758
Zn10 -0.00177 -0.00028 -0.00750
Zn11 0.00086 0.00172 0.00482
Zn12 0.00037 0.00134 0.00373
Ag1 -0.00017 0.00017 -0.00049
Ag2 -0.00909 0.00480 0.00385
Ag3 0.00214 -0.00869 0.00179
Ag4 0.00009 0.00009 0.00000
Ag5 0.05419 -0.00544 0.02596
Ag6 0.00157 -0.00643 0.00169
Au1 0.00033 -0.00006 -0.00031
Au2 0.00058 -0.00030 -0.00024
Au3 0.00026 -0.00015 -0.00031
Tl1 -0.01243 0.00489 0.00384
Tl2 -0.00147 0.00249 0.00124

Ag5 moved by -0.00599 0.01375 0.00005; energy -178600.030318
F1 -0.00017 -0.00061 0.00040
F2 0.00013 0.00180 0.00082
F3 -0.00778 0.01974 -0.01455
F4 0.00016 -0.00028 0.00008
F5 -0.00082 0.00000 -0.00038
F6 -0.00131 -0.00159 0.00101
F7 -0.00044 0.00036 0.00046
F8 0.00021 -0.00295 0.00005
F9 -0.00039 -0.00133 0.00067
F10 0.00003 0.00024 0.00038
F11 0.00119 -0.00265 -0.00029
F12 0.00131 -0.00255 0.00023
F13 0.00012 0.00081 0.00017
F14 -0.00086 -0.00182 -0.00012
F15 0.00004 -0.00209 -0.00055
F16 -0.00020 -0.00003 0.00087
F17 -0.00177 -0.00041 0.00086
F18 -0.00083 -0.00001 -0.00060
F19 -0.00024 0.00008 0.00083
F20 -0.01087 0.01963 -0.01608
F21 0.00026 0.00179 -0.00008
F22 -0.00008 -0.00070 0.00000
F23 0.00109 0.00013 -0.00093
F24 0.00200 0.00058 0.00100
F25 0.00021 0.00003 -0.00131
F26 -0.00053 0.00217 0.00037
F27 -0.00115 -0.00078 -0.00047
F28 0.00008 0.00029 0.00034
F29 -0.00091 0.00248 0.00091
F30 -0.00084 0.00290 0.00081
F31 -0.00015 -0.00025 0.00000
F32 -0.00022 -0.00090 -0.00243
F33 -0.00021 0.00050 -0.00157
F34 0.00037 -0.00002 -0.00124
F35 0.00155 0.00061 0.00089
F36 0.00102 -0.00001 -0.00071
K1 -0.00035 -0.00012 -0.00034
Zn1 -0.00001 0.00191 -0.00050
Zn2 -0.00126 0.00187 -0.00848
Zn3 0.00052 0.00311 0.00241
Zn4 0.00022 0.00059 -0.00039
Zn5 -0.00122 0.00138 -0.00873
Zn6 0.00038 0.00210 0.00019
Zn7 0.00052 -0.00056 -0.00041
Zn8 0.00058 0.00367 0.00333
Zn9 -0.00065 -0.00220 -0.00068
Zn10 -0.00040 -0.00248 -0.00060
Zn11 -0.00097 -0.00332 0.00412
Zn12 -0.00130 -0.00405 0.00315
Ag1 -0.00019 0.00020 -0.00040
Ag2 -0.00643 0.00063 0.00267
Ag3 0.00877 0.00868 0.00086
Ag4 0.00007 0.00009 0.00010
Ag5 0.02602 -0.06154 0.02720
Ag6 0.00763 0.00784 0.00231
Au1 0.00023 0.00000 -0.00011
Au2 0.00068 -0.00040 -0.00060
Au3 0.00015 -0.00007 -0.00010
Tl1 -0.00827 0.00027 0.00249
Tl2 -0.00472 0.00725 0.00270

Ag5 moved by 0.00599 -0.01375 -0.00005; energy -178600.030330
F1 -0.00003 0.00016 -0.00002
F2 0.00020 -0.00182 -0.00034
F3 0.00733 -0.02215 0.01581
F4 0.00018 0.00002 -0.00007
F5 0.00085 0.00010 0.00027
F6 0.00140 0.00054 -0.00122
F7 -0.00048 0.00002 0.00010
F8 0.00055 0.00212 0.00006
F9 0.00036 0.00190 0.00028
F10 -0.00019 -0.00067 -0.00025
F11 -0.00134 0.00253 -0.00062
F12 -0.00078 0.00223 -0.00060
F13 -0.00015 -0.00003 -0.00020
F14 0.00044 0.00184 -0.00029
F15 -0.00011 0.00203 0.00030
F16 0.00007 -0.00007 -0.00051
F17 0.00075 0.00124 -0.00105
F18 0.00085 0.00013 0.00019
F19 -0.00002 0.00007 -0.00055
F20 0.01081 -0.01819 0.01469
F21 -0.00064 -0.00175 0.00047
F22 0.00011 0.00016 -0.00034
F23 -0.00076 -0.00006 -0.00002
F24 -0.00125 -0.00094 -0.00092
F25 -0.00022 0.00034 0.00122
F26 0.00042 -0.00144 0.00026
F27 0.00011 0.00155 0.00092
F28 0.00006 -0.00003 -0.00005
F29 0.00119 -0.00238 -0.00070
F30 0.00106 -0.00259 -0.00083
F31 -0.00017 0.00008 -0.00011
F32 0.00084 0.00014 0.00170
F33 -0.00027 -0.00046 0.00040
F34 -0.00009 0.00021 0.00147
F35 -0.00157 -0.00081 -0.00088
F36 -0.00081 0.00006 0.00042
K1 -0.00013 -0.00003 0.00035
Zn1 -0.00051 -0.00156 -0.00006
Zn2 0.00171 -0.00120 0.00880
Zn3 -0.00016 -0.00359 -0.00187
Zn4 -0.00045 0.00033 0.00080
Zn5 0.00034 -0.00143 0.00798
Zn6 0.00004 -0.00174 0.00017
Zn7 0.00044 -0.00025 0.00050
Zn8 -0.00040 -0.00335 -0.00163
Zn9 0.00015 0.00227 0.00034
Zn10 0.00032 0.00222 -0.00024
Zn11 0.00103 0.00293 -0.00312
Zn12 0.00092 0.00339 -0.00411
Ag1 0.00014 -0.00011 -0.00056
Ag2 0.00704 0.00072 -0.00176
Ag3 -0.00845 -0.00882 -0.00132
Ag4 0.00040 -0.00016 -0.00003
Ag5 -0.02585 0.06073 -0.02716
Ag6 -0.00775 -0.00697 -0.00208
Au1 0.00002 0.00008 0.00004
Au2 -0.00014 0.00006 0.00050
Au3 -0.00005 -0.00002 0.00006
Tl1 0.00908 -0.00013 -0.00207
Tl2 0.00356 -0.00746 -0.00250

Ag5 moved by -0.00059 -0.00371 0.01452; energy -178600.030490
F1 -0.00005 0.00015 -0.00107
F2 0.00133 -0.00001 0.00171
F3 0.00489 -0.01507 0.01279
F4 0.00037 -0.00021 -0.00139
F5 -0.00034 -0.00087 -0.00071
F6 0.00078 0.00099 -0.00126
F7 -0.00032 -0.00013 -0.00159
F8 -0.00008 0.00061 0.00119
F9 0.00028 0.00108 0.00167
F10 0.00028 -0.00011 -0.00240
F11 -0.00030 0.00094 -0.00041
F12 0.00016 0.00079 -0.00022
F13 0.00030 0.00041 -0.00255
F14 0.00022 0.00045 0.00123
F15 -0.00050 0.00036 0.00135
F16 0.00023 0.00013 -0.00186
F17 0.00005 0.00191 -0.00119
F18 -0.00034 -0.00086 -0.00082
F19 0.00011 0.00025 -0.00189
F20 0.00782 -0.01195 0.01223
F21 0.00002 0.00011 0.00195
F22 0.00007 0.00005 -0.00133
F23 0.00066 -0.00092 -0.00074
F24 -0.00059 0.00019 -0.00094
F25 0.00017 -0.00046 -0.00212
F26 0.00013 -0.00115 0.00175
F27 0.00314 0.00226 0.00572
F28 0.00023 -0.00022 -0.00173
F29 -0.00045 -0.00039 -0.00315
F30 -0.00055 -0.00040 -0.00325
F31 0.00003 -0.00018 -0.00145
F32 0.00529 0.00057 0.00625
F33 -0.00016 -0.00172 0.00076
F34 0.00031 -0.00060 -0.00200
F35 -0.00129 0.00035 -0.00023
F36 0.00039 -0.00091 0.00014
K1 -0.00022 -0.00026 0.00161
Zn1 -0.00027 -0.00022 0.00032
Zn2 0.00248 -0.00421 0.00758
Zn3 0.00077 0.00139 0.00189
Zn4 -0.00155 -0.00238 0.00245
Zn5 0.00120 -0.00443 0.00683
Zn6 0.00016 -0.00018 0.00063
Zn7 -0.00071 -0.00341 0.00267
Zn8 0.00076 0.00206 0.00234
Zn9 0.00316 0.00232 0.00416
Zn10 0.00360 0.00193 0.00346
Zn11 -0.00359 0.00306 0.00703
Zn12 -0.00420 0.00278 0.00613
Ag1 -0.00005 0.00019 0.00129
Ag2 0.00329 0.00069 -0.00558
Ag3 -0.00406 -0.00357 -0.00650
Ag4 0.00021 0.00009 0.00181
Ag5 -0.02376 0.03346 -0.03831
Ag6 -0.00381 -0.00211 -0.00629
Au1 -0.00051 0.00034 0.00143
Au2 -0.00045 0.00012 0.00182
Au3 -0.00062 0.00027 0.00146
Tl1 0.00398 0.00002 -0.00735
Tl2 0.00194 -0.00340 -0.00531

Ag5 moved by 0.00059 0.00371 -0.01452; energy -178600.030485
F1 -0.00016 -0.00060 0.00144
F2 -0.00118 -0.00005 -0.00115
F3 -0.00553 0.01329 -0.01237
F4 -0.00003 -0.00005 0.00138
F5 0.00037 0.00099 0.00059
F6 -0.00071 -0.00203 0.00106
F7 -0.00059 0.00050 0.00215
F8 0.00085 -0.00142 -0.00109
F9 -0.00032 -0.00052 -0.00075
F10 -0.00044 -0.00032 0.00251
F11 0.00015 -0.00107 -0.00048
F12 0.00038 -0.00110 -0.00017
F13 -0.00034 0.00037 0.00255
F14 -0.00064 -0.00041 -0.00162
F15 0.00041 -0.00045 -0.00158
F16 -0.00035 -0.00024 0.00222
F17 -0.00105 -0.00110 0.00099
F18 0.00038 0.00096 0.00042
F19 -0.00037 -0.00010 0.00216
F20 -0.00760 0.01278 -0.01277
F21 -0.00017 -0.00001 -0.00170
F22 -0.00004 -0.00058 0.00101
F23 -0.00034 0.00097 -0.00020
F24 0.00133 -0.00057 0.00101
F25 -0.00018 0.00083 0.00201
F26 -0.00018 0.00168 -0.00135
F27 -0.00404 -0.00141 -0.00529
F28 -0.00009 0.00049 0.00201
F29 0.00073 0.00048 0.00335
F30 0.00077 0.00071 0.00327
F31 -0.00036 0.00001 0.00134
F32 -0.00492 -0.00142 -0.00696
F33 -0.00035 0.00190 -0.00180
F34 -0.00003 0.00078 0.00225
F35 0.00128 -0.00053 0.00025
F36 -0.00017 0.00098 -0.00044
K1 -0.00026 0.00011 -0.00159
Zn1 -0.00027 0.00055 -0.00085
Zn2 -0.00201 0.00480 -0.00734
Zn3 -0.00038 -0.00187 -0.00130
Zn4 0.00131 0.00325 -0.00203
Zn5 -0.00210 0.00446 -0.00751
Zn6 0.00027 0.00055 -0.00030
Zn7 0.00171 0.00266 -0.00260
Zn8 -0.00060 -0.00176 -0.00069
Zn9 -0.00371 -0.00227 -0.00453
Zn10 -0.00361 -0.00216 -0.00427
Zn11 0.00368 -0.00357 -0.00608
Zn12 0.00378 -0.00332 -0.00705
Ag1 0.00000 -0.00010 -0.00225
Ag2 -0.00251 0.00068 0.00644
Ag3 0.00410 0.00316 0.00608
Ag4 0.00027 -0.00015 -0.00174
Ag5 0.02398 -0.03417 0.03844
Ag6 0.00391 0.00314 0.00653
Au1 0.00076 -0.00026 -0.00150
Au2 0.00099 -0.00046 -0.00192
Au3 0.00072 -0.00036 -0.00150
Tl1 -0.00338 0.00010 0.00778
Tl2 -0.00309 0.00319 0.00552

Ag6 moved by 0.01500 -0.00001 0.00003; energy -178600.030364
F1 -0.00003 -0.00012 0.00044
F2 0.00127 0.00051 0.00046
F3 0.01874 0.00721 0.01437
F4 0.00014 -0.00016 -0.00056
F5 0.00259 0.00034 -0.00095
F6 0.00269 -0.00026 -0.00100
F7 -0.00046 0.00015 0.00013
F8 0.01913 0.00711 0.01364
F9 0.00104 0.00082 0.00079
F10 0.00000 -0.00010 0.00033
F11 -0.00184 0.00127 -0.00125
F12 -0.00210 -0.00022 -0.00008
F13 -0.00011 0.00033 -0.00018
F14 0.00045 0.00023 0.00065
F15 0.00028 -0.00469 0.00289
F16 -0.00007 -0.00008 0.00001
F17 -0.00011 -0.00106 -0.00101
F18 0.00093 -0.00035 -0.00013
F19 -0.00011 0.00005 -0.00041
F20 -0.00099 0.00064 0.00048
F21 -0.00075 -0.00035 -0.00016
F22 -0.00024 -0.00025 0.00093
F23 -0.00017 0.00075 -0.00061
F24 0.00007 0.00050 -0.00010
F25 -0.00026 0.00025 0.00099
F26 -0.00051 -0.00019 -0.00016
F27 -0.00190 0.00098 0.00076
F28 0.00018 0.00016 -0.00017
F29 0.00099 -0.00033 0.00018
F30 0.00048 -0.00131 -0.00092
F31 -0.00006 -0.00004 -0.00037
F32 0.00072 -0.00467 0.00265
F33 0.00017 0.00022 0.00021
F34 0.00004 0.00003 -0.00003
F35 -0.00236 -0.00011 0.00003
F36 -0.00158 0.00132 -0.00093
K1 -0.00015 -0.00015 0.00004
Zn1 0.00185 0.00028 0.00741
Zn2 0.00238 0.00036 0.00786
Zn3 -0.00046 -0.00208 -0.00394
Zn4 -0.00083 -0.00155 -0.00429
Zn5 0.00014 0.00047 -0.00015
Zn6 -0.00065 -0.00122 0.00268
Zn7 -0.00050 -0.00085 -0.00042
Zn8 0.00216 0.00233 -0.00110
Zn9 -0.00107 -0.00130 0.00222
Zn10 0.00053 0.00040 -0.00019
Zn11 0.00200 0.00181 -0.00132
Zn12 -0.00116 -0.00072 -0.00093
Ag1 0.00027 0.00002 -0.00038
Ag2 0.00074 -0.00081 -0.00007
Ag3 -0.00181 0.00715 -0.00206
Ag4 0.00038 -0.00015 0.00005
Ag5 -0.00149 0.00740 -0.00203
Ag6 -0.06095 -0.01012 -0.02882
Au1 -0.00008 0.00015 0.00024
Au2 0.00006 -0.00005 0.00024
Au3 -0.00025 0.00005 0.00016
Tl1 0.01169 -0.00491 -0.00288
Tl2 0.01095 -0.00511 -0.00323

Ag6 moved by -0.01500 0.00001 -0.00003; energy -178600.030362
F1 -0.00018 -0.00033 -0.00007
F2 -0.00093 -0.00047 0.00000
F3 -0.01837 -0.00716 -0.01327
F4 0.00020 -0.00010 0.00056
F5 -0.00258 -0.00023 0.00084
F6 -0.00261 -0.00078 0.00080
F7 -0.00045 0.00023 0.00043
F8 -0.01979 -0.00867 -0.01465
F9 -0.00109 -0.00028 0.00012
F10 -0.00016 -0.00034 -0.00020
F11 0.00170 -0.00138 0.00034
F12 0.00264 -0.00008 -0.00030
F13 0.00008 0.00044 0.00017
F14 -0.00107 -0.00029 -0.00086
F15 -0.00041 0.00436 -0.00305
F16 -0.00005 -0.00002 0.00035
F17 -0.00089 0.00190 0.00081
F18 -0.00091 0.00045 -0.00028
F19 -0.00014 0.00010 0.00069
F20 0.00172 -0.00073 -0.00065
F21 0.00037 0.00038 0.00058
F22 0.00027 -0.00029 -0.00127
F23 0.00048 -0.00071 -0.00033
F24 0.00065 -0.00087 0.00016
F25 0.00024 0.00011 -0.00108
F26 0.00049 0.00064 0.00052
F27 0.00080 -0.00029 -0.00035
F28 -0.00004 0.00011 0.00046
F29 -0.00071 0.00041 0.00003
F30 -0.00024 0.00163 0.00089
F31 -0.00026 -0.00013 0.00026
F32 -0.00004 0.00416 -0.00341
F33 -0.00054 0.00012 -0.00137
F34 0.00023 0.00016 0.00028
F35 0.00236 -0.00008 -0.00003
F36 0.00181 -0.00128 0.00065
K1 -0.00033 0.00000 -0.00002
Zn1 -0.00239 0.00004 -0.00805
Zn2 -0.00195 0.00031 -0.00758
Zn3 0.00082 0.00158 0.00448
Zn4 0.00064 0.00247 0.00473
Zn5 -0.00101 -0.00054 -0.00049
Zn6 0.00106 0.00160 -0.00238
Zn7 0.00148 0.00009 0.00050
Zn8 -0.00201 -0.00205 0.00279
Zn9 0.00059 0.00139 -0.00259
Zn10 -0.00059 -0.00065 -0.00057
Zn11 -0.00196 -0.00223 0.00231
Zn12 0.00078 0.00011 -0.00004
Ag1 -0.00032 0.00007 -0.00058
Ag2 0.00003 0.00221 0.00094
Ag3 0.00190 -0.00763 0.00160
Ag4 0.00010 0.00008 0.00001
Ag5 0.00145 -0.00812 0.00212
Ag6 0.06113 0.01116 0.02913
Au1 0.00033 -0.00006 -0.00031
Au2 0.00048 -0.00030 -0.00034
Au3 0.00036 -0.00014 -0.00020
Tl1 -0.01115 0.00514 0.00332
Tl2 -0.01200 0.00474 0.00342

Ag6 moved by -0.00599 0.01375 0.00005; energy -178600.030520
F1 0.00009 -0.00029 -0.00121
F2 0.00012 0.00086 -0.00097
F3 0.00052 -0.00081 -0.00110
F4 0.00019 0.00002 0.00008
F5 -0.00080 0.00255 0.00062
F6 -0.00082 0.00197 0.00062
F7 -0.00045 0.00002 0.00025
F8 0.00154 -0.00092 -0.00097
F9 0.00011 0.00089 -0.00122
F10 0.00008 -0.00036 -0.00138
F11 0.00125 0.00073 0.00050
F12 0.00104 -0.00019 -0.00089
F13 -0.00007 0.00002 0.00011
F14 -0.00008 0.00201 0.00041
F15 -0.00354 0.01116 -0.00703
F16 -0.00005 -0.00022 0.00012
F17 -0.00134 0.00022 -0.00055
F18 -0.00114 -0.00081 0.00073
F19 -0.00012 0.00024 0.00025
F20 -0.00003 -0.00328 0.00000
F21 -0.00065 -0.00207 0.00043
F22 0.00012 0.00016 0.00006
F23 0.00144 -0.00256 -0.00001
F24 0.00155 -0.00265 0.00055
F25 0.00010 0.00063 0.00019
F26 -0.00051 -0.00181 0.00033
F27 -0.00085 -0.00272 0.00022
F28 -0.00002 0.00021 0.00075
F29 -0.00097 -0.00078 0.00103
F30 -0.00072 0.00002 -0.00043
F31 -0.00022 -0.00006 0.00055
F32 -0.00353 0.01113 -0.00787
F33 -0.00008 0.00207 0.00015
F34 0.00005 -0.00029 0.00023
F35 0.00080 -0.00010 -0.00060
F36 0.00139 0.00089 0.00081
K1 -0.00035 0.00002 0.00013
Zn1 -0.00048 -0.00212 0.00008
Zn2 -0.00006 -0.00192 0.00026
Zn3 -0.00094 -0.00388 0.00384
Zn4 -0.00131 -0.00337 0.00392
Zn5 -0.00015 0.00193 -0.00045
Zn6 -0.00093 0.00127 -0.00787
Zn7 0.00094 0.00325 0.00255
Zn8 0.00031 0.00031 0.00018
Zn9 -0.00131 0.00091 -0.00818
Zn10 0.00018 0.00177 -0.00050
Zn11 0.00022 -0.00012 -0.00018
Zn12 0.00034 0.00324 0.00206
Ag1 -0.00016 0.00000 -0.00075
Ag2 -0.00279 0.00610 0.00194
Ag3 0.00666 0.00690 0.00113
Ag4 0.00008 0.00008 0.00018
Ag5 0.00701 0.00670 0.00126
Ag6 0.01454 -0.03805 0.01223
Au1 0.00020 0.00002 -0.00003
Au2 0.00035 -0.00019 -0.00004
Au3 0.00041 -0.00022 -0.00048
Tl1 -0.00806 0.00074 0.00193
Tl2 -0.00907 0.00076 0.00198

Ag6 moved by 0.00599 -0.01375 -0.00005; energy -178600.030507
F1 -0.00030 -0.00017 0.00160
F2 0.00014 -0.00063 0.00156
F3 -0.00147 0.00017 0.00116
F4 0.00014 -0.00028 -0.00009
F5 0.00084 -0.00240 -0.00074
F6 0.00088 -0.00306 -0.00081
F7 -0.00046 0.00036 0.00030
F8 -0.00083 0.00009 0.00104
F9 -0.00008 -0.00053 0.00201
F10 -0.00024 -0.00007 0.00148
F11 -0.00142 -0.00089 -0.00140
F12 -0.00054 -0.00013 0.00050
F13 0.00004 0.00076 -0.00012
F14 -0.00035 -0.00199 -0.00079
F15 0.00383 -0.01236 0.00748
F16 -0.00007 0.00012 0.00024
F17 0.00036 0.00059 0.00034
F18 0.00119 0.00091 -0.00116
F19 -0.00014 -0.00009 0.00003
F20 0.00075 0.00311 -0.00016
F21 0.00027 0.00212 -0.00001
F22 -0.00010 -0.00069 -0.00038
F23 -0.00113 0.00263 -0.00096
F24 -0.00083 0.00226 -0.00046
F25 -0.00011 -0.00026 -0.00030
F26 0.00049 0.00224 0.00003
F27 -0.00024 0.00350 0.00018
F28 0.00016 0.00006 -0.00046
F29 0.00122 0.00085 -0.00080
F30 0.00094 0.00034 0.00041
F31 -0.00010 -0.00011 -0.00067
F32 0.00383 -0.01082 0.00653
F33 -0.00046 -0.00180 -0.00116
F34 0.00022 0.00048 0.00001
F35 -0.00077 -0.00006 0.00061
F36 -0.00113 -0.00079 -0.00109
K1 -0.00013 -0.00017 -0.00011
Zn1 -0.00003 0.00243 -0.00053
Zn2 0.00047 0.00260 -0.00017
Zn3 0.00134 0.00347 -0.00328
Zn4 0.00107 0.00420 -0.00350
Zn5 -0.00069 -0.00195 -0.00020
Zn6 0.00138 -0.00086 0.00836
Zn7 0.00001 -0.00403 -0.00252
Zn8 -0.00015 0.00002 0.00148
Zn9 0.00079 -0.00085 0.00764
Zn10 -0.00026 -0.00207 -0.00025
Zn11 -0.00019 -0.00036 0.00119
Zn12 -0.00068 -0.00382 -0.00299
Ag1 0.00011 0.00009 -0.00021
Ag2 0.00357 -0.00470 -0.00107
Ag3 -0.00685 -0.00740 -0.00169
Ag4 0.00039 -0.00015 -0.00011
Ag5 -0.00677 -0.00742 -0.00107
Ag6 -0.01447 0.03910 -0.01199
Au1 0.00004 0.00006 -0.00004
Au2 0.00020 -0.00015 -0.00006
Au3 -0.00031 0.00013 0.00044
Tl1 0.00851 -0.00071 -0.00148
Tl2 0.00811 -0.00092 -0.00181

Ag6 moved by -0.00059 -0.00371 0.01452; energy -178600.030580
F1 0.00000 -0.00074 -0.00170
F2 0.00042 -0.00176 0.00193
F3 0.00622 0.00209 0.00785
F4 0.00024 -0.00034 -0.00184
F5 -0.00062 -0.00015 -0.00331
F6 -0.00063 -0.00075 -0.00323
F7 -0.00022 0.00005 -0.00113
F8 0.00706 0.00207 0.00786
F9 0.00033 -0.00160 0.00184
F10 -0.00008 -0.00098 -0.00181
F11 -0.00109 0.00054 -0.00061
F12 0.00050 -0.00104 0.00008
F13 -0.00005 0.00055 -0.00121
F14 0.00076 0.00018 0.00064
F15 0.00187 -0.00702 0.00724
F16 0.00022 -0.00015 -0.00122
F17 -0.00080 -0.00058 -0.00076
F18 0.00050 0.00151 -0.00128
F19 0.00004 -0.00015 -0.00174
F20 0.00016 0.00141 0.00114
F21 0.00004 0.00047 0.00154
F22 0.00052 0.00006 -0.00279
F23 0.00002 0.00084 -0.00090
F24 0.00030 0.00058 -0.00053
F25 0.00052 0.00028 -0.00276
F26 0.00027 0.00074 0.00157
F27 -0.00070 0.00184 0.00148
F28 0.00028 0.00019 -0.00192
F29 0.00064 0.00139 -0.00098
F30 -0.00016 -0.00083 -0.00069
F31 -0.00005 0.00010 -0.00210
F32 0.00200 -0.00621 0.00689
F33 0.00117 0.00054 0.00009
F34 0.00023 0.00030 -0.00118
F35 0.00034 -0.00105 0.00016
F36 -0.00094 0.00061 -0.00029
K1 -0.00028 0.00003 0.00146
Zn1 0.00352 0.00205 0.00432
Zn2 0.00395 0.00219 0.00452
Zn3 -0.00371 0.00299 0.00671
Zn4 -0.00407 0.00396 0.00691
Zn5 -0.00053 -0.00041 0.00028
Zn6 0.00231 -0.00416 0.00671
Zn7 0.00124 0.00134 0.00147
Zn8 -0.00149 -0.00300 0.00346
Zn9 0.00171 -0.00400 0.00625
Zn10 -0.00008 -0.00044 0.00014
Zn11 -0.00141 -0.00307 0.00311
Zn12 0.00050 0.00150 0.00100
Ag1 -0.00003 -0.00022 0.00141
Ag2 0.00215 -0.00161 -0.00324
Ag3 -0.00295 -0.00125 -0.00628
Ag4 0.00021 0.00008 0.00179
Ag5 -0.00308 -0.00178 -0.00596
Ag6 -0.02287 0.01319 -0.03079
Au1 -0.00050 0.00034 0.00142
Au2 -0.00036 0.00022 0.00145
Au3 -0.00072 0.00015 0.00183
Tl1 0.00414 -0.00052 -0.00703
Tl2 0.00305 -0.00057 -0.00727

Ag6 moved by 0.00059 0.00371 -0.01452; energy -178600.030580
F1 -0.00020 0.00030 0.00207
F2 -0.00013 0.00186 -0.00145
F3 -0.00689 -0.00255 -0.00777
F4 0.00010 0.00008 0.00184
F5 0.00066 0.00030 0.00317
F6 0.00069 -0.00032 0.00307
F7 -0.00069 0.00033 0.00169
F8 -0.00664 -0.00308 -0.00781
F9 -0.00034 0.00209 -0.00095
F10 -0.00008 0.00054 0.00194
F11 0.00093 -0.00068 -0.00028
F12 0.00001 0.00074 -0.00048
F13 0.00001 0.00023 0.00119
F14 -0.00137 -0.00021 -0.00092
F15 -0.00176 0.00634 -0.00729
F16 -0.00034 0.00005 0.00157
F17 -0.00019 0.00140 0.00054
F18 -0.00046 -0.00139 0.00086
F19 -0.00030 0.00030 0.00202
F20 0.00056 -0.00155 -0.00132
F21 -0.00043 -0.00044 -0.00115
F22 -0.00049 -0.00059 0.00245
F23 0.00028 -0.00078 -0.00004
F24 0.00043 -0.00097 0.00060
F25 -0.00054 0.00009 0.00267
F26 -0.00028 -0.00028 -0.00119
F27 -0.00039 -0.00109 -0.00106
F28 -0.00013 0.00008 0.00221
F29 -0.00038 -0.00134 0.00119
F30 0.00039 0.00117 0.00068
F31 -0.00028 -0.00027 0.00198
F32 -0.00153 0.00605 -0.00777
F33 -0.00156 -0.00022 -0.00119
F34 0.00005 -0.00010 0.00143
F35 -0.00031 0.00087 -0.00013
F36 0.00118 -0.00053 0.00000
K1 -0.00019 -0.00017 -0.00144
Zn1 -0.00411 -0.00177 -0.00481
Zn2 -0.00347 -0.00148 -0.00439
Zn3 0.00416 -0.00354 -0.00620
Zn4 0.00379 -0.00299 -0.00643
Zn5 -0.00033 0.00038 -0.00089
Zn6 -0.00183 0.00447 -0.00631
Zn7 -0.00027 -0.00211 -0.00138
Zn8 0.00162 0.00328 -0.00178
Zn9 -0.00225 0.00415 -0.00671
Zn10 0.00001 0.00015 -0.00092
Zn11 0.00147 0.00266 -0.00211
Zn12 -0.00086 -0.00211 -0.00199
Ag1 -0.00003 0.00031 -0.00238
Ag2 -0.00137 0.00301 0.00410
Ag3 0.00296 0.00091 0.00572
Ag4 0.00027 -0.00015 -0.00172
Ag5 0.00312 0.00090 0.00615
Ag6 0.02302 -0.01217 0.03105
Au1 0.00075 -0.00025 -0.00149
Au2 0.00090 -0.00056 -0.00154
Au3 0.00083 -0.00024 -0.00188
Tl1 -0.00349 0.00057 0.00749
Tl2 -0.00422 0.00039 0.00746

Au1 moved by 0.01500 -0.00001 0.00003; energy -178600.029044
F1 0.00386 -0.00346 0.00186
F2 -0.00001 0.00010 0.00103
F3 -0.00041 -0.00018 0.00073
F4 0.10161 -0.03669 -0.06454
F5 0.00332 0.00017 0.00040
F6 -0.00003 -0.00053 -0.00006
F7 0.10985 -0.04137 -0.06692
F8 0.00058 -0.00044 0.00147
F9 -0.00001 0.00009 0.00009
F10 -0.00213 0.00020 0.00052
F11 -0.00060 0.00042 -0.00045
F12 -0.00292 -0.00184 0.00171
F13 0.00045 0.00179 -0.00017
F14 -0.00013 0.00020 0.00032
F15 -0.00014 -0.00037 0.00063
F16 0.00132 -0.00181 -0.00233
F17 0.00177 -0.00219 0.00005
F18 0.00262 -0.00293 -0.00018
F19 0.00027 0.00153 -0.00037
F20 0.00031 -0.00024 0.00064
F21 -0.00013 0.00021 0.00084
F22 0.00066 0.00104 -0.00076
F23 -0.00318 -0.00170 0.00156
F24 -0.00019 0.00041 -0.00005
F25 -0.00217 0.00026 0.00064
F26 -0.00002 -0.00004 -0.00010
F27 -0.00038 0.00039 0.00170
F28 0.00107 0.00196 -0.00016
F29 0.00009 0.00004 0.00021
F30 0.00353 0.00041 0.00035
F31 0.00107 -0.00178 -0.00293
F32 0.00035 -0.00022 0.00042
F33 -0.00043 0.00019 0.00037
F34 0.00398 -0.00299 0.00187
F35 -0.00040 0.00334 0.00245
F36 -0.00034 0.00318 0.00237
K1 0.00227 -0.00542 0.00187
Zn1 -0.00415 0.00164 -0.01585
Zn2 -0.00117 -0.00123 -0.00058
Zn3 0.00244 0.00240 0.00191
Zn4 0.00102 -0.00112 -0.00040
Zn5 0.00051 0.00177 -0.00119
Zn6 0.00122 0.00230 -0.00066
Zn7 -0.00131 -0.00220 0.00195
Zn8 -0.00179 -0.00136 0.00290
Zn9 -0.00153 -0.00145 -0.00120
Zn10 -0.00417 0.00094 -0.01688
Zn11 0.00109 -0.00159 -0.00028
Zn12 0.00209 0.00215 0.00103
Ag1 0.00334 -0.00587 0.00277
Ag2 0.00073 0.00068 -0.00045
Ag3 -0.00032 0.00011 -0.00099
Ag4 0.01465 0.00370 0.00621
Ag5 -0.00019 -0.00039 -0.00059
Ag6 -0.00014 0.00050 -0.00051
Au1 -0.23746 0.07847 0.13465
Au2 -0.00050 0.00324 0.00263
Au3 -0.00026 0.00614 0.00299
Tl1 0.00069 -0.00044 -0.00157
Tl2 -0.00012 -0.00012 -0.00097

Au1 moved by -0.01500 0.00001 -0.00003; energy -178600.029042
F1 -0.00387 0.00286 -0.00116
F2 0.00034 -0.00008 -0.00061
F3 -0.00060 -0.00050 -0.00071
F4 -0.10663 0.03951 0.07026
F5 -0.00331 -0.00008 -0.00055
F6 0.00010 -0.00052 -0.00015
F7 -0.10502 0.03859 0.06169
F8 0.00020 -0.00035 -0.00136
F9 -0.00004 0.00048 0.00085
F10 0.00197 -0.00063 -0.00041
F11 0.00045 -0.00055 -0.00046
F12 0.00346 0.00154 -0.00209
F13 -0.00048 -0.00101 0.00017
F14 -0.00029 -0.00017 -0.00074
F15 0.00004 0.00026 -0.00087
F16 -0.00152 0.00174 0.00275
F17 -0.00276 0.00304 -0.00024
F18 -0.00259 0.00301 -0.00025
F19 -0.00051 -0.00139 0.00063
F20 0.00041 0.00011 -0.00081
F21 -0.00025 -0.00017 -0.00043
F22 -0.00064 -0.00157 0.00042
F23 0.00349 0.00175 -0.00252
F24 0.00092 -0.00079 0.00013
F25 0.00216 0.00011 -0.00072
F26 0.00001 0.00049 0.00045
F27 -0.00072 0.00034 -0.00128
F28 -0.00095 -0.00168 0.00047
F29 0.00018 0.00003 0.00000
F30 -0.00328 -0.00004 -0.00033
F31 -0.00132 0.00158 0.00276
F32 0.00031 -0.00050 -0.00110
F33 -0.00011 0.00006 -0.00136
F34 -0.00392 0.00333 -0.00196
F35 0.00039 -0.00351 -0.00244
F36 0.00059 -0.00312 -0.00265
K1 -0.00272 0.00521 -0.00185
Zn1 0.00358 -0.00132 0.01537
Zn2 0.00160 0.00187 0.00078
Zn3 -0.00202 -0.00287 -0.00133
Zn4 -0.00124 0.00201 0.00083
Zn5 -0.00137 -0.00183 0.00054
Zn6 -0.00079 -0.00191 0.00103
Zn7 0.00227 0.00141 -0.00188
Zn8 0.00195 0.00168 -0.00123
Zn9 0.00103 0.00155 0.00076
Zn10 0.00414 -0.00121 0.01604
Zn11 -0.00106 0.00115 0.00127
Zn12 -0.00248 -0.00275 -0.00201
Ag1 -0.00341 0.00601 -0.00375
Ag2 0.00005 0.00071 0.00132
Ag3 0.00034 -0.00050 0.00049
Ag4 -0.01418 -0.00376 -0.00614
Ag5 0.00022 -0.00045 0.00071
Ag6 0.00026 0.00050 0.00080
Au1 0.23734 -0.07837 -0.13464
Au2 0.00104 -0.00382 -0.00277
Au3 0.00036 -0.00591 -0.00298
Tl1 -0.00006 0.00053 0.00201
Tl2 -0.00103 -0.00010 0.00117

Au1 moved by -0.00599 0.01375 0.00005; energy -178600.029590
F1 -0.00349 0.00155 -0.00068
F2 0.00022 -0.00014 -0.00053
F3 -0.00058 -0.00054 -0.00067
F4 -0.07848 0.04147 0.05469
F5 -0.00263 0.00028 0.00008
F6 -0.00009 -0.00095 -0.00013
F7 -0.07664 0.04349 0.04797
F8 0.00027 -0.00030 -0.00105
F9 0.00004 0.00062 0.00085
F10 0.00131 -0.00042 -0.00039
F11 0.00041 -0.00052 -0.00043
F12 0.00284 0.00147 -0.00199
F13 -0.00026 -0.00087 0.00021
F14 -0.00027 -0.00025 -0.00051
F15 -0.00003 0.00019 -0.00057
F16 0.00183 0.00098 0.00003
F17 -0.00209 0.00268 -0.00060
F18 -0.00180 0.00260 -0.00078
F19 -0.00238 0.00072 0.00246
F20 0.00036 0.00007 -0.00054
F21 -0.00024 -0.00023 -0.00019
F22 -0.00034 -0.00133 0.00030
F23 0.00277 0.00164 -0.00240
F24 0.00086 -0.00076 0.00015
F25 0.00157 0.00024 -0.00064
F26 0.00010 0.00064 0.00043
F27 -0.00066 0.00041 -0.00094
F28 -0.00354 0.00088 0.00303
F29 -0.00001 -0.00043 0.00002
F30 -0.00259 0.00036 0.00035
F31 0.00225 0.00096 -0.00029
F32 0.00032 -0.00054 -0.00103
F33 -0.00023 0.00001 -0.00127
F34 -0.00356 0.00168 -0.00158
F35 0.00047 -0.00259 -0.00166
F36 0.00059 -0.00228 -0.00184
K1 -0.00330 0.00519 -0.00149
Zn1 0.00227 -0.00216 0.01205
Zn2 0.00109 0.00227 0.00108
Zn3 -0.00119 -0.00276 -0.00088
Zn4 -0.00084 0.00201 0.00069
Zn5 -0.00063 -0.00123 -0.00017
Zn6 0.00011 -0.00122 0.00037
Zn7 0.00147 0.00119 -0.00172
Zn8 0.00094 0.00151 -0.00106
Zn9 0.00052 0.00192 0.00106
Zn10 0.00271 -0.00223 0.01253
Zn11 -0.00066 0.00118 0.00113
Zn12 -0.00156 -0.00262 -0.00152
Ag1 -0.00320 0.00543 -0.00326
Ag2 0.00014 0.00070 0.00113
Ag3 0.00024 -0.00047 0.00020
Ag4 -0.00969 -0.00322 -0.00436
Ag5 0.00018 -0.00043 0.00062
Ag6 0.00024 0.00052 0.00070
Au1 0.16731 -0.10586 -0.10513
Au2 0.00254 0.00238 -0.00195
Au3 0.00594 0.00680 -0.00243
Tl1 0.00000 0.00046 0.00163
Tl2 -0.00092 -0.00012 0.00091

Au1 moved by 0.00599 -0.01375 -0.00005; energy -178600.029590
F1 0.00341 -0.00202 0.00124
F2 0.00011 0.00015 0.00095
F3 -0.00043 -0.00014 0.00069
F4 0.07475 -0.04120 -0.05101
F5 0.00268 -0.00015 -0.00016
F6 0.00016 -0.00011 -0.00006
F7 0.07987 -0.04363 -0.05096
F8 0.00051 -0.00049 0.00116
F9 -0.00008 -0.00006 0.00009
F10 -0.00145 -0.00003 0.00051
F11 -0.00056 0.00039 -0.00047
F12 -0.00232 -0.00180 0.00161
F13 0.00023 0.00165 -0.00022
F14 -0.00015 0.00028 0.00010
F15 -0.00006 -0.00030 0.00033
F16 -0.00192 -0.00111 0.00030
F17 0.00111 -0.00185 0.00035
F18 0.00182 -0.00250 0.00041
F19 0.00214 -0.00059 -0.00218
F20 0.00037 -0.00019 0.00037
F21 -0.00014 0.00027 0.00060
F22 0.00036 0.00081 -0.00064
F23 -0.00245 -0.00157 0.00143
F24 -0.00013 0.00038 -0.00008
F25 -0.00161 0.00015 0.00054
F26 -0.00011 -0.00018 -0.00007
F27 -0.00044 0.00033 0.00135
F28 0.00366 -0.00058 -0.00272
F29 0.00028 0.00050 0.00018
F30 0.00280 -0.00003 -0.00041
F31 -0.00261 -0.00110 0.00021
F32 0.00034 -0.00018 0.00036
F33 -0.00032 0.00025 0.00029
F34 0.00368 -0.00150 0.00161
F35 -0.00046 0.00238 0.00166
F36 -0.00035 0.00237 0.00157
K1 0.00288 -0.00539 0.00149
Zn1 -0.00284 0.00252 -0.01267
Zn2 -0.00065 -0.00158 -0.00090
Zn3 0.00159 0.00230 0.00144
Zn4 0.00061 -0.00110 -0.00027
Zn5 -0.00025 0.00119 -0.00045
Zn6 0.00033 0.00160 -0.00003
Zn7 -0.00048 -0.00198 0.00181
Zn8 -0.00081 -0.00119 0.00272
Zn9 -0.00103 -0.00186 -0.00147
Zn10 -0.00274 0.00193 -0.01323
Zn11 0.00071 -0.00164 -0.00012
Zn12 0.00119 0.00201 0.00056
Ag1 0.00315 -0.00533 0.00230
Ag2 0.00063 0.00070 -0.00025
Ag3 -0.00022 0.00008 -0.00070
Ag4 0.01016 0.00315 0.00443
Ag5 -0.00016 -0.00041 -0.00049
Ag6 -0.00012 0.00048 -0.00041
Au1 -0.16731 0.10582 0.10497
Au2 -0.00231 -0.00312 0.00191
Au3 -0.00541 -0.00634 0.00233
Tl1 0.00064 -0.00037 -0.00119
Tl2 -0.00023 -0.00010 -0.00071

Au1 moved by -0.00059 -0.00371 0.01452; energy -178600.029783
F1 0.00274 -0.00148 0.00172
F2 -0.00005 -0.00043 -0.00116
F3 -0.00055 -0.00065 -0.00147
F4 -0.05892 0.02119 0.06201
F5 -0.00133 -0.00095 0.00001
F6 0.00000 -0.00042 -0.00005
F7 -0.05774 0.02051 0.06044
F8 0.00042 -0.00048 -0.00223
F9 -0.00019 0.00048 -0.00161
F10 0.00121 -0.00150 0.00051
F11 -0.00030 0.00032 -0.00103
F12 0.00121 0.00045 -0.00183
F13 0.00022 0.00056 0.00083
F14 -0.00022 0.00038 -0.00142
F15 0.00016 0.00033 -0.00178
F16 -0.00152 0.00153 0.00265
F17 -0.00091 0.00224 -0.00006
F18 -0.00062 0.00213 0.00004
F19 -0.00065 -0.00065 0.00133
F20 0.00048 0.00018 -0.00166
F21 -0.00010 0.00040 -0.00105
F22 0.00005 -0.00016 0.00102
F23 0.00126 0.00063 -0.00202
F24 0.00001 0.00031 -0.00036
F25 0.00123 -0.00098 0.00047
F26 -0.00020 0.00050 -0.00178
F27 -0.00048 0.00023 -0.00215
F28 -0.00084 -0.00093 0.00119
F29 0.00004 0.00012 0.00018
F30 -0.00149 -0.00086 0.00021
F31 -0.00128 0.00135 0.00257
F32 0.00037 -0.00059 -0.00182
F33 -0.00050 -0.00029 -0.00189
F34 0.00257 -0.00014 0.00245
F35 0.00058 -0.00196 -0.00160
F36 0.00071 -0.00166 -0.00181
K1 -0.00021 0.00049 -0.00330
Zn1 -0.00240 0.00145 0.01505
Zn2 0.00069 0.00276 0.00088
Zn3 0.00185 0.00128 0.00307
Zn4 -0.00076 0.00148 0.00094
Zn5 -0.00171 -0.00218 0.00086
Zn6 -0.00147 -0.00221 0.00144
Zn7 0.00117 -0.00350 0.00247
Zn8 0.00132 -0.00304 0.00308
Zn9 0.00017 0.00225 0.00079
Zn10 -0.00235 0.00161 0.01529
Zn11 -0.00061 0.00067 0.00126
Zn12 0.00136 0.00090 0.00203
Ag1 -0.00132 0.00185 -0.00487
Ag2 0.00012 0.00071 0.00204
Ag3 0.00020 -0.00065 0.00148
Ag4 -0.00505 -0.00099 -0.00727
Ag5 0.00025 -0.00040 0.00150
Ag6 0.00030 0.00061 0.00159
Au1 0.12059 -0.03644 -0.14748
Au2 0.00216 -0.00285 -0.00202
Au3 0.00144 -0.00397 -0.00242
Tl1 -0.00016 0.00055 0.00248
Tl2 -0.00091 -0.00010 0.00228

Au1 moved by 0.00059 0.00371 -0.01452; energy -178600.029785
F1 -0.00288 0.00099 -0.00142
F2 0.00038 0.00045 0.00158
F3 -0.00046 -0.00003 0.00149
F4 0.05566 -0.01963 -0.06046
F5 0.00141 0.00113 -0.00002
F6 0.00007 -0.00064 -0.00016
F7 0.06042 -0.02188 -0.06132
F8 0.00036 -0.00032 0.00234
F9 0.00015 0.00008 0.00252
F10 -0.00133 0.00106 -0.00040
F11 0.00017 -0.00047 0.00014
F12 -0.00071 -0.00078 0.00146
F13 -0.00024 0.00024 -0.00083
F14 -0.00021 -0.00035 0.00101
F15 -0.00025 -0.00044 0.00154
F16 0.00140 -0.00165 -0.00229
F17 -0.00010 -0.00149 -0.00001
F18 0.00067 -0.00193 -0.00062
F19 0.00036 0.00081 -0.00103
F20 0.00025 -0.00030 0.00150
F21 -0.00027 -0.00036 0.00147
F22 -0.00003 -0.00040 -0.00135
F23 -0.00092 -0.00055 0.00105
F24 0.00070 -0.00067 0.00044
F25 -0.00129 0.00135 -0.00055
F26 0.00019 -0.00004 0.00217
F27 -0.00062 0.00051 0.00256
F28 0.00102 0.00119 -0.00093
F29 0.00023 -0.00005 0.00003
F30 0.00166 0.00113 -0.00035
F31 0.00095 -0.00151 -0.00268
F32 0.00029 -0.00012 0.00115
F33 -0.00004 0.00054 0.00091
F34 -0.00234 0.00035 -0.00213
F35 -0.00058 0.00176 0.00159
F36 -0.00047 0.00175 0.00155
K1 -0.00026 -0.00063 0.00327
Zn1 0.00178 -0.00105 -0.01563
Zn2 -0.00025 -0.00208 -0.00067
Zn3 -0.00141 -0.00168 -0.00247
Zn4 0.00053 -0.00056 -0.00051
Zn5 0.00085 0.00214 -0.00151
Zn6 0.00191 0.00260 -0.00107
Zn7 -0.00022 0.00266 -0.00235
Zn8 -0.00115 0.00341 -0.00146
Zn9 -0.00068 -0.00219 -0.00123
Zn10 0.00238 -0.00196 -0.01602
Zn11 0.00065 -0.00114 -0.00027
Zn12 -0.00176 -0.00157 -0.00303
Ag1 0.00127 -0.00178 0.00397
Ag2 0.00065 0.00068 -0.00117
Ag3 -0.00018 0.00026 -0.00198
Ag4 0.00552 0.00092 0.00735
Ag5 -0.00023 -0.00045 -0.00137
Ag6 -0.00019 0.00039 -0.00130
Au1 -0.12036 0.03648 0.14729
Au2 -0.00162 0.00248 0.00190
Au3 -0.00136 0.00391 0.00244
Tl1 0.00079 -0.00046 -0.00205
Tl2 -0.00024 -0.00011 -0.00208

Au2 moved by 0.01500 -0.00001 0.00003; energy -178600.029091
F1 -0.00218 -0.00025 0.00077
F2 0.00016 -0.00026 -0.00023
F3 -0.00032 -0.00043 0.00144
F4 0.00133 0.00178 -0.00043
F5 -0.00001 0.00019 0.00001
F6 0.00358 -0.00037 0.00063
F7 0.00041 -0.00082 -0.00212
F8 0.00049 -0.00021 0.00081
F9 -0.00018 0.00038 0.00133
F10 0.00392 -0.00320 0.00104
F11 -0.00064 0.00323 0.00222
F12 -0.00028 0.00318 0.00255
F13 0.00403 -0.00264 0.00111
F14 -0.00037 0.00008 0.00065
F15 -0.00002 0.00010 0.00063
F16 0.10093 -0.04417 -0.06006
F17 0.00312 0.00046 0.00055
F18 0.00000 0.00017 -0.00016
F19 0.10551 -0.04723 -0.06519
F20 0.00047 -0.00012 0.00136
F21 -0.00019 -0.00031 -0.00021
F22 -0.00209 -0.00028 0.00042
F23 -0.00037 0.00064 -0.00057
F24 -0.00293 -0.00203 0.00166
F25 0.00059 0.00182 -0.00045
F26 0.00008 0.00045 0.00073
F27 -0.00059 0.00020 0.00085
F28 0.00084 -0.00081 -0.00213
F29 0.00252 -0.00260 -0.00026
F30 0.00236 -0.00251 -0.00027
F31 0.00098 0.00177 -0.00053
F32 0.00024 -0.00062 0.00035
F33 -0.00020 0.00037 0.00005
F34 0.00073 0.00168 -0.00032
F35 -0.00317 -0.00189 0.00175
F36 -0.00043 0.00067 -0.00014
K1 0.01298 0.00286 0.00300
Zn1 -0.00172 -0.00161 -0.00135
Zn2 -0.00330 0.00255 -0.01598
Zn3 0.00136 -0.00184 -0.00043
Zn4 0.00195 0.00317 0.00169
Zn5 -0.00374 0.00236 -0.01631
Zn6 -0.00114 -0.00157 -0.00085
Zn7 0.00265 0.00230 0.00156
Zn8 0.00120 -0.00143 0.00015
Zn9 0.00061 0.00184 -0.00077
Zn10 0.00085 0.00162 -0.00086
Zn11 -0.00187 -0.00210 0.00274
Zn12 -0.00203 -0.00211 0.00173
Ag1 0.00290 -0.00640 0.00256
Ag2 0.00066 0.00067 -0.00022
Ag3 -0.00020 -0.00014 -0.00088
Ag4 0.00320 -0.00655 0.00319
Ag5 -0.00030 -0.00011 -0.00061
Ag6 -0.00015 0.00049 -0.00051
Au1 -0.00064 0.00244 0.00248
Au2 -0.23124 0.09607 0.13187
Au3 -0.00085 0.00160 0.00245
Tl1 0.00074 0.00001 -0.00075
Tl2 -0.00018 -0.00060 -0.00176

Au2 moved by -0.01500 0.00001 -0.00003; energy -178600.029083
F1 0.00197 -0.00020 -0.00039
F2 0.00017 0.00028 0.00065
F3 -0.00069 -0.00025 -0.00142
F4 -0.00099 -0.00204 0.00043
F5 0.00004 -0.00007 -0.00012
F6 -0.00351 -0.00066 -0.00079
F7 -0.00128 0.00119 0.00264
F8 0.00029 -0.00058 -0.00070
F9 0.00013 0.00018 -0.00039
F10 -0.00428 0.00289 -0.00122
F11 0.00049 -0.00337 -0.00313
F12 0.00082 -0.00348 -0.00293
F13 -0.00386 0.00329 -0.00083
F14 -0.00005 -0.00005 -0.00106
F15 -0.00007 -0.00020 -0.00087
F16 -0.10614 0.04769 0.06584
F17 -0.00412 0.00034 -0.00080
F18 0.00004 -0.00007 -0.00025
F19 -0.10077 0.04381 0.06006
F20 0.00025 0.00000 -0.00153
F21 -0.00019 0.00035 0.00062
F22 0.00213 -0.00025 -0.00076
F23 0.00067 -0.00058 -0.00039
F24 0.00365 0.00165 -0.00158
F25 -0.00060 -0.00145 0.00035
F26 -0.00009 0.00000 -0.00037
F27 -0.00051 0.00053 -0.00044
F28 -0.00074 0.00108 0.00245
F29 -0.00224 0.00267 0.00050
F30 -0.00213 0.00284 0.00023
F31 -0.00131 -0.00194 0.00042
F32 0.00042 -0.00010 -0.00103
F33 -0.00034 -0.00012 -0.00103
F34 -0.00045 -0.00148 0.00056
F35 0.00318 0.00171 -0.00175
F36 0.00067 -0.00061 -0.00014
K1 -0.01345 -0.00301 -0.00298
Zn1 0.00118 0.00195 0.00080
Zn2 0.00376 -0.00188 0.01613
Zn3 -0.00097 0.00137 0.00098
Zn4 -0.00220 -0.00228 -0.00128
Zn5 0.00285 -0.00241 0.01572
Zn6 0.00157 0.00193 0.00121
Zn7 -0.00165 -0.00307 -0.00147
Zn8 -0.00104 0.00173 0.00154
Zn9 -0.00110 -0.00176 0.00034
Zn10 -0.00091 -0.00189 0.00011
Zn11 0.00191 0.00164 -0.00172
Zn12 0.00168 0.00152 -0.00270
Ag1 -0.00294 0.00647 -0.00352
Ag2 0.00011 0.00072 0.00109
Ag3 0.00023 -0.00025 0.00038
Ag4 -0.00274 0.00650 -0.00313
Ag5 0.00032 -0.00073 0.00073
Ag6 0.00027 0.00051 0.00080
Au1 0.00090 -0.00214 -0.00252
Au2 0.23185 -0.09648 -0.13198
Au3 0.00095 -0.00188 -0.00253
Tl1 -0.00011 0.00007 0.00119
Tl2 -0.00097 0.00038 0.00197

Au2 moved by -0.00599 0.01375 0.00005; energy -178600.029420
F1 0.00165 -0.00030 -0.00037
F2 0.00025 0.00042 0.00053
F3 -0.00064 -0.00021 -0.00125
F4 -0.00335 0.00044 0.00293
F5 -0.00012 -0.00042 -0.00012
F6 -0.00306 -0.00040 -0.00020
F7 0.00210 0.00069 0.00006
F8 0.00030 -0.00063 -0.00074
F9 0.00003 0.00010 -0.00040
F10 -0.00387 0.00149 -0.00105
F11 0.00048 -0.00280 -0.00246
F12 0.00082 -0.00292 -0.00223
F13 -0.00360 0.00216 -0.00086
F14 -0.00016 -0.00012 -0.00107
F15 -0.00006 -0.00025 -0.00090
F16 -0.08715 0.05438 0.05840
F17 -0.00366 0.00060 -0.00020
F18 -0.00012 -0.00043 -0.00026
F19 -0.08213 0.05296 0.05388
F20 0.00029 0.00004 -0.00136
F21 -0.00010 0.00049 0.00051
F22 0.00179 -0.00036 -0.00073
F23 0.00064 -0.00051 -0.00039
F24 0.00325 0.00176 -0.00169
F25 -0.00039 -0.00121 0.00030
F26 -0.00007 -0.00006 -0.00023
F27 -0.00056 0.00050 -0.00029
F28 0.00252 0.00063 -0.00009
F29 -0.00163 0.00259 -0.00039
F30 -0.00155 0.00269 -0.00052
F31 -0.00341 0.00038 0.00270
F32 0.00035 -0.00013 -0.00085
F33 -0.00033 -0.00019 -0.00089
F34 -0.00024 -0.00121 0.00048
F35 0.00278 0.00180 -0.00183
F36 0.00064 -0.00054 -0.00013
K1 -0.00849 -0.00328 -0.00253
Zn1 0.00074 0.00241 0.00104
Zn2 0.00284 -0.00276 0.01402
Zn3 -0.00064 0.00147 0.00092
Zn4 -0.00153 -0.00213 -0.00085
Zn5 0.00202 -0.00330 0.01357
Zn6 0.00115 0.00235 0.00144
Zn7 -0.00097 -0.00295 -0.00103
Zn8 -0.00073 0.00181 0.00148
Zn9 -0.00035 -0.00133 -0.00007
Zn10 -0.00019 -0.00147 -0.00028
Zn11 0.00104 0.00142 -0.00153
Zn12 0.00085 0.00129 -0.00247
Ag1 -0.00299 0.00617 -0.00334
Ag2 0.00015 0.00071 0.00102
Ag3 0.00021 -0.00023 0.00038
Ag4 -0.00279 0.00623 -0.00297
Ag5 0.00025 -0.00073 0.00057
Ag6 0.00026 0.00053 0.00079
Au1 0.00385 0.00350 -0.00240
Au2 0.18166 -0.12397 -0.11675
Au3 0.00296 0.00241 -0.00216
Tl1 -0.00004 0.00005 0.00109
Tl2 -0.00094 0.00035 0.00176

Au2 moved by 0.00599 -0.01375 -0.00005; energy -178600.029428
F1 -0.00187 -0.00013 0.00074
F2 0.00008 -0.00039 -0.00011
F3 -0.00038 -0.00046 0.00127
F4 0.00363 -0.00066 -0.00289
F5 0.00014 0.00055 0.00001
F6 0.00311 -0.00066 -0.00003
F7 -0.00301 -0.00031 0.00050
F8 0.00047 -0.00016 0.00085
F9 -0.00007 0.00046 0.00134
F10 0.00356 -0.00192 0.00095
F11 -0.00063 0.00265 0.00154
F12 -0.00029 0.00263 0.00186
F13 0.00372 -0.00139 0.00106
F14 -0.00027 0.00016 0.00066
F15 -0.00004 0.00014 0.00065
F16 0.08223 -0.05322 -0.05372
F17 0.00268 0.00023 0.00002
F18 0.00015 0.00052 -0.00015
F19 0.08658 -0.05402 -0.05790
F20 0.00043 -0.00017 0.00119
F21 -0.00028 -0.00046 -0.00009
F22 -0.00175 -0.00019 0.00041
F23 -0.00034 0.00056 -0.00056
F24 -0.00252 -0.00215 0.00177
F25 0.00037 0.00157 -0.00039
F26 0.00006 0.00050 0.00059
F27 -0.00053 0.00023 0.00071
F28 -0.00238 -0.00036 0.00038
F29 0.00192 -0.00250 0.00055
F30 0.00177 -0.00237 0.00055
F31 0.00314 -0.00059 -0.00286
F32 0.00031 -0.00059 0.00017
F33 -0.00021 0.00045 -0.00009
F34 0.00052 0.00141 -0.00025
F35 -0.00277 -0.00196 0.00183
F36 -0.00040 0.00060 -0.00015
K1 0.00801 0.00313 0.00255
Zn1 -0.00128 -0.00210 -0.00159
Zn2 -0.00239 0.00338 -0.01380
Zn3 0.00104 -0.00195 -0.00036
Zn4 0.00131 0.00301 0.00127
Zn5 -0.00291 0.00330 -0.01422
Zn6 -0.00071 -0.00195 -0.00109
Zn7 0.00194 0.00218 0.00109
Zn8 0.00088 -0.00149 0.00020
Zn9 -0.00017 0.00140 -0.00034
Zn10 0.00014 0.00120 -0.00050
Zn11 -0.00097 -0.00188 0.00255
Zn12 -0.00124 -0.00187 0.00149
Ag1 0.00294 -0.00609 0.00238
Ag2 0.00062 0.00069 -0.00015
Ag3 -0.00019 -0.00015 -0.00088
Ag4 0.00326 -0.00628 0.00303
Ag5 -0.00023 -0.00011 -0.00044
Ag6 -0.00014 0.00047 -0.00050
Au1 -0.00328 -0.00300 0.00227
Au2 -0.18107 0.12357 0.11664
Au3 -0.00316 -0.00290 0.00216
Tl1 0.00067 0.00003 -0.00066
Tl2 -0.00021 -0.00057 -0.00155

Au2 moved by -0.00059 -0.00371 0.01452; energy -178600.029807
F1 0.00105 -0.00143 0.00055
F2 -0.00003 0.00029 -0.00184
F3 -0.00048 -0.00036 -0.00235
F4 -0.00074 -0.00125 0.00104
F5 -0.00005 0.00009 0.00001
F6 -0.00156 -0.00160 -0.00042
F7 -0.00160 0.00125 0.00279
F8 0.00035 -0.00074 -0.00143
F9 -0.00026 -0.00024 -0.00092
F10 0.00301 -0.00034 0.00181
F11 0.00054 -0.00181 -0.00217
F12 0.00088 -0.00182 -0.00185
F13 0.00290 0.00029 0.00163
F14 -0.00043 -0.00039 -0.00165
F15 -0.00002 -0.00027 -0.00159
F16 -0.05770 0.02578 0.06161
F17 -0.00205 -0.00063 -0.00028
F18 -0.00006 0.00004 -0.00014
F19 -0.05379 0.02345 0.05916
F20 0.00050 -0.00014 -0.00244
F21 -0.00029 0.00036 -0.00192
F22 0.00127 -0.00148 0.00009
F23 -0.00016 0.00043 -0.00095
F24 0.00130 0.00045 -0.00128
F25 0.00006 0.00017 0.00112
F26 0.00002 0.00056 -0.00104
F27 -0.00048 0.00059 -0.00137
F28 -0.00104 0.00116 0.00269
F29 -0.00034 0.00171 0.00099
F30 -0.00038 0.00198 0.00057
F31 -0.00108 -0.00120 0.00099
F32 0.00053 -0.00003 -0.00200
F33 -0.00027 0.00048 -0.00171
F34 0.00019 0.00000 0.00124
F35 0.00106 0.00062 -0.00160
F36 -0.00019 0.00044 -0.00077
K1 -0.00204 -0.00072 -0.00542
Zn1 0.00019 0.00266 0.00072
Zn2 -0.00209 0.00139 0.01582
Zn3 -0.00041 0.00082 0.00101
Zn4 0.00139 0.00168 0.00299
Zn5 -0.00324 0.00120 0.01489
Zn6 0.00066 0.00261 0.00130
Zn7 0.00207 0.00099 0.00279
Zn8 -0.00054 0.00125 0.00165
Zn9 -0.00176 -0.00230 0.00079
Zn10 -0.00143 -0.00238 0.00060
Zn11 0.00100 -0.00371 0.00298
Zn12 0.00068 -0.00356 0.00183
Ag1 -0.00127 0.00243 -0.00472
Ag2 0.00014 0.00066 0.00194
Ag3 0.00026 -0.00016 0.00122
Ag4 -0.00100 0.00231 -0.00409
Ag5 0.00018 -0.00089 0.00178
Ag6 0.00031 0.00061 0.00161
Au1 0.00189 -0.00205 -0.00184
Au2 0.11347 -0.04785 -0.14732
Au3 0.00198 -0.00179 -0.00190
Tl1 -0.00001 0.00001 0.00236
Tl2 -0.00105 0.00039 0.00243

Au2 moved by 0.00059 0.00371 -0.01452; energy -178600.029807
F1 -0.00130 0.00098 -0.00016
F2 0.00036 -0.00026 0.00229
F3 -0.00053 -0.00031 0.00237
F4 0.00112 0.00099 -0.00107
F5 0.00008 0.00004 -0.00012
F6 0.00157 0.00049 0.00012
F7 0.00067 -0.00087 -0.00223
F8 0.00043 -0.00005 0.00154
F9 0.00022 0.00080 0.00186
F10 -0.00323 -0.00006 -0.00161
F11 -0.00068 0.00164 0.00124
F12 -0.00035 0.00155 0.00149
F13 -0.00288 0.00046 -0.00173
F14 0.00001 0.00043 0.00123
F15 -0.00007 0.00016 0.00135
F16 0.05430 -0.02384 -0.05989
F17 0.00112 0.00151 0.00018
F18 0.00010 0.00006 -0.00027
F19 0.05681 -0.02533 -0.06030
F20 0.00022 0.00001 0.00227
F21 -0.00009 -0.00033 0.00230
F22 -0.00120 0.00094 -0.00043
F23 0.00048 -0.00039 0.00000
F24 -0.00061 -0.00086 0.00138
F25 -0.00007 0.00023 -0.00120
F26 -0.00003 -0.00012 0.00140
F27 -0.00062 0.00015 0.00178
F28 0.00120 -0.00090 -0.00241
F29 0.00058 -0.00176 -0.00061
F30 0.00064 -0.00153 -0.00076
F31 0.00071 0.00103 -0.00108
F32 0.00013 -0.00070 0.00133
F33 -0.00027 -0.00022 0.00073
F34 0.00007 0.00016 -0.00100
F35 -0.00102 -0.00077 0.00159
F36 0.00042 -0.00036 0.00048
K1 0.00156 0.00057 0.00543
Zn1 -0.00074 -0.00235 -0.00129
Zn2 0.00260 -0.00081 -0.01558
Zn3 0.00081 -0.00132 -0.00045
Zn4 -0.00166 -0.00086 -0.00261
Zn5 0.00228 -0.00115 -0.01557
Zn6 -0.00022 -0.00220 -0.00092
Zn7 -0.00106 -0.00169 -0.00268
Zn8 0.00068 -0.00092 0.00004
Zn9 0.00125 0.00237 -0.00122
Zn10 0.00136 0.00211 -0.00136
Zn11 -0.00098 0.00320 -0.00191
Zn12 -0.00102 0.00302 -0.00285
Ag1 0.00121 -0.00231 0.00369
Ag2 0.00063 0.00074 -0.00107
Ag3 -0.00024 -0.00023 -0.00172
Ag4 0.00149 -0.00241 0.00423
Ag5 -0.00016 0.00005 -0.00165
Ag6 -0.00020 0.00038 -0.00132
Au1 -0.00166 0.00217 0.00180
Au2 -0.11292 0.04750 0.14725
Au3 -0.00185 0.00168 0.00182
Tl1 0.00064 0.00007 -0.00192
Tl2 -0.00009 -0.00061 -0.00223

Au3 moved by 0.01500 -0.00001 0.00003; energy -178600.029047
F1 0.00053 0.00104 -0.00041
F2 0.00025 0.00028 0.00084
F3 -0.00058 -0.00058 0.00079
F4 0.00143 -0.00180 -0.00292
F5 0.00252 -0.00301 0.00015
F6 0.00239 -0.00318 -0.00013
F7 0.00051 0.00204 0.00000
F8 0.00030 -0.00065 0.00084
F9 0.00008 0.00054 0.00103
F10 0.00038 0.00117 -0.00013
F11 -0.00323 -0.00178 0.00143
F12 -0.00025 0.00032 -0.00017
F13 -0.00200 0.00076 0.00043
F14 -0.00016 -0.00023 -0.00051
F15 0.00011 -0.00018 0.00130
F16 0.00032 0.00142 -0.00036
F17 -0.00055 0.00043 -0.00006
F18 0.00336 0.00016 0.00026
F19 0.00132 -0.00162 -0.00243
F20 0.00050 0.00017 0.00071
F21 -0.00045 0.00007 0.00103
F22 0.00355 -0.00315 0.00080
F23 -0.00036 0.00314 0.00190
F24 -0.00011 0.00332 0.00229
F25 0.00415 -0.00306 0.00217
F26 -0.00022 0.00028 0.00104
F27 -0.00038 0.00061 0.00098
F28 0.10532 -0.03792 -0.06261
F29 0.00355 0.00028 0.00047
F30 0.00007 0.00020 0.00008
F31 0.10596 -0.03910 -0.07067
F32 0.00048 -0.00042 0.00120
F33 -0.00022 -0.00013 -0.00072
F34 -0.00201 0.00019 0.00079
F35 -0.00054 0.00048 0.00004
F36 -0.00321 -0.00176 0.00195
K1 0.00227 -0.00537 0.00186
Zn1 0.00078 0.00235 -0.00110
Zn2 0.00114 0.00223 -0.00079
Zn3 -0.00172 -0.00170 0.00231
Zn4 -0.00195 -0.00127 0.00206
Zn5 -0.00186 -0.00165 -0.00105
Zn6 -0.00365 0.00165 -0.01514
Zn7 0.00171 -0.00196 -0.00055
Zn8 0.00226 0.00269 0.00233
Zn9 -0.00427 0.00088 -0.01648
Zn10 -0.00138 -0.00167 -0.00138
Zn11 0.00224 0.00219 0.00197
Zn12 0.00094 -0.00173 -0.00123
Ag1 0.01421 0.00374 0.00571
Ag2 0.00063 0.00036 -0.00090
Ag3 -0.00020 -0.00016 -0.00093
Ag4 0.00360 -0.00604 0.00341
Ag5 -0.00020 -0.00040 -0.00063
Ag6 -0.00024 0.00076 -0.00060
Au1 -0.00019 0.00592 0.00291
Au2 -0.00063 0.00286 0.00266
Au3 -0.23688 0.07813 0.13617
Tl1 0.00078 -0.00002 -0.00099
Tl2 -0.00013 -0.00015 -0.00104

Au3 moved by -0.01500 0.00001 -0.00003; energy -178600.029043
F1 -0.00073 -0.00150 0.00079
F2 0.00008 -0.00026 -0.00042
F3 -0.00044 -0.00010 -0.00077
F4 -0.00116 0.00157 0.00297
F5 -0.00249 0.00315 -0.00025
F6 -0.00233 0.00211 -0.00008
F7 -0.00140 -0.00167 0.00053
F8 0.00048 -0.00014 -0.00073
F9 -0.00012 0.00002 -0.00008
F10 -0.00054 -0.00161 0.00024
F11 0.00308 0.00164 -0.00233
F12 0.00078 -0.00063 -0.00021
F13 0.00197 0.00002 -0.00043
F14 -0.00026 0.00025 0.00010
F15 -0.00021 0.00007 -0.00154
F16 -0.00046 -0.00151 0.00073
F17 -0.00044 0.00040 -0.00014
F18 -0.00331 -0.00002 -0.00062
F19 -0.00151 0.00175 0.00265
F20 0.00023 -0.00030 -0.00088
F21 0.00006 -0.00003 -0.00062
F22 -0.00372 0.00276 -0.00144
F23 0.00066 -0.00308 -0.00286
F24 0.00085 -0.00370 -0.00222
F25 -0.00396 0.00329 -0.00193
F26 0.00021 0.00017 -0.00067
F27 -0.00071 0.00012 -0.00057
F28 -0.11093 0.04133 0.06878
F29 -0.00329 -0.00024 -0.00031
F30 0.00016 0.00014 -0.00012
F31 -0.10096 0.03586 0.06482
F32 0.00018 -0.00030 -0.00188
F33 -0.00032 0.00039 -0.00026
F34 0.00228 0.00000 -0.00056
F35 0.00055 -0.00066 -0.00004
F36 0.00345 0.00183 -0.00223
K1 -0.00276 0.00527 -0.00184
Zn1 -0.00132 -0.00203 0.00053
Zn2 -0.00071 -0.00155 0.00099
Zn3 0.00211 0.00121 -0.00175
Zn4 0.00172 0.00218 -0.00164
Zn5 0.00100 0.00163 0.00040
Zn6 0.00411 -0.00126 0.01542
Zn7 -0.00074 0.00119 0.00061
Zn8 -0.00214 -0.00239 -0.00067
Zn9 0.00374 -0.00081 0.01613
Zn10 0.00132 0.00137 0.00063
Zn11 -0.00216 -0.00264 -0.00096
Zn12 -0.00129 0.00112 0.00028
Ag1 -0.01426 -0.00365 -0.00667
Ag2 0.00014 0.00103 0.00177
Ag3 0.00022 -0.00023 0.00043
Ag4 -0.00311 0.00593 -0.00333
Ag5 0.00022 -0.00044 0.00076
Ag6 0.00036 0.00024 0.00089
Au1 0.00043 -0.00615 -0.00303
Au2 0.00117 -0.00299 -0.00271
Au3 0.23741 -0.07821 -0.13640
Tl1 -0.00015 0.00011 0.00143
Tl2 -0.00102 -0.00006 0.00124

Au3 moved by -0.00599 0.01375 0.00005; energy -178600.029590
F1 -0.00045 -0.00122 0.00063
F2 0.00010 -0.00031 -0.00018
F3 -0.00049 -0.00017 -0.00047
F4 0.00276 0.00086 -0.00031
F5 -0.00172 0.00264 -0.00072
F6 -0.00161 0.00180 -0.00055
F7 -0.00415 0.00099 0.00324
F8 0.00041 -0.00021 -0.00044
F9 -0.00009 -0.00002 0.00013
F10 -0.00033 -0.00142 0.00027
F11 0.00249 0.00161 -0.00226
F12 0.00074 -0.00058 -0.00020
F13 0.00132 0.00024 -0.00038
F14 -0.00017 0.00041 0.00009
F15 -0.00014 0.00010 -0.00124
F16 -0.00228 0.00063 0.00249
F17 -0.00062 0.00003 -0.00015
F18 -0.00267 0.00029 0.00006
F19 0.00174 0.00109 -0.00003
F20 0.00028 -0.00030 -0.00081
F21 -0.00007 -0.00010 -0.00053
F22 -0.00330 0.00145 -0.00095
F23 0.00065 -0.00229 -0.00207
F24 0.00087 -0.00268 -0.00144
F25 -0.00367 0.00173 -0.00165
F26 0.00008 0.00010 -0.00059
F27 -0.00066 0.00011 -0.00052
F28 -0.08056 0.04396 0.05256
F29 -0.00254 0.00018 0.00049
F30 -0.00002 -0.00030 -0.00009
F31 -0.07392 0.04093 0.05115
F32 0.00024 -0.00027 -0.00153
F33 -0.00022 0.00052 -0.00028
F34 0.00174 0.00009 -0.00043
F35 0.00048 -0.00062 0.00002
F36 0.00271 0.00166 -0.00211
K1 -0.00333 0.00518 -0.00144
Zn1 -0.00045 -0.00131 -0.00002
Zn2 0.00009 -0.00094 0.00027
Zn3 0.00117 0.00104 -0.00151
Zn4 0.00085 0.00196 -0.00146
Zn5 0.00043 0.00192 0.00067
Zn6 0.00280 -0.00212 0.01238
Zn7 -0.00029 0.00111 0.00050
Zn8 -0.00124 -0.00228 -0.00020
Zn9 0.00231 -0.00168 0.01250
Zn10 0.00077 0.00182 0.00085
Zn11 -0.00128 -0.00247 -0.00050
Zn12 -0.00090 0.00115 0.00012
Ag1 -0.00986 -0.00304 -0.00492
Ag2 0.00017 0.00098 0.00148
Ag3 0.00020 -0.00020 0.00033
Ag4 -0.00292 0.00537 -0.00286
Ag5 0.00019 -0.00041 0.00065
Ag6 0.00027 0.00025 0.00060
Au1 0.00557 0.00633 -0.00242
Au2 0.00238 0.00220 -0.00188
Au3 0.16717 -0.10576 -0.10647
Tl1 -0.00003 0.00009 0.00115
Tl2 -0.00092 -0.00009 0.00098

Au3 moved by 0.00599 -0.01375 -0.00005; energy -178600.029592
F1 0.00024 0.00076 -0.00025
F2 0.00023 0.00033 0.00061
F3 -0.00052 -0.00051 0.00050
F4 -0.00239 -0.00115 0.00028
F5 0.00177 -0.00252 0.00056
F6 0.00166 -0.00285 0.00040
F7 0.00326 -0.00065 -0.00271
F8 0.00036 -0.00058 0.00054
F9 0.00005 0.00059 0.00081
F10 0.00018 0.00099 -0.00015
F11 -0.00262 -0.00172 0.00135
F12 -0.00021 0.00028 -0.00019
F13 -0.00138 0.00056 0.00037
F14 -0.00025 -0.00037 -0.00050
F15 0.00005 -0.00020 0.00099
F16 0.00214 -0.00072 -0.00213
F17 -0.00038 0.00081 -0.00006
F18 0.00268 -0.00020 -0.00050
F19 -0.00203 -0.00091 0.00034
F20 0.00045 0.00018 0.00065
F21 -0.00031 0.00014 0.00095
F22 0.00321 -0.00197 0.00045
F23 -0.00034 0.00232 0.00110
F24 -0.00014 0.00232 0.00152
F25 0.00379 -0.00135 0.00176
F26 -0.00009 0.00035 0.00095
F27 -0.00044 0.00062 0.00093
F28 0.07659 -0.04321 -0.04869
F29 0.00283 -0.00010 -0.00024
F30 0.00025 0.00063 0.00007
F31 0.07764 -0.04164 -0.05495
F32 0.00042 -0.00045 0.00086
F33 -0.00033 -0.00027 -0.00069
F34 -0.00144 0.00009 0.00067
F35 -0.00048 0.00044 -0.00001
F36 -0.00248 -0.00162 0.00184
K1 0.00280 -0.00528 0.00148
Zn1 -0.00010 0.00165 -0.00052
Zn2 0.00036 0.00161 -0.00009
Zn3 -0.00075 -0.00153 0.00209
Zn4 -0.00109 -0.00105 0.00187
Zn5 -0.00130 -0.00199 -0.00129
Zn6 -0.00233 0.00246 -0.01196
Zn7 0.00127 -0.00190 -0.00043
Zn8 0.00139 0.00258 0.00188
Zn9 -0.00284 0.00178 -0.01299
Zn10 -0.00083 -0.00208 -0.00163
Zn11 0.00133 0.00203 0.00150
Zn12 0.00053 -0.00174 -0.00109
Ag1 0.00981 0.00314 0.00396
Ag2 0.00060 0.00041 -0.00061
Ag3 -0.00017 -0.00019 -0.00083
Ag4 0.00339 -0.00544 0.00294
Ag5 -0.00017 -0.00042 -0.00053
Ag6 -0.00015 0.00075 -0.00031
Au1 -0.00576 -0.00680 0.00240
Au2 -0.00156 -0.00216 0.00173
Au3 -0.16681 0.10587 0.10647
Tl1 0.00067 0.00000 -0.00072
Tl2 -0.00023 -0.00013 -0.00078

Au3 moved by -0.00059 -0.00371 0.01452; energy -178600.029761
F1 -0.00003 -0.00015 0.00139
F2 0.00014 0.00030 -0.00105
F3 -0.00034 0.00001 -0.00166
F4 -0.00102 0.00131 0.00265
F5 -0.00062 0.00221 0.00011
F6 -0.00049 0.00144 0.00006
F7 -0.00137 -0.00095 0.00133
F8 0.00057 -0.00006 -0.00163
F9 -0.00006 0.00054 -0.00076
F10 0.00013 -0.00008 0.00092
F11 0.00094 0.00056 -0.00207
F12 0.00004 0.00024 -0.00081
F13 0.00120 -0.00087 0.00044
F14 -0.00037 0.00036 -0.00224
F15 0.00006 -0.00006 -0.00240
F16 -0.00056 -0.00081 0.00135
F17 -0.00057 0.00044 -0.00008
F18 -0.00147 -0.00097 -0.00004
F19 -0.00156 0.00164 0.00266
F20 0.00034 -0.00042 -0.00160
F21 -0.00030 -0.00034 -0.00121
F22 0.00236 -0.00122 0.00136
F23 0.00075 -0.00166 -0.00200
F24 0.00095 -0.00207 -0.00135
F25 0.00262 -0.00001 0.00236
F26 -0.00019 -0.00018 -0.00121
F27 -0.00061 -0.00002 -0.00130
F28 -0.06193 0.02236 0.06380
F29 -0.00146 -0.00100 0.00032
F30 0.00001 0.00020 0.00005
F31 -0.05566 0.01919 0.06216
F32 0.00044 -0.00043 -0.00271
F33 -0.00049 0.00041 -0.00248
F34 0.00142 -0.00105 0.00064
F35 -0.00025 0.00033 -0.00059
F36 0.00126 0.00065 -0.00182
K1 -0.00031 0.00065 -0.00327
Zn1 -0.00192 -0.00230 0.00092
Zn2 -0.00124 -0.00198 0.00127
Zn3 0.00138 -0.00347 0.00250
Zn4 0.00085 -0.00265 0.00251
Zn5 0.00004 0.00248 0.00058
Zn6 -0.00202 0.00156 0.01538
Zn7 -0.00025 0.00068 0.00077
Zn8 0.00171 0.00139 0.00349
Zn9 -0.00257 0.00190 0.01527
Zn10 0.00038 0.00229 0.00065
Zn11 0.00162 0.00095 0.00312
Zn12 -0.00085 0.00067 0.00024
Ag1 -0.00536 -0.00094 -0.00785
Ag2 0.00004 0.00105 0.00210
Ag3 0.00027 -0.00018 0.00118
Ag4 -0.00109 0.00184 -0.00449
Ag5 0.00027 -0.00040 0.00151
Ag6 0.00022 0.00011 0.00189
Au1 0.00155 -0.00387 -0.00248
Au2 0.00228 -0.00240 -0.00202
Au3 0.12219 -0.03725 -0.15059
Tl1 -0.00007 0.00007 0.00242
Tl2 -0.00095 -0.00007 0.00229

Au3 moved by 0.00059 0.00371 -0.01452; energy -178600.029761
F1 -0.00017 -0.00027 -0.00101
F2 0.00019 -0.00029 0.00147
F3 -0.00067 -0.00069 0.00168
F4 0.00137 -0.00159 -0.00265
F5 0.00063 -0.00218 -0.00006
F6 0.00058 -0.00241 -0.00041
F7 0.00042 0.00133 -0.00075
F8 0.00021 -0.00073 0.00174
F9 0.00002 0.00003 0.00170
F10 -0.00030 -0.00038 -0.00081
F11 -0.00105 -0.00067 0.00115
F12 0.00048 -0.00053 0.00042
F13 -0.00127 0.00166 -0.00044
F14 -0.00005 -0.00032 0.00185
F15 -0.00016 -0.00004 0.00215
F16 0.00045 0.00070 -0.00101
F17 -0.00043 0.00039 -0.00012
F18 0.00145 0.00101 -0.00048
F19 0.00130 -0.00148 -0.00238
F20 0.00039 0.00030 0.00144
F21 -0.00008 0.00037 0.00163
F22 -0.00238 0.00071 -0.00161
F23 -0.00044 0.00169 0.00102
F24 -0.00022 0.00172 0.00145
F25 -0.00259 0.00036 -0.00252
F26 0.00018 0.00063 0.00157
F27 -0.00049 0.00075 0.00171
F28 0.05839 -0.02031 -0.06198
F29 0.00178 0.00113 0.00000
F30 0.00022 0.00013 -0.00008
F31 0.05898 -0.02122 -0.06389
F32 0.00022 -0.00029 0.00204
F33 -0.00005 -0.00016 0.00147
F34 -0.00111 0.00124 -0.00041
F35 0.00027 -0.00052 0.00061
F36 -0.00105 -0.00061 0.00156
K1 -0.00017 -0.00081 0.00333
Zn1 0.00138 0.00262 -0.00149
Zn2 0.00168 0.00264 -0.00107
Zn3 -0.00100 0.00294 -0.00188
Zn4 -0.00106 0.00361 -0.00214
Zn5 -0.00091 -0.00254 -0.00123
Zn6 0.00255 -0.00125 -0.01500
Zn7 0.00122 -0.00148 -0.00071
Zn8 -0.00159 -0.00115 -0.00185
Zn9 0.00197 -0.00175 -0.01573
Zn10 -0.00043 -0.00255 -0.00140
Zn11 -0.00153 -0.00133 -0.00208
Zn12 0.00048 -0.00125 -0.00120
Ag1 0.00531 0.00104 0.00688
Ag2 0.00073 0.00034 -0.00123
Ag3 -0.00025 -0.00022 -0.00168
Ag4 0.00157 -0.00188 0.00450
Ag5 -0.00025 -0.00044 -0.00138
Ag6 -0.00010 0.00089 -0.00160
Au1 -0.00128 0.00393 0.00236
Au2 -0.00175 0.00209 0.00195
Au3 -0.12205 0.03720 0.15069
Tl1 0.00070 0.00002 -0.00199
Tl2 -0.00020 -0.00015 -0.00208

Tl1 moved by 0.01500 -0.00001 0.00003; energy -178600.030487
F1 -0.00014 -0.00029 0.00049
F2 0.00100 -0.00099 -0.00076
F3 0.00237 -0.00046 -0.00407
F4 0.00018 0.00004 0.00071
F5 -0.00209 0.00125 0.00118
F6 -0.00222 -0.00063 0.00021
F7 -0.00047 0.00039 0.00100
F8 0.00191 -0.00038 -0.00104
F9 -0.00059 0.00053 0.00093
F10 0.00017 -0.00032 -0.00092
F11 0.00049 -0.00160 0.00012
F12 0.00173 -0.00045 -0.00049
F13 0.00038 0.00030 -0.00055
F14 0.00136 0.00064 -0.00141
F15 -0.00017 0.00048 -0.00083
F16 -0.00018 -0.00008 0.00048
F17 -0.00099 0.00175 0.00022
F18 -0.00039 0.00133 0.00022
F19 -0.00037 0.00002 0.00101
F20 -0.00076 -0.00119 -0.00087
F21 0.00152 0.00021 -0.00108
F22 0.00035 -0.00034 -0.00049
F23 0.00185 -0.00019 -0.00060
F24 0.00118 -0.00213 0.00093
F25 0.00026 0.00007 -0.00097
F26 -0.00088 0.00029 0.00064
F27 0.00111 -0.00246 -0.00201
F28 -0.00015 0.00018 0.00119
F29 -0.00251 -0.00016 0.00053
F30 -0.00188 0.00105 0.00116
F31 -0.00025 -0.00010 0.00021
F32 0.01217 0.00193 -0.00859
F33 -0.00094 -0.00110 -0.00216
F34 0.00007 0.00004 0.00042
F35 0.00302 -0.00062 0.00190
F36 0.00371 -0.00027 0.00180
K1 -0.00048 0.00002 -0.00031
Zn1 -0.00188 -0.00226 -0.00542
Zn2 0.00208 0.00231 -0.00793
Zn3 0.00243 0.00188 0.00213
Zn4 -0.00142 -0.00101 0.00625
Zn5 0.00032 0.00056 -0.00059
Zn6 0.00059 0.00042 0.00010
Zn7 -0.00114 -0.00191 0.00119
Zn8 -0.00092 -0.00100 0.00157
Zn9 0.00194 0.00166 -0.01119
Zn10 -0.00149 -0.00232 -0.00612
Zn11 -0.00065 -0.00104 0.00737
Zn12 0.00216 0.00195 0.00159
Ag1 -0.00036 0.00017 -0.00079
Ag2 -0.00115 0.01297 0.00377
Ag3 0.00105 -0.00454 0.00123
Ag4 0.00007 0.00011 -0.00008
Ag5 0.01275 -0.00422 0.00337
Ag6 0.01151 -0.00367 0.00351
Au1 0.00050 -0.00014 -0.00055
Au2 0.00069 -0.00037 -0.00042
Au3 0.00051 -0.00022 -0.00044
Tl1 -0.04509 -0.00879 0.01100
Tl2 -0.00186 0.01272 0.00226

Tl1 moved by -0.01500 0.00001 -0.00003; energy -178600.030480
F1 -0.00006 -0.00015 -0.00012
F2 -0.00043 0.00105 0.00129
F3 -0.00393 -0.00039 0.00435
F4 0.00016 -0.00030 -0.00072
F5 0.00213 -0.00111 -0.00126
F6 0.00231 -0.00040 -0.00043
F7 -0.00044 -0.00001 -0.00044
F8 -0.00112 -0.00050 0.00112
F9 0.00054 0.00007 0.00001
F10 -0.00032 -0.00011 0.00103
F11 -0.00065 0.00149 -0.00103
F12 -0.00122 0.00014 0.00010
F13 -0.00041 0.00048 0.00053
F14 -0.00175 -0.00066 0.00104
F15 0.00004 -0.00053 0.00060
F16 0.00005 -0.00003 -0.00012
F17 -0.00001 -0.00092 -0.00042
F18 0.00042 -0.00122 -0.00063
F19 0.00010 0.00013 -0.00074
F20 0.00150 0.00102 0.00070
F21 -0.00196 -0.00009 0.00142
F22 -0.00032 -0.00019 0.00016
F23 -0.00153 0.00025 -0.00034
F24 -0.00043 0.00173 -0.00085
F25 -0.00029 0.00030 0.00089
F26 0.00088 0.00013 -0.00028
F27 -0.00223 0.00334 0.00250
F28 0.00030 0.00008 -0.00090
F29 0.00277 0.00021 -0.00031
F30 0.00208 -0.00073 -0.00121
F31 -0.00008 -0.00007 -0.00032
F32 -0.01047 -0.00235 0.00739
F33 0.00019 0.00131 0.00111
F34 0.00020 0.00015 -0.00018
F35 -0.00305 0.00044 -0.00183
F36 -0.00342 0.00033 -0.00213
K1 0.00001 -0.00017 0.00033
Zn1 0.00129 0.00262 0.00488
Zn2 -0.00158 -0.00165 0.00826
Zn3 -0.00204 -0.00240 -0.00161
Zn4 0.00109 0.00188 -0.00580
Zn5 -0.00118 -0.00058 -0.00005
Zn6 -0.00016 -0.00007 0.00025
Zn7 0.00210 0.00111 -0.00110
Zn8 0.00109 0.00132 0.00010
Zn9 -0.00252 -0.00158 0.01060
Zn10 0.00147 0.00201 0.00531
Zn11 0.00080 0.00063 -0.00639
Zn12 -0.00253 -0.00250 -0.00251
Ag1 0.00031 -0.00007 -0.00017
Ag2 0.00181 -0.01134 -0.00285
Ag3 -0.00102 0.00414 -0.00173
Ag4 0.00040 -0.00018 0.00015
Ag5 -0.01285 0.00357 -0.00326
Ag6 -0.01130 0.00448 -0.00319
Au1 -0.00025 0.00022 0.00048
Au2 -0.00015 0.00003 0.00032
Au3 -0.00041 0.00013 0.00040
Tl1 0.04523 0.00857 -0.01035
Tl2 0.00084 -0.01308 -0.00207

Tl1 moved by -0.00599 0.01375 0.00005; energy -178600.030434
F1 -0.00025 -0.00076 -0.00021
F2 0.00067 0.00252 0.00065
F3 0.00130 0.00156 0.00039
F4 0.00030 -0.00028 -0.00107
F5 0.00165 0.00052 -0.00134
F6 0.00129 -0.00036 0.00022
F7 -0.00028 0.00002 -0.00078
F8 -0.00317 0.00353 0.00347
F9 -0.00020 -0.00217 -0.00039
F10 -0.00012 0.00027 0.00005
F11 -0.00120 0.00003 0.00032
F12 -0.00119 -0.00140 -0.00123
F13 -0.00030 0.00078 0.00156
F14 -0.00091 -0.00033 0.00252
F15 -0.00068 -0.00355 0.00088
F16 -0.00004 -0.00024 -0.00004
F17 0.00058 -0.00238 -0.00064
F18 0.00106 -0.00265 -0.00092
F19 -0.00004 0.00029 -0.00011
F20 0.00078 -0.00230 0.00088
F21 -0.00140 0.00134 0.00224
F22 -0.00027 -0.00010 0.00112
F23 -0.00152 -0.00114 -0.00176
F24 -0.00090 0.00012 0.00053
F25 -0.00005 0.00062 -0.00025
F26 -0.00006 -0.00208 -0.00069
F27 -0.00838 0.01350 0.00805
F28 0.00021 0.00035 -0.00027
F29 0.00155 0.00037 0.00038
F30 0.00175 0.00084 -0.00121
F31 -0.00015 -0.00029 -0.00032
F32 0.00218 0.00084 0.00028
F33 0.00007 0.00265 -0.00044
F34 0.00002 -0.00041 -0.00039
F35 -0.00161 0.00312 -0.00140
F36 -0.00163 0.00322 -0.00172
K1 -0.00007 -0.00022 0.00004
Zn1 -0.00020 0.00252 0.00956
Zn2 -0.00033 -0.00273 0.00168
Zn3 -0.00015 -0.00047 0.00099
Zn4 -0.00081 -0.00311 -0.00520
Zn5 -0.00037 0.00202 -0.00061
Zn6 0.00040 0.00261 0.00021
Zn7 0.00165 0.00444 -0.00316
Zn8 0.00079 0.00430 -0.00150
Zn9 -0.00114 -0.00354 0.00206
Zn10 -0.00017 0.00125 0.01084
Zn11 -0.00081 -0.00504 -0.00532
Zn12 -0.00041 -0.00105 0.00028
Ag1 0.00021 -0.00013 -0.00037
Ag2 0.01192 0.01125 0.00001
Ag3 -0.00283 0.00823 -0.00244
Ag4 0.00044 0.00003 0.00053
Ag5 -0.00974 -0.00065 -0.00198
Ag6 -0.00903 0.00089 -0.00223
Au1 -0.00048 0.00034 0.00069
Au2 0.00007 -0.00009 0.00008
Au3 -0.00020 0.00005 0.00019
Tl1 0.01054 -0.05169 -0.01095
Tl2 0.01164 0.01472 -0.00176

Tl1 moved by 0.00599 -0.01375 -0.00005; energy -178600.030439
F1 0.00004 0.00031 0.00059
F2 -0.00029 -0.00249 -0.00017
F3 -0.00228 -0.00226 -0.00039
F4 0.00005 0.00002 0.00107
F5 -0.00164 -0.00044 0.00125
F6 -0.00124 -0.00072 -0.00042
F7 -0.00063 0.00036 0.00134
F8 0.00424 -0.00493 -0.00368
F9 0.00013 0.00273 0.00135
F10 -0.00004 -0.00070 0.00009
F11 0.00107 -0.00018 -0.00123
F12 0.00174 0.00110 0.00085
F13 0.00026 0.00001 -0.00156
F14 0.00055 0.00019 -0.00287
F15 0.00055 0.00345 -0.00113
F16 -0.00009 0.00015 0.00040
F17 -0.00157 0.00322 0.00046
F18 -0.00103 0.00274 0.00048
F19 -0.00022 -0.00015 0.00039
F20 0.00000 0.00218 -0.00105
F21 0.00089 -0.00105 -0.00197
F22 0.00029 -0.00045 -0.00147
F23 0.00180 0.00120 0.00080
F24 0.00162 -0.00047 -0.00046
F25 0.00003 -0.00026 0.00014
F26 0.00007 0.00254 0.00104
F27 0.00677 -0.01177 -0.00701
F28 -0.00006 -0.00008 0.00054
F29 -0.00126 -0.00028 -0.00017
F30 -0.00150 -0.00047 0.00118
F31 -0.00017 0.00011 0.00020
F32 -0.00151 -0.00158 -0.00094
F33 -0.00065 -0.00243 -0.00057
F34 0.00025 0.00061 0.00063
F35 0.00159 -0.00327 0.00145
F36 0.00188 -0.00319 0.00138
K1 -0.00041 0.00007 -0.00003
Zn1 -0.00037 -0.00213 -0.01027
Zn2 0.00079 0.00342 -0.00153
Zn3 0.00055 0.00004 -0.00042
Zn4 0.00057 0.00411 0.00562
Zn5 -0.00052 -0.00210 -0.00004
Zn6 0.00005 -0.00221 0.00017
Zn7 -0.00065 -0.00520 0.00317
Zn8 -0.00066 -0.00402 0.00323
Zn9 0.00058 0.00360 -0.00238
Zn10 0.00013 -0.00158 -0.01145
Zn11 0.00088 0.00450 0.00633
Zn12 0.00003 0.00040 -0.00126
Ag1 -0.00027 0.00022 -0.00059
Ag2 -0.01077 -0.00959 0.00084
Ag3 0.00285 -0.00862 0.00194
Ag4 0.00003 -0.00010 -0.00046
Ag5 0.00956 -0.00024 0.00208
Ag6 0.00932 0.00018 0.00256
Au1 0.00073 -0.00025 -0.00077
Au2 0.00047 -0.00025 -0.00018
Au3 0.00030 -0.00013 -0.00022
Tl1 -0.00971 0.05130 0.01113
Tl2 -0.01312 -0.01519 0.00199

Tl1 moved by -0.00059 -0.00371 0.01452; energy -178600.030526
F1 -0.00006 -0.00009 -0.00141
F2 -0.00047 -0.00174 0.00306
F3 -0.00100 0.00020 0.00523
F4 0.00071 -0.00095 -0.00320
F5 0.00186 -0.00164 -0.00132
F6 -0.00030 0.00068 -0.00127
F7 0.00017 -0.00075 -0.00295
F8 0.00039 -0.00250 0.00397
F9 0.00066 0.00073 0.00243
F10 -0.00100 -0.00126 -0.00292
F11 0.00070 0.00208 -0.00060
F12 -0.00058 -0.00172 0.00045
F13 -0.00008 0.00172 -0.00353
F14 -0.00044 0.00201 0.00152
F15 -0.00042 0.00020 0.00178
F16 0.00028 -0.00006 -0.00178
F17 -0.00093 0.00049 -0.00081
F18 -0.00022 -0.00022 -0.00112
F19 0.00090 0.00026 -0.00334
F20 0.00021 0.00165 0.00218
F21 -0.00039 0.00094 0.00325
F22 0.00019 0.00134 -0.00351
F23 -0.00066 -0.00167 -0.00066
F24 0.00143 0.00231 -0.00082
F25 -0.00079 -0.00095 -0.00310
F26 0.00042 0.00025 0.00184
F27 -0.00135 0.00023 0.00432
F28 0.00121 0.00002 -0.00357
F29 -0.00006 0.00121 -0.00107
F30 0.00182 -0.00124 -0.00144
F31 0.00004 -0.00013 -0.00205
F32 -0.00485 -0.00078 0.00724
F33 -0.00137 -0.00173 0.00259
F34 0.00022 -0.00007 -0.00174
F35 0.00070 -0.00090 0.00026
F36 0.00068 -0.00134 0.00240
K1 -0.00021 -0.00038 0.00284
Zn1 -0.00231 0.00889 0.00470
Zn2 -0.00663 -0.00317 0.00786
Zn3 0.00058 0.00255 0.00157
Zn4 0.00794 -0.00288 0.00983
Zn5 -0.00088 -0.00122 0.00020
Zn6 0.00009 -0.00042 0.00102
Zn7 -0.00019 -0.00497 0.00280
Zn8 -0.00080 -0.00337 0.00341
Zn9 -0.00872 -0.00311 0.00910
Zn10 -0.00213 0.00812 0.00593
Zn11 0.00928 -0.00244 0.01066
Zn12 0.00059 0.00280 0.00144
Ag1 0.00005 -0.00022 0.00277
Ag2 0.00081 -0.00308 -0.00762
Ag3 -0.00047 0.00031 -0.00475
Ag4 0.00046 0.00044 0.00247
Ag5 -0.00274 0.00112 -0.00735
Ag6 -0.00215 0.00154 -0.00696
Au1 -0.00151 0.00071 0.00222
Au2 -0.00069 0.00034 0.00221
Au3 -0.00112 0.00042 0.00226
Tl1 0.01459 0.00821 -0.03815
Tl2 -0.00145 -0.00678 -0.00874

Tl1 moved by 0.00059 0.00371 -0.01452; energy -178600.030519
F1 -0.00015 -0.00037 0.00177
F2 0.00089 0.00177 -0.00250
F3 -0.00014 -0.00091 -0.00509
F4 -0.00038 0.00071 0.00322
F5 -0.00187 0.00178 0.00120
F6 0.00036 -0.00172 0.00109
F7 -0.00108 0.00112 0.00350
F8 0.00037 0.00171 -0.00391
F9 -0.00070 -0.00017 -0.00153
F10 0.00082 0.00081 0.00305
F11 -0.00084 -0.00219 -0.00028
F12 0.00111 0.00143 -0.00086
F13 0.00006 -0.00097 0.00352
F14 0.00006 -0.00208 -0.00178
F15 0.00031 -0.00029 -0.00198
F16 -0.00040 -0.00004 0.00213
F17 -0.00005 0.00034 0.00059
F18 0.00025 0.00033 0.00073
F19 -0.00115 -0.00011 0.00360
F20 0.00053 -0.00177 -0.00239
F21 -0.00008 -0.00072 -0.00305
F22 -0.00017 -0.00185 0.00318
F23 0.00096 0.00171 -0.00026
F24 -0.00073 -0.00273 0.00088
F25 0.00080 0.00134 0.00300
F26 -0.00042 0.00021 -0.00144
F27 0.00023 0.00051 -0.00387
F28 -0.00108 0.00024 0.00388
F29 0.00034 -0.00115 0.00126
F30 -0.00156 0.00156 0.00144
F31 -0.00037 -0.00004 0.00195
F32 0.00579 0.00009 -0.00805
F33 0.00076 0.00196 -0.00370
F34 0.00006 0.00027 0.00201
F35 -0.00073 0.00071 0.00012
F36 -0.00041 0.00138 -0.00326
K1 -0.00026 0.00024 -0.00282
Zn1 0.00182 -0.00872 -0.00521
Zn2 0.00690 0.00379 -0.00763
Zn3 -0.00019 -0.00304 -0.00095
Zn4 -0.00797 0.00373 -0.00931
Zn5 0.00003 0.00119 -0.00078
Zn6 0.00033 0.00079 -0.00072
Zn7 0.00116 0.00427 -0.00271
Zn8 0.00095 0.00362 -0.00176
Zn9 0.00842 0.00324 -0.00958
Zn10 0.00202 -0.00823 -0.00674
Zn11 -0.00947 0.00203 -0.00976
Zn12 -0.00094 -0.00339 -0.00246
Ag1 -0.00011 0.00031 -0.00374
Ag2 -0.00010 0.00437 0.00853
Ag3 0.00050 -0.00070 0.00426
Ag4 0.00001 -0.00051 -0.00241
Ag5 0.00281 -0.00197 0.00749
Ag6 0.00222 -0.00052 0.00724
Au1 0.00176 -0.00063 -0.00230
Au2 0.00122 -0.00068 -0.00230
Au3 0.00124 -0.00051 -0.00231
Tl1 -0.01406 -0.00817 0.03894
Tl2 0.00033 0.00662 0.00887

Tl2 moved by 0.01500 -0.00001 0.00003; energy -178600.030492
F1 0.00022 -0.00031 -0.00102
F2 -0.00033 0.00007 0.00074
F3 0.00109 -0.00016 -0.00103
F4 -0.00003 -0.00017 0.00097
F5 -0.00241 0.00006 0.00027
F6 -0.00193 0.00066 0.00109
F7 -0.00058 0.00017 0.00058
F8 0.00329 -0.00056 -0.00392
F9 0.00068 -0.00033 -0.00108
F10 -0.00011 -0.00026 0.00039
F11 0.00338 -0.00031 0.00130
F12 0.00355 -0.00062 0.00179
F13 -0.00008 0.00030 0.00032
F14 -0.00116 -0.00121 -0.00212
F15 0.01146 0.00211 -0.00718
F16 -0.00012 0.00012 0.00098
F17 -0.00278 0.00135 0.00106
F18 -0.00258 -0.00019 0.00027
F19 -0.00017 0.00023 0.00082
F20 0.00218 -0.00292 -0.00263
F21 -0.00085 -0.00004 0.00090
F22 0.00025 -0.00033 -0.00103
F23 0.00097 -0.00187 0.00042
F24 0.00207 -0.00054 0.00002
F25 0.00036 0.00012 -0.00034
F26 0.00166 0.00075 -0.00117
F27 -0.00155 -0.00084 -0.00074
F28 -0.00004 0.00014 0.00043
F29 -0.00025 0.00129 0.00055
F30 -0.00028 0.00135 0.00030
F31 -0.00033 -0.00009 0.00096
F32 0.00008 0.00021 -0.00105
F33 0.00142 0.00087 -0.00156
F34 0.00050 0.00004 -0.00032
F35 0.00133 -0.00040 -0.00030
F36 0.00067 -0.00154 0.00050
K1 -0.00034 0.00003 -0.00009
Zn1 0.00205 0.00214 -0.00887
Zn2 -0.00139 -0.00179 -0.00461
Zn3 -0.00144 -0.00221 0.00700
Zn4 0.00213 0.00249 0.00198
Zn5 -0.00181 -0.00237 -0.00625
Zn6 0.00210 0.00173 -0.01047
Zn7 0.00306 0.00258 0.00248
Zn8 -0.00056 -0.00078 0.00721
Zn9 0.00020 0.00023 -0.00043
Zn10 0.00070 0.00049 -0.00062
Zn11 -0.00104 -0.00140 0.00116
Zn12 -0.00166 -0.00164 0.00038
Ag1 -0.00035 0.00016 -0.00080
Ag2 -0.00319 0.01087 0.00197
Ag3 0.01236 -0.00357 0.00296
Ag4 -0.00012 0.00008 -0.00031
Ag5 0.00089 -0.00455 0.00163
Ag6 0.01147 -0.00379 0.00322
Au1 0.00058 -0.00014 -0.00041
Au2 0.00066 -0.00039 -0.00058
Au3 0.00049 -0.00022 -0.00043
Tl1 -0.00110 0.01301 0.00254
Tl2 -0.04325 -0.00811 0.01215

Tl2 moved by -0.01500 0.00001 -0.00003; energy -178600.030507
F1 -0.00044 -0.00014 0.00141
F2 0.00067 -0.00009 -0.00031
F3 -0.00212 -0.00043 0.00109
F4 0.00038 -0.00009 -0.00097
F5 0.00242 0.00004 -0.00036
F6 0.00198 -0.00174 -0.00131
F7 -0.00033 0.00021 -0.00002
F8 -0.00196 -0.00007 0.00379
F9 -0.00101 0.00083 0.00189
F10 -0.00005 -0.00017 -0.00028
F11 -0.00358 0.00017 -0.00216
F12 -0.00297 0.00032 -0.00223
F13 0.00005 0.00048 -0.00033
F14 0.00091 0.00128 0.00175
F15 -0.01260 -0.00252 0.00746
F16 0.00001 -0.00022 -0.00064
F17 0.00182 -0.00050 -0.00124
F18 0.00263 0.00031 -0.00070
F19 -0.00009 -0.00008 -0.00054
F20 -0.00142 0.00264 0.00238
F21 0.00047 0.00011 -0.00048
F22 -0.00022 -0.00020 0.00068
F23 -0.00069 0.00194 -0.00137
F24 -0.00137 0.00016 0.00004
F25 -0.00038 0.00025 0.00024
F26 -0.00162 -0.00037 0.00160
F27 0.00043 0.00162 0.00116
F28 0.00018 0.00013 -0.00015
F29 0.00052 -0.00122 -0.00035
F30 0.00052 -0.00102 -0.00033
F31 0.00000 -0.00008 -0.00107
F32 0.00061 -0.00098 0.00035
F33 -0.00200 -0.00055 0.00053
F34 -0.00022 0.00015 0.00058
F35 -0.00131 0.00022 0.00032
F36 -0.00042 0.00158 -0.00078
K1 -0.00013 -0.00018 0.00011
Zn1 -0.00267 -0.00180 0.00816
Zn2 0.00186 0.00242 0.00479
Zn3 0.00195 0.00177 -0.00646
Zn4 -0.00236 -0.00154 -0.00151
Zn5 0.00090 0.00236 0.00566
Zn6 -0.00159 -0.00135 0.01100
Zn7 -0.00208 -0.00341 -0.00246
Zn8 0.00061 0.00105 -0.00551
Zn9 -0.00070 -0.00012 0.00001
Zn10 -0.00077 -0.00079 -0.00013
Zn11 0.00107 0.00093 -0.00015
Zn12 0.00132 0.00106 -0.00136
Ag1 0.00029 -0.00007 -0.00017
Ag2 0.00409 -0.00960 -0.00113
Ag3 -0.01226 0.00301 -0.00344
Ag4 0.00060 -0.00015 0.00038
Ag5 -0.00088 0.00372 -0.00150
Ag6 -0.01145 0.00498 -0.00295
Au1 -0.00033 0.00022 0.00033
Au2 -0.00012 0.00005 0.00048
Au3 -0.00039 0.00014 0.00039
Tl1 0.00161 -0.01278 -0.00208
Tl2 0.04268 0.00810 -0.01212

Tl2 moved by -0.00599 0.01375 0.00005; energy -178600.030435
F1 -0.00016 0.00028 0.00015
F2 0.00034 -0.00263 -0.00022
F3 -0.00414 0.00394 0.00378
F4 0.00027 0.00009 -0.00036
F5 0.00130 0.00024 0.00024
F6 0.00161 -0.00013 -0.00133
F7 -0.00047 0.00003 0.00009
F8 0.00241 0.00151 0.00047
F9 -0.00002 0.00265 0.00075
F10 -0.00022 -0.00075 -0.00031
F11 -0.00166 0.00280 -0.00194
F12 -0.00125 0.00302 -0.00193
F13 -0.00017 -0.00014 -0.00045
F14 0.00018 0.00231 -0.00012
F15 0.00180 0.00083 0.00040
F16 0.00016 -0.00015 -0.00093
F17 0.00124 0.00098 -0.00127
F18 0.00126 0.00040 -0.00001
F19 0.00006 -0.00007 -0.00089
F20 -0.00677 0.01178 0.00776
F21 -0.00001 -0.00223 -0.00041
F22 -0.00003 0.00014 -0.00037
F23 -0.00106 0.00048 0.00018
F24 -0.00135 -0.00139 -0.00116
F25 -0.00032 0.00048 0.00127
F26 -0.00155 0.00107 0.00202
F27 -0.00050 -0.00162 0.00108
F28 0.00009 -0.00007 -0.00012
F29 0.00121 -0.00259 -0.00057
F30 0.00104 -0.00232 -0.00059
F31 -0.00006 0.00014 -0.00045
F32 -0.00020 -0.00386 0.00037
F33 -0.00126 0.00007 0.00183
F34 -0.00013 0.00044 0.00142
F35 -0.00140 -0.00126 -0.00093
F36 -0.00104 0.00022 0.00059
K1 -0.00009 0.00000 0.00047
Zn1 -0.00108 -0.00302 0.00153
Zn2 0.00044 0.00230 0.00939
Zn3 -0.00036 -0.00395 -0.00536
Zn4 -0.00044 0.00041 0.00081
Zn5 -0.00091 0.00168 0.01105
Zn6 -0.00054 -0.00322 0.00243
Zn7 0.00034 -0.00099 0.00058
Zn8 -0.00058 -0.00400 -0.00418
Zn9 -0.00005 0.00236 -0.00015
Zn10 0.00026 0.00171 -0.00075
Zn11 0.00075 0.00377 -0.00196
Zn12 0.00046 0.00364 -0.00329
Ag1 0.00020 -0.00014 -0.00038
Ag2 0.01107 0.01355 -0.00293
Ag3 -0.00867 -0.00036 -0.00227
Ag4 0.00047 -0.00026 0.00011
Ag5 -0.00272 0.00757 -0.00218
Ag6 -0.00914 0.00110 -0.00205
Au1 -0.00007 0.00010 0.00013
Au2 -0.00034 0.00018 0.00070
Au3 -0.00017 0.00003 0.00019
Tl1 0.01286 0.01512 -0.00149
Tl2 0.00912 -0.05227 -0.00847

Tl2 moved by 0.00599 -0.01375 -0.00005; energy -178600.030428
F1 -0.00005 -0.00073 0.00021
F2 0.00001 0.00265 0.00063
F3 0.00286 -0.00406 -0.00345
F4 0.00007 -0.00035 0.00035
F5 -0.00127 -0.00010 -0.00034
F6 -0.00153 -0.00089 0.00113
F7 -0.00044 0.00034 0.00046
F8 -0.00167 -0.00228 -0.00033
F9 -0.00008 -0.00211 0.00013
F10 0.00006 0.00032 0.00042
F11 0.00151 -0.00289 0.00107
F12 0.00181 -0.00336 0.00152
F13 0.00013 0.00091 0.00045
F14 -0.00058 -0.00224 -0.00028
F15 -0.00189 -0.00092 -0.00066
F16 -0.00029 0.00004 0.00129
F17 -0.00225 -0.00018 0.00107
F18 -0.00124 -0.00031 -0.00040
F19 -0.00032 0.00022 0.00117
F20 0.00803 -0.01292 -0.00854
F21 -0.00039 0.00225 0.00083
F22 0.00006 -0.00067 0.00005
F23 0.00138 -0.00046 -0.00112
F24 0.00211 0.00100 0.00124
F25 0.00030 -0.00009 -0.00134
F26 0.00166 -0.00082 -0.00154
F27 -0.00064 0.00235 -0.00067
F28 0.00006 0.00034 0.00041
F29 -0.00094 0.00267 0.00080
F30 -0.00082 0.00264 0.00054
F31 -0.00027 -0.00031 0.00035
F32 0.00089 0.00314 -0.00104
F33 0.00064 0.00037 -0.00289
F34 0.00041 -0.00026 -0.00119
F35 0.00139 0.00109 0.00093
F36 0.00126 -0.00014 -0.00087
K1 -0.00038 -0.00015 -0.00046
Zn1 0.00050 0.00332 -0.00204
Zn2 0.00001 -0.00169 -0.00906
Zn3 0.00077 0.00336 0.00593
Zn4 0.00020 0.00045 -0.00039
Zn5 0.00003 -0.00167 -0.01185
Zn6 0.00102 0.00361 -0.00216
Zn7 0.00065 0.00027 -0.00049
Zn8 0.00071 0.00440 0.00585
Zn9 -0.00047 -0.00230 -0.00031
Zn10 -0.00030 -0.00196 0.00000
Zn11 -0.00068 -0.00419 0.00292
Zn12 -0.00086 -0.00425 0.00237
Ag1 -0.00026 0.00023 -0.00059
Ag2 -0.01073 -0.01258 0.00388
Ag3 0.00887 0.00002 0.00181
Ag4 0.00000 0.00019 -0.00004
Ag5 0.00275 -0.00840 0.00231
Ag6 0.00908 -0.00016 0.00232
Au1 0.00032 -0.00002 -0.00019
Au2 0.00088 -0.00052 -0.00080
Au3 0.00028 -0.00012 -0.00023
Tl1 -0.01191 -0.01479 0.00190
Tl2 -0.01042 0.05268 0.00890

Tl2 moved by -0.00059 -0.00371 0.01452; energy -178600.030499
F1 -0.00097 -0.00097 -0.00297
F2 0.00066 0.00037 0.00183
F3 -0.00028 -0.00288 0.00360
F4 0.00109 0.00005 -0.00361
F5 -0.00046 0.00137 -0.00113
F6 0.00183 -0.00217 -0.00149
F7 -0.00015 0.00010 -0.00179
F8 0.00002 0.00040 0.00553
F9 -0.00079 -0.00100 0.00360
F10 -0.00014 -0.00033 -0.00166
F11 0.00031 -0.00115 0.00167
F12 0.00110 -0.00091 0.00215
F13 -0.00013 0.00012 -0.00167
F14 -0.00153 -0.00181 0.00240
F15 -0.00606 -0.00038 0.00710
F16 0.00078 -0.00090 -0.00325
F17 0.00123 -0.00102 -0.00138
F18 -0.00005 0.00125 -0.00145
F19 0.00063 -0.00077 -0.00318
F20 -0.00002 -0.00085 0.00426
F21 0.00010 -0.00017 0.00207
F22 -0.00084 -0.00110 -0.00304
F23 0.00102 0.00249 -0.00123
F24 -0.00034 -0.00216 -0.00035
F25 0.00026 0.00161 -0.00365
F26 0.00045 0.00155 0.00294
F27 -0.00030 0.00194 0.00229
F28 0.00035 -0.00002 -0.00185
F29 -0.00007 -0.00032 -0.00074
F30 -0.00020 0.00003 -0.00088
F31 0.00076 0.00004 -0.00379
F32 -0.00030 -0.00003 0.00193
F33 -0.00031 0.00231 0.00170
F34 0.00033 0.00141 -0.00356
F35 -0.00078 -0.00160 0.00031
F36 0.00091 0.00226 -0.00006
K1 -0.00008 0.00033 0.00206
Zn1 -0.00786 -0.00362 0.00717
Zn2 -0.00170 0.00869 0.00560
Zn3 0.00888 -0.00437 0.01077
Zn4 0.00032 0.00316 0.00164
Zn5 -0.00307 0.00892 0.00605
Zn6 -0.00792 -0.00310 0.00987
Zn7 0.00163 0.00305 0.00192
Zn8 0.00888 -0.00240 0.01049
Zn9 -0.00042 -0.00038 0.00024
Zn10 -0.00049 -0.00114 0.00052
Zn11 -0.00082 -0.00356 0.00288
Zn12 -0.00069 -0.00408 0.00243
Ag1 0.00001 -0.00031 0.00277
Ag2 -0.00017 -0.00671 -0.00674
Ag3 -0.00295 0.00121 -0.00733
Ag4 0.00028 -0.00044 0.00335
Ag5 -0.00047 0.00033 -0.00445
Ag6 -0.00235 0.00160 -0.00706
Au1 -0.00093 0.00045 0.00221
Au2 -0.00143 0.00072 0.00233
Au3 -0.00107 0.00041 0.00224
Tl1 -0.00072 -0.00694 -0.00862
Tl2 0.01505 0.01142 -0.04104

Tl2 moved by 0.00059 0.00371 -0.01452; energy -178600.030494
F1 0.00079 0.00054 0.00334
F2 -0.00033 -0.00036 -0.00136
F3 -0.00071 0.00220 -0.00353
F4 -0.00076 -0.00031 0.00363
F5 0.00050 -0.00126 0.00101
F6 -0.00173 0.00109 0.00131
F7 -0.00076 0.00028 0.00236
F8 0.00087 -0.00116 -0.00554
F9 0.00063 0.00153 -0.00282
F10 -0.00002 -0.00010 0.00180
F11 -0.00048 0.00103 -0.00207
F12 -0.00052 0.00061 -0.00310
F13 0.00010 0.00065 0.00164
F14 0.00116 0.00186 -0.00269
F15 0.00565 0.00024 -0.00720
F16 -0.00091 0.00081 0.00362
F17 -0.00226 0.00188 0.00115
F18 0.00008 -0.00114 0.00105
F19 -0.00089 0.00091 0.00344
F20 0.00075 0.00072 -0.00447
F21 -0.00048 0.00020 -0.00170
F22 0.00085 0.00054 0.00271
F23 -0.00070 -0.00240 0.00031
F24 0.00107 0.00179 0.00039
F25 -0.00027 -0.00127 0.00356
F26 -0.00037 -0.00124 -0.00238
F27 -0.00081 -0.00120 -0.00183
F28 -0.00021 0.00028 0.00213
F29 0.00035 0.00039 0.00093
F30 0.00043 0.00031 0.00088
F31 -0.00107 -0.00021 0.00366
F32 0.00098 -0.00070 -0.00266
F33 -0.00028 -0.00194 -0.00285
F34 -0.00006 -0.00119 0.00380
F35 0.00078 0.00141 -0.00027
F36 -0.00069 -0.00223 -0.00025
K1 -0.00039 -0.00048 -0.00204
Zn1 0.00750 0.00400 -0.00776
Zn2 0.00208 -0.00787 -0.00544
Zn3 -0.00870 0.00395 -0.01032
Zn4 -0.00054 -0.00225 -0.00127
Zn5 0.00226 -0.00915 -0.00664
Zn6 0.00816 0.00343 -0.00946
Zn7 -0.00067 -0.00384 -0.00180
Zn8 -0.00852 0.00267 -0.00872
Zn9 -0.00007 0.00047 -0.00061
Zn10 0.00042 0.00086 -0.00134
Zn11 0.00086 0.00318 -0.00185
Zn12 0.00033 0.00342 -0.00342
Ag1 -0.00006 0.00041 -0.00372
Ag2 0.00095 0.00811 0.00749
Ag3 0.00292 -0.00158 0.00682
Ag4 0.00019 0.00037 -0.00329
Ag5 0.00049 -0.00116 0.00457
Ag6 0.00251 -0.00062 0.00736
Au1 0.00119 -0.00037 -0.00229
Au2 0.00197 -0.00106 -0.00243
Au3 0.00116 -0.00049 -0.00228
Tl1 0.00133 0.00697 0.00913
Tl2 -0.01598 -0.01155 0.04132
```

The force constants are Φ(iα, jβ) = −ΔF(jβ)/Δu(iα), with the forces at rest taken off. In the first cell the force on F1 changes by -0.04608 eV/Å along its shift, so its spring that way is 0.04608/0.015 = 3.072 eV/Å² from this one sense. The two senses are averaged, and symmetry supplies the other atoms.

An exact Φ is symmetric, and each row sums to zero over the atoms, since moving the whole crystal costs nothing. The raw one is asymmetric by 0.00035 eV/Å² in root mean square and 0.0062 at most, and its sums miss zero by up to 0.0026. Both faults were taken out. That repair, weighted by the masses and applied to a mode's eigenvector, measures the mode's noise, which is taken as no less than the root-mean-square asymmetry divided by the mode's mean mass, weighted by the squared displacements. For the lowest mode its size is 1.41e-05 eV/Å²/amu, which is worth 521.47 × √1.41e-05 = 2.0 cm⁻¹. A mode whose frequency is under its own noise can't be told from zero.

Each site's own block of Φ gives the springs that hold it when all other atoms stand still, and the frequencies at which it would rattle alone:

| Site | Atoms | Principal springs (eV/Å²) | Lone frequencies (cm⁻¹) |
| --- | --- | --- | --- |
| F1 | 1 | 2.62 6.01 8.54 | 194 293 350 |
| F2 | 1 | 2.22 5.62 6.72 | 178 284 310 |
| F3 | 1 | 2.86 3.16 9.75 | 202 213 374 |
| F4 | 1 | 2.38 6.21 12.44 | 185 298 422 |
| F5 | 1 | 2.44 6.92 10.52 | 187 315 388 |
| F6 | 1 | 2.45 6.80 10.52 | 187 312 388 |
| F7 | 1 | 2.47 6.33 12.46 | 188 301 422 |
| F8 | 1 | 2.94 3.20 9.82 | 205 214 375 |
| F9 | 1 | 2.14 5.89 6.99 | 175 290 316 |
| F10 | 1 | 2.63 6.32 8.44 | 194 301 348 |
| F11 | 1 | 2.94 6.80 9.54 | 205 312 369 |
| F12 | 1 | 2.97 6.85 9.56 | 206 313 370 |
| F13 | 1 | 2.68 5.97 8.65 | 196 292 352 |
| F14 | 1 | 2.13 5.97 6.95 | 175 292 315 |
| F15 | 1 | 2.25 3.79 9.46 | 180 233 368 |
| F16 | 1 | 2.58 6.15 12.85 | 192 297 429 |
| F17 | 1 | 2.39 6.77 10.42 | 185 311 386 |
| F18 | 1 | 2.61 6.87 10.43 | 193 313 386 |
| F19 | 1 | 2.48 6.36 12.84 | 188 302 429 |
| F20 | 1 | 2.39 3.83 9.14 | 185 234 362 |
| F21 | 1 | 2.07 5.81 6.88 | 172 288 314 |
| F22 | 1 | 2.64 6.28 8.29 | 194 300 344 |
| F23 | 1 | 2.81 6.75 10.10 | 201 311 380 |
| F24 | 1 | 2.29 7.23 10.91 | 181 322 395 |
| F25 | 1 | 2.54 6.51 7.28 | 191 305 323 |
| F26 | 1 | 2.19 5.78 6.70 | 177 288 310 |
| F27 | 1 | 2.40 3.80 9.42 | 185 233 367 |
| F28 | 1 | 2.50 6.05 12.64 | 189 294 425 |
| F29 | 1 | 2.53 6.73 10.30 | 190 310 384 |
| F30 | 1 | 2.37 6.75 10.36 | 184 311 385 |
| F31 | 1 | 2.40 6.06 12.39 | 185 294 421 |
| F32 | 1 | 2.26 3.71 9.11 | 180 231 361 |
| F33 | 1 | 2.20 6.01 6.72 | 177 293 310 |
| F34 | 1 | 2.57 6.53 7.27 | 192 306 322 |
| F35 | 1 | 2.57 6.94 9.81 | 192 315 375 |
| F36 | 1 | 2.94 6.76 9.37 | 205 311 366 |
| K1 | 1 | 3.45 3.90 5.43 | 155 165 194 |
| Zn1 | 1 | 8.01 12.61 12.99 | 183 229 232 |
| Zn2 | 1 | 7.89 12.57 12.96 | 181 229 232 |
| Zn3 | 1 | 8.82 9.28 13.91 | 192 197 241 |
| Zn4 | 1 | 8.59 9.56 13.20 | 189 199 234 |
| Zn5 | 1 | 8.19 12.05 12.98 | 185 224 232 |
| Zn6 | 1 | 8.18 12.23 12.92 | 184 226 232 |
| Zn7 | 1 | 8.38 10.19 12.99 | 187 206 232 |
| Zn8 | 1 | 8.78 9.19 13.64 | 191 195 238 |
| Zn9 | 1 | 8.21 11.98 13.04 | 185 223 233 |
| Zn10 | 1 | 8.09 12.39 12.91 | 183 227 232 |
| Zn11 | 1 | 8.58 9.28 13.99 | 189 196 241 |
| Zn12 | 1 | 9.07 9.37 13.81 | 194 197 240 |
| Ag1 | 1 | 1.98 2.75 4.03 | 71 83 101 |
| Ag2 | 1 | 0.71 2.56 3.08 | 42 80 88 |
| Ag3 | 1 | 0.92 3.79 5.52 | 48 98 118 |
| Ag4 | 1 | 1.94 2.84 4.02 | 70 85 101 |
| Ag5 | 1 | 0.97 3.70 5.63 | 49 97 119 |
| Ag6 | 1 | 0.91 3.05 5.42 | 48 88 117 |
| Au1 | 1 | 3.23 3.99 24.75 | 67 74 185 |
| Au2 | 1 | 2.89 4.18 25.53 | 63 76 188 |
| Au3 | 1 | 3.25 4.03 24.92 | 67 75 185 |
| Tl1 | 1 | 1.89 3.59 4.28 | 50 69 75 |
| Tl2 | 1 | 1.90 3.62 4.26 | 50 69 75 |

### The modes

Dividing Φ by the square roots of the two masses gives the dynamical matrix, whose eigenvalues are the squared frequencies. Three are the crystal's rigid translations, which leaves 177 optical modes. The matrix was first split by the point group's representations, so that each mode has a label however close two frequencies lie. By symmetry the optical modes are 177A, allowed in both Raman and infrared spectra.

For the highest mode the eigenvalue is 0.9103 eV/Å²/amu, and 521.47 × √0.9103 = 497.5 cm⁻¹. These are transverse frequencies, without the field of a long polar wave. The number of atoms that take part is the inverse of the sum of the squares of their shares of the kinetic energy.

| Mode | cm⁻¹ | THz | Symmetry | Allowed in | Atoms taking part | Kinetic energy and motion |
| --- | --- | --- | --- | --- | --- | --- |
| 1 | 21.5 | 0.64 | A | Raman and infrared | 1.8 | Ag 80% |
| 2 | 24.4 | 0.73 | A | Raman and infrared | 32.0 | Zn 55%, F 40% |
| 3 | 25.4 | 0.76 | A | Raman and infrared | 4.9 | Tl 60%, Ag 18% |
| 4 | 29.9 | 0.90 | A | Raman and infrared | 4.6 | Ag 48%, Tl 46% |
| 5 | 33.9 | 1.02 | A | Raman and infrared | 2.4 | Ag 79% |
| 6 | 36.9 | 1.11 | A | Raman and infrared | 6.2 | Tl 39%, Ag 36% |
| 7 | 37.6 | 1.13 | A | Raman and infrared | 10.9 | Ag 38%, Au 26%, Tl 22% |
| 8 | 38.5 | 1.15 | A | Raman and infrared | 8.3 | Ag 37%, Au 25%, Tl 22% |
| 9 | 45.7 | 1.37 | A | Raman and infrared | 4.1 | Tl 59%, Ag 23% |
| 10 | 46.2 | 1.39 | A | Raman and infrared | 7.2 | Ag 51%, Tl 28% |
| 11 | 49.9 | 1.50 | A | Raman and infrared | 13.9 | Ag 37%, Au 29% |
| 12 | 50.6 | 1.52 | A | Raman and infrared | 9.8 | Ag 56%, Zn 16% |
| 13 | 53.0 | 1.59 | A | Raman and infrared | 7.2 | Ag 53%, Au 23% |
| 14 | 53.6 | 1.61 | A | Raman and infrared | 21.9 | Zn 37%, Au 25%, F 20% |
| 15 | 54.3 | 1.63 | A | Raman and infrared | 7.8 | Au 45%, Ag 24%, Zn 16% |
| 16 | 56.4 | 1.69 | A | Raman and infrared | 8.4 | Au 37%, Ag 30% |
| 17 | 57.6 | 1.73 | A | Raman and infrared | 7.8 | Au 47%, Ag 26% |
| 18 | 58.4 | 1.75 | A | Raman and infrared | 10.0 | Ag 46%, Au 28% |
| 19 | 59.1 | 1.77 | A | Raman and infrared | 7.9 | Ag 57%, Au 25% |
| 20 | 61.5 | 1.84 | A | Raman and infrared | 3.2 | Au 79% |
| 21 | 63.4 | 1.90 | A | Raman and infrared | 8.0 | Au 43%, Ag 39% |
| 22 | 65.4 | 1.96 | A | Raman and infrared | 9.2 | Ag 45%, Tl 25%, F 16% |
| 23 | 65.9 | 1.97 | A | Raman and infrared | 12.2 | Ag 48%, Au 20% |
| 24 | 68.9 | 2.07 | A | Raman and infrared | 3.9 | Ag 75% |
| 25 | 70.0 | 2.10 | A | Raman and infrared | 18.3 | Au 33%, Zn 29% |
| 26 | 70.9 | 2.13 | A | Raman and infrared | 9.8 | Au 39%, Ag 36% |
| 27 | 72.0 | 2.16 | A | Raman and infrared | 9.4 | Ag 42%, Au 35% |
| 28 | 73.5 | 2.20 | A | Raman and infrared | 12.4 | Ag 56% |
| 29 | 78.0 | 2.34 | A | Raman and infrared | 9.1 | Ag 54%, Au 26% |
| 30 | 80.2 | 2.40 | A | Raman and infrared | 10.5 | Ag 52%, Au 16% |
| 31 | 85.9 | 2.58 | A | Raman and infrared | 31.4 | Zn 53%, F 33% |
| 32 | 87.7 | 2.63 | A | Raman and infrared | 9.9 | Tl 33%, Ag 22%, Au 17% |
| 33 | 89.8 | 2.69 | A | Raman and infrared | 21.6 | Zn 45%, Ag 25%, F 20% |
| 34 | 91.9 | 2.76 | A | Raman and infrared | 15.8 | Zn 28%, Ag 22%, F 21% |
| 35 | 94.8 | 2.84 | A | Raman and infrared | 10.8 | Ag 41%, Zn 32% |
| 36 | 97.3 | 2.92 | A | Raman and infrared | 19.2 | Zn 35%, Ag 34%, F 23% |
| 37 | 98.8 | 2.96 | A | Raman and infrared | 22.1 | Ag 29%, Zn 25%, F 21% |
| 38 | 102.2 | 3.06 | A | Raman and infrared | 19.6 | Zn 51%, F 28% |
| 39 | 102.9 | 3.08 | A | Raman and infrared | 20.7 | Zn 56%, F 32% |
| 40 | 103.7 | 3.11 | A | Raman and infrared | 17.4 | Zn 67%, F 24% |
| 41 | 105.7 | 3.17 | A | Raman and infrared | 16.6 | Zn 67%, F 25% |
| 42 | 106.8 | 3.20 | A | Raman and infrared | 15.2 | Zn 70%, F 20% |
| 43 | 107.3 | 3.22 | A | Raman and infrared | 19.8 | Zn 57%, F 29% |
| 44 | 107.9 | 3.24 | A | Raman and infrared | 18.4 | Zn 60%, F 28% |
| 45 | 111.3 | 3.34 | A | Raman and infrared | 24.6 | Zn 42%, F 36% |
| 46 | 113.8 | 3.41 | A | Raman and infrared | 26.2 | Zn 38%, F 38%, Ag 20% |
| 47 | 115.7 | 3.47 | A | Raman and infrared | 26.3 | F 52%, Zn 36% |
| 48 | 117.8 | 3.53 | A | Raman and infrared | 28.8 | F 52%, Zn 39% |
| 49 | 118.6 | 3.55 | A | Raman and infrared | 23.6 | F 53%, Zn 33% |
| 50 | 120.4 | 3.61 | A | Raman and infrared | 27.0 | F 49%, Zn 39% |
| 51 | 123.2 | 3.69 | A | Raman and infrared | 23.6 | F 48%, Ag 20%, Zn 20% |
| 52 | 124.7 | 3.74 | A | Raman and infrared | 30.0 | F 65%, Zn 18% |
| 53 | 127.3 | 3.82 | A | Raman and infrared | 24.9 | F 56%, Zn 29% |
| 54 | 128.9 | 3.86 | A | Raman and infrared | 29.0 | F 58%, Zn 31% |
| 55 | 130.4 | 3.91 | A | Raman and infrared | 29.2 | F 55%, Zn 38% |
| 56 | 133.2 | 3.99 | A | Raman and infrared | 23.7 | F 75%, Zn 19% |
| 57 | 135.1 | 4.05 | A | Raman and infrared | 25.6 | F 51%, Zn 30% |
| 58 | 136.8 | 4.10 | A | Raman and infrared | 26.7 | F 54%, Zn 26% |
| 59 | 137.6 | 4.13 | A | Raman and infrared | 26.0 | F 46%, Zn 35% |
| 60 | 138.3 | 4.15 | A | Raman and infrared | 21.0 | F 51%, Zn 33% |
| 61 | 143.4 | 4.30 | A | Raman and infrared | 27.6 | F 64%, Zn 23% |
| 62 | 146.5 | 4.39 | A | Raman and infrared | 18.2 | F 68%, Zn 20% |
| 63 | 147.4 | 4.42 | A | Raman and infrared | 22.2 | F 74%, Zn 17% |
| 64 | 151.7 | 4.55 | A | Raman and infrared | 20.3 | F 74%, Zn 18% |
| 65 | 156.2 | 4.68 | A | Raman and infrared | 18.6 | F 65%, Zn 27% |
| 66 | 158.5 | 4.75 | A | Raman and infrared | 19.4 | F 67%, Zn 24% |
| 67 | 162.5 | 4.87 | A | Raman and infrared | 16.5 | F 52%, Zn 25%, K 17% |
| 68 | 165.0 | 4.95 | A | Raman and infrared | 21.4 | F 72% |
| 69 | 166.5 | 4.99 | A | Raman and infrared | 23.3 | F 82% |
| 70 | 168.5 | 5.05 | A | Raman and infrared | 21.6 | F 73%, Zn 21% |
| 71 | 169.4 | 5.08 | A | Raman and infrared | 20.2 | F 66%, Zn 20% |
| 72 | 171.1 | 5.13 | A | Raman and infrared | 17.6 | F 75%, Zn 18% |
| 73 | 172.4 | 5.17 | A | Raman and infrared | 19.4 | F 75%, Zn 18% |
| 74 | 173.9 | 5.21 | A | Raman and infrared | 23.9 | F 77% |
| 75 | 176.3 | 5.29 | A | Raman and infrared | 16.8 | F 58%, Zn 19%, K 18% |
| 76 | 179.8 | 5.39 | A | Raman and infrared | 26.6 | F 77% |
| 77 | 182.8 | 5.48 | A | Raman and infrared | 29.1 | F 68%, Zn 25% |
| 78 | 183.5 | 5.50 | A | Raman and infrared | 19.7 | F 73%, Zn 24% |
| 79 | 184.8 | 5.54 | A | Raman and infrared | 18.7 | F 74%, Zn 22% |
| 80 | 186.1 | 5.58 | A | Raman and infrared | 13.1 | F 74%, Zn 25% |
| 81 | 188.5 | 5.65 | A | Raman and infrared | 15.6 | F 83% |
| 82 | 189.5 | 5.68 | A | Raman and infrared | 21.4 | F 77%, Zn 17% |
| 83 | 191.1 | 5.73 | A | Raman and infrared | 19.6 | F 80% |
| 84 | 193.5 | 5.80 | A | Raman and infrared | 20.5 | F 69%, Zn 21% |
| 85 | 195.4 | 5.86 | A | Raman and infrared | 15.6 | F 73%, Zn 20% |
| 86 | 198.9 | 5.96 | A | Raman and infrared | 21.8 | F 70%, Zn 25% |
| 87 | 200.9 | 6.02 | A | Raman and infrared | 27.1 | F 80% |
| 88 | 202.5 | 6.07 | A | Raman and infrared | 24.4 | F 66%, Zn 30% |
| 89 | 203.4 | 6.10 | A | Raman and infrared | 16.2 | F 54%, Zn 45% |
| 90 | 203.4 | 6.10 | A | Raman and infrared | 23.3 | F 71%, Zn 21% |
| 91 | 205.0 | 6.15 | A | Raman and infrared | 13.3 | F 57%, Zn 42% |
| 92 | 207.3 | 6.22 | A | Raman and infrared | 16.4 | F 65%, Zn 30% |
| 93 | 208.1 | 6.24 | A | Raman and infrared | 15.0 | Zn 50%, F 42% |
| 94 | 208.9 | 6.26 | A | Raman and infrared | 21.7 | F 63%, Zn 34% |
| 95 | 211.7 | 6.35 | A | Raman and infrared | 18.4 | F 67%, Zn 17%, K 15% |
| 96 | 214.6 | 6.43 | A | Raman and infrared | 17.0 | F 81% |
| 97 | 218.7 | 6.56 | A | Raman and infrared | 19.4 | F 71%, Zn 20% |
| 98 | 219.3 | 6.57 | A | Raman and infrared | 16.6 | F 74% |
| 99 | 226.7 | 6.80 | A | Raman and infrared | 17.1 | F 79%, Zn 16% |
| 100 | 228.7 | 6.86 | A | Raman and infrared | 26.7 | F 65%, Zn 27% |
| 101 | 231.1 | 6.93 | A | Raman and infrared | 24.7 | F 60%, Zn 39% |
| 102 | 234.8 | 7.04 | A | Raman and infrared | 27.4 | F 80%, Zn 18% |
| 103 | 235.7 | 7.06 | A | Raman and infrared | 32.4 | F 69%, Zn 27% |
| 104 | 239.5 | 7.18 | A | Raman and infrared | 25.9 | F 68%, Zn 31% |
| 105 | 242.3 | 7.26 | A | Raman and infrared | 18.8 | F 72%, Zn 26% |
| 106 | 244.1 | 7.32 | A | Raman and infrared | 24.2 | F 68%, Zn 28% |
| 107 | 245.2 | 7.35 | A | Raman and infrared | 20.9 | F 62%, Zn 36% |
| 108 | 247.1 | 7.41 | A | Raman and infrared | 27.6 | F 71%, Zn 28%; stretches Zn–F |
| 109 | 247.9 | 7.43 | A | Raman and infrared | 26.0 | F 70%, Zn 29% |
| 110 | 249.5 | 7.48 | A | Raman and infrared | 21.0 | F 89%; stretches Zn–F |
| 111 | 249.8 | 7.49 | A | Raman and infrared | 30.7 | F 77%, Zn 23%; stretches Zn–F |
| 112 | 250.3 | 7.50 | A | Raman and infrared | 13.9 | F 97%; stretches Zn–F |
| 113 | 250.8 | 7.52 | A | Raman and infrared | 32.4 | F 78%, Zn 21% |
| 114 | 254.3 | 7.62 | A | Raman and infrared | 29.3 | F 90%; stretches Zn–F |
| 115 | 257.4 | 7.72 | A | Raman and infrared | 26.3 | F 81%, Zn 18%; stretches Zn–F |
| 116 | 258.8 | 7.76 | A | Raman and infrared | 25.4 | Zn 57%, F 42% |
| 117 | 260.2 | 7.80 | A | Raman and infrared | 31.2 | F 75%, Zn 24%; stretches Zn–F |
| 118 | 266.6 | 7.99 | A | Raman and infrared | 19.4 | F 88% |
| 119 | 269.8 | 8.09 | A | Raman and infrared | 26.3 | F 94%; stretches Zn–F |
| 120 | 273.7 | 8.21 | A | Raman and infrared | 31.2 | F 81%, Zn 18%; stretches Zn–F |
| 121 | 274.6 | 8.23 | A | Raman and infrared | 20.6 | F 89%; stretches Zn–F |
| 122 | 275.8 | 8.27 | A | Raman and infrared | 27.5 | F 80%, Zn 20%; stretches Zn–F |
| 123 | 278.7 | 8.36 | A | Raman and infrared | 17.8 | F 93%; stretches Zn–F |
| 124 | 279.1 | 8.37 | A | Raman and infrared | 17.2 | F 94%; stretches Zn–F |
| 125 | 282.9 | 8.48 | A | Raman and infrared | 15.6 | F 93%; stretches Zn–F |
| 126 | 294.0 | 8.82 | A | Raman and infrared | 28.6 | F 82%, Zn 18%; stretches Zn–F |
| 127 | 295.7 | 8.86 | A | Raman and infrared | 22.8 | F 83%, Zn 16%; stretches Zn–F |
| 128 | 298.7 | 8.95 | A | Raman and infrared | 23.3 | F 83%, Zn 16% |
| 129 | 303.2 | 9.09 | A | Raman and infrared | 20.4 | F 79%, Zn 20%; stretches Zn–F |
| 130 | 304.7 | 9.14 | A | Raman and infrared | 30.9 | F 89%; stretches Zn–F |
| 131 | 306.3 | 9.18 | A | Raman and infrared | 14.4 | F 76%, Zn 24%; stretches Zn–F |
| 132 | 310.9 | 9.32 | A | Raman and infrared | 17.0 | F 74%, Zn 26%; stretches Zn–F |
| 133 | 318.0 | 9.53 | A | Raman and infrared | 16.8 | F 85%; stretches Zn–F |
| 134 | 319.5 | 9.58 | A | Raman and infrared | 20.5 | F 84%, Zn 16%; stretches Zn–F |
| 135 | 323.9 | 9.71 | A | Raman and infrared | 17.9 | F 86%; stretches Zn–F |
| 136 | 326.8 | 9.80 | A | Raman and infrared | 15.6 | F 81%, Zn 18%; stretches Zn–F |
| 137 | 327.1 | 9.81 | A | Raman and infrared | 16.4 | F 84%, Zn 15%; stretches Zn–F |
| 138 | 327.8 | 9.83 | A | Raman and infrared | 16.9 | F 81%, Zn 18%; stretches Zn–F |
| 139 | 330.0 | 9.89 | A | Raman and infrared | 23.2 | F 83%, Zn 16%; stretches Zn–F |
| 140 | 331.6 | 9.94 | A | Raman and infrared | 18.7 | F 85%; stretches Zn–F |
| 141 | 333.5 | 10.00 | A | Raman and infrared | 30.9 | F 80%, Zn 20%; stretches Zn–F |
| 142 | 338.4 | 10.14 | A | Raman and infrared | 11.6 | F 82%, Zn 18%; stretches Zn–F |
| 143 | 342.1 | 10.25 | A | Raman and infrared | 12.7 | F 82%, Zn 18%; stretches Zn–F |
| 144 | 348.4 | 10.44 | A | Raman and infrared | 14.5 | F 84%, Zn 16%; stretches Zn–F |
| 145 | 349.2 | 10.47 | A | Raman and infrared | 15.8 | F 84%, Zn 16%; stretches Zn–F |
| 146 | 363.2 | 10.89 | A | Raman and infrared | 21.1 | F 84%; stretches Zn–F |
| 147 | 366.7 | 10.99 | A | Raman and infrared | 24.1 | F 82%, Zn 16%; stretches Zn–F |
| 148 | 368.1 | 11.04 | A | Raman and infrared | 19.8 | F 81%, Zn 18%; stretches Zn–F |
| 149 | 378.2 | 11.34 | A | Raman and infrared | 17.2 | F 88%; stretches Zn–F |
| 150 | 379.6 | 11.38 | A | Raman and infrared | 17.0 | F 87%; stretches Zn–F |
| 151 | 380.9 | 11.42 | A | Raman and infrared | 20.0 | F 88%; stretches Zn–F |
| 152 | 382.6 | 11.47 | A | Raman and infrared | 22.4 | F 83%, Zn 17%; stretches Zn–F |
| 153 | 386.5 | 11.59 | A | Raman and infrared | 21.7 | F 87%; stretches Zn–F |
| 154 | 387.5 | 11.62 | A | Raman and infrared | 17.4 | F 86%; stretches Zn–F |
| 155 | 390.5 | 11.71 | A | Raman and infrared | 21.3 | F 91%; stretches Zn–F |
| 156 | 393.8 | 11.81 | A | Raman and infrared | 19.0 | F 87%; stretches Zn–F |
| 157 | 398.8 | 11.95 | A | Raman and infrared | 18.3 | F 88%; stretches Zn–F |
| 158 | 400.5 | 12.01 | A | Raman and infrared | 18.6 | F 88%; stretches Zn–F |
| 159 | 401.3 | 12.03 | A | Raman and infrared | 17.0 | F 89%; stretches Zn–F |
| 160 | 402.6 | 12.07 | A | Raman and infrared | 23.0 | F 88%; stretches Zn–F |
| 161 | 406.2 | 12.18 | A | Raman and infrared | 24.4 | F 88%; stretches Zn–F |
| 162 | 410.2 | 12.30 | A | Raman and infrared | 18.8 | F 89%; stretches Zn–F |
| 163 | 422.9 | 12.68 | A | Raman and infrared | 22.8 | F 91%; stretches Zn–F |
| 164 | 424.7 | 12.73 | A | Raman and infrared | 24.3 | F 92%; stretches Zn–F |
| 165 | 428.9 | 12.86 | A | Raman and infrared | 24.3 | F 95%; stretches Zn–F |
| 166 | 431.5 | 12.94 | A | Raman and infrared | 28.4 | F 92%; stretches Zn–F |
| 167 | 434.3 | 13.02 | A | Raman and infrared | 25.5 | F 90%; stretches Zn–F |
| 168 | 443.2 | 13.29 | A | Raman and infrared | 19.3 | F 94%; stretches Zn–F |
| 169 | 448.0 | 13.43 | A | Raman and infrared | 18.0 | F 94%; stretches Zn–F |
| 170 | 450.0 | 13.49 | A | Raman and infrared | 16.9 | F 96%; stretches Zn–F |
| 171 | 454.1 | 13.61 | A | Raman and infrared | 14.9 | F 96%; stretches Zn–F |
| 172 | 460.8 | 13.81 | A | Raman and infrared | 21.0 | F 95%; stretches Zn–F |
| 173 | 464.8 | 13.93 | A | Raman and infrared | 22.3 | F 81%, Zn 19%; stretches Zn–F |
| 174 | 478.5 | 14.34 | A | Raman and infrared | 13.4 | F 94%; stretches Zn–F and Au–F |
| 175 | 479.8 | 14.38 | A | Raman and infrared | 13.7 | F 95%; stretches Zn–F |
| 176 | 482.4 | 14.46 | A | Raman and infrared | 8.1 | F 89%; stretches Au–F |
| 177 | 497.5 | 14.92 | A | Raman and infrared | 14.6 | F 92%; stretches Au–F and Zn–F |

The eigenvectors of the lowest and highest modes follow, weighted by mass and of unit length, with one partner of any degenerate set:

| Atom | 21 cm⁻¹ (A) | 24 cm⁻¹ (A) | 25 cm⁻¹ (A) | 482 cm⁻¹ (A) | 498 cm⁻¹ (A) |
| --- | --- | --- | --- | --- | --- |
| F1 | 0.012 0.006 0.004 | 0.062 0.104 -0.018 | 0.013 0.034 0.002 | -0.032 -0.006 -0.003 | -0.021 0.008 0.037 |
| F2 | -0.008 -0.033 -0.016 | -0.038 -0.116 -0.004 | 0.004 0.023 -0.003 | 0.004 -0.001 0.006 | 0.003 -0.004 -0.022 |
| F3 | 0.017 -0.010 0.008 | -0.035 -0.066 0.000 | -0.015 -0.024 -0.002 | 0.015 -0.007 0.066 | 0.020 -0.012 0.108 |
| F4 | 0.010 0.002 0.005 | 0.023 0.065 0.002 | 0.027 0.049 0.000 | -0.131 0.074 0.182 | 0.156 -0.062 -0.222 |
| F5 | 0.017 -0.005 0.014 | 0.041 0.101 0.013 | 0.009 0.029 0.016 | -0.122 0.066 0.005 | 0.132 -0.059 -0.008 |
| F6 | 0.000 -0.018 0.004 | -0.038 -0.105 -0.016 | 0.005 0.019 0.013 | 0.050 0.057 0.001 | 0.141 -0.054 -0.007 |
| F7 | -0.004 -0.007 -0.005 | -0.035 -0.056 -0.002 | 0.022 0.043 -0.004 | -0.160 0.053 0.173 | 0.154 -0.065 -0.210 |
| F8 | 0.031 0.003 0.005 | 0.036 0.067 0.002 | -0.011 -0.022 0.000 | -0.006 0.014 -0.048 | 0.019 -0.007 0.097 |
| F9 | 0.027 -0.027 0.010 | 0.035 0.122 -0.016 | 0.006 0.035 0.000 | -0.012 -0.007 0.014 | 0.002 -0.004 -0.027 |
| F10 | 0.000 0.002 -0.015 | -0.037 -0.117 -0.011 | 0.011 0.025 -0.005 | 0.018 -0.014 -0.011 | -0.019 0.000 0.034 |
| F11 | -0.001 -0.004 0.011 | -0.037 -0.091 0.004 | 0.003 0.012 -0.001 | 0.033 0.113 0.017 | -0.124 0.068 0.038 |
| F12 | 0.017 0.002 0.016 | 0.043 0.092 -0.002 | 0.010 0.017 0.005 | 0.033 0.104 0.018 | -0.126 0.070 0.039 |
| F13 | 0.003 -0.006 0.007 | 0.032 0.110 0.014 | 0.015 0.029 -0.002 | 0.023 -0.015 -0.009 | -0.018 0.005 0.037 |
| F14 | -0.007 -0.014 0.009 | -0.041 -0.116 0.003 | 0.005 0.023 0.005 | -0.011 -0.006 0.009 | 0.003 0.000 -0.022 |
| F15 | -0.004 0.007 -0.018 | 0.033 -0.111 -0.021 | -0.041 0.004 0.010 | -0.005 0.011 -0.055 | 0.011 -0.006 0.096 |
| F16 | 0.000 0.003 0.004 | 0.022 0.058 -0.017 | 0.019 0.051 -0.005 | 0.297 -0.150 -0.320 | 0.217 -0.108 -0.278 |
| F17 | 0.006 0.003 0.005 | 0.048 0.099 -0.022 | 0.015 0.023 -0.015 | 0.047 0.050 0.002 | 0.142 -0.059 -0.006 |
| F18 | 0.003 -0.007 -0.001 | -0.040 -0.081 -0.003 | 0.005 0.010 0.001 | -0.114 0.053 0.006 | 0.129 -0.058 -0.010 |
| F19 | -0.001 -0.004 0.008 | -0.018 -0.065 0.005 | 0.019 0.045 0.000 | 0.298 -0.150 -0.334 | 0.206 -0.105 -0.272 |
| F20 | -0.022 -0.004 -0.001 | 0.086 0.060 -0.024 | 0.028 -0.033 -0.014 | 0.008 -0.008 0.057 | 0.013 -0.007 0.104 |
| F21 | 0.031 0.012 0.016 | 0.070 0.105 0.011 | 0.029 0.027 0.000 | 0.005 -0.002 0.006 | 0.006 0.000 -0.027 |
| F22 | 0.001 -0.009 0.011 | -0.056 -0.097 0.010 | 0.008 0.021 0.006 | -0.034 -0.002 0.000 | -0.021 0.013 0.035 |
| F23 | -0.017 -0.009 -0.041 | -0.048 -0.108 0.003 | 0.010 0.023 -0.004 | 0.103 -0.047 -0.025 | -0.130 0.058 0.024 |
| F24 | 0.005 0.000 -0.001 | 0.046 0.106 -0.010 | 0.015 0.033 0.000 | -0.063 -0.114 0.005 | -0.168 0.065 0.022 |
| F25 | 0.014 0.002 0.018 | 0.048 0.111 0.002 | 0.016 0.030 0.003 | 0.021 0.019 -0.013 | -0.017 0.011 0.029 |
| F26 | 0.002 0.015 -0.010 | -0.070 -0.103 0.000 | 0.020 0.020 -0.002 | 0.003 0.007 0.006 | 0.004 0.000 -0.023 |
| F27 | -0.035 -0.010 -0.009 | -0.094 -0.054 0.021 | 0.026 -0.035 -0.009 | -0.013 -0.006 -0.060 | 0.014 -0.004 0.096 |
| F28 | 0.014 -0.002 0.001 | 0.030 0.051 0.010 | 0.023 0.050 0.007 | -0.208 0.076 0.227 | 0.171 -0.074 -0.229 |
| F29 | 0.014 0.002 0.010 | 0.035 0.085 0.005 | 0.009 0.017 0.001 | -0.013 -0.075 0.000 | 0.146 -0.070 -0.014 |
| F30 | -0.014 0.000 -0.016 | -0.047 -0.100 0.017 | 0.010 0.017 -0.014 | 0.005 -0.080 -0.002 | 0.131 -0.068 -0.010 |
| F31 | 0.004 -0.014 -0.006 | -0.031 -0.065 -0.005 | 0.019 0.046 0.004 | -0.159 0.085 0.206 | 0.157 -0.062 -0.219 |
| F32 | -0.017 0.026 -0.004 | -0.024 0.102 0.018 | -0.040 0.007 0.014 | -0.014 -0.005 -0.061 | 0.009 -0.006 0.095 |
| F33 | 0.006 -0.001 0.018 | 0.040 0.110 0.003 | 0.011 0.032 0.004 | 0.005 0.012 0.008 | 0.004 -0.001 -0.023 |
| F34 | -0.016 -0.024 -0.010 | -0.049 -0.108 0.000 | 0.009 0.020 0.000 | 0.021 0.015 -0.015 | -0.016 0.012 0.031 |
| F35 | -0.005 -0.009 0.009 | -0.043 -0.093 -0.006 | 0.006 0.011 0.004 | -0.072 -0.093 0.010 | -0.130 0.047 0.031 |
| F36 | 0.013 0.000 0.009 | 0.036 0.089 0.003 | 0.007 0.018 -0.002 | 0.102 -0.028 -0.033 | -0.121 0.052 0.033 |
| K1 | 0.006 -0.002 -0.003 | 0.001 -0.003 0.002 | 0.026 0.063 -0.001 | 0.005 0.013 0.004 | 0.016 -0.005 0.012 |
| Zn1 | 0.018 0.010 0.009 | 0.084 0.180 0.003 | 0.019 0.037 0.000 | -0.012 -0.026 -0.004 | -0.007 0.001 -0.007 |
| Zn2 | -0.020 -0.003 0.022 | -0.078 -0.180 0.002 | 0.008 0.024 -0.002 | 0.001 0.001 0.004 | -0.007 0.002 -0.009 |
| Zn3 | 0.041 -0.009 0.032 | 0.092 0.209 -0.014 | 0.029 0.063 0.002 | 0.026 -0.026 0.000 | 0.001 -0.003 -0.005 |
| Zn4 | 0.007 -0.021 0.008 | -0.090 -0.208 -0.007 | 0.018 0.043 0.002 | 0.008 0.013 -0.001 | 0.001 0.002 -0.006 |
| Zn5 | 0.013 0.003 0.000 | 0.096 0.177 -0.028 | 0.037 0.038 -0.019 | 0.005 0.007 0.003 | -0.002 0.005 -0.006 |
| Zn6 | 0.009 -0.028 -0.023 | -0.062 -0.194 -0.017 | 0.000 0.034 0.010 | -0.011 -0.023 -0.002 | -0.007 -0.003 -0.009 |
| Zn7 | 0.003 0.005 -0.027 | 0.095 0.206 -0.004 | 0.029 0.057 -0.003 | 0.004 0.016 -0.002 | 0.009 -0.003 -0.004 |
| Zn8 | 0.000 -0.027 0.039 | -0.091 -0.203 0.009 | 0.018 0.042 0.007 | 0.023 -0.025 0.001 | 0.001 -0.005 -0.007 |
| Zn9 | 0.026 -0.006 -0.008 | 0.057 0.190 0.019 | 0.004 0.052 0.018 | 0.010 0.020 0.002 | -0.005 0.001 -0.007 |
| Zn10 | -0.012 -0.018 -0.011 | -0.103 -0.176 0.013 | 0.026 0.024 -0.008 | 0.009 0.019 0.005 | -0.003 0.008 -0.009 |
| Zn11 | 0.025 -0.001 0.055 | 0.084 0.208 0.017 | 0.028 0.062 0.006 | -0.028 0.006 0.001 | -0.003 0.003 -0.006 |
| Zn12 | -0.055 -0.002 -0.101 | -0.093 -0.211 0.003 | 0.019 0.045 -0.010 | -0.032 0.012 0.001 | 0.001 0.001 -0.005 |
| Ag1 | -0.010 -0.014 0.024 | 0.015 -0.012 -0.036 | 0.057 0.112 0.007 | -0.007 -0.006 -0.002 | 0.013 -0.007 0.011 |
| Ag2 | -0.497 0.250 -0.647 | 0.043 -0.020 0.063 | -0.171 -0.329 -0.053 | -0.001 0.003 0.004 | 0.008 -0.003 -0.010 |
| Ag3 | -0.077 -0.006 0.028 | 0.053 0.030 -0.023 | -0.008 -0.051 0.012 | 0.003 -0.005 0.003 | -0.012 0.007 -0.011 |
| Ag4 | 0.019 -0.008 -0.022 | -0.037 0.014 0.044 | 0.052 0.118 -0.003 | -0.006 -0.005 -0.002 | 0.013 -0.007 0.011 |
| Ag5 | -0.152 0.015 0.150 | -0.046 -0.028 -0.005 | -0.008 -0.036 0.022 | 0.002 0.009 -0.001 | -0.012 0.008 -0.011 |
| Ag6 | 0.113 0.019 -0.097 | 0.002 -0.011 0.017 | -0.026 0.007 -0.039 | 0.001 -0.005 0.001 | -0.013 0.002 -0.011 |
| Au1 | 0.006 -0.006 -0.009 | -0.021 0.001 0.006 | 0.099 0.198 -0.008 | 0.091 -0.038 -0.070 | -0.102 0.042 0.081 |
| Au2 | -0.005 0.000 0.013 | 0.003 -0.016 -0.021 | 0.083 0.201 -0.014 | -0.177 0.093 0.139 | -0.133 0.070 0.109 |
| Au3 | 0.035 -0.027 -0.003 | -0.001 -0.014 0.007 | 0.090 0.198 0.025 | 0.114 -0.047 -0.089 | -0.107 0.044 0.087 |
| Tl1 | 0.109 -0.058 0.179 | -0.106 0.077 -0.007 | -0.239 -0.493 0.005 | -0.001 0.003 0.003 | 0.007 -0.003 -0.009 |
| Tl2 | 0.230 0.000 0.216 | 0.112 -0.023 -0.020 | -0.197 -0.507 0.026 | -0.002 -0.004 -0.003 | 0.007 -0.004 -0.010 |

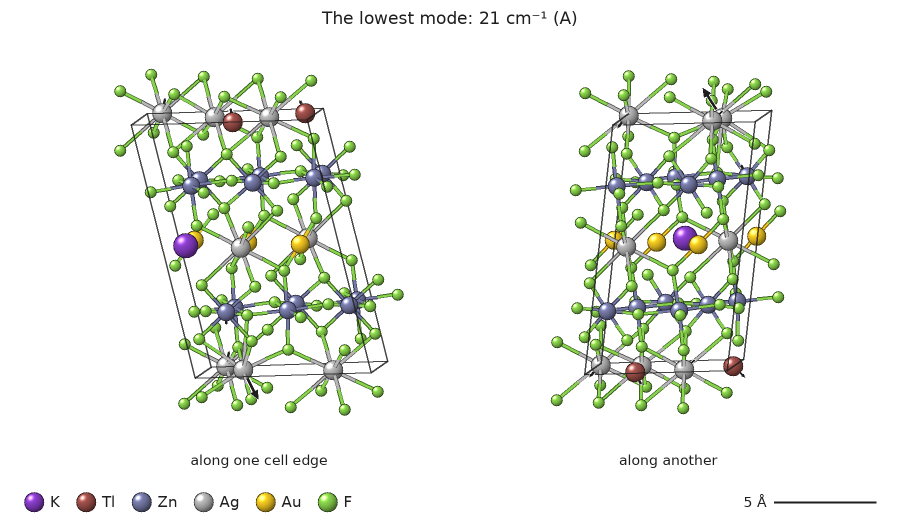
The lowest mode of polymorph F1-3 of KTl2Zn12Ag6Au3F36, at 21 cm⁻¹ (A). Its kinetic energy and motion: Ag 80%. The arrows give the atoms' displacements, much enlarged and seen along two edges of the cell. Those under 15% of the largest are left out.

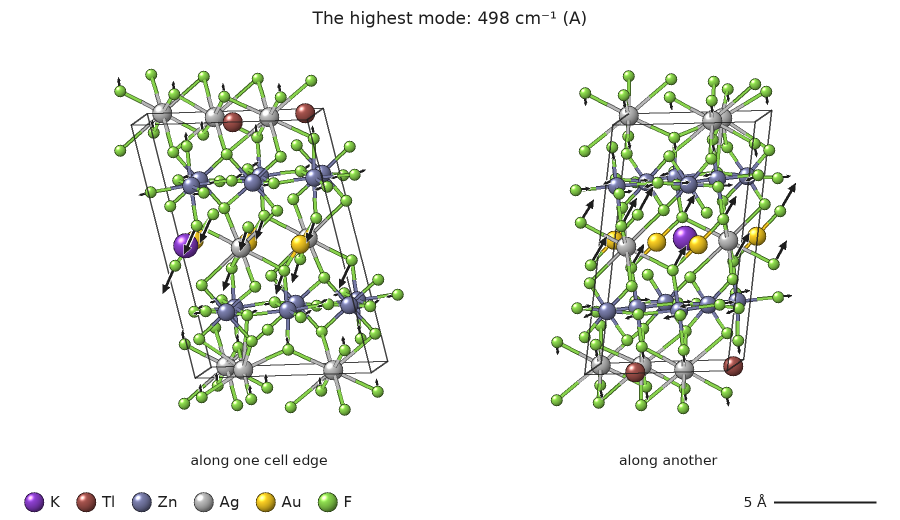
The highest mode of polymorph F1-3 of KTl2Zn12Ag6Au3F36, at 498 cm⁻¹ (A). Its kinetic energy and motion: F 92%; stretches Au–F and Zn–F. The arrows give the atoms' displacements, much enlarged and seen along two edges of the cell. Those under 15% of the largest are left out.

### Convergence and error bars

To test the settings, a mode was frozen in, by 0.03 Å for the atom that moves most, in both senses. The table has its normal coordinate Q in Å √amu, and the returned forces projected on it, in eV/(Å √amu). The frequency is 521.47 times the root of (F₋ − F₊)/2Q.

| Mode | k-mesh | Cutoff (eV) | Q | F₊ | F₋ | cm⁻¹ |
| --- | --- | --- | --- | --- | --- | --- |
| 25 cm⁻¹ (A) | 5×4×3 | 500 | 0.78279 | -0.001827 | 0.001881 | 25.38 |
| 25 cm⁻¹ (A) | 7×6×4 | 500 | 0.78279 | -0.001827 | 0.001881 | 25.38 |
| 25 cm⁻¹ (A) | 5×4×3 | 650 | 0.78279 | -0.001814 | 0.001859 | 25.26 |
| 498 cm⁻¹ (A) | 5×4×3 | 500 | 0.35426 | -0.322148 | 0.323797 | 497.91 |
| 498 cm⁻¹ (A) | 7×6×4 | 500 | 0.35426 | -0.322149 | 0.323798 | 497.91 |
| 498 cm⁻¹ (A) | 5×4×3 | 650 | 0.35426 | -0.322166 | 0.323815 | 497.93 |

So the mode at 25 cm⁻¹ (A) moves by 0.00 for the finer mesh, 0.12 for the higher cutoff, 0.00 for freezing the mode in place of single atoms and 0.04 for the noise in the force constants, which add in quadrature to ±0.2 cm⁻¹.

So the mode at 498 cm⁻¹ (A) moves by 0.00 for the finer mesh, 0.01 for the higher cutoff, 0.38 for freezing the mode in place of single atoms and 0.03 for the noise in the force constants, which add in quadrature to ±0.4 cm⁻¹.

The error bars are numerical, and rounded up. They leave out the functional's own error, which is usually the larger, and all effects of temperature.

### Against the learned potential

The search for structures calculated the same modes in its learned interatomic potential, which is neither PET-MAD nor PET-OMat, and returned the frequencies in the last column.

| Place | DFT (cm⁻¹) | Potential (cm⁻¹) |
| --- | --- | --- |
| 1 | 21 | 19 |
| 2 | 24 | 22 |
| 3 | 25 | 24 |
| 4 | 30 | 25 |
| 5 | 34 | 29 |
| 6 | 37 | 35 |
| 7 | 38 | 37 |
| 8 | 38 | 38 |
| 9 | 46 | 45 |
| 10 | 46 | 45 |
| 11 | 50 | 50 |
| 12 | 51 | 52 |
| 13 | 53 | 53 |
| 14 | 54 | 54 |
| 15 | 54 | 55 |
| 16 | 56 | 57 |
| 17 | 58 | 57 |
| 18 | 58 | 60 |
| 19 | 59 | 61 |
| 20 | 61 | 63 |
| 21 | 63 | 65 |
| 22 | 65 | 66 |
| 23 | 66 | 68 |
| 24 | 69 | 70 |
| 25 | 70 | 71 |
| 26 | 71 | 72 |
| 27 | 72 | 73 |
| 28 | 74 | 75 |
| 29 | 78 | 80 |
| 30 | 80 | 82 |
| 31 | 86 | 88 |
| 32 | 88 | 89 |
| 33 | 90 | 91 |
| 34 | 92 | 93 |
| 35 | 95 | 97 |
| 36 | 97 | 101 |
| 37 | 99 | 102 |
| 38 | 102 | 107 |
| 39 | 103 | 107 |
| 40 | 104 | 109 |
| 41 | 106 | 109 |
| 42 | 107 | 111 |
| 43 | 107 | 113 |
| 44 | 108 | 114 |
| 45 | 111 | 115 |
| 46 | 114 | 115 |
| 47 | 116 | 119 |
| 48 | 118 | 121 |
| 49 | 119 | 124 |
| 50 | 120 | 125 |
| 51 | 123 | 125 |
| 52 | 125 | 127 |
| 53 | 127 | 132 |
| 54 | 129 | 133 |
| 55 | 130 | 134 |
| 56 | 133 | 136 |
| 57 | 135 | 137 |
| 58 | 137 | 139 |
| 59 | 138 | 140 |
| 60 | 138 | 142 |
| 61 | 143 | 146 |
| 62 | 146 | 149 |
| 63 | 147 | 152 |
| 64 | 152 | 154 |
| 65 | 156 | 160 |
| 66 | 159 | 162 |
| 67 | 162 | 166 |
| 68 | 165 | 168 |
| 69 | 167 | 170 |
| 70 | 168 | 172 |
| 71 | 169 | 174 |
| 72 | 171 | 176 |
| 73 | 172 | 177 |
| 74 | 174 | 179 |
| 75 | 176 | 181 |
| 76 | 180 | 182 |
| 77 | 183 | 187 |
| 78 | 183 | 190 |
| 79 | 185 | 191 |
| 80 | 186 | 192 |
| 81 | 189 | 194 |
| 82 | 189 | 194 |
| 83 | 191 | 196 |
| 84 | 194 | 198 |
| 85 | 195 | 200 |
| 86 | 199 | 202 |
| 87 | 201 | 205 |
| 88 | 202 | 206 |
| 89 | 203 | 208 |
| 90 | 203 | 209 |
| 91 | 205 | 212 |
| 92 | 207 | 213 |
| 93 | 208 | 214 |
| 94 | 209 | 215 |
| 95 | 212 | 216 |
| 96 | 215 | 216 |
| 97 | 219 | 219 |
| 98 | 219 | 222 |
| 99 | 227 | 231 |
| 100 | 229 | 236 |
| 101 | 231 | 237 |
| 102 | 235 | 241 |
| 103 | 236 | 242 |
| 104 | 239 | 244 |
| 105 | 242 | 246 |
| 106 | 244 | 248 |
| 107 | 245 | 251 |
| 108 | 247 | 252 |
| 109 | 248 | 253 |
| 110 | 250 | 256 |
| 111 | 250 | 257 |
| 112 | 250 | 258 |
| 113 | 251 | 258 |
| 114 | 254 | 262 |
| 115 | 257 | 262 |
| 116 | 259 | 263 |
| 117 | 260 | 265 |
| 118 | 267 | 270 |
| 119 | 270 | 273 |
| 120 | 274 | 277 |
| 121 | 275 | 278 |
| 122 | 276 | 279 |
| 123 | 279 | 283 |
| 124 | 279 | 285 |
| 125 | 283 | 288 |
| 126 | 294 | 299 |
| 127 | 296 | 300 |
| 128 | 299 | 304 |
| 129 | 303 | 306 |
| 130 | 305 | 308 |
| 131 | 306 | 309 |
| 132 | 311 | 313 |
| 133 | 318 | 321 |
| 134 | 319 | 326 |
| 135 | 324 | 327 |
| 136 | 327 | 329 |
| 137 | 327 | 330 |
| 138 | 328 | 333 |
| 139 | 330 | 334 |
| 140 | 332 | 336 |
| 141 | 333 | 337 |
| 142 | 338 | 341 |
| 143 | 342 | 346 |
| 144 | 348 | 350 |
| 145 | 349 | 350 |
| 146 | 363 | 362 |
| 147 | 367 | 366 |
| 148 | 368 | 368 |
| 149 | 378 | 380 |
| 150 | 380 | 381 |
| 151 | 381 | 384 |
| 152 | 383 | 389 |
| 153 | 386 | 392 |
| 154 | 387 | 394 |
| 155 | 390 | 399 |
| 156 | 394 | 402 |
| 157 | 399 | 405 |
| 158 | 400 | 406 |
| 159 | 401 | 409 |
| 160 | 403 | 413 |
| 161 | 406 | 416 |
| 162 | 410 | 420 |
| 163 | 423 | 433 |
| 164 | 425 | 434 |
| 165 | 429 | 444 |
| 166 | 432 | 446 |
| 167 | 434 | 450 |
| 168 | 443 | 454 |
| 169 | 448 | 460 |
| 170 | 450 | 463 |
| 171 | 454 | 467 |
| 172 | 461 | 476 |
| 173 | 465 | 478 |
| 174 | 478 | 496 |
| 175 | 480 | 504 |
| 176 | 482 | 508 |
| 177 | 498 | 522 |

Paired in order of frequency, the learned potential's 177 optical modes differ from DFT's by 6 cm⁻¹ in root mean square, and by 26 at most. Above 100 cm⁻¹ the potential is 2.2% higher at the median. Its lowest is 19 cm⁻¹ and its highest 522. Each method is on its own relaxed cell.

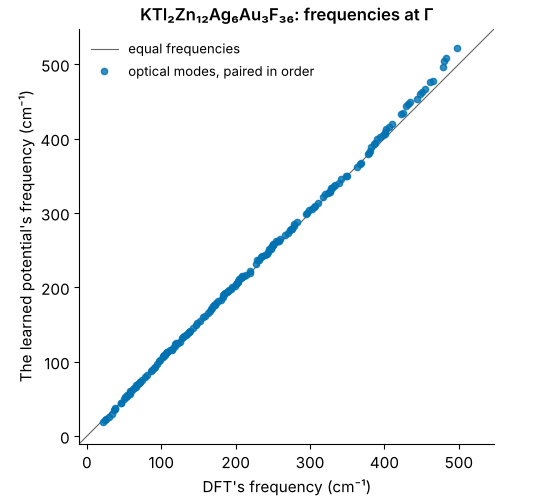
The optical frequencies at Γ of polymorph F1-3 of KTl2Zn12Ag6Au3F36, in the learned potential against DFT, paired in order of frequency and not by symmetry. An imaginary frequency is drawn as negative.

```
Our DFT code, r²SCAN+rVV10, a relaxation of the cell and the atoms: 60 atoms (P1 at rest), 5×4×3 k-points, 500 eV, 16 s on one NVIDIA H100 GPU
Our DFT code, r²SCAN+rVV10, the forces and stress at rest: 60 atoms (P1 at rest), 5×4×3 k-points, 500 eV, 6 s on one NVIDIA H100 GPU
Our DFT code, r²SCAN+rVV10, the forces of a displaced cell: 60 atoms (P1 at rest), 5×4×3 k-points, 500 eV, 6 s (median of 360 runs) on one NVIDIA H100 GPU
Our DFT code, r²SCAN+rVV10, the forces of a frozen mode: 60 atoms (P1 at rest), 5×4×3 k-points, 500 eV, 6 s (median of 4 runs) on one NVIDIA H100 GPU
Our DFT code, r²SCAN+rVV10, the forces of a frozen mode: 60 atoms (P1 at rest), 7×6×4 k-points, 500 eV, 12 s (median of 4 runs) on one NVIDIA H100 GPU
Our DFT code, r²SCAN+rVV10, the forces of a frozen mode: 60 atoms (P1 at rest), 5×4×3 k-points, 650 eV, 8 s (median of 4 runs) on one NVIDIA H100 GPU
```

### Limits

Only Γ was calculated, so these modes say nothing of distortions that enlarge the cell. They are harmonic, at 0 K.

## Permittivity and Born charges: polymorph F1-3 of KTl2Zn12Ag6Au3F36

### The electrons' response

A steady field polarises the electrons while the nuclei stay where they are. Density-functional perturbation theory gives that response, local fields included, here in r²SCAN in our DFT code, starting from a mesh of 4×3×2 k-points. The cell is the one that was relaxed for the vibrations, in r²SCAN+rVV10, and the axes are its Cartesian ones. The gap in this run is 1.28 eV.

It returned the following, as our script lays it out, with the sites numbered from 0 in the order F1, F2, F3, F4, F5, F6, F7, F8, F9, F10, F11, F12, F13, F14, F15, F16, F17, F18, F19, F20, F21, F22, F23, F24, F25, F26, F27, F28, F29, F30, F31, F32, F33, F34, F35, F36, K1, Zn1, Zn2, Zn3, Zn4, Zn5, Zn6, Zn7, Zn8, Zn9, Zn10, Zn11, Zn12, Ag1, Ag2, Ag3, Ag4, Ag5, Ag6, Au1, Au2, Au3, Tl1, Tl2.

```
  ε∞ (high-frequency dielectric tensor):
        3.141342     0.214883    -0.034605
        0.214883     3.517597     0.019302
       -0.034605     0.019302     2.927313
  Born effective charges Z* (e; rows j = field, columns β = displacement):
    site 0:
         -1.086373    -0.164232     0.014993
         -0.159645    -1.265245     0.076090
          0.038521     0.064583    -1.432364
    site 1:
         -1.171226    -0.169742    -0.084100
         -0.224769    -1.349020    -0.087790
         -0.057301    -0.005313    -1.422425
    site 2:
         -1.358052     0.016516     0.052699
          0.014981    -1.312919    -0.022232
          0.019360    -0.005686    -1.344778
    site 3:
         -1.207967     0.193415     0.214192
          0.188037    -0.840209    -0.080060
          0.182262    -0.071684    -1.330898
    site 4:
         -1.474994     0.104392     0.010714
          0.086316    -1.224966    -0.007778
          0.031387    -0.010334    -0.955473
    site 5:
         -1.458976     0.119929     0.011497
          0.105099    -1.272007     0.003476
          0.021823     0.000614    -0.950495
    site 6:
         -1.212191     0.103343     0.243705
          0.090267    -0.811427    -0.154780
          0.225183    -0.140523    -1.329031
    site 7:
         -1.367877     0.023602     0.039610
          0.024928    -1.328775    -0.030173
          0.025745    -0.024231    -1.329796
    site 8:
         -1.206233    -0.222755    -0.068748
         -0.259067    -1.290373    -0.093086
         -0.052967    -0.059695    -1.413439
    site 9:
         -1.014743    -0.105972    -0.050030
         -0.109049    -1.336439    -0.093180
         -0.023505    -0.082799    -1.425447
    site 10:
         -1.435091     0.138108     0.063593
          0.136436    -1.204338    -0.026589
          0.040968    -0.016085    -1.124855
    site 11:
         -1.437178     0.136993     0.074965
          0.132679    -1.197475    -0.007348
          0.043930    -0.011352    -1.143030
    site 12:
         -1.020799    -0.108487    -0.028462
         -0.106905    -1.335004    -0.062306
         -0.013265    -0.070796    -1.432340
    site 13:
         -1.123458    -0.176876    -0.048851
         -0.179151    -1.393493     0.064175
         -0.025259     0.030629    -1.423552
    site 14:
         -1.518373    -0.045262     0.095066
         -0.189369    -1.112250     0.109705
          0.054953     0.046066    -1.320791
    site 15:
         -1.076449     0.206230     0.270605
          0.225807    -0.938753    -0.089305
          0.253240    -0.077241    -1.319991
    site 16:
         -1.451282     0.107962     0.003195
          0.111676    -1.292655    -0.005678
          0.011539    -0.010040    -0.960460
    site 17:
         -1.476055     0.093633     0.013264
          0.095259    -1.270092    -0.006405
          0.028715    -0.009320    -0.955833
    site 18:
         -1.062321     0.203609     0.268625
          0.231708    -0.936179    -0.100455
          0.256491    -0.082905    -1.332371
    site 19:
         -1.131717     0.118214     0.008978
          0.272820    -1.448082    -0.116029
          0.038040    -0.044251    -1.346681
    site 20:
         -1.010710    -0.088498     0.046064
         -0.045865    -1.487193     0.098656
          0.040058     0.063048    -1.433348
    site 21:
         -1.085272    -0.169980     0.034090
         -0.163408    -1.256216     0.097963
          0.053728     0.072571    -1.432150
    site 22:
         -1.464780     0.112951     0.041845
          0.116175    -1.251812    -0.027199
          0.021883    -0.018673    -1.026308
    site 23:
         -1.497875     0.107686     0.022068
          0.114575    -1.314890    -0.011505
         -0.006829     0.002144    -0.888039
    site 24:
         -1.043995    -0.110443     0.081451
         -0.116985    -1.227618    -0.042276
          0.090756    -0.045963    -1.543968
    site 25:
         -1.051749    -0.121852     0.021123
         -0.065985    -1.432707     0.079166
         -0.012811     0.021973    -1.453881
    site 26:
         -1.161711     0.118746    -0.025890
          0.259664    -1.426300    -0.149630
         -0.002584    -0.075414    -1.329354
    site 27:
         -1.208840     0.108221     0.253685
          0.096590    -0.807660    -0.154587
          0.230671    -0.142030    -1.325082
    site 28:
         -1.447171     0.091177     0.019706
          0.106844    -1.324855    -0.005688
          0.032823    -0.018567    -0.963968
    site 29:
         -1.448754     0.092587     0.009429
          0.105835    -1.302918    -0.016980
          0.027606    -0.030009    -0.965075
    site 30:
         -1.209405     0.195248     0.216836
          0.183094    -0.834407    -0.070187
          0.179550    -0.070791    -1.324918
    site 31:
         -1.514920    -0.066096     0.098117
         -0.217626    -1.099784     0.071800
          0.063203     0.006853    -1.352550
    site 32:
         -1.124472    -0.166197    -0.063084
         -0.169279    -1.398013     0.030431
         -0.034345     0.015598    -1.469200
    site 33:
         -1.049061    -0.115629     0.091413
         -0.119794    -1.238243    -0.032230
          0.091545    -0.039889    -1.535774
    site 34:
         -1.460124     0.123149     0.058143
          0.121558    -1.245094    -0.025350
          0.037070    -0.015549    -1.057157
    site 35:
         -1.441423     0.136464     0.054289
          0.132960    -1.187641    -0.049052
          0.038332    -0.027588    -1.150927
    site 36:
          1.353446    -0.011717     0.074228
         -0.014347     1.347923    -0.033190
         -0.001807     0.002804     1.156360
    site 37:
          2.090414     0.114001    -0.157873
          0.122391     2.271510     0.062736
         -0.038994     0.012762     2.616612
    site 38:
          2.083382     0.131352    -0.204745
          0.123579     2.317724     0.063071
         -0.052641     0.002089     2.595350
    site 39:
          2.396635     0.015800     0.088795
         -0.015632     2.305720    -0.052561
          0.032615    -0.042552     2.399745
    site 40:
          2.404122     0.029173     0.117440
          0.022092     2.453844    -0.041627
          0.059007    -0.025493     2.335390
    site 41:
          2.082891     0.134931    -0.177479
          0.120920     2.351016     0.110710
         -0.042132     0.019857     2.589976
    site 42:
          2.099223     0.117060    -0.202600
          0.117476     2.289595     0.006520
         -0.051952     0.015539     2.597460
    site 43:
          2.433033     0.070031     0.063507
          0.058404     2.555567    -0.026477
         -0.003742    -0.001467     2.303053
    site 44:
          2.394182     0.002022     0.082708
          0.000802     2.346363    -0.090338
          0.030452    -0.061591     2.394199
    site 45:
          2.101147     0.131923    -0.209190
          0.136398     2.312750     0.068041
         -0.049352     0.022415     2.589037
    site 46:
          2.093418     0.127403    -0.168108
          0.132282     2.322367     0.190465
         -0.055230     0.053797     2.583523
    site 47:
          2.345694    -0.053951     0.099910
         -0.010742     2.373664    -0.036068
          0.058453     0.005992     2.407711
    site 48:
          2.373464    -0.000122     0.096182
          0.011631     2.431525    -0.003793
          0.039614     0.031310     2.381131
    site 49:
          1.578659    -0.105221     0.110169
         -0.102134     1.379525    -0.055792
         -0.001643    -0.005465     1.403657
    site 50:
          1.473857    -0.066813    -0.209630
         -0.064321     1.367917     0.090673
         -0.152638     0.063435     1.286008
    site 51:
          1.500267    -0.034454     0.199369
         -0.039861     1.507385    -0.112086
          0.112588    -0.068149     1.194048
    site 52:
          1.579269    -0.107216     0.122682
         -0.107212     1.385726    -0.051233
          0.007856    -0.000131     1.393893
    site 53:
          1.490673    -0.036506     0.187609
         -0.043043     1.503375    -0.105479
          0.105945    -0.065169     1.194710
    site 54:
          1.529679     0.013979     0.191604
          0.016540     1.406160    -0.037541
          0.105125    -0.009143     1.200124
    site 55:
          1.403134    -0.332226    -0.522527
         -0.306595     0.713461     0.195059
         -0.536410     0.212765     1.114600
    site 56:
          1.259897    -0.381560    -0.454202
         -0.443060     0.783790     0.278421
         -0.515590     0.278544     1.136189
    site 57:
          1.390770    -0.339206    -0.534982
         -0.306192     0.676560     0.200586
         -0.543110     0.220146     1.123305
    site 58:
          2.027410    -0.129818    -0.324173
         -0.131034     1.818545     0.161198
         -0.225294     0.109069     1.757574
    site 59:
          2.026953    -0.109021    -0.333487
         -0.104756     1.773037     0.155122
         -0.231636     0.111290     1.792097
  Z* charge neutrality: 0.05572065 e pre-enforcement
  ε∞ is read to err by 0.000010, Z* by 0.000502 e
```

This build chooses its own k-points for the field. Its relative estimates, times the values, put the error of ε∞ at 1e-05 and that of the charges at 0.000502 e.

The principal values of the electronic permittivity ε∞ are 2.915, 3.056 and 3.615, with a mean of 3.195. Their square roots, 1.707, 1.748 and 1.901, are the refractive indices well below the gap and above the vibrations.

### Born charges

A Born charge Z*(αβ) is the dipole along α that appears for each Å that the atom moves along β, which is also the force along β in a field along α. The charges have to sum to zero over the cell. Our DFT code's raw ones missed that by 0.056 e, which it took off itself. The printed tensors come to the following in e, for one atom of each site:

| Site | Atoms | Mean | Principal values of the symmetric part |
| --- | --- | --- | --- |
| F1 | 1 | -1.261 | -1.48 -1.31 -0.99 |
| F2 | 1 | -1.314 | -1.53 -1.37 -1.04 |
| F3 | 1 | -1.339 | -1.39 -1.31 -1.31 |
| F4 | 1 | -1.126 | -1.52 -1.10 -0.76 |
| F5 | 1 | -1.218 | -1.51 -1.19 -0.95 |
| F6 | 1 | -1.227 | -1.51 -1.22 -0.95 |
| F7 | 1 | -1.118 | -1.55 -1.03 -0.77 |
| F8 | 1 | -1.342 | -1.40 -1.32 -1.30 |
| F9 | 1 | -1.303 | -1.56 -1.35 -1.00 |
| F10 | 1 | -1.259 | -1.50 -1.30 -0.98 |
| F11 | 1 | -1.255 | -1.51 -1.14 -1.12 |
| F12 | 1 | -1.259 | -1.51 -1.15 -1.12 |
| F13 | 1 | -1.263 | -1.48 -1.32 -0.99 |
| F14 | 1 | -1.314 | -1.49 -1.42 -1.03 |
| F15 | 1 | -1.317 | -1.58 -1.30 -1.07 |
| F16 | 1 | -1.112 | -1.55 -1.03 -0.76 |
| F17 | 1 | -1.235 | -1.51 -1.24 -0.96 |
| F18 | 1 | -1.234 | -1.51 -1.23 -0.95 |
| F19 | 1 | -1.110 | -1.55 -1.02 -0.76 |
| F20 | 1 | -1.309 | -1.57 -1.32 -1.04 |
| F21 | 1 | -1.310 | -1.56 -1.38 -1.00 |
| F22 | 1 | -1.258 | -1.50 -1.29 -0.98 |
| F23 | 1 | -1.248 | -1.52 -1.20 -1.02 |
| F24 | 1 | -1.234 | -1.55 -1.26 -0.89 |
| F25 | 1 | -1.272 | -1.56 -1.28 -0.97 |
| F26 | 1 | -1.313 | -1.50 -1.40 -1.03 |
| F27 | 1 | -1.306 | -1.56 -1.31 -1.05 |
| F28 | 1 | -1.114 | -1.56 -1.02 -0.76 |
| F29 | 1 | -1.245 | -1.50 -1.27 -0.96 |
| F30 | 1 | -1.239 | -1.50 -1.25 -0.96 |
| F31 | 1 | -1.123 | -1.52 -1.10 -0.76 |
| F32 | 1 | -1.322 | -1.59 -1.32 -1.06 |
| F33 | 1 | -1.331 | -1.48 -1.48 -1.04 |
| F34 | 1 | -1.274 | -1.55 -1.29 -0.98 |
| F35 | 1 | -1.254 | -1.52 -1.19 -1.05 |
| F36 | 1 | -1.260 | -1.51 -1.15 -1.12 |
| K1 | 1 | 1.286 | 1.15 1.34 1.37 |
| Zn1 | 1 | 2.326 | 2.01 2.33 2.64 |
| Zn2 | 1 | 2.332 | 2.00 2.37 2.63 |
| Zn3 | 1 | 2.367 | 2.28 2.36 2.47 |
| Zn4 | 1 | 2.398 | 2.27 2.46 2.47 |
| Zn5 | 1 | 2.341 | 2.00 2.40 2.62 |
| Zn6 | 1 | 2.329 | 2.02 2.34 2.63 |
| Zn7 | 1 | 2.431 | 2.29 2.42 2.58 |
| Zn8 | 1 | 2.378 | 2.28 2.38 2.48 |
| Zn9 | 1 | 2.334 | 2.00 2.38 2.62 |
| Zn10 | 1 | 2.333 | 1.99 2.37 2.64 |
| Zn11 | 1 | 2.376 | 2.29 2.37 2.47 |
| Zn12 | 1 | 2.395 | 2.31 2.42 2.45 |
| Ag1 | 1 | 1.454 | 1.33 1.39 1.64 |
| Ag2 | 1 | 1.376 | 1.17 1.34 1.62 |
| Ag3 | 1 | 1.401 | 1.12 1.47 1.61 |
| Ag4 | 1 | 1.453 | 1.34 1.37 1.65 |
| Ag5 | 1 | 1.396 | 1.12 1.46 1.60 |
| Ag6 | 1 | 1.379 | 1.14 1.41 1.59 |
| Au1 | 1 | 1.077 | 0.59 0.72 1.93 |
| Au2 | 1 | 1.060 | 0.55 0.73 1.90 |
| Au3 | 1 | 1.064 | 0.55 0.71 1.93 |
| Tl1 | 1 | 1.868 | 1.58 1.76 2.27 |
| Tl2 | 1 | 1.864 | 1.59 1.74 2.27 |

The mean Born charges are -1.25 on F (nominally -1), +1.29 on K (nominally +1), +2.36 on Zn (nominally +2), +1.41 on Ag (nominally +1), +1.07 on Au (nominally +1) and +1.87 on Tl (nominally +1). A Born charge differs from the ion's own charge because electrons shift along the bonds as their lengths change. The nominal charges are only those assumed for the formula, and needn't be the ions' own.

### The lattice's part

In a slow field the ions move too, along the modes that were calculated for the vibrations at Γ. A mode with the mass-weighted eigenvector e has the dipole p(α) = Σ Z*(αβ) e(β)/√m, summed over the atoms, and adds 4π(e²/4πε₀) p(α) p(β)/(V ω²) to the permittivity, where e²/4πε₀ = 14.400 eV Å.

For the mode that adds most, at 25 cm⁻¹ (A), |p|² is 0.02022 e²/amu, ω² is 0.00237 eV/Å²/amu and V is 770.37 Å³. So it adds 4π × 14.400 × 0.02022/(770.37 × 0.00237) = 2.005 to the trace, or 0.668 to the mean. All the real modes that carry a dipole follow.

| cm⁻¹ | Symmetry | Dipole p (e/√amu) | Δε xx | yy | zz | yz | xz | xy | Mean |
| --- | --- | --- | --- | --- | --- | --- | --- | --- | --- |
| 21.5 | A | -0.0388 0.0297 -0.0361 | 0.208 | 0.122 | 0.181 | -0.149 | 0.194 | -0.160 | 0.171 |
| 24.4 | A | 0.0039 0.0043 0.0087 | 0.002 | 0.002 | 0.008 | 0.004 | 0.004 | 0.002 | 0.004 |
| 25.4 | A | -0.0594 -0.1290 -0.0058 | 0.350 | 1.652 | 0.003 | 0.074 | 0.034 | 0.760 | 0.668 |
| 29.9 | A | -0.0009 -0.0032 -0.0148 | 0.000 | 0.001 | 0.016 | 0.003 | 0.001 | 0.000 | 0.005 |
| 33.9 | A | 0.0817 -0.0329 -0.0158 | 0.370 | 0.060 | 0.014 | 0.029 | -0.072 | -0.149 | 0.148 |
| 36.9 | A | -0.0113 0.0457 0.0137 | 0.006 | 0.098 | 0.009 | 0.029 | -0.007 | -0.024 | 0.038 |
| 37.6 | A | 0.1061 -0.0036 -0.0338 | 0.509 | 0.001 | 0.051 | 0.005 | -0.162 | -0.017 | 0.187 |
| 38.5 | A | -0.0171 0.0712 0.0186 | 0.013 | 0.219 | 0.015 | 0.057 | -0.014 | -0.053 | 0.082 |
| 45.7 | A | -0.0435 0.0187 0.0375 | 0.058 | 0.011 | 0.043 | 0.022 | -0.050 | -0.025 | 0.037 |
| 46.2 | A | -0.1053 0.0471 0.1232 | 0.331 | 0.066 | 0.454 | 0.174 | -0.388 | -0.148 | 0.284 |
| 49.9 | A | 0.0428 -0.0128 -0.1756 | 0.047 | 0.004 | 0.791 | 0.058 | -0.193 | -0.014 | 0.281 |
| 50.6 | A | -0.0100 0.0152 0.0642 | 0.002 | 0.006 | 0.103 | 0.024 | -0.016 | -0.004 | 0.037 |
| 53.0 | A | 0.0014 0.0081 0.0144 | 0.000 | 0.001 | 0.005 | 0.003 | 0.000 | 0.000 | 0.002 |
| 53.6 | A | 0.0059 0.0037 -0.0842 | 0.001 | 0.000 | 0.158 | -0.007 | -0.011 | 0.000 | 0.053 |
| 54.3 | A | 0.0041 -0.0001 -0.0663 | 0.000 | 0.000 | 0.095 | 0.000 | -0.006 | 0.000 | 0.032 |
| 56.4 | A | 0.0043 -0.0210 -0.0465 | 0.000 | 0.009 | 0.043 | 0.020 | -0.004 | -0.002 | 0.018 |
| 57.6 | A | -0.0168 0.0056 -0.0026 | 0.005 | 0.001 | 0.000 | 0.000 | 0.001 | -0.002 | 0.002 |
| 58.4 | A | 0.0050 -0.0144 -0.0248 | 0.000 | 0.004 | 0.012 | 0.007 | -0.002 | -0.001 | 0.005 |
| 59.1 | A | -0.0178 0.0209 -0.0010 | 0.006 | 0.008 | 0.000 | 0.000 | 0.000 | -0.007 | 0.005 |
| 61.5 | A | -0.0376 0.0106 -0.0250 | 0.024 | 0.002 | 0.011 | -0.005 | 0.016 | -0.007 | 0.012 |
| 63.4 | A | 0.0083 0.0332 -0.0210 | 0.001 | 0.018 | 0.007 | -0.011 | -0.003 | 0.004 | 0.009 |
| 65.4 | A | -0.0084 -0.0300 0.0126 | 0.001 | 0.013 | 0.002 | -0.006 | -0.002 | 0.004 | 0.006 |
| 65.9 | A | -0.0003 0.0482 -0.0043 | 0.000 | 0.034 | 0.000 | -0.003 | 0.000 | 0.000 | 0.011 |
| 68.9 | A | 0.0357 0.1450 -0.0254 | 0.017 | 0.283 | 0.009 | -0.050 | -0.012 | 0.069 | 0.103 |
| 70.0 | A | -0.0389 0.0211 -0.0438 | 0.020 | 0.006 | 0.025 | -0.012 | 0.022 | -0.011 | 0.017 |
| 70.9 | A | 0.0659 -0.0015 0.0572 | 0.055 | 0.000 | 0.042 | -0.001 | 0.048 | -0.001 | 0.032 |
| 72.0 | A | -0.0687 -0.0018 -0.0522 | 0.058 | 0.000 | 0.034 | 0.001 | 0.044 | 0.001 | 0.031 |
| 73.5 | A | 0.0531 0.0139 0.0290 | 0.033 | 0.002 | 0.010 | 0.005 | 0.018 | 0.009 | 0.015 |
| 78.0 | A | 0.0487 0.0037 -0.0292 | 0.025 | 0.000 | 0.009 | -0.001 | -0.015 | 0.002 | 0.011 |
| 80.2 | A | -0.0598 0.0314 -0.0120 | 0.035 | 0.010 | 0.001 | -0.004 | 0.007 | -0.019 | 0.016 |
| 85.9 | A | 0.0137 -0.0209 0.0008 | 0.002 | 0.004 | 0.000 | 0.000 | 0.000 | -0.002 | 0.002 |
| 87.7 | A | 0.0008 0.0158 -0.0931 | 0.000 | 0.002 | 0.072 | -0.012 | -0.001 | 0.000 | 0.025 |
| 89.8 | A | 0.0247 0.0678 0.0039 | 0.005 | 0.036 | 0.000 | 0.002 | 0.001 | 0.013 | 0.014 |
| 91.9 | A | 0.0435 0.0071 0.2716 | 0.014 | 0.000 | 0.558 | 0.015 | 0.089 | 0.002 | 0.191 |
| 94.8 | A | -0.0027 0.0444 -0.1041 | 0.000 | 0.014 | 0.077 | -0.033 | 0.002 | -0.001 | 0.030 |
| 97.3 | A | 0.0229 0.0053 0.0326 | 0.004 | 0.000 | 0.007 | 0.001 | 0.005 | 0.001 | 0.004 |
| 98.8 | A | -0.1027 0.0216 0.0697 | 0.069 | 0.003 | 0.032 | 0.010 | -0.047 | -0.015 | 0.035 |
| 102.2 | A | -0.0032 -0.0152 -0.0835 | 0.000 | 0.001 | 0.043 | 0.008 | 0.002 | 0.000 | 0.015 |
| 102.9 | A | 0.0200 0.0038 -0.0191 | 0.002 | 0.000 | 0.002 | 0.000 | -0.002 | 0.000 | 0.002 |
| 103.7 | A | 0.0019 0.0278 -0.0245 | 0.000 | 0.005 | 0.004 | -0.004 | 0.000 | 0.000 | 0.003 |
| 105.7 | A | -0.0349 -0.0106 0.0572 | 0.007 | 0.001 | 0.019 | -0.003 | -0.011 | 0.002 | 0.009 |
| 106.8 | A | -0.0130 0.0056 0.0087 | 0.001 | 0.000 | 0.000 | 0.000 | -0.001 | 0.000 | 0.001 |
| 107.3 | A | -0.0312 0.0323 0.0147 | 0.005 | 0.006 | 0.001 | 0.003 | -0.003 | -0.006 | 0.004 |
| 107.9 | A | -0.0021 0.0254 -0.0091 | 0.000 | 0.004 | 0.000 | -0.001 | 0.000 | 0.000 | 0.001 |
| 111.3 | A | -0.0672 0.0379 0.2516 | 0.023 | 0.007 | 0.327 | 0.049 | -0.087 | -0.013 | 0.119 |
| 113.8 | A | 0.0360 0.0149 0.1209 | 0.006 | 0.001 | 0.072 | 0.009 | 0.021 | 0.003 | 0.027 |
| 115.7 | A | 0.0107 -0.0279 0.2402 | 0.001 | 0.004 | 0.275 | -0.032 | 0.012 | -0.001 | 0.093 |
| 117.8 | A | -0.0291 0.0207 0.0614 | 0.004 | 0.002 | 0.017 | 0.006 | -0.008 | -0.003 | 0.008 |
| 118.6 | A | -0.0436 0.0332 -0.2286 | 0.009 | 0.005 | 0.237 | -0.034 | 0.045 | -0.007 | 0.084 |
| 120.4 | A | 0.0865 -0.0442 0.0616 | 0.033 | 0.009 | 0.017 | -0.012 | 0.024 | -0.017 | 0.019 |
| 123.2 | A | -0.1260 0.0900 0.1055 | 0.067 | 0.034 | 0.047 | 0.040 | -0.056 | -0.048 | 0.049 |
| 124.7 | A | 0.1180 -0.0343 -0.0456 | 0.057 | 0.005 | 0.009 | 0.006 | -0.022 | -0.017 | 0.024 |
| 127.3 | A | 0.0357 0.0146 -0.2025 | 0.005 | 0.001 | 0.162 | -0.012 | -0.028 | 0.002 | 0.056 |
| 128.9 | A | 0.0489 0.0346 -0.1065 | 0.009 | 0.005 | 0.044 | -0.014 | -0.020 | 0.007 | 0.019 |
| 130.4 | A | 0.0162 0.0154 -0.1869 | 0.001 | 0.001 | 0.131 | -0.011 | -0.011 | 0.001 | 0.044 |
| 133.2 | A | -0.0678 0.0325 0.1126 | 0.017 | 0.004 | 0.046 | 0.013 | -0.028 | -0.008 | 0.022 |
| 135.1 | A | -0.0682 -0.0312 -0.2540 | 0.016 | 0.003 | 0.226 | 0.028 | 0.061 | 0.007 | 0.082 |
| 136.8 | A | -0.0791 0.0986 -0.1931 | 0.021 | 0.033 | 0.127 | -0.065 | 0.052 | -0.027 | 0.061 |
| 137.6 | A | -0.1105 0.0605 0.2286 | 0.041 | 0.012 | 0.176 | 0.047 | -0.085 | -0.023 | 0.077 |
| 138.3 | A | 0.1391 -0.0137 0.1350 | 0.065 | 0.001 | 0.061 | -0.006 | 0.063 | -0.006 | 0.042 |
| 143.4 | A | -0.1603 0.0746 -0.0871 | 0.080 | 0.017 | 0.024 | -0.020 | 0.043 | -0.037 | 0.040 |
| 146.5 | A | -0.0094 0.3142 0.0710 | 0.000 | 0.294 | 0.015 | 0.066 | -0.002 | -0.009 | 0.103 |
| 147.4 | A | -0.1450 -0.1500 -0.0672 | 0.062 | 0.066 | 0.013 | 0.030 | 0.029 | 0.064 | 0.047 |
| 151.7 | A | 0.0354 0.1977 -0.1874 | 0.003 | 0.108 | 0.097 | -0.103 | -0.018 | 0.019 | 0.070 |
| 156.2 | A | -0.1235 -0.1958 0.0494 | 0.040 | 0.100 | 0.006 | -0.025 | -0.016 | 0.063 | 0.049 |
| 158.5 | A | -0.1214 0.2974 0.0053 | 0.037 | 0.225 | 0.000 | 0.004 | -0.002 | -0.092 | 0.087 |
| 162.5 | A | 0.6272 -0.2382 0.1459 | 0.952 | 0.137 | 0.052 | -0.084 | 0.221 | -0.361 | 0.380 |
| 165.0 | A | -0.2023 0.0779 -0.1486 | 0.096 | 0.014 | 0.052 | -0.027 | 0.071 | -0.037 | 0.054 |
| 166.5 | A | -0.0383 -0.0051 0.0192 | 0.003 | 0.000 | 0.001 | 0.000 | -0.002 | 0.000 | 0.001 |
| 168.5 | A | 0.1629 0.0839 0.0031 | 0.060 | 0.016 | 0.000 | 0.001 | 0.001 | 0.031 | 0.025 |
| 169.4 | A | 0.4620 -0.0315 0.0262 | 0.475 | 0.002 | 0.002 | -0.002 | 0.027 | -0.032 | 0.160 |
| 171.1 | A | 0.2573 -0.0345 0.0649 | 0.145 | 0.003 | 0.009 | -0.005 | 0.036 | -0.019 | 0.052 |
| 172.4 | A | 0.0061 0.2116 0.0765 | 0.000 | 0.096 | 0.013 | 0.035 | 0.001 | 0.003 | 0.036 |
| 173.9 | A | 0.1603 -0.4177 0.0192 | 0.054 | 0.369 | 0.001 | -0.017 | 0.007 | -0.141 | 0.141 |
| 176.3 | A | -0.6901 0.1461 0.0068 | 0.978 | 0.044 | 0.000 | 0.002 | -0.010 | -0.207 | 0.341 |
| 179.8 | A | 0.1807 -0.3697 -0.0305 | 0.065 | 0.270 | 0.002 | 0.022 | -0.011 | -0.132 | 0.112 |
| 182.8 | A | -0.0229 -0.0614 -0.0328 | 0.001 | 0.007 | 0.002 | 0.004 | 0.001 | 0.003 | 0.003 |
| 183.5 | A | -0.0803 -0.0606 0.0240 | 0.012 | 0.007 | 0.001 | -0.003 | -0.004 | 0.009 | 0.007 |
| 184.8 | A | -0.1773 -0.2411 0.0194 | 0.059 | 0.109 | 0.001 | -0.009 | -0.006 | 0.080 | 0.056 |
| 186.1 | A | -0.0033 0.0784 -0.0211 | 0.000 | 0.011 | 0.001 | -0.003 | 0.000 | 0.000 | 0.004 |
| 188.5 | A | 0.1030 0.0240 -0.0132 | 0.019 | 0.001 | 0.000 | -0.001 | -0.002 | 0.004 | 0.007 |
| 189.5 | A | 0.2302 0.1406 0.0012 | 0.094 | 0.035 | 0.000 | 0.000 | 0.001 | 0.058 | 0.043 |
| 191.1 | A | -0.0180 -0.1287 -0.0544 | 0.001 | 0.029 | 0.005 | 0.012 | 0.002 | 0.004 | 0.012 |
| 193.5 | A | 0.1569 0.3097 -0.0234 | 0.042 | 0.164 | 0.001 | -0.012 | -0.006 | 0.083 | 0.069 |
| 195.4 | A | -0.1558 -0.1625 0.0200 | 0.041 | 0.044 | 0.001 | -0.005 | -0.005 | 0.042 | 0.028 |
| 198.9 | A | -0.0705 -0.1204 -0.0165 | 0.008 | 0.023 | 0.000 | 0.003 | 0.002 | 0.014 | 0.011 |
| 200.9 | A | -0.0613 0.0838 0.0287 | 0.006 | 0.011 | 0.001 | 0.004 | -0.003 | -0.008 | 0.006 |
| 202.5 | A | 0.0846 0.1140 -0.0695 | 0.011 | 0.020 | 0.008 | -0.012 | -0.009 | 0.015 | 0.013 |
| 203.4 | A | 0.0521 0.0432 -0.0165 | 0.004 | 0.003 | 0.000 | -0.001 | -0.001 | 0.003 | 0.003 |
| 203.4 | A | -0.0349 -0.0252 0.0849 | 0.002 | 0.001 | 0.011 | -0.003 | -0.005 | 0.001 | 0.005 |
| 205.0 | A | -0.0774 -0.0584 0.0224 | 0.009 | 0.005 | 0.001 | -0.002 | -0.003 | 0.007 | 0.005 |
| 207.3 | A | -0.0847 -0.1171 0.0828 | 0.011 | 0.020 | 0.010 | -0.014 | -0.010 | 0.015 | 0.014 |
| 208.1 | A | -0.0217 0.0735 -0.0011 | 0.001 | 0.008 | 0.000 | 0.000 | 0.000 | -0.002 | 0.003 |
| 208.9 | A | 0.0783 -0.0192 -0.1260 | 0.009 | 0.001 | 0.023 | 0.004 | -0.014 | -0.002 | 0.011 |
| 211.7 | A | -0.0135 -0.0637 -0.0140 | 0.000 | 0.006 | 0.000 | 0.001 | 0.000 | 0.001 | 0.002 |
| 214.6 | A | -0.1258 -0.4845 -0.0814 | 0.022 | 0.326 | 0.009 | 0.055 | 0.014 | 0.085 | 0.119 |
| 218.7 | A | -0.1514 -0.0109 0.1250 | 0.031 | 0.000 | 0.021 | -0.002 | -0.025 | 0.002 | 0.017 |
| 219.3 | A | -0.0858 0.0099 0.0128 | 0.010 | 0.000 | 0.000 | 0.000 | -0.001 | -0.001 | 0.003 |
| 226.7 | A | -0.1298 0.0601 0.0479 | 0.021 | 0.004 | 0.003 | 0.004 | -0.008 | -0.010 | 0.009 |
| 228.7 | A | 0.6100 -0.2660 -0.4957 | 0.454 | 0.086 | 0.300 | 0.161 | -0.369 | -0.198 | 0.280 |
| 231.1 | A | 0.2335 -0.1174 -0.0344 | 0.065 | 0.016 | 0.001 | 0.005 | -0.010 | -0.033 | 0.028 |
| 234.8 | A | 0.3392 -0.1602 0.1500 | 0.133 | 0.030 | 0.026 | -0.028 | 0.059 | -0.063 | 0.063 |
| 235.7 | A | 0.0137 0.0065 -0.2255 | 0.000 | 0.000 | 0.058 | -0.002 | -0.004 | 0.000 | 0.020 |
| 239.5 | A | 0.0256 -0.0314 0.1768 | 0.001 | 0.001 | 0.035 | -0.006 | 0.005 | -0.001 | 0.012 |
| 242.3 | A | -0.0303 0.0705 0.0034 | 0.001 | 0.005 | 0.000 | 0.000 | 0.000 | -0.002 | 0.002 |
| 244.1 | A | 0.0664 0.0700 0.0312 | 0.005 | 0.005 | 0.001 | 0.002 | 0.002 | 0.005 | 0.004 |
| 245.2 | A | 0.0820 -0.1347 0.0286 | 0.007 | 0.019 | 0.001 | -0.004 | 0.002 | -0.012 | 0.009 |
| 247.1 | A | -0.0736 -0.2445 0.0278 | 0.006 | 0.063 | 0.001 | -0.007 | -0.002 | 0.019 | 0.023 |
| 247.9 | A | 0.0877 -0.0828 0.0559 | 0.008 | 0.007 | 0.003 | -0.005 | 0.005 | -0.008 | 0.006 |
| 249.5 | A | -0.0171 0.0798 -0.0578 | 0.000 | 0.007 | 0.003 | -0.005 | 0.001 | -0.001 | 0.003 |
| 249.8 | A | 0.0566 -0.1072 0.1211 | 0.003 | 0.012 | 0.015 | -0.013 | 0.007 | -0.006 | 0.010 |
| 250.3 | A | -0.0184 -0.0640 -0.0098 | 0.000 | 0.004 | 0.000 | 0.001 | 0.000 | 0.001 | 0.002 |
| 250.8 | A | 0.0146 0.0888 0.0347 | 0.000 | 0.008 | 0.001 | 0.003 | 0.001 | 0.001 | 0.003 |
| 254.3 | A | 0.0390 -0.0123 0.0303 | 0.002 | 0.000 | 0.001 | 0.000 | 0.001 | 0.000 | 0.001 |
| 257.4 | A | 0.0761 0.0934 0.0792 | 0.006 | 0.008 | 0.006 | 0.007 | 0.006 | 0.007 | 0.007 |
| 258.8 | A | 0.2166 -0.0362 0.4633 | 0.045 | 0.001 | 0.205 | -0.016 | 0.096 | -0.007 | 0.084 |
| 260.2 | A | -0.0527 0.0668 -0.3300 | 0.003 | 0.004 | 0.103 | -0.021 | 0.016 | -0.003 | 0.037 |
| 266.6 | A | 0.1697 -0.0037 0.1691 | 0.026 | 0.000 | 0.026 | -0.001 | 0.026 | -0.001 | 0.017 |
| 269.8 | A | -0.0193 0.0289 -0.0831 | 0.000 | 0.001 | 0.006 | -0.002 | 0.001 | 0.000 | 0.002 |
| 273.7 | A | 0.0484 0.1833 0.0672 | 0.002 | 0.029 | 0.004 | 0.011 | 0.003 | 0.008 | 0.012 |
| 274.6 | A | -0.0051 -0.1004 -0.0525 | 0.000 | 0.009 | 0.002 | 0.004 | 0.000 | 0.000 | 0.004 |
| 275.8 | A | -0.0172 -0.1606 -0.0905 | 0.000 | 0.022 | 0.007 | 0.012 | 0.001 | 0.002 | 0.010 |
| 278.7 | A | 0.0675 0.0649 0.0741 | 0.004 | 0.003 | 0.005 | 0.004 | 0.004 | 0.004 | 0.004 |
| 279.1 | A | 0.0440 0.0685 -0.1558 | 0.002 | 0.004 | 0.020 | -0.009 | -0.006 | 0.002 | 0.008 |
| 282.9 | A | 0.0135 -0.0417 -0.0364 | 0.000 | 0.001 | 0.001 | 0.001 | 0.000 | 0.000 | 0.001 |
| 294.0 | A | -0.0022 0.0053 0.0091 | 0.000 | 0.000 | 0.000 | 0.000 | 0.000 | 0.000 | 0.000 |
| 295.7 | A | 0.0459 0.0762 -0.0675 | 0.002 | 0.004 | 0.003 | -0.004 | -0.002 | 0.003 | 0.003 |
| 298.7 | A | 0.1086 0.1938 -0.0563 | 0.008 | 0.027 | 0.002 | -0.008 | -0.004 | 0.015 | 0.013 |
| 303.2 | A | -0.5236 -0.9718 0.2154 | 0.191 | 0.656 | 0.032 | -0.145 | -0.078 | 0.354 | 0.293 |
| 304.7 | A | -0.2267 -0.6894 0.2248 | 0.035 | 0.327 | 0.035 | -0.107 | -0.035 | 0.107 | 0.132 |
| 306.3 | A | -0.2601 -0.6061 -0.0142 | 0.046 | 0.250 | 0.000 | 0.006 | 0.003 | 0.107 | 0.099 |
| 310.9 | A | 0.1322 0.3845 0.9451 | 0.012 | 0.098 | 0.590 | 0.240 | 0.083 | 0.034 | 0.233 |
| 318.0 | A | -0.0068 -0.1238 -0.1424 | 0.000 | 0.010 | 0.013 | 0.011 | 0.001 | 0.001 | 0.008 |
| 319.5 | A | -0.0937 -0.1170 -0.0145 | 0.005 | 0.009 | 0.000 | 0.001 | 0.001 | 0.007 | 0.005 |
| 323.9 | A | 0.0336 -0.0148 -0.0683 | 0.001 | 0.000 | 0.003 | 0.001 | -0.001 | 0.000 | 0.001 |
| 326.8 | A | -0.0647 0.1316 0.4812 | 0.003 | 0.010 | 0.138 | 0.038 | -0.019 | -0.005 | 0.050 |
| 327.1 | A | 0.0965 0.2587 0.0206 | 0.006 | 0.040 | 0.000 | 0.003 | 0.001 | 0.015 | 0.015 |
| 327.8 | A | -0.1607 -0.0229 0.5712 | 0.015 | 0.000 | 0.194 | -0.008 | -0.055 | 0.002 | 0.070 |
| 330.0 | A | 0.1113 0.1268 -0.1697 | 0.007 | 0.009 | 0.017 | -0.013 | -0.011 | 0.008 | 0.011 |
| 331.6 | A | 0.0236 -0.1312 -0.2341 | 0.000 | 0.010 | 0.032 | 0.018 | -0.003 | -0.002 | 0.014 |
| 333.5 | A | -0.0734 -0.0438 0.1079 | 0.003 | 0.001 | 0.007 | -0.003 | -0.005 | 0.002 | 0.004 |
| 338.4 | A | 0.0666 0.0678 -0.0387 | 0.002 | 0.003 | 0.001 | -0.001 | -0.001 | 0.003 | 0.002 |
| 342.1 | A | -0.0878 -0.1322 0.0332 | 0.004 | 0.010 | 0.001 | -0.002 | -0.002 | 0.006 | 0.005 |
| 348.4 | A | -0.0028 0.0700 -0.0423 | 0.000 | 0.003 | 0.001 | -0.002 | 0.000 | 0.000 | 0.001 |
| 349.2 | A | -0.0032 -0.0893 -0.0414 | 0.000 | 0.004 | 0.001 | 0.002 | 0.000 | 0.000 | 0.002 |
| 363.2 | A | -0.5473 0.2093 -0.4603 | 0.145 | 0.021 | 0.103 | -0.047 | 0.122 | -0.055 | 0.090 |
| 366.7 | A | -0.2407 0.1511 -0.3043 | 0.028 | 0.011 | 0.044 | -0.022 | 0.035 | -0.017 | 0.027 |
| 368.1 | A | 0.0195 0.1012 -0.1005 | 0.000 | 0.005 | 0.005 | -0.005 | -0.001 | 0.001 | 0.003 |
| 378.2 | A | -0.5434 0.2549 -0.0442 | 0.132 | 0.029 | 0.001 | -0.005 | 0.011 | -0.062 | 0.054 |
| 379.6 | A | 0.2302 -0.1303 0.0408 | 0.023 | 0.008 | 0.001 | -0.002 | 0.004 | -0.013 | 0.011 |
| 380.9 | A | 0.5826 -0.2392 -0.2605 | 0.149 | 0.025 | 0.030 | 0.027 | -0.067 | -0.061 | 0.068 |
| 382.6 | A | 0.0688 -0.0253 0.0128 | 0.002 | 0.000 | 0.000 | 0.000 | 0.000 | -0.001 | 0.001 |
| 386.5 | A | -0.0024 -0.1054 -0.0181 | 0.000 | 0.005 | 0.000 | 0.001 | 0.000 | 0.000 | 0.002 |
| 387.5 | A | 0.0453 -0.0999 -0.0601 | 0.001 | 0.004 | 0.002 | 0.003 | -0.001 | -0.002 | 0.002 |
| 390.5 | A | 0.0609 -0.0039 0.0056 | 0.002 | 0.000 | 0.000 | 0.000 | 0.000 | 0.000 | 0.001 |
| 393.8 | A | 0.0618 0.0067 -0.0763 | 0.002 | 0.000 | 0.002 | 0.000 | -0.002 | 0.000 | 0.001 |
| 398.8 | A | -0.0437 -0.0278 0.1729 | 0.001 | 0.000 | 0.012 | -0.002 | -0.003 | 0.000 | 0.004 |
| 400.5 | A | 0.1019 -0.0812 -0.1784 | 0.004 | 0.003 | 0.013 | 0.006 | -0.007 | -0.003 | 0.006 |
| 401.3 | A | 0.0148 0.0315 -0.1802 | 0.000 | 0.000 | 0.013 | -0.002 | -0.001 | 0.000 | 0.004 |
| 402.6 | A | 0.0691 -0.0057 0.2370 | 0.002 | 0.000 | 0.022 | -0.001 | 0.006 | 0.000 | 0.008 |
| 406.2 | A | -0.0139 0.0031 0.2935 | 0.000 | 0.000 | 0.033 | 0.000 | -0.002 | 0.000 | 0.011 |
| 410.2 | A | -0.0686 0.0369 0.4108 | 0.002 | 0.001 | 0.064 | 0.006 | -0.011 | -0.001 | 0.022 |
| 422.9 | A | 0.0340 -0.0257 0.0203 | 0.000 | 0.000 | 0.000 | 0.000 | 0.000 | 0.000 | 0.000 |
| 424.7 | A | 0.0596 -0.0376 0.0777 | 0.001 | 0.001 | 0.002 | -0.001 | 0.002 | -0.001 | 0.001 |
| 428.9 | A | 0.0225 0.0012 0.0111 | 0.000 | 0.000 | 0.000 | 0.000 | 0.000 | 0.000 | 0.000 |
| 431.5 | A | 0.0324 0.0430 -0.0121 | 0.000 | 0.001 | 0.000 | 0.000 | 0.000 | 0.000 | 0.000 |
| 434.3 | A | -0.0184 0.0133 0.0144 | 0.000 | 0.000 | 0.000 | 0.000 | 0.000 | 0.000 | 0.000 |
| 443.2 | A | 0.0166 -0.0076 0.0342 | 0.000 | 0.000 | 0.000 | 0.000 | 0.000 | 0.000 | 0.000 |
| 448.0 | A | -0.0020 0.0129 -0.0424 | 0.000 | 0.000 | 0.001 | 0.000 | 0.000 | 0.000 | 0.000 |
| 450.0 | A | -0.0037 -0.0051 -0.0430 | 0.000 | 0.000 | 0.001 | 0.000 | 0.000 | 0.000 | 0.000 |
| 454.1 | A | -0.0082 -0.0054 -0.1715 | 0.000 | 0.000 | 0.009 | 0.000 | 0.000 | 0.000 | 0.003 |
| 460.8 | A | -0.3172 0.1343 0.4485 | 0.030 | 0.005 | 0.061 | 0.018 | -0.043 | -0.013 | 0.032 |
| 464.8 | A | 0.0428 -0.0184 -0.0527 | 0.001 | 0.000 | 0.001 | 0.000 | -0.001 | 0.000 | 0.000 |
| 478.5 | A | 0.0037 0.0001 0.0049 | 0.000 | 0.000 | 0.000 | 0.000 | 0.000 | 0.000 | 0.000 |
| 479.8 | A | 0.0307 -0.0138 -0.0011 | 0.000 | 0.000 | 0.000 | 0.000 | 0.000 | 0.000 | 0.000 |
| 482.4 | A | 0.0495 0.0249 -0.0046 | 0.001 | 0.000 | 0.000 | 0.000 | 0.000 | 0.000 | 0.000 |
| 497.5 | A | -0.4271 0.1972 0.2729 | 0.047 | 0.010 | 0.019 | 0.014 | -0.030 | -0.022 | 0.025 |

With ε∞, the static permittivity is:

```
10.956  -0.095  -0.612
-0.095  10.896   0.284
-0.612   0.284  10.592
```

Its principal values are 10.10, 10.83 and 11.51, with a mean of 10.81, of which the lattice gives 70%. It is the value at fixed cell shape, harmonic and at 0 K.

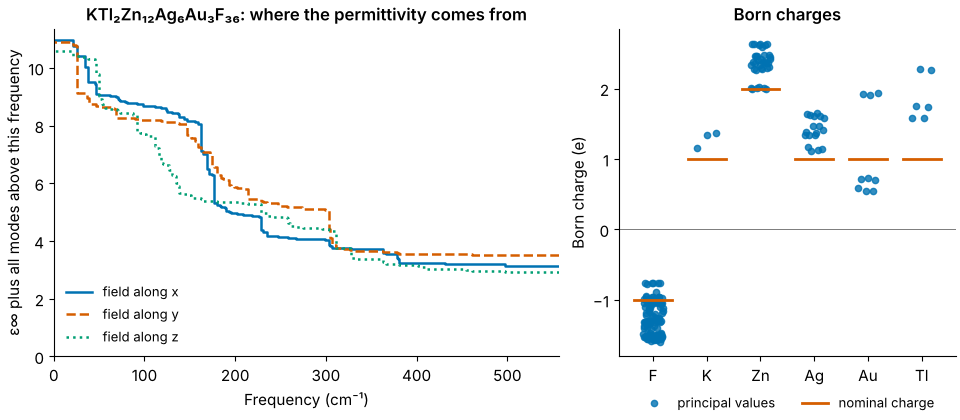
Left: the diagonal entries of the permittivity of polymorph F1-3 of KTl2Zn12Ag6Au3F36, as ε∞ plus what each real polar mode adds, summed from the highest mode down, so that they reach the static values at zero frequency. Right: the three principal values of the Born charge of each site, by element.

### Longitudinal modes

A long longitudinal wave of polarisation carries its own field, which stiffens it. For a wave along the unit vector q, the dynamical matrix gains 4π(e²/4πε₀) (q·p)(q·p)′/(V q·ε∞·q) between any two polar modes. The table has the polar modes' frequencies in cm⁻¹, in order, without that field and for waves along each axis. A row needn't be one mode throughout, since the field mixes them.

| No field | q along x | q along y | q along z |
| --- | --- | --- | --- |
| 21.5 | 21.6 | 21.5 | 21.6 |
| 24.4 | 24.4 | 24.4 | 24.4 |
| 25.4 | 25.8 | 27.5 | 25.4 |
| 29.9 | 29.9 | 29.9 | 29.9 |
| 33.9 | 34.4 | 34.1 | 34.0 |
| 36.9 | 36.9 | 37.1 | 36.9 |
| 37.6 | 38.4 | 37.6 | 37.7 |
| 38.5 | 38.7 | 39.0 | 38.5 |
| 45.7 | 45.7 | 45.7 | 45.7 |
| 46.2 | 47.2 | 46.4 | 46.8 |
| 49.9 | 50.1 | 49.9 | 50.5 |
| 50.6 | 50.7 | 50.7 | 51.9 |
| 53.0 | 53.0 | 53.0 | 53.0 |
| 53.6 | 53.6 | 53.6 | 54.0 |
| 54.3 | 54.3 | 54.3 | 55.2 |
| 56.4 | 56.4 | 56.4 | 56.7 |
| 57.6 | 57.6 | 57.6 | 57.6 |
| 58.4 | 58.4 | 58.4 | 58.5 |
| 59.1 | 59.2 | 59.2 | 59.1 |
| 61.5 | 61.6 | 61.5 | 61.5 |
| 63.4 | 63.4 | 63.4 | 63.4 |
| 65.4 | 65.4 | 65.5 | 65.4 |
| 65.9 | 65.9 | 66.0 | 65.9 |
| 68.9 | 69.0 | 69.9 | 69.0 |
| 70.0 | 70.0 | 70.2 | 70.1 |
| 70.9 | 71.1 | 70.9 | 71.1 |
| 72.0 | 72.2 | 72.0 | 72.2 |
| 73.5 | 73.7 | 73.6 | 73.6 |
| 78.0 | 78.1 | 78.0 | 78.1 |
| 80.2 | 80.4 | 80.2 | 80.2 |
| 85.9 | 85.9 | 86.0 | 85.9 |
| 87.7 | 87.7 | 87.7 | 87.9 |
| 89.8 | 89.9 | 90.0 | 89.8 |
| 91.9 | 92.0 | 91.9 | 93.7 |
| 94.8 | 94.8 | 94.8 | 95.6 |
| 97.3 | 97.3 | 97.3 | 97.3 |
| 98.8 | 99.1 | 98.8 | 99.0 |
| 102.2 | 102.2 | 102.2 | 102.4 |
| 102.9 | 102.9 | 102.9 | 102.9 |
| 103.7 | 103.7 | 103.7 | 103.7 |
| 105.7 | 105.7 | 105.7 | 105.8 |
| 106.8 | 106.8 | 106.8 | 106.8 |
| 107.3 | 107.3 | 107.3 | 107.3 |
| 107.9 | 107.9 | 108.0 | 107.9 |
| 111.3 | 111.4 | 111.3 | 112.3 |
| 113.8 | 113.8 | 113.8 | 114.1 |
| 115.7 | 115.7 | 115.7 | 116.8 |
| 117.8 | 117.8 | 117.8 | 117.9 |
| 118.6 | 118.6 | 118.6 | 120.1 |
| 120.4 | 120.5 | 120.4 | 121.1 |
| 123.2 | 123.5 | 123.4 | 123.6 |
| 124.7 | 125.0 | 124.7 | 124.7 |
| 127.3 | 127.3 | 127.3 | 128.0 |
| 128.9 | 128.9 | 128.9 | 129.2 |
| 130.4 | 130.4 | 130.4 | 131.4 |
| 133.2 | 133.2 | 133.2 | 133.4 |
| 135.1 | 135.2 | 135.1 | 135.9 |
| 136.8 | 136.8 | 136.9 | 137.2 |
| 137.6 | 137.8 | 137.7 | 138.1 |
| 138.3 | 138.6 | 138.3 | 142.8 |
| 143.4 | 143.7 | 143.4 | 145.3 |
| 146.5 | 146.5 | 147.1 | 146.9 |
| 147.4 | 147.7 | 148.4 | 148.2 |
| 151.7 | 151.7 | 152.4 | 154.6 |
| 156.2 | 156.3 | 156.6 | 156.6 |
| 158.5 | 158.6 | 159.9 | 158.5 |
| 162.5 | 164.4 | 163.6 | 163.3 |
| 165.0 | 165.9 | 165.1 | 166.4 |
| 166.5 | 166.6 | 166.5 | 166.9 |
| 168.5 | 168.6 | 168.6 | 168.5 |
| 169.4 | 170.6 | 169.4 | 169.5 |
| 171.1 | 172.4 | 171.1 | 171.3 |
| 172.4 | 172.4 | 172.6 | 172.8 |
| 173.9 | 174.1 | 175.7 | 173.9 |
| 176.3 | 179.6 | 177.1 | 176.3 |
| 179.8 | 182.8 | 182.3 | 179.8 |
| 182.8 | 183.4 | 183.0 | 182.9 |
| 183.5 | 184.3 | 183.6 | 183.5 |
| 184.8 | 186.1 | 185.9 | 184.8 |
| 186.1 | 187.9 | 187.2 | 186.1 |
| 188.5 | 188.8 | 188.5 | 188.5 |
| 189.5 | 191.1 | 189.9 | 189.5 |
| 191.1 | 192.8 | 191.4 | 191.2 |
| 193.5 | 194.9 | 194.9 | 193.5 |
| 195.4 | 198.6 | 197.6 | 195.4 |
| 198.9 | 200.5 | 199.7 | 198.9 |
| 200.9 | 201.8 | 201.2 | 200.9 |
| 202.5 | 203.1 | 202.9 | 202.5 |
| 203.4 | 203.4 | 203.4 | 203.4 |
| 203.4 | 204.3 | 203.6 | 203.6 |
| 205.0 | 206.0 | 205.1 | 205.0 |
| 207.3 | 207.9 | 207.6 | 207.5 |
| 208.1 | 208.2 | 208.2 | 208.1 |
| 208.9 | 209.6 | 208.9 | 209.2 |
| 211.7 | 211.7 | 211.8 | 211.7 |
| 214.6 | 215.1 | 218.7 | 214.7 |
| 218.7 | 219.0 | 219.3 | 218.9 |
| 219.3 | 219.6 | 221.1 | 219.3 |
| 226.7 | 226.8 | 226.8 | 226.7 |
| 228.7 | 230.8 | 230.3 | 231.1 |
| 231.1 | 233.6 | 232.1 | 232.2 |
| 234.8 | 235.7 | 235.7 | 235.0 |
| 235.7 | 239.4 | 235.9 | 237.4 |
| 239.5 | 242.3 | 239.5 | 240.8 |
| 242.3 | 243.9 | 242.4 | 242.3 |
| 244.1 | 244.9 | 244.2 | 244.1 |
| 245.2 | 246.8 | 245.5 | 245.2 |
| 247.1 | 247.6 | 247.7 | 247.1 |
| 247.9 | 249.5 | 248.6 | 247.9 |
| 249.5 | 249.6 | 249.6 | 249.6 |
| 249.8 | 250.2 | 250.1 | 250.1 |
| 250.3 | 250.8 | 250.5 | 250.3 |
| 250.8 | 253.4 | 251.6 | 250.8 |
| 254.3 | 254.6 | 254.3 | 254.3 |
| 257.4 | 257.6 | 257.6 | 257.4 |
| 258.8 | 260.1 | 258.8 | 259.6 |
| 260.2 | 263.4 | 260.3 | 264.8 |
| 266.6 | 269.6 | 266.6 | 268.3 |
| 269.8 | 270.5 | 269.8 | 270.2 |
| 273.7 | 274.0 | 274.1 | 273.9 |
| 274.6 | 274.6 | 274.8 | 274.7 |
| 275.8 | 275.9 | 276.3 | 276.1 |
| 278.7 | 278.9 | 278.8 | 278.8 |
| 279.1 | 279.3 | 279.2 | 279.8 |
| 282.9 | 282.9 | 283.0 | 283.0 |
| 294.0 | 294.0 | 294.0 | 294.0 |
| 295.7 | 295.7 | 295.7 | 295.7 |
| 298.7 | 298.8 | 298.8 | 298.7 |
| 303.2 | 304.4 | 304.1 | 303.4 |
| 304.7 | 305.8 | 305.8 | 305.0 |
| 306.3 | 310.4 | 310.4 | 306.3 |
| 310.9 | 317.1 | 317.9 | 317.6 |
| 318.0 | 318.0 | 319.3 | 319.5 |
| 319.5 | 320.5 | 323.9 | 320.3 |
| 323.9 | 324.0 | 325.8 | 324.0 |
| 326.8 | 326.9 | 326.9 | 327.1 |
| 327.1 | 327.3 | 327.8 | 327.2 |
| 327.8 | 329.0 | 329.8 | 329.9 |
| 330.0 | 331.1 | 331.4 | 331.3 |
| 331.6 | 331.7 | 333.5 | 333.4 |
| 333.5 | 333.9 | 338.3 | 338.3 |
| 338.4 | 338.5 | 341.6 | 342.0 |
| 342.1 | 342.3 | 348.1 | 348.2 |
| 348.4 | 348.4 | 348.9 | 349.0 |
| 349.2 | 349.2 | 358.7 | 352.2 |
| 363.2 | 365.7 | 365.4 | 365.6 |
| 366.7 | 368.1 | 367.8 | 368.0 |
| 368.1 | 369.0 | 372.0 | 376.8 |
| 378.2 | 379.1 | 379.2 | 378.4 |
| 379.6 | 379.9 | 380.1 | 379.6 |
| 380.9 | 382.6 | 382.6 | 382.6 |
| 382.6 | 386.5 | 385.9 | 386.3 |
| 386.5 | 387.5 | 387.2 | 386.8 |
| 387.5 | 390.4 | 390.5 | 388.5 |
| 390.5 | 393.7 | 393.8 | 390.5 |
| 393.8 | 398.7 | 398.4 | 394.0 |
| 398.8 | 400.1 | 399.3 | 399.2 |
| 400.5 | 401.3 | 401.2 | 400.8 |
| 401.3 | 402.4 | 402.6 | 401.8 |
| 402.6 | 406.2 | 406.1 | 404.1 |
| 406.2 | 409.7 | 406.3 | 407.9 |
| 410.2 | 419.6 | 410.6 | 422.8 |
| 422.9 | 423.1 | 422.9 | 424.3 |
| 424.7 | 425.6 | 424.9 | 428.9 |
| 428.9 | 429.0 | 428.9 | 431.5 |
| 431.5 | 431.7 | 431.7 | 433.2 |
| 434.3 | 434.3 | 434.3 | 434.4 |
| 443.2 | 443.2 | 443.2 | 443.3 |
| 448.0 | 448.0 | 448.0 | 448.1 |
| 450.0 | 450.0 | 450.0 | 450.1 |
| 454.1 | 454.1 | 454.1 | 454.9 |
| 460.8 | 464.5 | 461.6 | 464.8 |
| 464.8 | 465.9 | 464.8 | 476.0 |
| 478.5 | 478.5 | 478.5 | 478.5 |
| 479.8 | 479.8 | 479.8 | 479.8 |
| 482.4 | 482.5 | 482.4 | 482.4 |
| 497.5 | 505.5 | 498.8 | 503.2 |

The Lyddane–Sachs–Teller relation checks the bookkeeping: the product of the squared frequencies with the field, over that without it, has to equal ε(0)/ε∞ along q. Along x the product is 3.488, and 10.956/3.141 = 3.488. Along y the product is 3.098, and 10.896/3.518 = 3.098. Along z the product is 3.618, and 10.592/2.927 = 3.618.

Over all directions the highest polar vibration reaches 514 cm⁻¹, against 498 without the field.

### Error bars

The mean of ε∞ is 3.20 ± 0.01. None of the tests changes it in these digits.

The mean static permittivity is 10.81 ± 0.08. Worked out again, it changes by 0.080 with every frequency raised by 0.47%, as the tests moved the first frozen mode, with its noise added in quadrature; by 0.003 with the Born charges raised by the program's estimate of their error. In quadrature those give 0.080.

The error bars are numerical, and rounded up. They leave out the functional's own error, which is usually the larger, and all effects of temperature.

```
Our DFT code, r²SCAN, ε∞ and the Born charges: 60 atoms (P1 at rest), 4×3×2 k-points, 500 eV, 19 s on one NVIDIA H100 GPU
```

### Limits

The static value is harmonic, at 0 K and fixed cell shape, and leaves out any conduction by ions or electrons. The gap in r²SCAN is 1.28 eV. Such functionals usually make gaps too narrow, which makes ε∞ too high.

## Raman spectrum: polymorph F1-3 of KTl2Zn12Ag6Au3F36

### The Raman tensors

A vibration scatters light if it changes the polarisability. The modes are from r²SCAN+rVV10. Third-order perturbation theory in r²SCAN, in our DFT code, gives how a shift of each atom changes the cell's polarisability. It also gives an estimate of its own error.

It returned these slopes of the polarisability in Å², for a shift of each atom along each axis, and 0.0182 Å² as its estimate of any one's error. They were then made to sum to zero over the atoms, and averaged over the symmetry.

| Atom | Shift | xx | yy | zz | yz | xz | xy |
| --- | --- | --- | --- | --- | --- | --- | --- |
| F1 | x | 0.3325 | 0.4291 | -0.0155 | 0.2921 | -1.0121 | 0.1794 |
| F1 | y | -0.1825 | -0.2914 | -0.2299 | -0.0690 | 0.3729 | 0.0778 |
| F1 | z | -1.1111 | -0.4323 | -1.3182 | 0.3730 | -0.3799 | 0.2246 |
| F2 | x | 0.0565 | 0.1796 | -0.0872 | 0.2903 | -0.8017 | 0.0002 |
| F2 | y | -0.5973 | -1.3419 | -0.2785 | -0.2033 | 0.2714 | -0.4631 |
| F2 | z | -0.7660 | -0.1362 | -1.1120 | -0.0590 | -0.0541 | 0.2329 |
| F3 | x | 0.7062 | -0.7217 | 0.5869 | 0.1778 | -0.8185 | -0.7349 |
| F3 | y | -0.3355 | 0.0229 | -0.3334 | -0.4985 | 0.1728 | 0.6024 |
| F3 | z | -1.2435 | -0.5792 | 0.0226 | -0.1798 | 0.4382 | 0.3575 |
| F4 | x | -2.4178 | -1.1918 | -1.2470 | -0.3568 | 0.3383 | 0.6571 |
| F4 | y | 0.9964 | 1.1003 | 0.4477 | -0.3400 | -0.3464 | -0.1334 |
| F4 | z | 1.0885 | 0.9471 | 2.7901 | 0.3531 | -0.8658 | -0.0834 |
| F5 | x | 0.2612 | -0.1130 | 0.2722 | -0.1255 | 0.1019 | -0.4802 |
| F5 | y | -0.6231 | 0.4138 | -0.1387 | -0.0774 | -0.0950 | -0.1797 |
| F5 | z | 0.2806 | 0.4757 | -0.3043 | 0.0554 | -0.1123 | 0.1249 |
| F6 | x | -0.1544 | 0.1785 | -0.2221 | 0.1253 | -0.0989 | 0.5140 |
| F6 | y | 0.5572 | -0.4731 | 0.1015 | 0.0809 | 0.0844 | 0.1245 |
| F6 | z | -0.2809 | -0.6400 | 0.3277 | -0.0615 | 0.1282 | -0.1850 |
| F7 | x | 2.8877 | 1.8554 | 1.5372 | 0.4466 | -0.4648 | -0.3047 |
| F7 | y | -1.2034 | -0.5962 | -0.8009 | 0.1439 | 0.4062 | 0.0809 |
| F7 | z | -0.6306 | -0.5206 | -2.0952 | -0.4563 | 0.9519 | 0.2131 |
| F8 | x | -0.6793 | 0.8445 | -0.5814 | -0.1494 | 0.8194 | 0.8269 |
| F8 | y | 0.2903 | -0.1583 | 0.2491 | 0.5573 | -0.1656 | -0.6096 |
| F8 | z | 1.4542 | 0.8106 | -0.1032 | 0.1643 | -0.4456 | -0.3980 |
| F9 | x | 0.1606 | 0.0107 | 0.2615 | -0.1378 | 0.9406 | 0.1218 |
| F9 | y | 0.2961 | 1.2281 | 0.0966 | 0.1307 | -0.2949 | 0.4608 |
| F9 | z | 1.2685 | 0.3902 | 1.3588 | 0.2327 | 0.1537 | 0.0157 |
| F10 | x | -0.4785 | -0.5862 | -0.1964 | -0.5643 | 0.7629 | -0.0767 |
| F10 | y | -0.1601 | 0.0580 | -0.2241 | 0.3550 | -0.4528 | -0.0474 |
| F10 | z | 1.0302 | 0.7724 | 1.4735 | -0.0285 | 0.5323 | -0.3938 |
| F11 | x | 0.3986 | 0.2488 | 0.4006 | -0.0175 | 0.1037 | -0.4984 |
| F11 | y | -0.4118 | 0.5434 | -0.0535 | 0.1431 | 0.0338 | -0.1401 |
| F11 | z | -0.2001 | -0.5899 | -1.2003 | -0.1587 | 0.3776 | -0.2300 |
| F12 | x | -0.4169 | -0.1851 | -0.3713 | -0.0061 | -0.1104 | 0.4366 |
| F12 | y | 0.7333 | -0.2761 | 0.2087 | -0.1592 | -0.0251 | 0.1486 |
| F12 | z | 0.1811 | 0.6699 | 1.1964 | 0.0919 | -0.4166 | 0.2528 |
| F13 | x | 0.4518 | 0.5158 | 0.1656 | 0.5686 | -0.7610 | 0.0895 |
| F13 | y | 0.0491 | -0.1949 | 0.1901 | -0.3012 | 0.4679 | 0.0122 |
| F13 | z | -1.0233 | -0.7596 | -1.3704 | 0.0577 | -0.4771 | 0.3728 |
| F14 | x | -0.0428 | 0.4858 | -0.1886 | 0.2250 | -0.8019 | 0.3837 |
| F14 | y | 0.0977 | -0.2068 | 0.0134 | -0.3302 | 0.2456 | -0.1584 |
| F14 | z | -0.9705 | -0.4024 | -1.5672 | 0.0246 | 0.0146 | 0.2936 |
| F15 | x | -0.0378 | -0.7350 | 0.1358 | -0.0233 | -0.8920 | -0.0191 |
| F15 | y | 0.9590 | 2.2442 | 0.2696 | -0.7226 | -0.0827 | 0.5891 |
| F15 | z | -1.9090 | -0.5741 | 0.2549 | 0.0151 | 0.2384 | -0.0032 |
| F16 | x | -2.3398 | -1.8302 | -1.4543 | -0.3977 | 0.5139 | 0.5833 |
| F16 | y | 1.2408 | 0.6713 | 0.6536 | -0.2323 | -0.4205 | -0.4501 |
| F16 | z | 0.7131 | 0.2625 | 2.0745 | 0.4036 | -0.9749 | -0.1771 |
| F17 | x | 0.1826 | -0.2288 | 0.1602 | -0.0845 | 0.0826 | -0.5747 |
| F17 | y | -0.3948 | 0.6528 | -0.1055 | -0.0821 | -0.1253 | -0.1289 |
| F17 | z | 0.2052 | 0.5220 | -0.3096 | 0.0464 | -0.1198 | 0.1645 |
| F18 | x | -0.3405 | -0.0884 | -0.3714 | 0.1331 | -0.0834 | 0.4650 |
| F18 | y | 0.6684 | -0.2132 | 0.2105 | 0.0940 | 0.1049 | 0.1978 |
| F18 | z | -0.2235 | -0.3792 | 0.4925 | -0.0583 | 0.1041 | -0.1276 |
| F19 | x | 2.4042 | 2.0169 | 1.5183 | 0.3887 | -0.5375 | -0.5270 |
| F19 | y | -1.2483 | -0.7398 | -0.6359 | 0.2714 | 0.4145 | 0.4422 |
| F19 | z | -0.7636 | -0.3045 | -1.9504 | -0.4313 | 0.9742 | 0.0892 |
| F20 | x | 0.6408 | 1.3546 | -0.1430 | -0.2245 | 0.6367 | 0.7504 |
| F20 | y | 0.5249 | 1.6393 | 0.3184 | 0.6998 | -0.0797 | 0.0548 |
| F20 | z | 0.7057 | 0.4527 | -0.5650 | 0.3549 | -0.1875 | -0.6102 |
| F21 | x | -0.1115 | -0.3844 | 0.0652 | -0.5399 | 0.7063 | -0.4824 |
| F21 | y | -0.1516 | -0.8721 | -0.2217 | 0.3995 | -0.3320 | -0.2897 |
| F21 | z | 0.5523 | 0.5604 | 1.2216 | -0.2302 | -0.1350 | -0.4371 |
| F22 | x | -0.3521 | -0.4228 | -0.0684 | -0.2561 | 0.9818 | -0.1464 |
| F22 | y | 0.2830 | 0.2882 | 0.2429 | 0.0952 | -0.3412 | -0.0261 |
| F22 | z | 1.1225 | 0.4360 | 1.3138 | -0.3882 | 0.3369 | -0.2017 |
| F23 | x | 0.1894 | -0.2757 | 0.4356 | 0.0462 | 0.1226 | -0.5714 |
| F23 | y | -0.5333 | 0.5721 | -0.1882 | 0.1546 | 0.0047 | -0.1439 |
| F23 | z | 0.7329 | 1.0222 | -0.5535 | -0.1571 | 0.3204 | 0.2130 |
| F24 | x | -0.3863 | 0.1129 | -0.4013 | 0.0006 | -0.1350 | 0.6295 |
| F24 | y | 0.6154 | -0.5095 | 0.2221 | -0.1445 | 0.0113 | 0.1304 |
| F24 | z | -0.4413 | -0.7966 | 0.3488 | 0.1039 | -0.2364 | -0.1933 |
| F25 | x | 0.1977 | 0.1047 | 0.0606 | 0.4265 | -0.8820 | -0.0030 |
| F25 | y | -0.0387 | -0.2299 | -0.0298 | -0.0682 | 0.4412 | 0.0077 |
| F25 | z | -0.5800 | 0.1218 | -0.6418 | 0.1002 | -0.3172 | 0.3773 |
| F26 | x | 0.3700 | 0.9019 | 0.1987 | 0.3338 | -0.8013 | 0.3791 |
| F26 | y | 0.2760 | 0.8233 | 0.3017 | -0.4582 | 0.3018 | 0.2498 |
| F26 | z | -0.6045 | -0.2211 | -1.3391 | 0.0590 | 0.0545 | 0.3795 |
| F27 | x | -0.7389 | -1.3637 | -0.0563 | 0.0254 | -0.7361 | -0.8431 |
| F27 | y | -0.3175 | -1.3556 | -0.2682 | -0.7310 | 0.1371 | -0.1476 |
| F27 | z | -0.9701 | -0.9045 | 0.2987 | -0.2587 | 0.1938 | 0.6674 |
| F28 | x | -2.8138 | -1.5229 | -1.5223 | -0.4230 | 0.4823 | 0.3917 |
| F28 | y | 1.0999 | 0.2810 | 0.7318 | -0.1511 | -0.3873 | -0.1481 |
| F28 | z | 0.6770 | 0.2516 | 2.2957 | 0.4769 | -0.9684 | -0.2783 |
| F29 | x | 0.2851 | 0.1124 | 0.3419 | -0.1084 | 0.1014 | -0.4889 |
| F29 | y | -0.6200 | 0.3533 | -0.0930 | -0.0760 | -0.0901 | -0.1538 |
| F29 | z | 0.2432 | 0.6348 | -0.5788 | 0.0640 | -0.1115 | 0.2293 |
| F30 | x | -0.1015 | 0.1778 | -0.1633 | 0.0554 | -0.0822 | 0.5128 |
| F30 | y | 0.3603 | -0.7527 | 0.0190 | 0.0735 | 0.1162 | 0.1654 |
| F30 | z | -0.2625 | -0.6706 | 0.4515 | -0.0637 | 0.1602 | -0.2217 |
| F31 | x | 2.2604 | 0.7638 | 1.2174 | 0.3645 | -0.3513 | -0.7540 |
| F31 | y | -0.8567 | -0.6843 | -0.4121 | 0.3143 | 0.3394 | 0.2064 |
| F31 | z | -1.0088 | -0.5401 | -2.7456 | -0.3549 | 0.8772 | 0.2350 |
| F32 | x | -0.0723 | 0.5126 | -0.1877 | 0.1646 | 0.9209 | -0.0002 |
| F32 | y | -1.1867 | -2.1390 | -0.1273 | 0.5988 | -0.0063 | -0.6354 |
| F32 | z | 1.3621 | 0.1765 | -0.5481 | -0.0544 | -0.3007 | -0.1027 |
| F33 | x | -0.0269 | -0.6579 | 0.1470 | -0.2019 | 0.8811 | -0.3972 |
| F33 | y | -0.1808 | 0.1850 | -0.1029 | 0.4770 | -0.2372 | 0.1492 |
| F33 | z | 0.8753 | 0.3318 | 1.6277 | 0.0018 | -0.0200 | -0.3255 |
| F34 | x | -0.1944 | -0.0677 | -0.0113 | -0.4347 | 0.9080 | -0.0341 |
| F34 | y | 0.0742 | 0.4482 | 0.1046 | 0.0413 | -0.4603 | -0.0355 |
| F34 | z | 0.7738 | 0.0519 | 0.8444 | -0.1108 | 0.3371 | -0.3741 |
| F35 | x | 0.3953 | 0.0866 | 0.2578 | 0.0215 | 0.1124 | -0.4486 |
| F35 | y | -0.7896 | 0.1266 | -0.2374 | 0.1553 | 0.0089 | -0.1668 |
| F35 | z | -0.0744 | -0.4451 | -0.8113 | -0.1567 | 0.3700 | -0.2224 |
| F36 | x | -0.4545 | -0.1616 | -0.4327 | -0.0243 | -0.1186 | 0.4852 |
| F36 | y | 0.4997 | -0.3879 | 0.0892 | -0.1479 | -0.0146 | 0.1449 |
| F36 | z | 0.1737 | 0.6602 | 1.1515 | 0.2355 | -0.3699 | 0.2661 |
| K1 | x | 0.0017 | 0.0172 | 0.0034 | -0.0024 | 0.0025 | 0.0021 |
| K1 | y | 0.0172 | 0.0485 | 0.0043 | -0.0065 | -0.0070 | -0.0050 |
| K1 | z | 0.0091 | 0.0241 | -0.0256 | 0.0072 | -0.0151 | 0.0210 |
| Zn1 | x | 0.1306 | 0.3503 | 0.3147 | 0.1080 | -0.1832 | 0.0615 |
| Zn1 | y | -0.1785 | -0.1835 | -0.1276 | 0.0505 | 0.1206 | -0.1182 |
| Zn1 | z | -0.9125 | -0.5499 | -1.4543 | -0.2313 | 0.5655 | 0.2724 |
| Zn2 | x | -0.0446 | -0.4291 | -0.3026 | -0.1441 | 0.1743 | -0.0932 |
| Zn2 | y | 0.1820 | 0.3946 | 0.2174 | -0.0844 | -0.1613 | 0.1370 |
| Zn2 | z | 1.0724 | 0.2873 | 1.1302 | 0.2293 | -0.6115 | -0.1516 |
| Zn3 | x | -0.2503 | -0.4458 | -0.3843 | -0.1540 | 0.2899 | -0.0211 |
| Zn3 | y | 0.2317 | 0.1937 | 0.2207 | -0.0842 | -0.0905 | 0.2081 |
| Zn3 | z | -0.3606 | -0.6191 | -0.4159 | -0.1813 | 0.3490 | -0.3009 |
| Zn4 | x | 0.3909 | 0.6117 | 0.5070 | 0.0363 | -0.2543 | 0.1317 |
| Zn4 | y | 0.1355 | -0.0406 | -0.0211 | -0.2220 | 0.0381 | 0.0103 |
| Zn4 | z | 0.2329 | 0.7960 | 0.0211 | 0.1817 | -0.3229 | 0.4000 |
| Zn5 | x | 0.0817 | 0.0653 | 0.2762 | 0.0603 | -0.2153 | 0.0051 |
| Zn5 | y | -0.2161 | -0.6338 | -0.2367 | 0.1062 | 0.1531 | -0.2449 |
| Zn5 | z | -0.3445 | -0.1307 | -0.7842 | -0.2864 | 0.5247 | 0.2762 |
| Zn6 | x | -0.1338 | -0.3463 | -0.2788 | -0.2116 | 0.1351 | -0.0522 |
| Zn6 | y | -0.1729 | -0.3675 | 0.0486 | -0.0256 | -0.1093 | -0.0918 |
| Zn6 | z | 0.7661 | -0.0047 | 1.1887 | 0.1376 | -0.5179 | -0.0296 |
| Zn7 | x | -0.2468 | 0.1471 | -0.4287 | -0.0396 | 0.0888 | -0.0312 |
| Zn7 | y | -0.3302 | 0.1191 | 0.1379 | 0.0432 | -0.0934 | -0.3069 |
| Zn7 | z | 0.1003 | 0.0432 | -0.0757 | -0.1256 | 0.1470 | -0.0398 |
| Zn8 | x | 0.2515 | 0.4014 | 0.3207 | 0.2079 | -0.2430 | 0.0417 |
| Zn8 | y | -0.5692 | -0.6331 | -0.4452 | 0.1458 | 0.1032 | -0.1692 |
| Zn8 | z | 0.0512 | 0.4852 | 0.2958 | 0.0938 | -0.4179 | 0.1840 |
| Zn9 | x | 0.1610 | 0.4111 | 0.3070 | 0.2297 | -0.1266 | 0.1428 |
| Zn9 | y | 0.2078 | 0.4469 | -0.0287 | 0.0191 | 0.1156 | 0.2401 |
| Zn9 | z | -0.5731 | 0.0461 | -0.8410 | -0.2098 | 0.5516 | 0.1043 |
| Zn10 | x | -0.0810 | -0.0492 | -0.2642 | -0.0779 | 0.2223 | -0.1005 |
| Zn10 | y | 0.1410 | 0.2961 | 0.1092 | -0.0946 | -0.1376 | 0.1027 |
| Zn10 | z | 0.1616 | 0.4365 | 0.8499 | 0.3487 | -0.4666 | -0.4803 |
| Zn11 | x | -0.2887 | -0.7293 | -0.4027 | -0.1676 | 0.1917 | -0.0886 |
| Zn11 | y | 0.4184 | 0.1814 | 0.1885 | -0.0247 | -0.1841 | 0.1386 |
| Zn11 | z | -0.1289 | -0.7099 | -0.3632 | -0.1080 | 0.4027 | -0.1938 |
| Zn12 | x | 0.1975 | 0.1569 | 0.3708 | 0.1104 | -0.1092 | 0.0234 |
| Zn12 | y | 0.0892 | 0.1037 | -0.0912 | 0.0891 | 0.2206 | 0.0966 |
| Zn12 | z | -0.1166 | -0.0254 | 0.2959 | 0.1300 | -0.2147 | 0.0181 |
| Ag1 | x | 0.2948 | -0.5563 | -0.0594 | 0.0080 | -0.0115 | 0.1058 |
| Ag1 | y | -0.1440 | -0.0696 | -0.1298 | 0.0131 | -0.0429 | -0.2491 |
| Ag1 | z | -0.0036 | -0.0249 | -0.0082 | 0.3126 | 0.1246 | 0.0246 |
| Ag2 | x | -0.1493 | -0.5623 | 0.0241 | -0.3002 | -0.0937 | -0.6083 |
| Ag2 | y | -0.4169 | 0.7287 | -0.0050 | -0.5828 | -0.2820 | -0.1635 |
| Ag2 | z | -0.5583 | -1.3672 | 0.1547 | -0.0366 | 0.0040 | -0.5022 |
| Ag3 | x | -0.6108 | 0.2184 | 0.1556 | 0.1299 | 0.0028 | 0.8551 |
| Ag3 | y | 0.1894 | -0.6335 | -0.1885 | 0.2121 | 0.0980 | -0.0770 |
| Ag3 | z | 0.3995 | 0.2402 | 0.0973 | 0.0042 | 0.1905 | -0.0193 |
| Ag4 | x | -0.3136 | 0.5350 | 0.0498 | -0.0162 | 0.0088 | -0.0939 |
| Ag4 | y | 0.1324 | -0.0227 | 0.1197 | -0.0287 | 0.0354 | 0.2540 |
| Ag4 | z | -0.0584 | -0.0902 | -0.0676 | -0.3040 | -0.1248 | -0.0561 |
| Ag5 | x | 0.6348 | -0.2150 | -0.1726 | -0.1669 | 0.1073 | -0.7308 |
| Ag5 | y | -0.1678 | 0.4600 | 0.1833 | -0.2058 | -0.1331 | 0.0595 |
| Ag5 | z | -0.1312 | -0.1374 | -0.0100 | -0.0353 | -0.1298 | -0.0331 |
| Ag6 | x | -0.0423 | 0.1354 | 0.0264 | 0.0126 | -0.0232 | -0.0634 |
| Ag6 | y | 0.0340 | 0.0528 | 0.0193 | 0.0169 | -0.0032 | 0.0990 |
| Ag6 | z | -0.0240 | 0.0342 | 0.0207 | 0.0099 | 0.0076 | -0.0164 |
| Au1 | x | -0.0464 | 0.0503 | 0.0008 | 0.0424 | 0.0576 | 0.4709 |
| Au1 | y | 0.1959 | -1.6391 | -0.0751 | 0.1033 | 0.0228 | -0.4198 |
| Au1 | z | -0.1007 | -0.1893 | -0.0507 | -0.1218 | -0.0394 | -0.0386 |
| Au2 | x | -0.0152 | -0.0384 | -0.0293 | -0.0119 | -0.0077 | 0.0069 |
| Au2 | y | 0.0235 | -0.3000 | -0.0110 | -0.0027 | -0.0089 | -0.0947 |
| Au2 | z | -0.0838 | -0.2491 | -0.0135 | -0.0358 | -0.0050 | -0.0918 |
| Au3 | x | 0.1180 | -0.0711 | 0.0634 | -0.0463 | -0.0427 | -0.5394 |
| Au3 | y | -0.2590 | 1.9233 | 0.0711 | -0.1134 | -0.0217 | 0.5176 |
| Au3 | z | 0.1545 | 0.4385 | -0.0462 | 0.1500 | 0.0608 | 0.1454 |
| Tl1 | x | 0.5800 | -2.3782 | 0.3177 | 0.2737 | 0.0153 | -0.3826 |
| Tl1 | y | 0.8265 | -3.7794 | 0.8636 | 0.3874 | 0.0155 | -2.6232 |
| Tl1 | z | 0.0845 | 0.2512 | -0.2453 | 0.5719 | 0.1988 | 0.1307 |
| Tl2 | x | -0.6404 | 2.3655 | -0.4558 | 0.1094 | -0.0145 | 0.9371 |
| Tl2 | y | -0.1602 | 3.1247 | -0.8134 | 0.2961 | 0.3740 | 2.9120 |
| Tl2 | z | -0.0116 | 0.3610 | -0.0837 | -0.5068 | -0.3317 | 0.2325 |

Summing over the atoms with a mode's eigenvector, over the roots of the masses, gives its Raman tensor, in Å²/√amu. A degenerate mode has one for each partner.

| cm⁻¹ | Symmetry | xx | yy | zz | yz | xz | xy |
| --- | --- | --- | --- | --- | --- | --- | --- |
| 21.5 | A | 0.014 | 0.166 | -0.016 | 0.005 | -0.006 | 0.086 |
| 24.4 | A | -0.011 | -0.018 | -0.003 | 0.018 | 0.007 | 0.004 |
| 25.4 | A | -0.007 | 0.024 | -0.001 | -0.012 | -0.006 | 0.000 |
| 29.9 | A | 0.081 | -0.012 | -0.009 | 0.024 | 0.022 | -0.012 |
| 33.9 | A | -0.001 | -0.030 | 0.004 | 0.002 | -0.009 | -0.025 |
| 36.9 | A | 0.044 | -0.005 | 0.007 | -0.016 | -0.011 | -0.049 |
| 37.6 | A | -0.014 | 0.003 | -0.014 | 0.005 | 0.007 | 0.022 |
| 38.5 | A | -0.016 | -0.034 | 0.009 | 0.020 | 0.009 | 0.010 |
| 45.7 | A | 0.004 | -0.034 | 0.002 | -0.023 | -0.009 | 0.002 |
| 46.2 | A | 0.023 | 0.019 | 0.004 | 0.020 | -0.001 | -0.006 |
| 49.9 | A | 0.020 | 0.073 | -0.006 | 0.017 | -0.017 | 0.028 |
| 50.6 | A | -0.005 | 0.014 | -0.001 | -0.003 | -0.007 | 0.005 |
| 53.0 | A | 0.006 | 0.078 | 0.016 | 0.027 | -0.038 | 0.021 |
| 53.6 | A | -0.067 | -0.020 | -0.034 | -0.029 | 0.066 | 0.004 |
| 54.3 | A | 0.084 | -0.013 | 0.022 | 0.013 | -0.046 | -0.032 |
| 56.4 | A | 0.000 | 0.000 | 0.035 | -0.003 | 0.000 | -0.006 |
| 57.6 | A | 0.014 | -0.025 | -0.002 | 0.014 | 0.015 | -0.012 |
| 58.4 | A | -0.021 | 0.000 | -0.009 | -0.004 | -0.004 | 0.045 |
| 59.1 | A | 0.011 | 0.016 | -0.002 | -0.034 | 0.004 | 0.020 |
| 61.5 | A | 0.018 | 0.014 | 0.009 | -0.004 | -0.009 | -0.018 |
| 63.4 | A | -0.036 | -0.021 | -0.010 | -0.033 | -0.012 | -0.039 |
| 65.4 | A | -0.102 | 0.210 | -0.068 | 0.007 | 0.031 | 0.210 |
| 65.9 | A | -0.079 | 0.266 | -0.034 | -0.022 | 0.008 | 0.181 |
| 68.9 | A | 0.005 | -0.018 | -0.003 | 0.001 | 0.005 | -0.020 |
| 70.0 | A | 0.026 | -0.042 | 0.015 | 0.002 | 0.005 | -0.021 |
| 70.9 | A | 0.027 | -0.070 | -0.002 | -0.004 | -0.001 | -0.005 |
| 72.0 | A | 0.025 | -0.059 | -0.004 | 0.000 | 0.011 | -0.026 |
| 73.5 | A | 0.011 | -0.084 | 0.029 | 0.007 | 0.005 | -0.013 |
| 78.0 | A | 0.004 | -0.107 | -0.016 | 0.020 | 0.016 | 0.009 |
| 80.2 | A | 0.016 | -0.004 | 0.006 | 0.039 | 0.011 | 0.087 |
| 85.9 | A | -0.044 | 0.045 | -0.023 | -0.025 | -0.006 | -0.022 |
| 87.7 | A | 0.017 | 0.235 | -0.071 | 0.006 | -0.017 | 0.142 |
| 89.8 | A | 0.028 | -0.034 | 0.009 | 0.040 | 0.021 | 0.009 |
| 91.9 | A | -0.036 | 0.028 | -0.048 | -0.017 | -0.024 | 0.013 |
| 94.8 | A | -0.037 | 0.042 | 0.008 | -0.072 | -0.040 | -0.049 |
| 97.3 | A | -0.006 | -0.007 | 0.009 | -0.017 | 0.029 | -0.005 |
| 98.8 | A | -0.004 | -0.104 | 0.010 | 0.020 | 0.031 | -0.044 |
| 102.2 | A | -0.007 | -0.075 | -0.011 | 0.033 | 0.016 | -0.036 |
| 102.9 | A | -0.024 | -0.093 | -0.027 | 0.040 | 0.037 | -0.011 |
| 103.7 | A | -0.005 | -0.025 | 0.004 | -0.032 | 0.002 | -0.012 |
| 105.7 | A | -0.005 | -0.031 | 0.002 | 0.030 | -0.013 | -0.007 |
| 106.8 | A | 0.032 | 0.072 | -0.001 | 0.015 | 0.012 | 0.020 |
| 107.3 | A | -0.011 | -0.003 | -0.005 | 0.014 | -0.073 | 0.012 |
| 107.9 | A | -0.029 | -0.028 | 0.013 | -0.003 | -0.006 | -0.019 |
| 111.3 | A | -0.003 | 0.037 | 0.011 | 0.031 | -0.067 | 0.018 |
| 113.8 | A | 0.030 | 0.039 | -0.001 | -0.081 | 0.142 | -0.009 |
| 115.7 | A | -0.020 | 0.019 | -0.049 | -0.072 | -0.016 | -0.006 |
| 117.8 | A | -0.006 | 0.037 | -0.087 | 0.097 | 0.014 | 0.028 |
| 118.6 | A | 0.031 | 0.098 | 0.045 | -0.099 | -0.129 | 0.004 |
| 120.4 | A | 0.013 | 0.052 | 0.005 | -0.002 | -0.083 | 0.048 |
| 123.2 | A | -0.014 | -0.053 | -0.040 | -0.047 | 0.055 | -0.052 |
| 124.7 | A | 0.033 | 0.070 | 0.077 | 0.103 | -0.037 | 0.011 |
| 127.3 | A | -0.080 | -0.008 | -0.008 | 0.041 | -0.037 | 0.005 |
| 128.9 | A | -0.007 | -0.037 | -0.067 | -0.121 | 0.017 | -0.019 |
| 130.4 | A | 0.016 | -0.050 | -0.016 | 0.045 | 0.086 | -0.022 |
| 133.2 | A | -0.056 | 0.141 | 0.169 | 0.260 | -0.300 | 0.126 |
| 135.1 | A | 0.078 | 0.034 | -0.071 | 0.017 | 0.193 | -0.037 |
| 136.8 | A | -0.029 | 0.050 | 0.055 | 0.056 | -0.131 | 0.061 |
| 137.6 | A | 0.034 | -0.008 | -0.073 | -0.068 | 0.178 | -0.023 |
| 138.3 | A | -0.069 | -0.056 | 0.020 | 0.101 | -0.115 | 0.021 |
| 143.4 | A | -0.057 | -0.164 | -0.111 | -0.009 | 0.177 | -0.023 |
| 146.5 | A | 0.059 | 0.028 | 0.004 | -0.038 | -0.063 | 0.037 |
| 147.4 | A | -0.096 | -0.046 | 0.051 | 0.018 | -0.258 | 0.072 |
| 151.7 | A | -0.069 | -0.068 | -0.002 | 0.095 | 0.035 | 0.021 |
| 156.2 | A | 0.025 | -0.015 | 0.001 | 0.081 | 0.109 | -0.029 |
| 158.5 | A | -0.026 | -0.027 | 0.008 | 0.075 | 0.020 | -0.039 |
| 162.5 | A | -0.050 | -0.057 | -0.041 | 0.028 | 0.047 | 0.007 |
| 165.0 | A | -0.011 | -0.058 | -0.057 | 0.009 | -0.090 | -0.017 |
| 166.5 | A | -0.062 | 0.043 | 0.059 | -0.082 | 0.192 | 0.080 |
| 168.5 | A | -0.048 | -0.092 | -0.072 | 0.056 | -0.077 | -0.005 |
| 169.4 | A | -0.016 | 0.113 | 0.033 | -0.041 | 0.077 | 0.041 |
| 171.1 | A | 0.047 | -0.077 | -0.041 | 0.091 | -0.079 | -0.117 |
| 172.4 | A | -0.056 | -0.098 | -0.006 | -0.040 | 0.076 | 0.004 |
| 173.9 | A | 0.010 | 0.072 | -0.006 | 0.040 | -0.001 | -0.009 |
| 176.3 | A | 0.048 | 0.111 | 0.021 | 0.070 | 0.028 | -0.014 |
| 179.8 | A | -0.023 | -0.042 | -0.024 | -0.016 | 0.003 | 0.025 |
| 182.8 | A | -0.067 | -0.121 | -0.012 | 0.003 | -0.001 | -0.031 |
| 183.5 | A | 0.050 | 0.003 | 0.020 | -0.098 | 0.067 | 0.046 |
| 184.8 | A | -0.007 | 0.087 | 0.043 | -0.057 | 0.112 | 0.009 |
| 186.1 | A | 0.083 | 0.135 | 0.068 | -0.026 | 0.097 | 0.020 |
| 188.5 | A | -0.074 | -0.091 | -0.077 | 0.006 | -0.001 | -0.019 |
| 189.5 | A | 0.152 | 0.182 | 0.071 | 0.026 | 0.101 | 0.011 |
| 191.1 | A | 0.076 | 0.069 | 0.125 | -0.080 | 0.195 | -0.004 |
| 193.5 | A | 0.044 | 0.079 | 0.172 | -0.156 | 0.208 | 0.050 |
| 195.4 | A | -0.038 | -0.005 | 0.138 | -0.174 | 0.226 | 0.045 |
| 198.9 | A | 0.114 | 0.073 | -0.070 | 0.048 | -0.158 | -0.047 |
| 200.9 | A | 0.036 | 0.091 | 0.090 | 0.045 | 0.023 | 0.015 |
| 202.5 | A | 0.060 | 0.051 | -0.138 | -0.005 | -0.169 | 0.026 |
| 203.4 | A | 0.048 | -0.059 | 0.003 | -0.017 | -0.029 | -0.001 |
| 203.4 | A | 0.014 | -0.171 | -0.126 | -0.080 | -0.128 | 0.042 |
| 205.0 | A | -0.023 | 0.053 | 0.070 | -0.006 | 0.047 | 0.028 |
| 207.3 | A | -0.031 | 0.055 | -0.055 | 0.081 | -0.005 | -0.065 |
| 208.1 | A | -0.040 | -0.042 | -0.057 | 0.028 | -0.059 | -0.048 |
| 208.9 | A | 0.026 | 0.088 | 0.016 | 0.001 | 0.011 | 0.025 |
| 211.7 | A | 0.062 | -0.091 | 0.024 | -0.034 | -0.031 | 0.003 |
| 214.6 | A | -0.007 | -0.019 | -0.037 | 0.012 | -0.005 | 0.030 |
| 218.7 | A | 0.025 | 0.056 | 0.074 | 0.004 | 0.000 | -0.062 |
| 219.3 | A | 0.189 | -0.039 | 0.162 | -0.050 | -0.007 | 0.054 |
| 226.7 | A | 0.096 | 0.016 | 0.048 | -0.015 | 0.015 | -0.028 |
| 228.7 | A | -0.031 | -0.018 | 0.008 | 0.001 | 0.000 | -0.032 |
| 231.1 | A | 0.210 | 0.031 | 0.291 | -0.006 | 0.028 | -0.117 |
| 234.8 | A | 0.003 | -0.029 | -0.092 | 0.005 | 0.019 | 0.022 |
| 235.7 | A | 0.040 | -0.074 | 0.003 | -0.017 | 0.035 | 0.011 |
| 239.5 | A | 0.009 | -0.043 | -0.009 | -0.015 | -0.002 | -0.021 |
| 242.3 | A | -0.009 | -0.082 | 0.018 | -0.016 | -0.003 | 0.045 |
| 244.1 | A | -0.084 | -0.069 | 0.015 | 0.012 | 0.026 | -0.065 |
| 245.2 | A | 0.011 | 0.157 | -0.032 | 0.008 | -0.018 | 0.108 |
| 247.1 | A | 0.118 | 0.023 | -0.058 | -0.050 | -0.013 | 0.025 |
| 247.9 | A | 0.086 | 0.355 | 0.114 | 0.013 | -0.062 | 0.257 |
| 249.5 | A | 0.137 | 0.274 | -0.019 | 0.001 | -0.035 | 0.242 |
| 249.8 | A | -0.059 | -0.211 | 0.016 | 0.003 | 0.018 | -0.088 |
| 250.3 | A | -0.264 | 0.460 | 0.009 | 0.006 | -0.012 | -0.165 |
| 250.8 | A | 0.074 | 0.254 | -0.049 | 0.032 | -0.013 | 0.118 |
| 254.3 | A | -0.061 | -0.146 | -0.019 | -0.004 | 0.002 | -0.017 |
| 257.4 | A | -0.002 | -0.029 | -0.074 | -0.012 | -0.027 | -0.043 |
| 258.8 | A | 0.069 | 0.109 | -0.095 | -0.009 | 0.011 | 0.026 |
| 260.2 | A | 0.174 | 0.198 | -0.077 | 0.008 | 0.015 | 0.016 |
| 266.6 | A | 0.054 | 0.116 | -0.032 | 0.009 | 0.010 | 0.046 |
| 269.8 | A | 0.128 | 0.372 | -0.852 | 0.016 | -0.032 | 0.153 |
| 273.7 | A | -0.147 | -0.356 | -0.061 | 0.008 | 0.012 | -0.044 |
| 274.6 | A | 0.002 | 0.021 | -0.097 | 0.042 | -0.007 | -0.028 |
| 275.8 | A | -0.012 | -0.120 | -0.079 | 0.000 | -0.021 | 0.009 |
| 278.7 | A | 0.005 | 0.008 | -0.260 | -0.016 | 0.001 | -0.003 |
| 279.1 | A | -0.178 | -0.308 | 0.235 | -0.010 | 0.009 | -0.087 |
| 282.9 | A | 0.137 | 0.431 | 0.136 | -0.040 | 0.038 | 0.102 |
| 294.0 | A | 0.033 | -0.213 | 0.368 | 0.047 | -0.143 | -0.174 |
| 295.7 | A | 0.045 | 0.113 | -0.009 | -0.055 | 0.101 | 0.090 |
| 298.7 | A | 0.131 | -0.028 | 0.302 | 0.068 | -0.210 | -0.155 |
| 303.2 | A | -0.050 | -0.155 | 0.005 | 0.020 | 0.008 | -0.063 |
| 304.7 | A | -0.028 | -0.085 | 0.065 | 0.020 | -0.033 | -0.048 |
| 306.3 | A | 0.066 | 0.083 | -0.011 | -0.008 | -0.023 | 0.030 |
| 310.9 | A | -0.040 | -0.163 | -0.080 | 0.002 | 0.007 | -0.077 |
| 318.0 | A | 0.058 | 0.049 | -0.164 | -0.013 | 0.042 | -0.003 |
| 319.5 | A | 0.050 | 0.150 | 0.098 | 0.040 | 0.001 | 0.018 |
| 323.9 | A | 0.069 | -0.030 | 0.148 | 0.026 | -0.001 | 0.006 |
| 326.8 | A | 0.023 | 0.147 | -0.059 | 0.033 | 0.032 | 0.080 |
| 327.1 | A | -0.049 | -0.051 | 0.012 | -0.013 | -0.028 | -0.034 |
| 327.8 | A | 0.032 | 0.074 | 0.030 | -0.051 | -0.031 | 0.040 |
| 330.0 | A | 0.173 | 0.091 | 0.209 | -0.018 | -0.045 | -0.086 |
| 331.6 | A | -0.026 | -0.133 | -0.160 | 0.012 | 0.028 | 0.010 |
| 333.5 | A | 0.415 | 0.269 | 0.437 | 0.057 | -0.037 | -0.069 |
| 338.4 | A | -0.065 | -0.105 | -0.031 | 0.094 | 0.035 | -0.023 |
| 342.1 | A | 0.008 | 0.007 | -0.017 | 0.078 | 0.043 | 0.029 |
| 348.4 | A | -0.019 | 0.055 | -0.013 | -0.020 | -0.013 | -0.043 |
| 349.2 | A | 0.052 | 0.061 | -0.016 | -0.037 | -0.009 | -0.003 |
| 363.2 | A | -0.095 | -0.107 | -0.048 | -0.012 | -0.016 | -0.019 |
| 366.7 | A | 0.050 | -0.004 | 0.038 | 0.029 | 0.005 | -0.005 |
| 368.1 | A | -0.153 | -0.155 | -0.090 | 0.014 | 0.026 | -0.048 |
| 378.2 | A | 0.041 | 0.003 | 0.055 | 0.002 | -0.006 | -0.019 |
| 379.6 | A | 0.089 | 0.026 | 0.108 | 0.017 | -0.017 | -0.035 |
| 380.9 | A | 0.087 | 0.004 | 0.074 | -0.008 | 0.000 | -0.024 |
| 382.6 | A | -0.276 | -0.090 | -0.138 | 0.068 | 0.034 | -0.020 |
| 386.5 | A | -0.241 | -0.057 | -0.070 | -0.047 | -0.020 | 0.125 |
| 387.5 | A | 0.223 | 0.026 | 0.065 | 0.011 | -0.005 | -0.149 |
| 390.5 | A | -0.995 | -0.547 | -0.528 | 0.011 | -0.019 | 0.255 |
| 393.8 | A | -0.036 | -0.168 | -0.068 | -0.012 | 0.013 | 0.107 |
| 398.8 | A | -0.557 | -0.230 | -0.284 | -0.001 | 0.010 | 0.140 |
| 400.5 | A | -0.108 | 0.089 | -0.044 | -0.015 | -0.010 | 0.058 |
| 401.3 | A | 0.249 | 0.249 | 0.176 | -0.007 | -0.001 | 0.070 |
| 402.6 | A | -0.092 | -0.023 | -0.101 | -0.044 | 0.008 | 0.077 |
| 406.2 | A | 0.583 | 0.297 | 0.429 | 0.003 | -0.004 | -0.133 |
| 410.2 | A | -0.049 | -0.045 | -0.037 | -0.005 | 0.006 | 0.026 |
| 422.9 | A | -0.046 | -0.174 | -0.004 | -0.009 | -0.032 | 0.007 |
| 424.7 | A | -0.033 | 0.081 | -0.029 | -0.018 | 0.056 | 0.013 |
| 428.9 | A | 0.396 | 0.227 | 0.355 | 0.122 | -0.263 | -0.157 |
| 431.5 | A | -0.158 | 0.031 | -0.083 | -0.008 | 0.079 | 0.031 |
| 434.3 | A | -0.325 | -0.154 | -0.208 | 0.013 | 0.032 | 0.068 |
| 443.2 | A | 0.081 | 0.088 | 0.083 | -0.023 | 0.000 | -0.026 |
| 448.0 | A | 0.017 | 0.145 | -0.041 | -0.045 | 0.023 | 0.112 |
| 450.0 | A | -0.009 | -0.016 | 0.038 | 0.016 | -0.019 | -0.057 |
| 454.1 | A | -0.207 | -0.082 | -0.219 | -0.049 | 0.083 | 0.062 |
| 460.8 | A | -0.186 | -0.086 | -0.184 | -0.040 | 0.088 | 0.056 |
| 464.8 | A | -1.167 | -0.754 | -1.058 | -0.277 | 0.614 | 0.201 |
| 478.5 | A | 0.035 | -0.198 | -0.411 | -0.046 | 0.126 | -0.095 |
| 479.8 | A | -0.024 | -0.225 | -0.429 | -0.095 | 0.191 | -0.134 |
| 482.4 | A | 0.057 | 0.064 | 0.045 | 0.010 | -0.015 | -0.005 |
| 497.5 | A | -0.021 | -0.020 | -0.050 | -0.006 | 0.012 | -0.003 |

### The lines of a powder

A powder sees only a tensor's mean a and its anisotropy γ, summed in squares over any partners. The activity, here for each primitive cell, is 45a² + 7γ², and the depolarisation ratio is 3γ²/(45a² + 4γ²), which is 0.75 unless the mode keeps the whole symmetry. For the strongest line, at 21 cm⁻¹ (A), a² = 0.0030 and γ² = 0.0510 Å⁴/amu, so 45a² + 7γ² = 0.49. A line's area is the activity times (ν₀ − ν)⁴ (n + 1)/ν, where ν₀ is the laser's 18,797 cm⁻¹ and n is the mode's occupation, here 9.227 at 300 K. These modes include polar ones. Light that is sent straight back makes a wave along its own path, whose field mixes those modes and moves some of their scattering to other frequencies. So the waves were found for 300 directions, and each one's scattering was shared among the modes that it is made of, with a weight of 1/(1 + (Δ/15 cm⁻¹)⁴) for its distance Δ from each. That usually lowers a polar line's activity, and mixing can raise it. The depolarisation ratios are those of the plain tensors. For this line the activity that is seen becomes 0.48. As the share of the light that is sent straight back, this line's is 21.6 × 10⁻⁹ per cm and steradian.

| cm⁻¹ | Symmetry | a² | γ² | Activity (Å⁴/amu) | Activity seen | Depolarisation | Area (strongest = 100) | Kinetic energy and motion |
| --- | --- | --- | --- | --- | --- | --- | --- | --- |
| 21.5 | A | 0.0030 | 0.0510 | 0.491 | 0.481 | 0.45 | 100.0 | Ag 80% |
| 24.4 | A | 0.0001 | 0.0013 | 0.0137 | 0.0138 | 0.38 | 2.2 | Zn 55%, F 40% |
| 25.4 | A | 0 | 0.0014 | 0.0110 | 0.0157 | 0.61 | 2.3 | Tl 60%, Ag 18% |
| 29.9 | A | 0.0004 | 0.0121 | 0.102 | 0.102 | 0.55 | 11.1 | Ag 48%, Tl 46% |
| 33.9 | A | 0.0001 | 0.0032 | 0.0257 | 0.0315 | 0.58 | 2.7 | Ag 79% |
| 36.9 | A | 0.0002 | 0.0104 | 0.0828 | 0.0815 | 0.60 | 5.9 | Tl 39%, Ag 36% |
| 37.6 | A | 0.0001 | 0.0020 | 0.0168 | 0.0197 | 0.54 | 1.4 | Ag 38%, Au 26%, Tl 22% |
| 38.5 | A | 0.0002 | 0.0031 | 0.0303 | 0.0242 | 0.45 | 1.6 | Ag 37%, Au 25%, Tl 22% |
| 45.7 | A | 0.0001 | 0.0033 | 0.0266 | 0.0307 | 0.58 | 1.5 | Tl 59%, Ag 23% |
| 46.2 | A | 0.0002 | 0.0016 | 0.0221 | 0.0286 | 0.28 | 1.3 | Ag 51%, Tl 28% |
| 49.9 | A | 0.0008 | 0.0089 | 0.0997 | 0.0771 | 0.37 | 3.1 | Ag 37%, Au 29% |
| 50.6 | A | 0 | 0.0005 | 0.0040 | 0.0361 | 0.67 | 1.4 | Ag 56%, Zn 16% |
| 53.0 | A | 0.0011 | 0.0124 | 0.136 | 0.124 | 0.37 | 4.5 | Ag 53%, Au 23% |
| 53.6 | A | 0.0016 | 0.0175 | 0.196 | 0.232 | 0.37 | 8.3 | Zn 37%, Au 25%, F 20% |
| 54.3 | A | 0.0010 | 0.0170 | 0.162 | 0.118 | 0.46 | 4.1 | Au 45%, Ag 24%, Zn 16% |
| 56.4 | A | 0.0001 | 0.0013 | 0.0155 | 0.0172 | 0.34 | 0.6 | Au 37%, Ag 30% |
| 57.6 | A | 0 | 0.0029 | 0.0210 | 0.0214 | 0.70 | 0.7 | Au 47%, Ag 26% |
| 58.4 | A | 0.0001 | 0.0065 | 0.0496 | 0.0510 | 0.64 | 1.5 | Ag 46%, Au 28% |
| 59.1 | A | 0.0001 | 0.0050 | 0.0383 | 0.0376 | 0.65 | 1.1 | Ag 57%, Au 25% |
| 61.5 | A | 0.0002 | 0.0013 | 0.0172 | 0.0167 | 0.30 | 0.5 | Au 79% |
| 63.4 | A | 0.0005 | 0.0088 | 0.0844 | 0.0831 | 0.46 | 2.2 | Au 43%, Ag 39% |
| 65.4 | A | 0.0002 | 0.223 | 1.57 | 1.65 | 0.74 | 40.6 | Ag 45%, Tl 25%, F 16% |
| 65.9 | A | 0.0026 | 0.206 | 1.56 | 1.47 | 0.66 | 35.6 | Ag 48%, Au 20% |
| 68.9 | A | 0 | 0.0017 | 0.0128 | 0.0155 | 0.63 | 0.3 | Ag 75% |
| 70.0 | A | 0 | 0.0055 | 0.0386 | 0.0443 | 0.75 | 1.0 | Au 33%, Zn 29% |
| 70.9 | A | 0.0002 | 0.0077 | 0.0638 | 0.0632 | 0.57 | 1.3 | Au 39%, Ag 36% |
| 72.0 | A | 0.0002 | 0.0079 | 0.0621 | 0.0636 | 0.62 | 1.3 | Ag 42%, Au 35% |
| 73.5 | A | 0.0002 | 0.0118 | 0.0919 | 0.0839 | 0.62 | 1.7 | Ag 56% |
| 78.0 | A | 0.0016 | 0.0126 | 0.159 | 0.165 | 0.31 | 2.9 | Ag 54%, Au 26% |
| 80.2 | A | 0 | 0.0280 | 0.197 | 0.195 | 0.74 | 3.3 | Ag 52%, Au 16% |
| 85.9 | A | 0.0001 | 0.0099 | 0.0719 | 0.0716 | 0.70 | 1.1 | Zn 53%, F 33% |
| 87.7 | A | 0.0036 | 0.136 | 1.12 | 1.12 | 0.58 | 15.9 | Tl 33%, Ag 22%, Au 17% |
| 89.8 | A | 0 | 0.0094 | 0.0659 | 0.0710 | 0.75 | 1.0 | Zn 45%, Ag 25%, F 20% |
| 91.9 | A | 0.0004 | 0.0081 | 0.0729 | 0.0996 | 0.50 | 1.3 | Zn 28%, Ag 22%, F 21% |
| 94.8 | A | 0 | 0.0322 | 0.226 | 0.195 | 0.75 | 2.4 | Ag 41%, Zn 32% |
| 97.3 | A | 0 | 0.0037 | 0.0256 | 0.0262 | 0.75 | 0.3 | Zn 35%, Ag 34%, F 23% |
| 98.8 | A | 0.0011 | 0.0216 | 0.200 | 0.214 | 0.48 | 2.5 | Ag 29%, Zn 25%, F 21% |
| 102.2 | A | 0.0010 | 0.0123 | 0.130 | 0.110 | 0.40 | 1.2 | Zn 51%, F 28% |
| 102.9 | A | 0.0023 | 0.0138 | 0.200 | 0.202 | 0.26 | 2.2 | Zn 56%, F 32% |
| 103.7 | A | 0.0001 | 0.0041 | 0.0320 | 0.0320 | 0.62 | 0.3 | Zn 67%, F 24% |
| 105.7 | A | 0.0001 | 0.0044 | 0.0364 | 0.0373 | 0.56 | 0.4 | Zn 67%, F 25% |
| 106.8 | A | 0.0012 | 0.0063 | 0.0972 | 0.0969 | 0.24 | 1.0 | Zn 70%, F 20% |
| 107.3 | A | 0 | 0.0169 | 0.120 | 0.117 | 0.73 | 1.2 | Zn 57%, F 29% |
| 107.9 | A | 0.0002 | 0.0029 | 0.0300 | 0.0301 | 0.42 | 0.3 | Zn 60%, F 28% |
| 111.3 | A | 0.0002 | 0.0184 | 0.139 | 0.197 | 0.66 | 1.8 | Zn 42%, F 36% |
| 113.8 | A | 0.0005 | 0.0823 | 0.600 | 0.534 | 0.70 | 4.8 | Zn 38%, F 38%, Ag 20% |
| 115.7 | A | 0.0003 | 0.0201 | 0.153 | 0.245 | 0.65 | 2.1 | F 52%, Zn 36% |
| 117.8 | A | 0.0003 | 0.0433 | 0.318 | 0.302 | 0.69 | 2.5 | F 52%, Zn 39% |
| 118.6 | A | 0.0034 | 0.0832 | 0.735 | 0.695 | 0.51 | 5.8 | F 53%, Zn 33% |
| 120.4 | A | 0.0005 | 0.0295 | 0.231 | 0.214 | 0.62 | 1.7 | F 49%, Zn 39% |
| 123.2 | A | 0.0013 | 0.0250 | 0.232 | 0.210 | 0.48 | 1.6 | F 48%, Ag 20%, Zn 20% |
| 124.7 | A | 0.0036 | 0.0379 | 0.428 | 0.490 | 0.36 | 3.7 | F 65%, Zn 18% |
| 127.3 | A | 0.0010 | 0.0145 | 0.147 | 0.233 | 0.42 | 1.7 | F 56%, Zn 29% |
| 128.9 | A | 0.0014 | 0.0484 | 0.401 | 0.360 | 0.57 | 2.6 | F 58%, Zn 31% |
| 130.4 | A | 0.0003 | 0.0330 | 0.244 | 0.213 | 0.69 | 1.5 | F 55%, Zn 38% |
| 133.2 | A | 0.0072 | 0.565 | 4.28 | 4.06 | 0.66 | 27.5 | F 75%, Zn 19% |
| 135.1 | A | 0.0002 | 0.134 | 0.947 | 1.27 | 0.74 | 8.4 | F 51%, Zn 30% |
| 136.8 | A | 0.0006 | 0.0790 | 0.582 | 0.521 | 0.69 | 3.4 | F 54%, Zn 26% |
| 137.6 | A | 0.0002 | 0.119 | 0.846 | 0.728 | 0.73 | 4.7 | F 46%, Zn 35% |
| 138.3 | A | 0.0012 | 0.0784 | 0.604 | 0.649 | 0.64 | 4.1 | F 51%, Zn 33% |
| 143.4 | A | 0.0123 | 0.105 | 1.28 | 1.26 | 0.32 | 7.5 | F 64%, Zn 23% |
| 146.5 | A | 0.0009 | 0.0228 | 0.201 | 0.637 | 0.51 | 3.7 | F 68%, Zn 20% |
| 147.4 | A | 0.0009 | 0.233 | 1.67 | 1.17 | 0.72 | 6.6 | F 74%, Zn 17% |
| 151.7 | A | 0.0022 | 0.0366 | 0.353 | 0.377 | 0.45 | 2.0 | F 74%, Zn 18% |
| 156.2 | A | 0 | 0.0591 | 0.414 | 0.394 | 0.75 | 2.0 | F 65%, Zn 27% |
| 158.5 | A | 0.0002 | 0.0240 | 0.178 | 0.200 | 0.68 | 1.0 | F 67%, Zn 24% |
| 162.5 | A | 0.0024 | 0.0093 | 0.175 | 0.163 | 0.19 | 0.8 | F 52%, Zn 25%, K 17% |
| 165.0 | A | 0.0017 | 0.0276 | 0.272 | 0.246 | 0.44 | 1.2 | F 72% |
| 166.5 | A | 0.0002 | 0.163 | 1.15 | 1.09 | 0.74 | 5.0 | F 82% |
| 168.5 | A | 0.0050 | 0.0286 | 0.424 | 0.502 | 0.25 | 2.3 | F 73%, Zn 21% |
| 169.4 | A | 0.0019 | 0.0407 | 0.370 | 0.442 | 0.49 | 2.0 | F 66%, Zn 20% |
| 171.1 | A | 0.0006 | 0.0966 | 0.702 | 0.562 | 0.70 | 2.5 | F 75%, Zn 18% |
| 172.4 | A | 0.0029 | 0.0288 | 0.331 | 0.292 | 0.35 | 1.3 | F 75%, Zn 18% |
| 173.9 | A | 0.0006 | 0.0102 | 0.100 | 0.231 | 0.44 | 1.0 | F 77% |
| 176.3 | A | 0.0036 | 0.0239 | 0.329 | 0.278 | 0.28 | 1.2 | F 58%, Zn 19%, K 18% |
| 179.8 | A | 0.0009 | 0.0030 | 0.0599 | 0.116 | 0.18 | 0.5 | F 77% |
| 182.8 | A | 0.0044 | 0.0119 | 0.283 | 0.306 | 0.14 | 1.2 | F 68%, Zn 25% |
| 183.5 | A | 0.0006 | 0.0501 | 0.377 | 0.309 | 0.66 | 1.2 | F 73%, Zn 24% |
| 184.8 | A | 0.0017 | 0.0546 | 0.457 | 0.446 | 0.56 | 1.7 | F 74%, Zn 22% |
| 186.1 | A | 0.0091 | 0.0347 | 0.654 | 0.716 | 0.19 | 2.7 | F 74%, Zn 25% |
| 188.5 | A | 0.0065 | 0.0015 | 0.305 | 0.505 | 0.02 | 1.9 | F 83% |
| 189.5 | A | 0.0183 | 0.0428 | 1.12 | 1.01 | 0.13 | 3.8 | F 77%, Zn 17% |
| 191.1 | A | 0.0081 | 0.136 | 1.31 | 1.27 | 0.45 | 4.7 | F 80% |
| 193.5 | A | 0.0097 | 0.224 | 2.00 | 1.76 | 0.50 | 6.3 | F 69%, Zn 21% |
| 195.4 | A | 0.0010 | 0.277 | 1.98 | 1.94 | 0.72 | 6.9 | F 73%, Zn 20% |
| 198.9 | A | 0.0015 | 0.117 | 0.887 | 0.742 | 0.65 | 2.5 | F 70%, Zn 25% |
| 200.9 | A | 0.0052 | 0.0114 | 0.313 | 0.411 | 0.12 | 1.4 | F 80% |
| 202.5 | A | 0.0001 | 0.125 | 0.881 | 0.737 | 0.74 | 2.5 | F 66%, Zn 30% |
| 203.4 | A | 0 | 0.0120 | 0.0842 | 0.406 | 0.75 | 1.3 | F 54%, Zn 45% |
| 203.4 | A | 0.0088 | 0.102 | 1.11 | 0.755 | 0.38 | 2.5 | F 71%, Zn 21% |
| 205.0 | A | 0.0011 | 0.0163 | 0.164 | 0.203 | 0.42 | 0.7 | F 57%, Zn 42% |
| 207.3 | A | 0.0001 | 0.0422 | 0.300 | 0.300 | 0.73 | 1.0 | F 65%, Zn 30% |
| 208.1 | A | 0.0022 | 0.0199 | 0.236 | 0.206 | 0.34 | 0.7 | Zn 50%, F 42% |
| 208.9 | A | 0.0019 | 0.0069 | 0.132 | 0.138 | 0.18 | 0.4 | F 63%, Zn 34% |
| 211.7 | A | 0 | 0.0254 | 0.178 | 0.175 | 0.75 | 0.5 | F 67%, Zn 17%, K 15% |
| 214.6 | A | 0.0004 | 0.0040 | 0.0476 | 0.123 | 0.33 | 0.4 | F 81% |
| 218.7 | A | 0.0027 | 0.0135 | 0.215 | 0.273 | 0.23 | 0.8 | F 71%, Zn 20% |
| 219.3 | A | 0.0108 | 0.0628 | 0.927 | 0.811 | 0.26 | 2.4 | F 74% |
| 226.7 | A | 0.0029 | 0.0085 | 0.188 | 0.206 | 0.16 | 0.6 | F 79%, Zn 16% |
| 228.7 | A | 0.0002 | 0.0042 | 0.0381 | 0.309 | 0.50 | 0.8 | F 65%, Zn 27% |
| 231.1 | A | 0.0313 | 0.0969 | 2.09 | 1.72 | 0.16 | 4.6 | F 60%, Zn 39% |
| 234.8 | A | 0.0016 | 0.0096 | 0.137 | 0.244 | 0.27 | 0.6 | F 80%, Zn 18% |
| 235.7 | A | 0.0001 | 0.0150 | 0.109 | 0.104 | 0.70 | 0.3 | F 69%, Zn 27% |
| 239.5 | A | 0.0002 | 0.0041 | 0.0378 | 0.0636 | 0.48 | 0.2 | F 68%, Zn 31% |
| 242.3 | A | 0.0006 | 0.0149 | 0.131 | 0.161 | 0.52 | 0.4 | F 72%, Zn 26% |
| 244.1 | A | 0.0021 | 0.0236 | 0.261 | 0.275 | 0.37 | 0.7 | F 68%, Zn 28% |
| 245.2 | A | 0.0021 | 0.0655 | 0.551 | 0.550 | 0.55 | 1.3 | F 62%, Zn 36% |
| 247.1 | A | 0.0008 | 0.0329 | 0.266 | 0.678 | 0.59 | 1.6 | F 71%, Zn 28%; stretches Zn–F |
| 247.9 | A | 0.0342 | 0.275 | 3.47 | 3.08 | 0.31 | 7.4 | F 70%, Zn 29% |
| 249.5 | A | 0.0171 | 0.244 | 2.48 | 1.95 | 0.42 | 4.7 | F 89%; stretches Zn–F |
| 249.8 | A | 0.0071 | 0.0645 | 0.773 | 1.50 | 0.33 | 3.6 | F 77%, Zn 23%; stretches Zn–F |
| 250.3 | A | 0.0047 | 0.484 | 3.60 | 3.10 | 0.68 | 7.3 | F 97%; stretches Zn–F |
| 250.8 | A | 0.0086 | 0.115 | 1.20 | 1.13 | 0.41 | 2.7 | F 78%, Zn 21% |
| 254.3 | A | 0.0057 | 0.0135 | 0.351 | 0.353 | 0.13 | 0.8 | F 90%; stretches Zn–F |
| 257.4 | A | 0.0012 | 0.0122 | 0.141 | 0.152 | 0.35 | 0.3 | F 81%, Zn 18%; stretches Zn–F |
| 258.8 | A | 0.0008 | 0.0375 | 0.296 | 0.610 | 0.61 | 1.4 | Zn 57%, F 42% |
| 260.2 | A | 0.0097 | 0.0711 | 0.934 | 0.800 | 0.30 | 1.8 | F 75%, Zn 24%; stretches Zn–F |
| 266.6 | A | 0.0021 | 0.0233 | 0.259 | 0.559 | 0.37 | 1.2 | F 88% |
| 269.8 | A | 0.0138 | 1.33 | 9.94 | 9.29 | 0.67 | 19.6 | F 94%; stretches Zn–F |
| 273.7 | A | 0.0352 | 0.0756 | 2.11 | 1.98 | 0.12 | 4.1 | F 81%, Zn 18%; stretches Zn–F |
| 274.6 | A | 0.0006 | 0.0198 | 0.166 | 0.373 | 0.56 | 0.8 | F 89%; stretches Zn–F |
| 275.8 | A | 0.0050 | 0.0104 | 0.296 | 0.325 | 0.12 | 0.7 | F 80%, Zn 20%; stretches Zn–F |
| 278.7 | A | 0.0068 | 0.0722 | 0.811 | 1.08 | 0.36 | 2.2 | F 93%; stretches Zn–F |
| 279.1 | A | 0.0070 | 0.264 | 2.16 | 1.77 | 0.58 | 3.6 | F 94%; stretches Zn–F |
| 282.9 | A | 0.0550 | 0.127 | 3.36 | 3.28 | 0.13 | 6.4 | F 93%; stretches Zn–F |
| 294.0 | A | 0.0040 | 0.414 | 3.07 | 3.07 | 0.68 | 5.7 | F 82%, Zn 18%; stretches Zn–F |
| 295.7 | A | 0.0025 | 0.0751 | 0.636 | 0.629 | 0.55 | 1.2 | F 83%, Zn 16%; stretches Zn–F |
| 298.7 | A | 0.0181 | 0.300 | 2.92 | 2.87 | 0.45 | 5.2 | F 83%, Zn 16% |
| 303.2 | A | 0.0044 | 0.0329 | 0.429 | 0.328 | 0.30 | 0.6 | F 79%, Zn 20%; stretches Zn–F |
| 304.7 | A | 0.0003 | 0.0287 | 0.213 | 0.252 | 0.68 | 0.4 | F 89%; stretches Zn–F |
| 306.3 | A | 0.0021 | 0.0119 | 0.179 | 0.244 | 0.25 | 0.4 | F 76%, Zn 24%; stretches Zn–F |
| 310.9 | A | 0.0089 | 0.0301 | 0.613 | 0.453 | 0.17 | 0.8 | F 74%, Zn 26%; stretches Zn–F |
| 318.0 | A | 0.0004 | 0.0532 | 0.389 | 0.534 | 0.70 | 0.9 | F 85%; stretches Zn–F |
| 319.5 | A | 0.0099 | 0.0133 | 0.538 | 0.562 | 0.08 | 0.9 | F 84%, Zn 16%; stretches Zn–F |
| 323.9 | A | 0.0039 | 0.0260 | 0.356 | 0.374 | 0.28 | 0.6 | F 86%; stretches Zn–F |
| 326.8 | A | 0.0013 | 0.0581 | 0.467 | 0.365 | 0.59 | 0.6 | F 81%, Zn 18%; stretches Zn–F |
| 327.1 | A | 0.0009 | 0.0102 | 0.110 | 0.210 | 0.39 | 0.3 | F 84%, Zn 15%; stretches Zn–F |
| 327.8 | A | 0.0020 | 0.0175 | 0.214 | 0.400 | 0.32 | 0.6 | F 81%, Zn 18%; stretches Zn–F |
| 330.0 | A | 0.0248 | 0.0404 | 1.40 | 1.21 | 0.09 | 1.9 | F 83%, Zn 16%; stretches Zn–F |
| 331.6 | A | 0.0113 | 0.0181 | 0.634 | 0.731 | 0.09 | 1.1 | F 85%; stretches Zn–F |
| 333.5 | A | 0.140 | 0.0530 | 6.66 | 6.35 | 0.02 | 9.7 | F 80%, Zn 20%; stretches Zn–F |
| 338.4 | A | 0.0045 | 0.0358 | 0.452 | 0.443 | 0.31 | 0.7 | F 82%, Zn 18%; stretches Zn–F |
| 342.1 | A | 0 | 0.0268 | 0.188 | 0.185 | 0.75 | 0.3 | F 82%, Zn 18%; stretches Zn–F |
| 348.4 | A | 0.0001 | 0.0123 | 0.0890 | 0.0874 | 0.71 | 0.1 | F 84%, Zn 16%; stretches Zn–F |
| 349.2 | A | 0.0011 | 0.0097 | 0.116 | 0.114 | 0.34 | 0.2 | F 84%, Zn 16%; stretches Zn–F |
| 363.2 | A | 0.0069 | 0.0054 | 0.350 | 0.193 | 0.05 | 0.3 | F 84%; stretches Zn–F |
| 366.7 | A | 0.0008 | 0.0051 | 0.0707 | 0.193 | 0.28 | 0.3 | F 82%, Zn 16%; stretches Zn–F |
| 368.1 | A | 0.0176 | 0.0136 | 0.885 | 0.773 | 0.05 | 1.0 | F 81%, Zn 18%; stretches Zn–F |
| 378.2 | A | 0.0011 | 0.0034 | 0.0727 | 0.269 | 0.16 | 0.3 | F 88%; stretches Zn–F |
| 379.6 | A | 0.0055 | 0.0109 | 0.324 | 0.279 | 0.11 | 0.4 | F 87%; stretches Zn–F |
| 380.9 | A | 0.0030 | 0.0079 | 0.190 | 0.503 | 0.14 | 0.6 | F 88%; stretches Zn–F |
| 382.6 | A | 0.0282 | 0.0468 | 1.60 | 1.65 | 0.10 | 2.1 | F 83%, Zn 17%; stretches Zn–F |
| 386.5 | A | 0.0150 | 0.0861 | 1.28 | 1.14 | 0.25 | 1.4 | F 87%; stretches Zn–F |
| 387.5 | A | 0.0110 | 0.0992 | 1.19 | 1.52 | 0.33 | 1.9 | F 86%; stretches Zn–F |
| 390.5 | A | 0.476 | 0.407 | 24.3 | 22.4 | 0.05 | 27.3 | F 91%; stretches Zn–F |
| 393.8 | A | 0.0082 | 0.0492 | 0.714 | 0.977 | 0.26 | 1.2 | F 87%; stretches Zn–F |
| 398.8 | A | 0.127 | 0.152 | 6.79 | 5.09 | 0.07 | 6.0 | F 88%; stretches Zn–F |
| 400.5 | A | 0.0004 | 0.0414 | 0.310 | 1.25 | 0.67 | 1.5 | F 88%; stretches Zn–F |
| 401.3 | A | 0.0505 | 0.0201 | 2.41 | 2.18 | 0.03 | 2.6 | F 89%; stretches Zn–F |
| 402.6 | A | 0.0052 | 0.0294 | 0.438 | 2.69 | 0.25 | 3.1 | F 88%; stretches Zn–F |
| 406.2 | A | 0.190 | 0.115 | 9.37 | 5.87 | 0.04 | 6.8 | F 88%; stretches Zn–F |
| 410.2 | A | 0.0019 | 0.0023 | 0.102 | 1.69 | 0.07 | 1.9 | F 89%; stretches Zn–F |
| 422.9 | A | 0.0056 | 0.0271 | 0.441 | 0.402 | 0.23 | 0.4 | F 91%; stretches Zn–F |
| 424.7 | A | 0 | 0.0234 | 0.166 | 0.319 | 0.74 | 0.3 | F 92%; stretches Zn–F |
| 428.9 | A | 0.106 | 0.349 | 7.23 | 6.87 | 0.17 | 7.3 | F 95%; stretches Zn–F |
| 431.5 | A | 0.0049 | 0.0493 | 0.564 | 0.522 | 0.36 | 0.6 | F 92%; stretches Zn–F |
| 434.3 | A | 0.0523 | 0.0403 | 2.64 | 2.55 | 0.05 | 2.7 | F 90%; stretches Zn–F |
| 443.2 | A | 0.0071 | 0.0036 | 0.343 | 0.336 | 0.03 | 0.3 | F 94%; stretches Zn–F |
| 448.0 | A | 0.0016 | 0.0718 | 0.576 | 0.577 | 0.60 | 0.6 | F 94%; stretches Zn–F |
| 450.0 | A | 0 | 0.0142 | 0.101 | 0.106 | 0.74 | 0.1 | F 96%; stretches Zn–F |
| 454.1 | A | 0.0287 | 0.0565 | 1.69 | 1.83 | 0.11 | 1.8 | F 96%; stretches Zn–F |
| 460.8 | A | 0.0231 | 0.0472 | 1.37 | 5.35 | 0.12 | 5.2 | F 95%; stretches Zn–F |
| 464.8 | A | 0.986 | 1.62 | 55.7 | 51.1 | 0.10 | 48.8 | F 81%, Zn 19%; stretches Zn–F |
| 478.5 | A | 0.0366 | 0.230 | 3.25 | 3.24 | 0.27 | 3.0 | F 94%; stretches Zn–F and Au–F |
| 479.8 | A | 0.0511 | 0.313 | 4.49 | 4.52 | 0.26 | 4.1 | F 95%; stretches Zn–F |
| 482.4 | A | 0.0031 | 0.0014 | 0.149 | 0.138 | 0.03 | 0.1 | F 89%; stretches Au–F |
| 497.5 | A | 0.0009 | 0.0015 | 0.0518 | 0.0443 | 0.09 | 0.0 | F 92%; stretches Au–F and Zn–F |

The Raman tensors are static ones, which hold for a laser well below the crystal's electronic transitions. On its k-mesh, r²SCAN+rVV10 gives a gap of 1.25 eV and a smallest direct gap of 1.70 eV. The r²SCAN run for the field gives a gap of 1.28 eV on its own mesh. The laser's 2.33 eV is above every gap calculated here, so the crystal is likely to absorb the light and scatter it resonantly.

These gaps are only a guide to where absorption starts, since semilocal functionals tend to make gaps too small, a k-mesh can miss the band edges, and excitons are left out. The modes' frequencies and symmetries don't depend on the laser, but the strengths are those of scattering far from resonance, and a spectrum measured with this laser may have different ones.

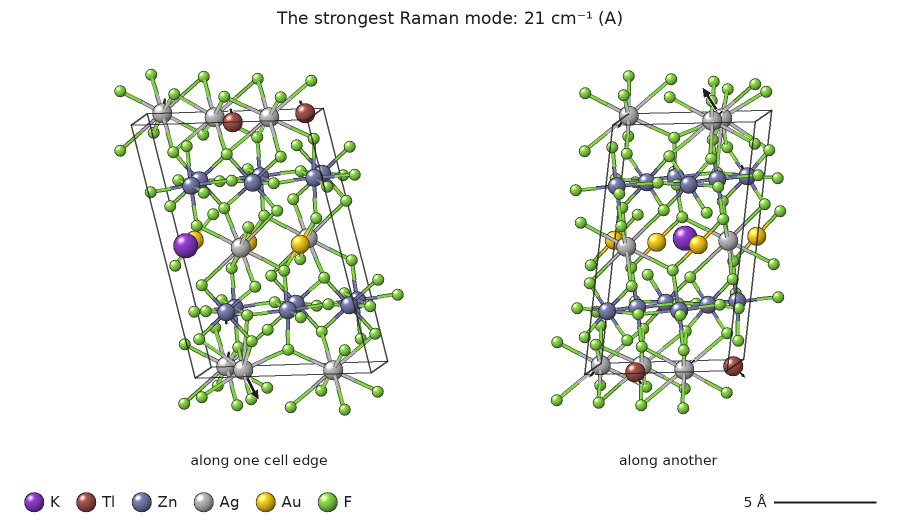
The strongest Raman mode of polymorph F1-3 of KTl2Zn12Ag6Au3F36, at 21 cm⁻¹ (A). Its kinetic energy and motion: Ag 80%. The arrows give the atoms' displacements, much enlarged and seen along two edges of the cell. Those under 15% of the largest are left out.

With each line a Lorentzian of 6 cm⁻¹, an assumed width, the spectrum's peaks are as follows, in % of the tallest.

| cm⁻¹ | Height |
| --- | --- |
| 22 | 100.0 |
| 36 | 17.2 |
| 54 | 25.7 |
| 66 | 78.4 |
| 78 | 13.0 |
| 88 | 21.1 |
| 98 | 8.8 |
| 103 | 9.0 |
| 107 | 8.6 |
| 118 | 16.3 |
| 134 | 41.1 |
| 144 | 18.4 |
| 168 | 12.2 |
| 194 | 18.3 |
| 202 | 11.9 |
| 219 | 5.2 |
| 231 | 7.3 |
| 250 | 25.4 |
| 259 | 8.1 |
| 270 | 23.2 |
| 279 | 12.1 |
| 295 | 9.6 |
| 319 | 3.3 |
| 333 | 12.1 |
| 368 | 2.5 |
| 390 | 30.1 |
| 400 | 14.6 |
| 429 | 9.2 |
| 465 | 49.1 |
| 479 | 8.9 |

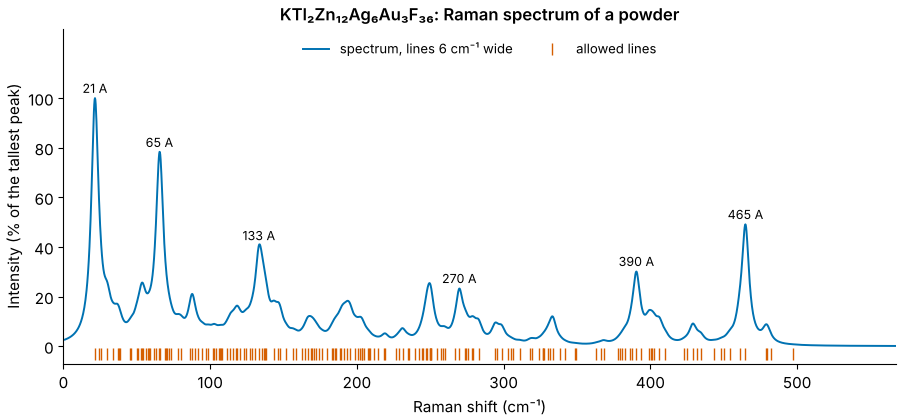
The Stokes Raman spectrum of a powder of polymorph F1-3 of KTl2Zn12Ag6Au3F36, for a laser at 532 nm and 300 K, with resonance left out, with an assumed width of 6 cm⁻¹. The ticks mark every real line that symmetry allows.

### Error bars

The program's estimate of 0.0182 Å² is 0% of the largest slope, 3.78 Å². An area goes as a slope's square, so the strongest lines' areas are within about 1%, and weak lines' less well.

The error bars are numerical, and rounded up. They leave out the functional's own error, which is usually the larger, and all effects of temperature.

```
Our DFT code, r²SCAN, the Raman tensors by third-order perturbation theory: 60 atoms (P1 at rest), 4×3×2 k-points, 500 eV, 105 s on one NVIDIA H100 GPU
```

### Limits

The polarisability is the static one. Widths are assumed, and overtones and longitudinal lines are left out.
